# Simulated properties of Yb8Sm4Eu15, polymorph F3 (part 3 of 3)

Yb8Sm4Eu15 is treated as an alloy, with no charges. A structure search gave the polymorphs and their orderings their names. “The learned potential” is the interatomic potential of that search. PET-MAD and PET-OMat are open learned potentials, and are named wherever they're used. Our DFT code, like VASP, is a plane-wave DFT code. These logs supplement a report on the compound, whose other calculations supply the inputs that aren't derived here.

F3-333, an ordering of polymorph F3, as calculated in r²SCAN+rVV10 with no U, in fractional coordinates:
P1; a 12.844, b 13.028, c 14.246, α 75.3, β 85.6, γ 73.7
Yb 0.999 0.000 0.999
Yb 0.781 0.111 0.223
Yb 0.704 0.148 0.964
Yb 0.665 0.667 0.332
Yb 0.444 0.779 0.554
Yb 0.685 0.908 0.647
Yb 0.925 0.037 0.741
Yb 0.222 0.891 0.776
Yb 0.204 0.647 0.463
Yb 0.575 0.463 0.760
Yb 0.426 0.536 0.241
Yb 0.758 0.871 0.907
Yb 0.389 0.056 0.610
Yb 0.650 0.426 0.020
Yb 0.165 0.166 0.834
Yb 0.148 0.926 0.516
Sm 0.462 0.020 0.870
Sm 0.353 0.574 0.981
Sm 0.186 0.407 0.149
Sm 0.316 0.091 0.352
Sm 0.484 0.258 0.186
Sm 0.630 0.185 0.704
Sm 0.518 0.742 0.813
Sm 0.408 0.297 0.927
Eu 0.833 0.834 0.166
Eu 0.241 0.130 0.092
Eu 0.537 0.980 0.129
Eu 0.945 0.276 0.056
Eu 0.075 0.962 0.257
Eu 0.592 0.704 0.073
Eu 0.741 0.630 0.591
Eu 0.037 0.482 0.631
Eu 0.112 0.444 0.890
Eu 0.056 0.723 0.943
Eu 0.853 0.075 0.482
Eu 0.815 0.593 0.850
Eu 0.982 0.760 0.684
Eu 0.093 0.203 0.575
Eu 0.962 0.518 0.371
Eu 0.889 0.555 0.111
Eu 0.369 0.814 0.295
Eu 0.130 0.685 0.203
Eu 0.333 0.332 0.668
Eu 0.557 0.221 0.446
Eu 0.723 0.388 0.280
Eu 0.796 0.351 0.539
Eu 0.613 0.944 0.387
Eu 0.908 0.798 0.425
Eu 0.871 0.314 0.797
Eu 0.500 0.499 0.500
Eu 0.278 0.612 0.722
Eu 0.295 0.853 0.036
Eu 0.261 0.368 0.408
Eu 0.020 0.239 0.315
Yb has 13 or 14 neighbours at 3.73–4.39 Å (uncounted ones from 4.35); Sm has 14 neighbours at 3.75–4.38 Å; Eu has 13 or 14 neighbours at 3.73–4.39 Å (uncounted ones from 4.38).

F3-596, an ordering of polymorph F3, as calculated in r²SCAN+rVV10 with no U, in fractional coordinates:
P1; a 12.844, b 13.028, c 14.246, α 75.3, β 85.6, γ 73.7
Yb 0.241 0.130 0.092
Yb 0.945 0.276 0.056
Yb 0.704 0.148 0.964
Yb 0.741 0.630 0.591
Yb 0.462 0.020 0.870
Yb 0.853 0.075 0.482
Yb 0.925 0.037 0.741
Yb 0.982 0.760 0.684
Yb 0.353 0.574 0.981
Yb 0.426 0.536 0.241
Yb 0.723 0.388 0.280
Yb 0.389 0.056 0.610
Yb 0.871 0.314 0.797
Yb 0.650 0.426 0.020
Yb 0.278 0.612 0.722
Yb 0.020 0.239 0.315
Sm 0.222 0.891 0.776
Sm 0.333 0.332 0.668
Sm 0.316 0.091 0.352
Sm 0.484 0.258 0.186
Sm 0.500 0.499 0.500
Sm 0.408 0.297 0.927
Sm 0.261 0.368 0.408
Sm 0.148 0.926 0.516
Eu 0.833 0.834 0.166
Eu 0.537 0.980 0.129
Eu 0.999 0.000 0.999
Eu 0.781 0.111 0.223
Eu 0.075 0.962 0.257
Eu 0.592 0.704 0.073
Eu 0.037 0.482 0.631
Eu 0.112 0.444 0.890
Eu 0.665 0.667 0.332
Eu 0.444 0.779 0.554
Eu 0.056 0.723 0.943
Eu 0.685 0.908 0.647
Eu 0.815 0.593 0.850
Eu 0.204 0.647 0.463
Eu 0.575 0.463 0.760
Eu 0.093 0.203 0.575
Eu 0.962 0.518 0.371
Eu 0.889 0.555 0.111
Eu 0.369 0.814 0.295
Eu 0.130 0.685 0.203
Eu 0.557 0.221 0.446
Eu 0.186 0.407 0.149
Eu 0.796 0.351 0.539
Eu 0.613 0.944 0.387
Eu 0.908 0.798 0.425
Eu 0.758 0.871 0.907
Eu 0.630 0.185 0.704
Eu 0.295 0.853 0.036
Eu 0.518 0.742 0.813
Eu 0.165 0.166 0.834
Yb has 13 or 14 neighbours at 3.74–4.39 Å (uncounted ones from 4.37); Sm has 13 or 14 neighbours at 3.75–4.38 Å (uncounted ones from 4.38); Eu has 13 or 14 neighbours at 3.73–4.39 Å (uncounted ones from 4.37).

F3-866, an ordering of polymorph F3, as calculated in r²SCAN+rVV10 with no U, in fractional coordinates:
P1; a 12.844, b 13.028, c 14.246, α 75.3, β 85.6, γ 73.7
Yb 0.075 0.962 0.257
Yb 0.462 0.020 0.870
Yb 0.056 0.723 0.943
Yb 0.222 0.891 0.776
Yb 0.575 0.463 0.760
Yb 0.962 0.518 0.371
Yb 0.130 0.685 0.203
Yb 0.316 0.091 0.352
Yb 0.426 0.536 0.241
Yb 0.613 0.944 0.387
Yb 0.908 0.798 0.425
Yb 0.758 0.871 0.907
Yb 0.650 0.426 0.020
Yb 0.295 0.853 0.036
Yb 0.408 0.297 0.927
Yb 0.148 0.926 0.516
Sm 0.592 0.704 0.073
Sm 0.741 0.630 0.591
Sm 0.037 0.482 0.631
Sm 0.665 0.667 0.332
Sm 0.853 0.075 0.482
Sm 0.369 0.814 0.295
Sm 0.333 0.332 0.668
Sm 0.500 0.499 0.500
Eu 0.833 0.834 0.166
Eu 0.241 0.130 0.092
Eu 0.537 0.980 0.129
Eu 0.999 0.000 0.999
Eu 0.945 0.276 0.056
Eu 0.781 0.111 0.223
Eu 0.704 0.148 0.964
Eu 0.112 0.444 0.890
Eu 0.444 0.779 0.554
Eu 0.685 0.908 0.647
Eu 0.815 0.593 0.850
Eu 0.925 0.037 0.741
Eu 0.204 0.647 0.463
Eu 0.982 0.760 0.684
Eu 0.093 0.203 0.575
Eu 0.889 0.555 0.111
Eu 0.557 0.221 0.446
Eu 0.353 0.574 0.981
Eu 0.186 0.407 0.149
Eu 0.723 0.388 0.280
Eu 0.796 0.351 0.539
Eu 0.484 0.258 0.186
Eu 0.389 0.056 0.610
Eu 0.871 0.314 0.797
Eu 0.630 0.185 0.704
Eu 0.278 0.612 0.722
Eu 0.518 0.742 0.813
Eu 0.261 0.368 0.408
Eu 0.165 0.166 0.834
Eu 0.020 0.239 0.315
Yb has 13 or 14 neighbours at 3.73–4.39 Å (uncounted ones from 4.35); Sm has 13 or 14 neighbours at 3.74–4.38 Å (uncounted ones from 4.39); Eu has 13 or 14 neighbours at 3.73–4.39 Å (uncounted ones from 4.38).

A calculation below may use another cell or other axes, or relax the structure again.

## The vibrations under pressure: polymorph F3 of Yb8Sm4Eu15

### Ordering F3-333 (P1)

It stands for 64% of the polymorph at 300 K. Its modes are its own, so what follows isn't averaged with other orderings.

The modes are from r²SCAN+rVV10 with a Hubbard U of 4 eV on Eu, in our DFT code. The log of the vibrations tells of the spins, the U and the 4f electrons.

Pressure shortens bonds and usually raises their frequencies, and a mode that falls instead may point to a coming distortion. The elastic constants and the atoms' shifts under strain, from strained cells, gave the cell and the atoms for a small pressure of each sign. Each of those cells then had its force constants calculated as the relaxed one had, by displacements of 0.015 Å in r²SCAN+rVV10 with a Hubbard U of 4 eV on Eu, in our DFT code.

The relaxed cell was strained in each of the six ways, in both senses, with the atoms held at their fractional places. The stress in GPa, positive in tension, and the forces in eV/Å are from r²SCAN+rVV10 with a Hubbard U of 4 eV on Eu on a mesh of 4×4×3 k-points. Shears are engineering strains, and tensors are listed as xx, yy, zz, yz, xz and xy. Our DFT code returned:

```
strain xx +1%
stress 0.3358 0.0968 0.1041 -0.0437 -0.0267 -0.0501
Eu1 -0.00002 0.00150 0.00368
Eu2 0.00972 -0.00294 0.00126
Eu3 -0.00337 0.00579 0.00126
Eu4 0.00048 -0.00006 -0.00121
Eu5 -0.00041 -0.00565 -0.00292
Eu6 -0.00295 0.00522 -0.00336
Eu7 -0.00597 0.00267 0.00293
Eu8 0.00413 0.00140 0.00249
Eu9 0.00913 -0.00419 -0.00333
Eu10 0.00040 -0.00013 -0.00114
Eu11 -0.00759 0.00505 -0.00004
Eu12 -0.00900 0.00071 -0.00542
Eu13 0.00397 -0.00256 0.00544
Eu14 0.00101 0.00132 -0.00026
Eu15 0.00462 0.00155 -0.00637
Eu16 0.00272 0.00532 0.00211
Eu17 -0.00210 -0.00283 0.00049
Eu18 0.00032 -0.00425 -0.00211
Eu19 -0.00053 0.00215 0.00593
Eu20 -0.00218 0.00037 0.00265
Eu21 -0.00023 0.00965 0.00025
Eu22 -0.00549 -0.00086 -0.00094
Eu23 -0.00666 0.00252 -0.00096
Eu24 -0.00120 -0.00483 -0.00324
Eu25 -0.00528 0.00529 0.00259
Eu26 0.00038 -0.00796 -0.00181
Eu27 0.00500 -0.00416 0.00494
Eu28 0.00205 -0.00650 -0.00392
Eu29 0.00319 -0.00474 -0.00488
Eu30 0.01613 0.00019 -0.00253
Yb1 0.00442 0.00019 0.00139
Yb2 -0.00122 -0.00180 -0.00216
Yb3 -0.00376 0.00741 -0.00060
Yb4 0.00209 -0.00074 -0.00128
Yb5 -0.00295 0.00550 -0.00117
Yb6 -0.01057 0.00081 0.00052
Yb7 -0.00451 0.00079 -0.00041
Yb8 0.00808 -0.01074 0.00071
Yb9 -0.00165 -0.00098 0.00240
Yb10 -0.00134 0.00033 0.00080
Yb11 -0.00298 -0.00208 -0.00224
Yb12 -0.00414 0.00466 -0.00198
Yb13 -0.00274 -0.00407 0.00348
Yb14 -0.01909 0.00117 0.00200
Yb15 -0.00163 0.00061 -0.00041
Yb16 0.00455 -0.00288 0.00120
Sm1 0.01196 0.00179 -0.00634
Sm2 0.00738 -0.01114 0.00788
Sm3 0.01488 -0.00670 -0.00177
Sm4 0.00650 0.00207 -0.00505
Sm5 -0.01329 0.00704 0.00571
Sm6 -0.00746 0.00223 0.00266
Sm7 -0.00792 0.00401 0.00010
Sm8 0.01510 0.00342 0.00300

strain xx -1%
stress -0.3635 -0.0918 -0.0903 0.0460 0.0248 0.0598
Eu1 -0.00116 0.00599 0.00282
Eu2 -0.00764 -0.00448 -0.00137
Eu3 0.00081 -0.00603 0.00543
Eu4 0.00195 -0.00078 0.00076
Eu5 -0.00169 0.00653 0.00123
Eu6 0.00390 0.00125 0.00472
Eu7 0.00536 -0.00043 0.00145
Eu8 0.00197 -0.00201 -0.00158
Eu9 -0.01116 0.00359 -0.00783
Eu10 0.00069 0.00154 -0.00639
Eu11 0.00374 -0.00426 0.00839
Eu12 0.00614 -0.00147 -0.00733
Eu13 -0.00230 0.00749 -0.00134
Eu14 -0.00233 -0.00079 0.00111
Eu15 -0.00075 -0.00154 -0.00271
Eu16 -0.00624 -0.00522 0.00960
Eu17 0.00341 0.00263 0.00171
Eu18 0.00096 -0.00095 0.00220
Eu19 -0.01007 0.00180 -0.00852
Eu20 0.00262 -0.00047 0.00202
Eu21 0.00421 -0.00265 -0.00130
Eu22 0.00420 -0.00445 -0.00637
Eu23 0.00656 0.00512 0.00181
Eu24 0.00125 0.00158 0.00038
Eu25 0.00577 -0.00131 0.00228
Eu26 -0.00016 0.00570 0.00032
Eu27 -0.00931 0.00017 -0.01023
Eu28 0.00052 0.00532 0.00602
Eu29 0.00104 0.00309 -0.00086
Eu30 -0.01864 -0.00149 -0.00101
Yb1 -0.00146 -0.00117 -0.00237
Yb2 0.00310 -0.00621 0.00146
Yb3 0.00426 -0.00516 0.00404
Yb4 -0.00418 -0.00347 -0.00077
Yb5 0.00493 -0.00493 0.00261
Yb6 0.00878 -0.00557 -0.00212
Yb7 0.00655 -0.00080 -0.00225
Yb8 -0.00940 0.00728 0.00297
Yb9 0.00092 -0.00067 -0.00257
Yb10 0.00577 0.00360 -0.00415
Yb11 0.00366 0.00171 0.00286
Yb12 -0.00258 -0.00551 0.00458
Yb13 0.00198 0.00236 -0.00023
Yb14 0.01484 -0.00369 0.00142
Yb15 0.00163 -0.00169 -0.00017
Yb16 -0.00500 0.00409 -0.00236
Sm1 -0.00480 -0.00528 0.00184
Sm2 0.00164 0.00833 0.00534
Sm3 -0.02864 0.00410 0.00304
Sm4 -0.00530 -0.00278 -0.00013
Sm5 0.01378 -0.00020 -0.00029
Sm6 0.00374 -0.00533 -0.00371
Sm7 0.00611 0.00180 0.00264
Sm8 -0.00409 0.00571 -0.00713

strain yy +1%
stress 0.0891 0.3822 0.0668 0.0385 -0.0002 0.0139
Eu1 -0.00214 0.00572 0.00801
Eu2 0.00765 0.00981 0.00523
Eu3 0.00023 0.01157 -0.00451
Eu4 0.00029 -0.00234 0.00327
Eu5 -0.00483 0.00345 -0.00423
Eu6 0.00161 -0.00256 -0.00238
Eu7 -0.00386 -0.00105 0.00355
Eu8 0.00303 0.00379 0.00161
Eu9 0.00745 -0.00037 -0.00426
Eu10 0.00109 -0.00187 0.00092
Eu11 -0.00549 0.00035 0.00114
Eu12 -0.00271 0.00184 -0.00153
Eu13 0.00263 0.00833 0.00192
Eu14 -0.00017 -0.00667 0.00061
Eu15 -0.00430 0.00292 -0.00561
Eu16 -0.00204 -0.00491 0.00718
Eu17 0.00723 0.00181 -0.00159
Eu18 0.00295 -0.00931 -0.00095
Eu19 -0.00268 -0.00246 0.00387
Eu20 -0.00140 -0.00661 0.00091
Eu21 0.00077 0.00095 0.00069
Eu22 -0.00328 -0.00441 -0.00300
Eu23 0.00491 0.00536 -0.00500
Eu24 -0.00316 0.00239 -0.00323
Eu25 0.00140 -0.00663 -0.00061
Eu26 -0.00074 -0.00313 -0.00181
Eu27 0.00436 0.00358 0.00059
Eu28 0.00558 0.00169 0.00493
Eu29 0.00024 -0.00954 -0.00901
Eu30 -0.00419 -0.00011 -0.00166
Yb1 0.00131 0.00272 -0.00235
Yb2 -0.00009 -0.00029 0.00137
Yb3 -0.00429 0.00276 -0.00132
Yb4 -0.00269 -0.00401 -0.00242
Yb5 -0.00006 0.00827 0.00505
Yb6 -0.00691 0.00429 0.00351
Yb7 -0.00140 0.00099 -0.00123
Yb8 0.00238 0.00708 -0.00104
Yb9 0.00385 0.00186 -0.00168
Yb10 -0.00870 -0.00106 0.00346
Yb11 -0.00385 -0.01228 -0.00360
Yb12 -0.00825 0.00997 -0.00241
Yb13 0.00113 -0.00869 0.00071
Yb14 -0.00650 -0.00806 0.00082
Yb15 0.00771 -0.01075 0.00053
Yb16 0.00272 0.00792 -0.00324
Sm1 0.00745 -0.00564 -0.00490
Sm2 0.00574 -0.01154 0.00937
Sm3 -0.00095 -0.00359 -0.00133
Sm4 0.00769 0.00988 -0.00650
Sm5 -0.00948 0.00079 -0.00121
Sm6 -0.00794 -0.01470 0.00656
Sm7 -0.00658 0.00604 -0.00015
Sm8 0.01718 0.01635 0.00700

strain yy -1%
stress -0.0988 -0.3935 -0.0561 -0.0449 0.0017 -0.0105
Eu1 0.00175 0.00120 -0.00235
Eu2 -0.00639 -0.01763 -0.00530
Eu3 -0.00195 -0.01191 0.01154
Eu4 0.00239 0.00112 -0.00426
Eu5 0.00286 -0.00344 0.00252
Eu6 -0.00047 0.00876 0.00425
Eu7 0.00418 0.00317 -0.00072
Eu8 0.00287 -0.00415 -0.00034
Eu9 -0.00886 -0.00044 -0.00531
Eu10 -0.00050 0.00161 -0.00800
Eu11 0.00160 0.00084 0.00702
Eu12 0.00062 -0.00261 -0.00940
Eu13 -0.00050 -0.00356 0.00142
Eu14 -0.00093 0.00751 0.00004
Eu15 0.00686 -0.00313 -0.00345
Eu16 -0.00188 0.00395 0.00475
Eu17 -0.00644 -0.00185 0.00379
Eu18 -0.00266 0.00455 -0.00007
Eu19 -0.00761 0.00705 -0.00628
Eu20 0.00146 0.00600 0.00373
Eu21 0.00394 0.00572 -0.00220
Eu22 0.00146 -0.00069 -0.00517
Eu23 -0.00493 0.00322 0.00657
Eu24 0.00320 -0.00400 0.00083
Eu25 -0.00089 0.01099 0.00557
Eu26 0.00026 0.00125 -0.00021
Eu27 -0.00838 -0.00774 -0.00564
Eu28 -0.00378 -0.00308 -0.00232
Eu29 0.00356 0.00830 0.00308
Eu30 -0.00006 -0.00018 -0.00144
Yb1 0.00193 -0.00327 0.00030
Yb2 0.00178 -0.00769 -0.00172
Yb3 0.00531 -0.00092 0.00499
Yb4 0.00022 0.00003 0.00034
Yb5 0.00224 -0.00855 -0.00409
Yb6 0.00548 -0.00808 -0.00470
Yb7 0.00263 -0.00166 -0.00103
Yb8 -0.00333 -0.00999 0.00490
Yb9 -0.00537 -0.00406 0.00108
Yb10 0.01314 0.00518 -0.00709
Yb11 0.00480 0.01194 0.00445
Yb12 0.00138 -0.01084 0.00462
Yb13 -0.00226 0.00696 0.00317
Yb14 0.00061 0.00564 0.00262
Yb15 -0.00746 0.01007 -0.00047
Yb16 -0.00229 -0.00645 0.00233
Sm1 0.00029 0.00144 0.00161
Sm2 0.00359 0.00851 0.00246
Sm3 -0.01180 0.00153 0.00114
Sm4 -0.00602 -0.01052 0.00081
Sm5 0.00972 0.00534 0.00825
Sm6 0.00513 0.01313 -0.00736
Sm7 0.00429 -0.00134 0.00264
Sm8 -0.00489 -0.00725 -0.01195

strain zz +1%
stress 0.0907 0.0665 0.3734 0.0056 0.0262 0.0378
Eu1 0.00188 0.00270 0.00213
Eu2 0.00579 -0.00286 -0.00520
Eu3 0.00177 0.00549 0.00281
Eu4 -0.00151 -0.00322 0.00015
Eu5 -0.00414 -0.00359 -0.00145
Eu6 0.00255 0.00119 0.00081
Eu7 0.00304 0.00011 0.00214
Eu8 0.00494 0.00260 -0.00119
Eu9 0.00305 -0.00034 0.00129
Eu10 0.00113 -0.00042 -0.00425
Eu11 -0.00020 0.00446 0.00914
Eu12 -0.00091 -0.00125 -0.00505
Eu13 0.00086 -0.00073 -0.00196
Eu14 -0.00198 0.00147 0.00146
Eu15 -0.00446 0.00330 -0.00616
Eu16 -0.00174 -0.00107 0.00942
Eu17 0.00116 0.00217 0.00402
Eu18 -0.00014 0.00267 -0.00602
Eu19 -0.00096 0.00029 0.00589
Eu20 -0.00147 -0.00150 0.00278
Eu21 0.00078 -0.00091 -0.00165
Eu22 -0.00028 -0.00508 0.00836
Eu23 0.00223 0.00639 0.00010
Eu24 0.00030 -0.00099 -0.00112
Eu25 0.00033 0.00075 0.00557
Eu26 0.00346 0.00092 0.00061
Eu27 -0.00302 -0.00536 -0.00304
Eu28 0.00234 0.00084 -0.01218
Eu29 0.00263 -0.00396 -0.01492
Eu30 -0.00831 -0.00240 -0.00327
Yb1 -0.00180 -0.00069 -0.01091
Yb2 -0.00473 -0.00406 -0.00514
Yb3 -0.00402 0.00123 -0.00268
Yb4 0.00224 -0.00377 0.00380
Yb5 -0.00093 0.00355 0.00623
Yb6 -0.00165 0.00640 0.01321
Yb7 0.00101 0.00341 -0.00034
Yb8 0.00311 0.00033 -0.00159
Yb9 -0.00208 -0.00022 -0.00040
Yb10 0.00185 0.00006 0.01277
Yb11 -0.00342 -0.00485 -0.01015
Yb12 -0.00633 0.00264 -0.00931
Yb13 0.00502 -0.00035 0.00558
Yb14 -0.00827 -0.00756 0.00058
Yb15 0.00260 0.00075 0.00170
Yb16 0.00173 -0.00124 -0.00154
Sm1 0.00578 0.00168 -0.01728
Sm2 0.00183 -0.00984 0.00990
Sm3 -0.00199 -0.00599 0.00111
Sm4 0.00103 0.00685 -0.00833
Sm5 -0.00730 0.00517 -0.00769
Sm6 0.00032 -0.00466 0.01948
Sm7 0.00093 0.00844 0.00772
Sm8 0.00586 0.00100 0.00411

strain zz -1%
stress -0.1041 -0.0563 -0.3831 -0.0090 -0.0300 -0.0338
Eu1 -0.00251 0.00518 0.00331
Eu2 -0.00423 -0.00471 0.00509
Eu3 -0.00270 -0.00600 0.00412
Eu4 0.00389 0.00184 -0.00058
Eu5 0.00083 0.00375 -0.00124
Eu6 0.00006 0.00401 0.00102
Eu7 -0.00445 0.00195 0.00115
Eu8 0.00094 -0.00213 0.00314
Eu9 -0.00545 -0.00049 -0.01184
Eu10 -0.00073 0.00103 -0.00364
Eu11 -0.00371 -0.00350 -0.00224
Eu12 -0.00140 0.00020 -0.00579
Eu13 0.00146 0.00596 0.00541
Eu14 0.00053 -0.00129 -0.00061
Eu15 0.00708 -0.00294 -0.00299
Eu16 -0.00348 0.00029 0.00258
Eu17 0.00043 -0.00307 -0.00245
Eu18 0.00095 -0.00727 0.00551
Eu19 -0.00920 0.00381 -0.00744
Eu20 0.00141 0.00090 0.00247
Eu21 0.00423 0.00802 -0.00045
Eu22 -0.00199 0.00073 -0.01592
Eu23 -0.00100 0.00017 0.00026
Eu24 -0.00029 0.00002 -0.00131
Eu25 -0.00050 0.00284 -0.00104
Eu26 -0.00361 -0.00250 -0.00182
Eu27 -0.00051 0.00191 -0.00255
Eu28 0.00007 -0.00200 0.01502
Eu29 0.00062 0.00294 0.00949
Eu30 0.00319 0.00182 0.00065
Yb1 0.00502 0.00047 0.00879
Yb2 0.00702 -0.00408 0.00447
Yb3 0.00519 0.00123 0.00630
Yb4 -0.00468 -0.00002 -0.00610
Yb5 0.00336 -0.00367 -0.00588
Yb6 -0.00087 -0.01013 -0.01507
Yb7 0.00031 -0.00351 -0.00207
Yb8 -0.00438 -0.00380 0.00575
Yb9 0.00139 -0.00191 0.00013
Yb10 0.00303 0.00373 -0.01674
Yb11 0.00396 0.00435 0.01123
Yb12 -0.00040 -0.00338 0.01061
Yb13 -0.00594 -0.00213 -0.00210
Yb14 0.00351 0.00545 0.00285
Yb15 -0.00208 -0.00203 -0.00126
Yb16 -0.00156 0.00244 0.00059
Sm1 0.00213 -0.00539 0.01322
Sm2 0.00782 0.00607 0.00302
Sm3 -0.01025 0.00450 -0.00032
Sm4 0.00182 -0.00751 0.00247
Sm5 0.00694 0.00091 0.01484
Sm6 -0.00272 0.00165 -0.01995
Sm7 -0.00334 -0.00337 -0.00412
Sm8 0.00466 0.00858 -0.00799

strain yz +2%
stress -0.0960 0.0837 0.0178 0.1676 0.0789 -0.0068
Eu1 -0.00107 0.00996 0.00332
Eu2 -0.00149 -0.00426 0.00874
Eu3 -0.00281 -0.01450 0.01230
Eu4 -0.00025 -0.00477 -0.00900
Eu5 0.00104 0.00076 -0.00041
Eu6 0.00211 -0.00131 -0.01073
Eu7 0.00069 -0.00066 0.00822
Eu8 0.00384 -0.00733 -0.00266
Eu9 -0.00184 0.00780 -0.00951
Eu10 0.00362 -0.00118 -0.00477
Eu11 -0.00650 0.00266 0.00152
Eu12 -0.00055 -0.00134 -0.00579
Eu13 0.00007 0.00144 0.00974
Eu14 -0.00096 0.00060 -0.00754
Eu15 0.00222 -0.00264 -0.00143
Eu16 -0.00047 -0.00165 0.00452
Eu17 0.00290 0.00670 0.00987
Eu18 -0.00490 0.00673 -0.00465
Eu19 -0.00837 0.00669 -0.00825
Eu20 0.00164 0.00246 -0.00383
Eu21 0.00535 -0.00480 -0.00743
Eu22 -0.00080 -0.00291 -0.00858
Eu23 0.00048 0.01238 0.00525
Eu24 -0.00101 0.00811 -0.00387
Eu25 -0.00073 0.00091 -0.00247
Eu26 -0.00230 -0.00010 0.00382
Eu27 -0.00619 0.00050 0.00041
Eu28 0.00698 -0.00691 0.00415
Eu29 -0.00443 -0.00869 -0.00400
Eu30 -0.00301 0.00238 -0.00242
Yb1 0.00660 -0.00291 0.00338
Yb2 -0.00042 -0.00644 0.00110
Yb3 0.00319 -0.00429 -0.00024
Yb4 -0.00351 0.00242 0.00048
Yb5 0.00442 0.00579 0.00519
Yb6 -0.00076 0.00138 0.01038
Yb7 -0.00060 -0.00327 0.00382
Yb8 0.00259 -0.01104 0.01489
Yb9 -0.00429 -0.00541 0.00583
Yb10 0.00846 0.00880 -0.00578
Yb11 0.00603 -0.00387 -0.00714
Yb12 -0.00503 -0.00450 0.01027
Yb13 -0.00103 -0.00364 -0.00216
Yb14 -0.00086 -0.00228 -0.01291
Yb15 -0.00417 0.00026 -0.00270
Yb16 0.00318 0.00155 -0.00033
Sm1 0.01137 -0.02128 -0.00270
Sm2 0.00991 0.01024 -0.00397
Sm3 -0.01834 0.00459 -0.00727
Sm4 0.01111 0.00144 -0.00187
Sm5 -0.00871 -0.00788 0.01326
Sm6 -0.00628 0.01580 0.00299
Sm7 -0.00825 -0.00444 0.01960
Sm8 0.01199 0.02195 -0.01856

strain yz -2%
stress 0.0839 -0.0816 -0.0092 -0.1525 -0.0686 0.0175
Eu1 0.00106 -0.00080 0.00304
Eu2 0.00080 -0.00377 -0.00756
Eu3 0.00047 0.01158 -0.00557
Eu4 0.00530 0.00353 0.00622
Eu5 -0.00428 -0.00053 -0.00247
Eu6 -0.00087 0.00583 0.01182
Eu7 -0.00026 0.00258 -0.00429
Eu8 0.00376 0.00666 0.00478
Eu9 -0.00013 -0.00770 -0.00094
Eu10 -0.00358 0.00195 -0.00218
Eu11 0.00346 -0.00165 0.00551
Eu12 -0.00206 0.00065 -0.00697
Eu13 0.00190 0.00377 -0.00511
Eu14 -0.00065 -0.00005 0.00885
Eu15 0.00146 0.00341 -0.00666
Eu16 -0.00408 0.00054 0.00681
Eu17 -0.00117 -0.00662 -0.00749
Eu18 0.00517 -0.01139 0.00403
Eu19 -0.00248 -0.00172 0.00695
Eu20 -0.00155 -0.00112 0.00715
Eu21 0.00013 0.01190 0.00445
Eu22 0.00000 -0.00174 -0.00028
Eu23 -0.00006 -0.00441 -0.00674
Eu24 0.00199 -0.01058 0.00229
Eu25 0.00134 0.00486 0.00614
Eu26 0.00220 -0.00086 -0.00451
Eu27 0.00273 -0.00312 -0.00363
Eu28 -0.00499 0.00369 -0.00217
Eu29 0.00672 0.00659 -0.00026
Eu30 -0.00042 -0.00300 -0.00037
Yb1 -0.00457 0.00064 -0.00301
Yb2 0.00257 -0.00371 -0.00240
Yb3 -0.00308 0.00665 0.00268
Yb4 -0.00038 -0.00694 -0.00283
Yb5 -0.00078 -0.00720 -0.00515
Yb6 -0.00219 -0.00590 -0.01227
Yb7 0.00288 0.00389 -0.00489
Yb8 -0.00352 0.00745 -0.01096
Yb9 0.00363 0.00263 -0.00581
Yb10 -0.00457 -0.00355 0.00129
Yb11 -0.00212 0.00405 0.00966
Yb12 -0.00261 0.00205 -0.00561
Yb13 0.00004 0.00299 0.00612
Yb14 -0.00605 0.00108 0.01633
Yb15 0.00592 -0.00115 0.00021
Yb16 -0.00372 0.00029 -0.00056
Sm1 -0.00343 0.01763 -0.00289
Sm2 -0.00157 -0.01404 0.01564
Sm3 0.00469 -0.00684 0.00768
Sm4 -0.00943 -0.00032 -0.00230
Sm5 0.00821 0.01338 -0.00709
Sm6 0.00445 -0.01698 -0.00560
Sm7 0.00495 0.00832 -0.01512
Sm8 -0.00132 -0.01298 0.01598

strain xz +2%
stress -0.0606 0.0002 0.0556 0.0754 0.2491 -0.0859
Eu1 -0.01269 0.00286 0.00150
Eu2 0.00688 -0.00423 -0.00685
Eu3 -0.01001 0.00229 0.01400
Eu4 0.00622 -0.00219 -0.01074
Eu5 0.00177 0.00501 0.00073
Eu6 -0.00745 0.00780 0.00222
Eu7 0.00014 0.00291 0.00224
Eu8 0.00101 -0.00093 0.00485
Eu9 0.01393 -0.00479 -0.00340
Eu10 0.00328 0.00456 -0.00070
Eu11 -0.00128 0.00129 0.01475
Eu12 -0.00529 -0.00260 -0.00993
Eu13 0.00401 0.00296 0.00243
Eu14 0.00128 -0.00206 0.00229
Eu15 -0.00214 -0.00288 0.00116
Eu16 -0.00400 0.00011 0.01057
Eu17 0.00868 0.00246 -0.00226
Eu18 0.00703 -0.00728 -0.00344
Eu19 0.00193 -0.00445 0.00742
Eu20 0.00113 0.00287 -0.00007
Eu21 -0.00837 0.00686 -0.00775
Eu22 0.00330 -0.00465 -0.00321
Eu23 -0.00221 0.00265 -0.00879
Eu24 0.00141 -0.00429 0.00418
Eu25 0.00647 0.00653 -0.00378
Eu26 -0.00140 -0.00175 -0.00272
Eu27 -0.00234 -0.00502 0.00359
Eu28 -0.00427 0.00008 -0.01016
Eu29 0.00772 -0.00135 -0.00520
Eu30 0.00418 0.00063 -0.00009
Yb1 -0.00686 0.00383 -0.00904
Yb2 -0.00402 -0.00556 -0.00598
Yb3 -0.00741 0.00369 -0.00822
Yb4 0.00199 0.00208 -0.00056
Yb5 -0.00096 0.00276 -0.00099
Yb6 -0.00117 -0.00157 0.00264
Yb7 0.00557 0.00035 0.00154
Yb8 -0.00934 0.00272 0.00870
Yb9 -0.00168 -0.00739 0.00018
Yb10 0.00660 0.00474 0.00127
Yb11 -0.00060 -0.00107 -0.00190
Yb12 -0.01411 0.00195 -0.00357
Yb13 0.00333 -0.00099 0.00566
Yb14 0.00864 -0.00349 -0.00483
Yb15 -0.00356 -0.00499 -0.00059
Yb16 0.00591 0.00272 0.00356
Sm1 -0.00913 0.00486 -0.00265
Sm2 0.01075 -0.00768 -0.00003
Sm3 -0.00278 -0.00001 0.00180
Sm4 0.01459 0.00146 -0.00179
Sm5 -0.00627 -0.00178 0.00127
Sm6 0.00564 0.00216 0.00452
Sm7 -0.02598 -0.00088 0.00542
Sm8 0.01188 -0.00132 0.01076

strain xz -2%
stress 0.0427 0.0052 -0.0560 -0.0728 -0.2249 0.0823
Eu1 0.00981 0.00631 0.00611
Eu2 -0.00553 -0.00357 0.00528
Eu3 0.00867 -0.00183 -0.00607
Eu4 -0.00040 0.00095 0.00745
Eu5 -0.00567 -0.00496 -0.00562
Eu6 0.01182 -0.00346 -0.00075
Eu7 -0.00289 -0.00185 -0.00021
Eu8 0.00580 0.00274 -0.00306
Eu9 -0.01297 0.00346 -0.00711
Eu10 -0.00235 -0.00443 -0.00951
Eu11 -0.00374 -0.00103 -0.00828
Eu12 0.00319 0.00170 0.00140
Eu13 -0.00252 0.00289 0.00101
Eu14 -0.00170 0.00200 -0.00098
Eu15 0.00384 0.00399 -0.00960
Eu16 -0.00251 -0.00415 0.00207
Eu17 -0.00661 -0.00216 0.00597
Eu18 -0.00587 0.00425 0.00233
Eu19 -0.01209 0.00832 -0.01028
Eu20 -0.00198 -0.00361 0.00681
Eu21 0.01284 -0.00022 0.00537
Eu22 -0.00426 -0.00044 -0.00629
Eu23 0.00392 0.00564 0.00682
Eu24 -0.00050 0.00291 -0.00800
Eu25 -0.00547 -0.00204 0.00902
Eu26 0.00040 0.00048 0.00250
Eu27 -0.00060 0.00223 -0.00600
Eu28 0.00477 -0.00225 0.01153
Eu29 -0.00495 -0.00051 -0.00072
Eu30 -0.01061 -0.00169 -0.00230
Yb1 0.00937 -0.00572 0.00829
Yb2 0.00759 -0.00327 0.00482
Yb3 0.00968 -0.00128 0.01208
Yb4 -0.00255 -0.00678 -0.00198
Yb5 0.00183 -0.00291 0.00059
Yb6 -0.00062 -0.00182 -0.00558
Yb7 -0.00329 -0.00071 -0.00569
Yb8 0.00792 -0.00611 -0.00494
Yb9 -0.00012 0.00447 -0.00102
Yb10 -0.00189 -0.00051 -0.00432
Yb11 -0.00101 0.00015 0.00225
Yb12 0.00692 -0.00150 0.00644
Yb13 -0.00340 -0.00049 -0.00239
Yb14 -0.01489 0.00205 0.00898
Yb15 0.00434 0.00400 0.00033
Yb16 -0.00600 -0.00141 -0.00394
Sm1 0.01552 -0.00632 -0.00090
Sm2 0.00028 0.00271 0.01590
Sm3 -0.00994 -0.00111 0.00087
Sm4 -0.01132 -0.00094 -0.00438
Sm5 0.00545 0.00607 0.00797
Sm6 -0.00695 -0.00527 -0.00465
Sm7 0.02169 0.00687 -0.00405
Sm8 -0.00056 0.01013 -0.01363

strain xy +2%
stress -0.1293 0.0372 0.0771 -0.0112 -0.0827 0.2344
Eu1 0.00178 0.00692 0.00817
Eu2 0.00668 -0.00100 0.00055
Eu3 0.00627 0.00627 0.00405
Eu4 -0.00059 -0.00082 -0.00321
Eu5 -0.01175 0.00056 -0.00100
Eu6 -0.00254 -0.00170 0.00880
Eu7 0.00326 -0.00927 -0.00188
Eu8 0.00281 -0.00080 0.00194
Eu9 -0.00714 0.00834 -0.00804
Eu10 0.00475 0.00743 0.00064
Eu11 0.00065 -0.00012 0.00052
Eu12 0.00015 -0.00755 -0.00605
Eu13 0.00682 0.00397 0.00178
Eu14 -0.00981 0.00133 -0.00058
Eu15 -0.00984 -0.00283 -0.00640
Eu16 0.00269 0.00471 0.01309
Eu17 0.00058 0.00061 0.00129
Eu18 -0.00767 0.00264 -0.00289
Eu19 -0.00840 0.00636 -0.00620
Eu20 0.00491 -0.00862 0.00485
Eu21 0.00478 -0.00386 0.00405
Eu22 0.00216 -0.00528 -0.00740
Eu23 0.00883 0.00032 -0.00241
Eu24 0.00304 0.00291 -0.00509
Eu25 0.00223 -0.00361 0.00289
Eu26 -0.00064 -0.00340 -0.00395
Eu27 0.00205 0.00146 -0.00975
Eu28 -0.00909 0.00464 0.00588
Eu29 -0.00111 -0.00372 -0.00688
Eu30 -0.00452 0.00495 0.00284
Yb1 0.00113 0.00139 0.00302
Yb2 0.00429 -0.00411 -0.00350
Yb3 0.00913 0.00130 0.00353
Yb4 0.00452 -0.00559 0.00312
Yb5 0.00715 -0.00149 0.00412
Yb6 0.00922 -0.00842 -0.00491
Yb7 0.00480 -0.00297 -0.00171
Yb8 -0.00984 0.00217 0.00387
Yb9 0.00005 0.00325 -0.00479
Yb10 -0.00393 -0.00888 0.00286
Yb11 -0.00182 -0.00319 0.00112
Yb12 0.01273 -0.00268 0.00101
Yb13 -0.00755 -0.00847 0.00063
Yb14 0.00379 -0.00452 0.00134
Yb15 -0.00496 0.00157 -0.00147
Yb16 -0.01111 0.00661 0.00570
Sm1 0.00572 -0.00667 -0.00514
Sm2 -0.01273 0.01125 0.00467
Sm3 -0.02238 0.00436 -0.00669
Sm4 0.00241 0.00906 -0.00056
Sm5 0.01493 -0.00498 0.00814
Sm6 -0.00122 -0.00590 0.00579
Sm7 0.00136 -0.00933 -0.00891
Sm8 0.00292 0.02539 -0.00086

strain xy -2%
stress 0.0893 -0.0128 -0.0662 0.0128 0.0855 -0.2229
Eu1 -0.00379 0.00241 -0.00165
Eu2 -0.00553 -0.00542 -0.00098
Eu3 -0.00869 -0.00556 0.00166
Eu4 0.00598 -0.00130 0.00218
Eu5 0.00788 -0.00026 -0.00234
Eu6 0.00400 0.00831 -0.00740
Eu7 -0.00315 0.01224 0.00600
Eu8 0.00501 0.00130 -0.00037
Eu9 0.00605 -0.00993 -0.00129
Eu10 -0.00476 -0.00629 -0.00858
Eu11 -0.00572 0.00080 0.00767
Eu12 -0.00291 0.00763 -0.00462
Eu13 -0.00528 0.00230 0.00308
Eu14 0.00854 -0.00082 0.00260
Eu15 0.01228 0.00285 -0.00290
Eu16 -0.00725 -0.00546 -0.00158
Eu17 -0.00013 -0.00075 -0.00069
Eu18 0.00882 -0.00864 0.00143
Eu19 -0.00232 -0.00271 0.00503
Eu20 -0.00468 0.00792 0.00045
Eu21 -0.00061 0.01096 -0.00544
Eu22 -0.00313 -0.00103 -0.00071
Eu23 -0.00585 0.00736 0.00377
Eu24 -0.00307 -0.00497 0.00140
Eu25 -0.00052 0.00768 0.00213
Eu26 0.00031 0.00174 0.00204
Eu27 -0.00473 -0.00586 0.00489
Eu28 0.00984 -0.00823 -0.00372
Eu29 0.00406 0.00270 -0.00001
Eu30 0.00091 -0.00522 -0.00648
Yb1 0.00203 -0.00201 -0.00401
Yb2 -0.00142 -0.00515 0.00245
Yb3 -0.00848 0.00161 -0.00044
Yb4 -0.00607 0.00191 -0.00533
Yb5 -0.00475 0.00245 -0.00391
Yb6 -0.01082 0.00327 0.00395
Yb7 -0.00319 0.00252 -0.00032
Yb8 0.00819 -0.00482 -0.00053
Yb9 -0.00149 -0.00518 0.00464
Yb10 0.00808 0.01205 -0.00554
Yb11 0.00279 0.00269 -0.00045
Yb12 -0.01952 0.00332 0.00122
Yb13 0.00666 0.00532 0.00382
Yb14 -0.00894 0.00242 0.00265
Yb15 0.00484 -0.00395 0.00185
Yb16 0.01016 -0.00567 -0.00633
Sm1 0.00162 0.00476 0.00040
Sm2 0.02074 -0.01535 0.00769
Sm3 0.01014 -0.00782 0.00700
Sm4 -0.00017 -0.00875 -0.00526
Sm5 -0.01469 0.01286 -0.00276
Sm6 -0.00027 0.00393 -0.00649
Sm7 -0.00481 0.01259 0.01326
Sm8 0.00773 -0.01682 -0.00316
```

### The squeezed cell

Its vectors, as rows in Å, are:

```
12.6149   0.0198   0.0491
 3.6132  12.2573   0.0047
 1.1278   3.3732  13.5023
```

It returned this stress in GPa, positive in tension:

```
-0.2094   0.0003   0.0006
 0.0003  -0.2093   0.0022
 0.0006   0.0022  -0.2107
```

So its pressure is +0.2103 GPa from the relaxed cell's -0.0005, at a volume -1.20% from it. The largest force left on an atom is 3.4 meV/Å. Its displaced cells returned these forces in eV/Å, with the shifts in Å:

```
at rest
Eu1 0.00027 0.00128 -0.00007
Eu2 -0.00031 -0.00054 -0.00048
Eu3 0.00119 0.00018 -0.00026
Eu4 0.00036 -0.00032 0.00023
Eu5 -0.00002 0.00058 -0.00026
Eu6 0.00082 -0.00037 -0.00027
Eu7 -0.00024 -0.00043 0.00009
Eu8 0.00004 0.00023 0.00027
Eu9 0.00015 0.00060 -0.00057
Eu10 -0.00041 -0.00044 -0.00030
Eu11 -0.00038 -0.00042 0.00031
Eu12 0.00061 -0.00026 -0.00071
Eu13 -0.00033 -0.00022 -0.00008
Eu14 -0.00001 0.00046 -0.00025
Eu15 -0.00006 0.00001 0.00064
Eu16 -0.00119 -0.00044 -0.00017
Eu17 0.00020 0.00003 -0.00069
Eu18 -0.00009 0.00014 0.00009
Eu19 -0.00085 0.00075 -0.00042
Eu20 0.00064 0.00033 -0.00034
Eu21 0.00037 0.00059 0.00025
Eu22 0.00051 0.00071 -0.00032
Eu23 0.00090 0.00017 -0.00096
Eu24 -0.00048 -0.00010 0.00002
Eu25 0.00059 0.00121 -0.00087
Eu26 0.00021 0.00020 0.00039
Eu27 0.00012 -0.00072 0.00019
Eu28 0.00013 -0.00027 0.00090
Eu29 -0.00011 -0.00049 0.00060
Eu30 -0.00108 -0.00006 -0.00001
Yb1 -0.00008 -0.00015 -0.00028
Yb2 -0.00036 -0.00169 0.00023
Yb3 -0.00043 -0.00135 0.00091
Yb4 0.00000 -0.00001 -0.00006
Yb5 -0.00025 -0.00025 -0.00007
Yb6 -0.00072 0.00047 0.00003
Yb7 0.00061 0.00029 -0.00001
Yb8 0.00053 0.00077 -0.00001
Yb9 0.00061 0.00052 -0.00013
Yb10 0.00011 0.00010 0.00009
Yb11 -0.00040 0.00003 -0.00056
Yb12 -0.00047 0.00062 -0.00016
Yb13 -0.00030 0.00003 0.00005
Yb14 -0.00142 0.00115 0.00108
Yb15 0.00088 -0.00031 0.00020
Yb16 0.00010 -0.00069 -0.00008
Sm1 -0.00120 0.00063 0.00021
Sm2 0.00010 -0.00167 0.00111
Sm3 -0.00071 -0.00067 0.00002
Sm4 -0.00055 -0.00055 -0.00042
Sm5 0.00142 0.00285 -0.00105
Sm6 0.00128 -0.00115 0.00119
Sm7 -0.00052 0.00007 -0.00028
Sm8 0.00006 -0.00144 0.00102

Eu1 moved by 0.01500 0.00002 0.00006
Eu1 -0.02854 0.00074 0.00029
Eu2 0.00000 -0.00048 -0.00109
Eu3 0.00817 -0.00465 0.00126
Eu4 -0.00015 -0.00125 0.00061
Eu5 0.00168 0.00079 -0.00006
Eu6 0.00220 -0.00013 0.00029
Eu7 -0.00049 -0.00063 0.00044
Eu8 -0.00011 0.00025 0.00038
Eu9 -0.00007 0.00046 -0.00067
Eu10 0.00067 -0.00093 -0.00102
Eu11 -0.00022 -0.00047 -0.00001
Eu12 0.00078 -0.00058 -0.00119
Eu13 -0.00057 -0.00015 -0.00010
Eu14 0.00005 0.00033 -0.00039
Eu15 0.00010 0.00005 0.00071
Eu16 -0.00136 0.00071 -0.00003
Eu17 0.00000 0.00013 -0.00016
Eu18 0.00637 -0.00360 0.00130
Eu19 -0.00064 0.00070 -0.00056
Eu20 0.00032 0.00021 -0.00035
Eu21 0.00004 0.00010 0.00046
Eu22 0.00037 0.00089 -0.00001
Eu23 0.00151 0.00014 -0.00072
Eu24 -0.00027 -0.00016 0.00263
Eu25 0.00066 0.00132 -0.00090
Eu26 0.00010 0.00004 0.00053
Eu27 0.00013 -0.00055 0.00054
Eu28 -0.00026 0.00007 0.00098
Eu29 -0.00006 -0.00018 0.00053
Eu30 -0.00133 0.00029 0.00008
Yb1 0.00601 0.00391 -0.00589
Yb2 -0.00082 -0.00082 0.00011
Yb3 0.00075 -0.00172 0.00127
Yb4 0.00508 0.00325 -0.00459
Yb5 -0.00005 -0.00035 -0.00032
Yb6 -0.00077 0.00043 -0.00008
Yb7 0.00058 0.00024 0.00030
Yb8 0.00076 0.00075 -0.00040
Yb9 0.00056 0.00057 -0.00036
Yb10 0.00010 0.00009 -0.00015
Yb11 -0.00030 -0.00008 -0.00063
Yb12 0.00068 0.00085 0.00326
Yb13 -0.00037 0.00003 0.00021
Yb14 -0.00134 0.00141 0.00121
Yb15 0.00072 -0.00046 0.00013
Yb16 0.00008 -0.00055 0.00014
Sm1 -0.00173 0.00132 -0.00021
Sm2 -0.00002 -0.00146 0.00073
Sm3 -0.00091 -0.00066 0.00004
Sm4 -0.00044 -0.00080 -0.00064
Sm5 0.00130 0.00360 -0.00083
Sm6 0.00111 -0.00137 0.00133
Sm7 -0.00052 0.00013 0.00023
Sm8 0.00025 -0.00175 0.00137

Eu1 moved by -0.01500 -0.00002 -0.00006
Eu1 0.02892 0.00185 -0.00037
Eu2 -0.00061 -0.00059 0.00014
Eu3 -0.00592 0.00511 -0.00179
Eu4 0.00087 0.00061 -0.00016
Eu5 -0.00171 0.00040 -0.00047
Eu6 -0.00059 -0.00065 -0.00083
Eu7 0.00003 -0.00025 -0.00027
Eu8 0.00020 0.00021 0.00018
Eu9 0.00036 0.00073 -0.00047
Eu10 -0.00150 0.00005 0.00042
Eu11 -0.00055 -0.00036 0.00060
Eu12 0.00046 0.00007 -0.00021
Eu13 -0.00008 -0.00029 -0.00004
Eu14 -0.00006 0.00060 -0.00012
Eu15 -0.00026 0.00001 0.00053
Eu16 -0.00100 -0.00153 -0.00028
Eu17 0.00042 -0.00007 -0.00122
Eu18 -0.00640 0.00380 -0.00110
Eu19 -0.00108 0.00079 -0.00028
Eu20 0.00096 0.00047 -0.00032
Eu21 0.00074 0.00108 0.00003
Eu22 0.00067 0.00054 -0.00065
Eu23 0.00033 0.00020 -0.00125
Eu24 -0.00068 -0.00007 -0.00263
Eu25 0.00053 0.00109 -0.00082
Eu26 0.00030 0.00036 0.00026
Eu27 0.00008 -0.00089 -0.00013
Eu28 0.00052 -0.00061 0.00082
Eu29 -0.00018 -0.00079 0.00065
Eu30 -0.00085 -0.00040 -0.00010
Yb1 -0.00611 -0.00415 0.00526
Yb2 0.00012 -0.00260 0.00034
Yb3 -0.00162 -0.00099 0.00057
Yb4 -0.00517 -0.00334 0.00456
Yb5 -0.00046 -0.00016 0.00018
Yb6 -0.00069 0.00050 0.00016
Yb7 0.00064 0.00034 -0.00032
Yb8 0.00030 0.00079 0.00038
Yb9 0.00066 0.00048 0.00010
Yb10 0.00014 0.00011 0.00033
Yb11 -0.00051 0.00013 -0.00049
Yb12 -0.00161 0.00038 -0.00358
Yb13 -0.00023 0.00004 -0.00013
Yb14 -0.00150 0.00088 0.00094
Yb15 0.00105 -0.00017 0.00027
Yb16 0.00012 -0.00081 -0.00029
Sm1 -0.00065 -0.00006 0.00062
Sm2 0.00022 -0.00187 0.00149
Sm3 -0.00052 -0.00069 0.00000
Sm4 -0.00068 -0.00030 -0.00023
Sm5 0.00155 0.00208 -0.00125
Sm6 0.00144 -0.00093 0.00106
Sm7 -0.00053 0.00001 -0.00075
Sm8 -0.00016 -0.00113 0.00067

Eu1 moved by 0.00424 0.01439 0.00001
Eu1 -0.00837 -0.02859 0.00053
Eu2 0.00021 -0.00010 -0.00071
Eu3 -0.00101 0.00046 -0.00061
Eu4 -0.00019 -0.00184 0.00081
Eu5 0.00121 0.00199 -0.00004
Eu6 0.00128 0.00023 0.00006
Eu7 -0.00062 -0.00052 0.00045
Eu8 -0.00003 -0.00033 -0.00025
Eu9 -0.00001 0.00083 -0.00066
Eu10 -0.00034 0.00001 -0.00049
Eu11 -0.00054 -0.00116 0.00012
Eu12 0.00048 -0.00131 -0.00123
Eu13 -0.00024 0.00013 0.00027
Eu14 -0.00004 0.00049 -0.00020
Eu15 -0.00005 0.00046 0.00032
Eu16 -0.00068 0.00953 0.00202
Eu17 -0.00004 -0.00033 -0.00023
Eu18 -0.00208 0.00121 0.00022
Eu19 -0.00075 0.00069 -0.00035
Eu20 0.00051 0.00096 -0.00037
Eu21 -0.00011 -0.00072 0.00021
Eu22 0.00107 0.00087 -0.00051
Eu23 0.00120 0.00117 -0.00107
Eu24 -0.00028 -0.00004 0.00171
Eu25 0.00096 0.00160 -0.00100
Eu26 -0.00003 0.00029 0.00029
Eu27 0.00019 -0.00047 0.00006
Eu28 0.00033 -0.00056 0.00129
Eu29 -0.00026 -0.00056 0.00062
Eu30 -0.00099 0.00065 0.00016
Yb1 0.00509 0.00301 -0.00513
Yb2 0.00029 0.00979 0.00217
Yb3 -0.00017 -0.00065 0.00115
Yb4 0.00429 0.00216 -0.00403
Yb5 -0.00023 -0.00034 -0.00016
Yb6 -0.00071 0.00048 -0.00001
Yb7 0.00063 0.00034 0.00025
Yb8 0.00048 0.00062 -0.00015
Yb9 0.00091 0.00041 -0.00007
Yb10 0.00010 0.00021 0.00001
Yb11 0.00004 0.00033 -0.00053
Yb12 -0.00011 0.00057 0.00199
Yb13 -0.00024 0.00007 -0.00006
Yb14 -0.00104 0.00195 0.00105
Yb15 0.00078 -0.00044 0.00029
Yb16 -0.00004 -0.00070 0.00001
Sm1 -0.00120 0.00091 0.00019
Sm2 -0.00020 -0.00181 0.00125
Sm3 -0.00123 -0.00097 -0.00003
Sm4 -0.00087 -0.00088 -0.00055
Sm5 0.00185 0.00234 -0.00095
Sm6 0.00106 -0.00131 0.00077
Sm7 -0.00014 0.00018 0.00013
Sm8 -0.00038 -0.00136 0.00094

Eu1 moved by -0.00424 -0.01439 -0.00001
Eu1 0.00887 0.03109 -0.00070
Eu2 -0.00082 -0.00097 -0.00025
Eu3 0.00340 -0.00012 0.00013
Eu4 0.00092 0.00117 -0.00037
Eu5 -0.00127 -0.00085 -0.00049
Eu6 0.00034 -0.00098 -0.00058
Eu7 0.00014 -0.00037 -0.00027
Eu8 0.00012 0.00079 0.00080
Eu9 0.00030 0.00036 -0.00049
Eu10 -0.00049 -0.00085 -0.00007
Eu11 -0.00022 0.00031 0.00048
Eu12 0.00075 0.00080 -0.00016
Eu13 -0.00040 -0.00056 -0.00041
Eu14 0.00002 0.00043 -0.00033
Eu15 -0.00008 -0.00042 0.00096
Eu16 -0.00171 -0.01062 -0.00239
Eu17 0.00047 0.00039 -0.00114
Eu18 0.00186 -0.00092 -0.00005
Eu19 -0.00097 0.00080 -0.00049
Eu20 0.00076 -0.00028 -0.00031
Eu21 0.00087 0.00192 0.00028
Eu22 -0.00003 0.00054 -0.00014
Eu23 0.00063 -0.00085 -0.00091
Eu24 -0.00069 -0.00019 -0.00173
Eu25 0.00023 0.00080 -0.00072
Eu26 0.00042 0.00012 0.00049
Eu27 0.00001 -0.00098 0.00033
Eu28 -0.00007 0.00003 0.00050
Eu29 0.00002 -0.00040 0.00057
Eu30 -0.00116 -0.00076 -0.00017
Yb1 -0.00518 -0.00327 0.00451
Yb2 -0.00099 -0.01288 -0.00164
Yb3 -0.00072 -0.00201 0.00063
Yb4 -0.00436 -0.00220 0.00395
Yb5 -0.00029 -0.00016 0.00002
Yb6 -0.00074 0.00045 0.00009
Yb7 0.00059 0.00024 -0.00026
Yb8 0.00057 0.00091 0.00012
Yb9 0.00032 0.00063 -0.00019
Yb10 0.00014 -0.00001 0.00017
Yb11 -0.00083 -0.00029 -0.00058
Yb12 -0.00080 0.00066 -0.00229
Yb13 -0.00036 0.00000 0.00013
Yb14 -0.00180 0.00034 0.00111
Yb15 0.00098 -0.00019 0.00011
Yb16 0.00025 -0.00067 -0.00016
Sm1 -0.00120 0.00036 0.00022
Sm2 0.00041 -0.00154 0.00096
Sm3 -0.00018 -0.00038 0.00007
Sm4 -0.00026 -0.00022 -0.00032
Sm5 0.00099 0.00333 -0.00113
Sm6 0.00148 -0.00099 0.00161
Sm7 -0.00091 -0.00003 -0.00065
Sm8 0.00047 -0.00153 0.00109

Eu1 moved by 0.00121 0.00362 0.01451
Eu1 -0.00177 -0.00575 -0.02896
Eu2 -0.00025 -0.00038 -0.00052
Eu3 0.00203 -0.00025 -0.00070
Eu4 0.00036 -0.00040 0.00068
Eu5 0.00061 0.00116 0.00024
Eu6 0.00107 -0.00012 0.00071
Eu7 -0.00051 -0.00049 -0.00071
Eu8 0.00011 -0.00022 0.00023
Eu9 0.00031 0.00101 -0.00085
Eu10 -0.00141 0.00007 0.00076
Eu11 -0.00067 -0.00057 -0.00066
Eu12 0.00025 -0.00112 -0.00147
Eu13 -0.00008 0.00015 0.00074
Eu14 0.00008 0.00053 -0.00021
Eu15 -0.00030 -0.00059 0.00150
Eu16 -0.00097 0.00387 0.00054
Eu17 0.00072 -0.00024 -0.00073
Eu18 0.00113 -0.00014 0.00022
Eu19 -0.00096 0.00076 -0.00040
Eu20 0.00077 0.00074 -0.00020
Eu21 0.00080 0.00053 0.00027
Eu22 0.00045 0.00091 -0.00032
Eu23 0.00073 0.00055 -0.00040
Eu24 0.00241 0.00078 0.00919
Eu25 0.00078 0.00136 -0.00095
Eu26 0.00037 0.00004 0.00010
Eu27 0.00032 -0.00061 0.00008
Eu28 0.00058 0.00003 0.00083
Eu29 -0.00017 -0.00065 0.00046
Eu30 -0.00135 0.00011 -0.00030
Yb1 -0.00402 -0.00285 0.00311
Yb2 -0.00024 0.00358 0.00110
Yb3 -0.00031 -0.00098 0.00179
Yb4 -0.00354 -0.00240 0.00296
Yb5 -0.00056 -0.00019 0.00034
Yb6 -0.00077 0.00039 -0.00012
Yb7 0.00095 0.00061 -0.00097
Yb8 0.00015 0.00055 0.00011
Yb9 0.00058 0.00057 -0.00035
Yb10 0.00011 0.00006 0.00019
Yb11 -0.00049 0.00014 -0.00060
Yb12 0.00294 0.00117 0.01062
Yb13 -0.00021 -0.00013 0.00014
Yb14 -0.00116 0.00136 0.00097
Yb15 0.00099 -0.00043 0.00018
Yb16 0.00014 -0.00056 0.00010
Sm1 -0.00157 0.00098 -0.00060
Sm2 -0.00001 -0.00144 0.00125
Sm3 -0.00101 -0.00061 0.00006
Sm4 -0.00079 -0.00057 -0.00051
Sm5 0.00169 0.00256 -0.00098
Sm6 0.00143 -0.00140 0.00120
Sm7 0.00001 0.00031 -0.00007
Sm8 0.00007 -0.00182 0.00092

Eu1 moved by -0.00121 -0.00362 -0.01451
Eu1 0.00225 0.00828 0.02894
Eu2 -0.00036 -0.00069 -0.00044
Eu3 0.00038 0.00058 0.00015
Eu4 0.00036 -0.00022 -0.00023
Eu5 -0.00068 -0.00001 -0.00079
Eu6 0.00059 -0.00060 -0.00123
Eu7 0.00002 -0.00039 0.00089
Eu8 -0.00002 0.00068 0.00033
Eu9 -0.00001 0.00017 -0.00029
Eu10 0.00061 -0.00095 -0.00133
Eu11 -0.00011 -0.00024 0.00125
Eu12 0.00099 0.00061 0.00009
Eu13 -0.00056 -0.00059 -0.00088
Eu14 -0.00011 0.00040 -0.00030
Eu15 0.00016 0.00064 -0.00026
Eu16 -0.00140 -0.00475 -0.00087
Eu17 -0.00030 0.00031 -0.00065
Eu18 -0.00131 0.00042 -0.00003
Eu19 -0.00077 0.00074 -0.00044
Eu20 0.00052 -0.00007 -0.00047
Eu21 -0.00004 0.00066 0.00025
Eu22 0.00058 0.00050 -0.00033
Eu23 0.00111 -0.00020 -0.00156
Eu24 -0.00330 -0.00099 -0.00898
Eu25 0.00041 0.00105 -0.00079
Eu26 0.00004 0.00034 0.00068
Eu27 -0.00010 -0.00084 0.00030
Eu28 -0.00033 -0.00057 0.00097
Eu29 -0.00006 -0.00033 0.00073
Eu30 -0.00081 -0.00022 0.00029
Yb1 0.00389 0.00258 -0.00367
Yb2 -0.00045 -0.00692 -0.00064
Yb3 -0.00057 -0.00171 0.00003
Yb4 0.00352 0.00234 -0.00310
Yb5 0.00003 -0.00030 -0.00047
Yb6 -0.00068 0.00056 0.00020
Yb7 0.00026 -0.00004 0.00098
Yb8 0.00091 0.00098 -0.00013
Yb9 0.00065 0.00047 0.00009
Yb10 0.00011 0.00014 0.00000
Yb11 -0.00032 -0.00008 -0.00053
Yb12 -0.00398 0.00005 -0.01121
Yb13 -0.00038 0.00018 -0.00007
Yb14 -0.00169 0.00093 0.00118
Yb15 0.00077 -0.00019 0.00022
Yb16 0.00005 -0.00081 -0.00026
Sm1 -0.00083 0.00027 0.00102
Sm2 0.00021 -0.00188 0.00096
Sm3 -0.00041 -0.00073 -0.00001
Sm4 -0.00033 -0.00051 -0.00034
Sm5 0.00114 0.00309 -0.00109
Sm6 0.00114 -0.00091 0.00120
Sm7 -0.00106 -0.00017 -0.00046
Sm8 0.00005 -0.00106 0.00113

Eu2 moved by 0.01500 0.00002 0.00006
Eu1 0.00055 0.00171 -0.00016
Eu2 -0.03192 -0.00057 -0.00103
Eu3 0.01051 -0.00527 0.00148
Eu4 0.00821 -0.00441 0.00128
Eu5 0.00448 0.00349 -0.00476
Eu6 0.00049 -0.00048 -0.00035
Eu7 -0.00035 -0.00035 -0.00004
Eu8 0.00011 0.00026 0.00046
Eu9 0.00064 -0.00009 -0.00019
Eu10 -0.00030 -0.00010 -0.00032
Eu11 -0.00046 -0.00045 0.00001
Eu12 0.00066 -0.00051 -0.00020
Eu13 0.00004 -0.00031 -0.00007
Eu14 -0.00011 0.00063 -0.00027
Eu15 -0.00032 -0.00009 0.00084
Eu16 -0.00197 -0.00026 -0.00039
Eu17 0.00052 -0.00029 -0.00040
Eu18 0.00024 0.00002 0.00014
Eu19 -0.00112 0.00059 0.00010
Eu20 0.00063 0.00027 0.00024
Eu21 0.00095 0.00026 -0.00008
Eu22 0.00063 0.00089 -0.00009
Eu23 0.00059 0.00066 -0.00110
Eu24 -0.00054 -0.00022 0.00002
Eu25 0.00010 0.00129 -0.00136
Eu26 0.00031 0.00010 0.00010
Eu27 -0.00026 -0.00040 0.00008
Eu28 0.00003 0.00072 0.00109
Eu29 -0.00009 -0.00044 0.00039
Eu30 -0.00029 -0.00083 -0.00104
Yb1 -0.00004 -0.00038 -0.00043
Yb2 0.00000 -0.00196 0.00037
Yb3 -0.00092 -0.00171 0.00116
Yb4 0.00004 -0.00014 0.00025
Yb5 -0.00033 -0.00044 0.00014
Yb6 -0.00069 0.00053 0.00032
Yb7 0.00069 0.00035 0.00033
Yb8 0.00040 0.00059 -0.00005
Yb9 0.00054 0.00065 -0.00023
Yb10 -0.00006 -0.00016 0.00051
Yb11 -0.00045 0.00027 -0.00068
Yb12 -0.00023 0.00058 -0.00036
Yb13 -0.00023 0.00000 -0.00031
Yb14 -0.00127 0.00171 0.00090
Yb15 0.00181 0.00040 0.00375
Yb16 0.00009 -0.00079 0.00027
Sm1 -0.00029 0.00080 0.00031
Sm2 -0.00013 -0.00161 0.00092
Sm3 -0.00163 0.00126 0.00101
Sm4 -0.00006 -0.00008 0.00253
Sm5 0.00298 0.00367 -0.00006
Sm6 0.00156 -0.00141 0.00076
Sm7 -0.00063 -0.00015 -0.00044
Sm8 0.00673 0.00218 -0.00538

Eu2 moved by -0.01500 -0.00002 -0.00006
Eu1 -0.00004 0.00083 -0.00001
Eu2 0.03137 -0.00056 0.00004
Eu3 -0.00799 0.00553 -0.00197
Eu4 -0.00766 0.00385 -0.00086
Eu5 -0.00459 -0.00235 0.00431
Eu6 0.00116 -0.00024 -0.00019
Eu7 -0.00012 -0.00051 0.00023
Eu8 -0.00003 0.00020 0.00008
Eu9 -0.00035 0.00122 -0.00090
Eu10 -0.00052 -0.00077 -0.00027
Eu11 -0.00032 -0.00038 0.00060
Eu12 0.00056 0.00001 -0.00123
Eu13 -0.00069 -0.00014 -0.00008
Eu14 0.00007 0.00030 -0.00024
Eu15 0.00020 0.00010 0.00044
Eu16 -0.00038 -0.00059 0.00007
Eu17 -0.00014 0.00041 -0.00101
Eu18 -0.00041 0.00025 0.00004
Eu19 -0.00060 0.00091 -0.00093
Eu20 0.00065 0.00039 -0.00092
Eu21 -0.00020 0.00091 0.00059
Eu22 0.00041 0.00053 -0.00059
Eu23 0.00120 -0.00031 -0.00083
Eu24 -0.00039 0.00000 0.00002
Eu25 0.00109 0.00113 -0.00037
Eu26 0.00010 0.00031 0.00067
Eu27 0.00048 -0.00105 0.00031
Eu28 0.00026 -0.00123 0.00074
Eu29 -0.00014 -0.00053 0.00080
Eu30 -0.00184 0.00070 0.00102
Yb1 -0.00019 0.00006 -0.00015
Yb2 -0.00069 -0.00141 0.00010
Yb3 0.00003 -0.00099 0.00068
Yb4 -0.00004 0.00013 -0.00038
Yb5 -0.00018 -0.00006 -0.00028
Yb6 -0.00076 0.00041 -0.00025
Yb7 0.00053 0.00023 -0.00034
Yb8 0.00065 0.00094 0.00004
Yb9 0.00068 0.00039 -0.00003
Yb10 0.00027 0.00037 -0.00033
Yb11 -0.00034 -0.00021 -0.00045
Yb12 -0.00071 0.00065 0.00004
Yb13 -0.00037 0.00006 0.00039
Yb14 -0.00155 0.00059 0.00127
Yb15 -0.00003 -0.00101 -0.00335
Yb16 0.00010 -0.00059 -0.00044
Sm1 -0.00211 0.00045 0.00011
Sm2 0.00032 -0.00174 0.00128
Sm3 0.00017 -0.00265 -0.00098
Sm4 -0.00104 -0.00103 -0.00338
Sm5 -0.00008 0.00211 -0.00197
Sm6 0.00100 -0.00090 0.00161
Sm7 -0.00041 0.00029 -0.00010
Sm8 -0.00653 -0.00501 0.00733

Eu2 moved by 0.00424 0.01439 0.00001
Eu1 0.00040 0.00182 -0.00004
Eu2 -0.00923 -0.03337 -0.00020
Eu3 -0.00142 0.00035 -0.00078
Eu4 -0.00103 0.00035 -0.00010
Eu5 0.00391 0.00236 -0.00401
Eu6 0.00076 -0.00095 -0.00024
Eu7 -0.00027 -0.00055 0.00017
Eu8 -0.00007 0.00001 -0.00010
Eu9 -0.00045 0.00319 -0.00274
Eu10 -0.00021 0.00050 -0.00027
Eu11 -0.00051 -0.00070 0.00012
Eu12 0.00050 -0.00046 -0.00072
Eu13 -0.00016 -0.00022 0.00011
Eu14 -0.00004 0.00052 -0.00014
Eu15 -0.00023 0.00024 0.00091
Eu16 -0.00103 -0.00131 -0.00019
Eu17 -0.00001 0.00116 -0.00197
Eu18 -0.00045 -0.00064 0.00010
Eu19 -0.00108 0.00060 -0.00003
Eu20 0.00071 0.00042 -0.00025
Eu21 0.00024 0.00098 0.00031
Eu22 0.00077 0.00081 -0.00049
Eu23 0.00123 0.00030 -0.00125
Eu24 -0.00048 0.00014 -0.00008
Eu25 0.00062 0.00119 -0.00094
Eu26 0.00023 0.00024 0.00037
Eu27 0.00018 -0.00054 0.00011
Eu28 0.00123 0.00897 0.00350
Eu29 -0.00033 -0.00047 0.00018
Eu30 -0.00136 0.00036 0.00083
Yb1 -0.00040 0.00035 -0.00036
Yb2 0.00008 -0.00193 0.00032
Yb3 -0.00057 -0.00170 0.00105
Yb4 -0.00025 -0.00012 -0.00009
Yb5 -0.00031 -0.00039 -0.00014
Yb6 -0.00072 0.00048 0.00004
Yb7 0.00066 0.00028 0.00033
Yb8 0.00025 0.00036 -0.00021
Yb9 0.00080 0.00068 -0.00022
Yb10 -0.00021 0.00007 0.00026
Yb11 -0.00018 0.00073 -0.00051
Yb12 -0.00051 0.00056 -0.00028
Yb13 -0.00030 0.00017 0.00007
Yb14 -0.00093 0.00138 0.00107
Yb15 0.00205 -0.00001 0.00306
Yb16 0.00000 -0.00064 0.00015
Sm1 -0.00108 0.00127 0.00109
Sm2 -0.00059 -0.00201 0.00078
Sm3 0.00079 0.01271 0.00364
Sm4 -0.00030 -0.00113 0.00185
Sm5 0.00292 0.00383 -0.00033
Sm6 0.00127 -0.00110 0.00104
Sm7 -0.00039 0.00049 -0.00037
Sm8 0.00533 0.00036 -0.00444

Eu2 moved by -0.00424 -0.01439 -0.00001
Eu1 0.00013 0.00072 -0.00011
Eu2 0.00857 0.03221 -0.00072
Eu3 0.00375 0.00003 0.00026
Eu4 0.00181 -0.00100 0.00054
Eu5 -0.00400 -0.00121 0.00353
Eu6 0.00089 0.00022 -0.00028
Eu7 -0.00020 -0.00031 0.00001
Eu8 0.00015 0.00044 0.00064
Eu9 0.00072 -0.00198 0.00155
Eu10 -0.00063 -0.00138 -0.00033
Eu11 -0.00027 -0.00013 0.00050
Eu12 0.00072 -0.00006 -0.00069
Eu13 -0.00048 -0.00022 -0.00026
Eu14 0.00002 0.00040 -0.00038
Eu15 0.00011 -0.00023 0.00038
Eu16 -0.00134 0.00044 -0.00015
Eu17 0.00042 -0.00108 0.00062
Eu18 0.00028 0.00095 0.00006
Eu19 -0.00064 0.00090 -0.00081
Eu20 0.00057 0.00025 -0.00043
Eu21 0.00051 0.00021 0.00021
Eu22 0.00026 0.00060 -0.00020
Eu23 0.00056 0.00005 -0.00068
Eu24 -0.00045 -0.00035 0.00011
Eu25 0.00057 0.00121 -0.00078
Eu26 0.00018 0.00016 0.00040
Eu27 0.00003 -0.00089 0.00028
Eu28 -0.00099 -0.00973 -0.00177
Eu29 0.00009 -0.00050 0.00099
Eu30 -0.00077 -0.00051 -0.00088
Yb1 0.00022 -0.00064 -0.00021
Yb2 -0.00077 -0.00145 0.00015
Yb3 -0.00031 -0.00101 0.00077
Yb4 0.00025 0.00010 -0.00003
Yb5 -0.00020 -0.00012 0.00001
Yb6 -0.00073 0.00045 0.00003
Yb7 0.00056 0.00029 -0.00034
Yb8 0.00080 0.00117 0.00020
Yb9 0.00042 0.00035 -0.00002
Yb10 0.00045 0.00013 -0.00009
Yb11 -0.00062 -0.00068 -0.00061
Yb12 -0.00043 0.00066 -0.00004
Yb13 -0.00030 -0.00011 0.00002
Yb14 -0.00190 0.00092 0.00110
Yb15 -0.00028 -0.00060 -0.00263
Yb16 0.00020 -0.00073 -0.00031
Sm1 -0.00132 0.00000 -0.00065
Sm2 0.00076 -0.00133 0.00144
Sm3 -0.00219 -0.01380 -0.00352
Sm4 -0.00080 0.00002 -0.00272
Sm5 -0.00001 0.00192 -0.00173
Sm6 0.00128 -0.00119 0.00134
Sm7 -0.00065 -0.00033 -0.00018
Sm8 -0.00518 -0.00322 0.00638

Eu2 moved by 0.00121 0.00362 0.01451
Eu1 -0.00030 0.00136 -0.00005
Eu2 -0.00321 -0.00841 -0.03193
Eu3 0.00233 -0.00114 -0.00090
Eu4 0.00116 -0.00053 -0.00001
Eu5 -0.00314 -0.00140 0.00235
Eu6 0.00056 -0.00043 -0.00017
Eu7 -0.00031 -0.00029 0.00011
Eu8 0.00010 -0.00012 0.00026
Eu9 0.00069 -0.00065 0.00079
Eu10 -0.00027 0.00011 -0.00048
Eu11 -0.00064 -0.00055 0.00047
Eu12 0.00074 -0.00043 -0.00084
Eu13 -0.00034 0.00000 0.00002
Eu14 -0.00022 0.00070 -0.00004
Eu15 -0.00004 -0.00005 0.00075
Eu16 -0.00126 -0.00066 0.00027
Eu17 0.00020 -0.00070 -0.00033
Eu18 0.00022 -0.00015 0.00030
Eu19 -0.00056 0.00086 -0.00161
Eu20 0.00098 0.00059 -0.00024
Eu21 0.00007 0.00074 0.00038
Eu22 0.00078 0.00064 -0.00045
Eu23 0.00056 0.00024 -0.00173
Eu24 -0.00023 0.00012 0.00011
Eu25 -0.00017 0.00115 -0.00135
Eu26 0.00008 0.00004 0.00042
Eu27 0.00030 -0.00096 0.00021
Eu28 0.00038 0.00401 0.00174
Eu29 -0.00043 -0.00069 0.00023
Eu30 -0.00192 0.00106 0.00155
Yb1 -0.00076 -0.00034 0.00049
Yb2 -0.00001 -0.00175 0.00021
Yb3 -0.00025 -0.00136 0.00081
Yb4 0.00030 -0.00014 -0.00016
Yb5 -0.00007 -0.00054 0.00045
Yb6 -0.00070 0.00046 0.00010
Yb7 0.00094 0.00041 0.00015
Yb8 0.00036 0.00046 -0.00038
Yb9 0.00053 0.00034 -0.00006
Yb10 0.00028 0.00025 0.00005
Yb11 -0.00037 0.00033 -0.00052
Yb12 -0.00075 0.00079 -0.00023
Yb13 -0.00042 0.00011 0.00014
Yb14 -0.00152 0.00105 0.00122
Yb15 0.00484 0.00138 0.01167
Yb16 0.00005 -0.00060 -0.00084
Sm1 -0.00069 0.00084 0.00155
Sm2 0.00004 -0.00173 0.00131
Sm3 0.00070 0.00602 0.00066
Sm4 0.00268 0.00083 0.01043
Sm5 0.00230 0.00320 -0.00143
Sm6 0.00084 -0.00118 0.00138
Sm7 -0.00050 0.00042 -0.00051
Sm8 -0.00414 -0.00373 0.00365

Eu2 moved by -0.00121 -0.00362 -0.01451
Eu1 0.00081 0.00118 -0.00010
Eu2 0.00267 0.00733 0.03105
Eu3 -0.00001 0.00153 0.00039
Eu4 -0.00039 -0.00013 0.00043
Eu5 0.00310 0.00255 -0.00286
Eu6 0.00109 -0.00030 -0.00035
Eu7 -0.00017 -0.00057 0.00008
Eu8 -0.00001 0.00058 0.00027
Eu9 -0.00040 0.00182 -0.00189
Eu10 -0.00056 -0.00099 -0.00012
Eu11 -0.00014 -0.00028 0.00013
Eu12 0.00046 -0.00007 -0.00058
Eu13 -0.00030 -0.00046 -0.00017
Eu14 0.00020 0.00023 -0.00046
Eu15 -0.00009 0.00005 0.00053
Eu16 -0.00111 -0.00020 -0.00060
Eu17 0.00020 0.00079 -0.00109
Eu18 -0.00039 0.00043 -0.00011
Eu19 -0.00116 0.00064 0.00078
Eu20 0.00030 0.00008 -0.00043
Eu21 0.00067 0.00044 0.00014
Eu22 0.00025 0.00078 -0.00022
Eu23 0.00122 0.00011 -0.00023
Eu24 -0.00071 -0.00034 -0.00007
Eu25 0.00137 0.00126 -0.00036
Eu26 0.00033 0.00035 0.00035
Eu27 -0.00006 -0.00049 0.00018
Eu28 -0.00012 -0.00459 0.00004
Eu29 0.00018 -0.00031 0.00094
Eu30 -0.00026 -0.00115 -0.00156
Yb1 0.00060 0.00006 -0.00105
Yb2 -0.00069 -0.00163 0.00026
Yb3 -0.00062 -0.00134 0.00101
Yb4 -0.00029 0.00012 0.00003
Yb5 -0.00044 0.00004 -0.00059
Yb6 -0.00076 0.00048 -0.00003
Yb7 0.00029 0.00016 -0.00017
Yb8 0.00069 0.00108 0.00038
Yb9 0.00069 0.00070 -0.00019
Yb10 -0.00006 -0.00004 0.00013
Yb11 -0.00042 -0.00028 -0.00061
Yb12 -0.00019 0.00044 -0.00010
Yb13 -0.00018 -0.00005 -0.00006
Yb14 -0.00131 0.00124 0.00094
Yb15 -0.00321 -0.00205 -0.01157
Yb16 0.00015 -0.00076 0.00066
Sm1 -0.00168 0.00038 -0.00119
Sm2 0.00014 -0.00162 0.00089
Sm3 -0.00213 -0.00733 -0.00064
Sm4 -0.00368 -0.00190 -0.01099
Sm5 0.00054 0.00252 -0.00067
Sm6 0.00173 -0.00113 0.00101
Sm7 -0.00054 -0.00029 -0.00003
Sm8 0.00427 0.00089 -0.00161

Eu3 moved by 0.01500 0.00002 0.00006
Eu1 0.00738 -0.00315 0.00129
Eu2 0.00886 -0.00592 0.00129
Eu3 -0.03180 0.00077 0.00059
Eu4 0.00080 0.00013 0.00003
Eu5 -0.00008 0.00087 0.00025
Eu6 0.00073 0.00067 -0.00018
Eu7 -0.00031 -0.00062 0.00023
Eu8 0.00006 0.00022 0.00016
Eu9 0.00034 0.00039 -0.00039
Eu10 -0.00027 -0.00098 -0.00087
Eu11 -0.00060 -0.00037 0.00063
Eu12 0.00063 -0.00031 -0.00052
Eu13 -0.00045 -0.00011 0.00008
Eu14 0.00014 0.00052 -0.00007
Eu15 0.00009 -0.00020 0.00111
Eu16 -0.00168 -0.00042 -0.00035
Eu17 0.00468 0.00252 -0.00531
Eu18 0.00011 0.00028 0.00004
Eu19 -0.00095 0.00071 -0.00024
Eu20 0.00086 0.00009 -0.00042
Eu21 0.00036 0.00103 0.00028
Eu22 0.00049 0.00073 -0.00040
Eu23 0.00171 0.00042 0.00157
Eu24 -0.00081 0.00025 -0.00025
Eu25 0.00051 0.00112 -0.00071
Eu26 0.00024 0.00041 0.00043
Eu27 0.00036 -0.00077 -0.00006
Eu28 0.00146 0.00001 0.00140
Eu29 -0.00022 -0.00063 0.00058
Eu30 -0.00110 -0.00039 -0.00009
Yb1 -0.00080 -0.00020 0.00006
Yb2 0.00202 -0.00077 0.00073
Yb3 0.00607 0.00293 -0.00507
Yb4 0.00064 -0.00014 0.00001
Yb5 -0.00038 -0.00021 0.00002
Yb6 -0.00071 0.00052 -0.00012
Yb7 0.00082 0.00034 -0.00036
Yb8 0.00068 0.00090 0.00040
Yb9 0.00066 0.00040 -0.00003
Yb10 0.00011 0.00042 -0.00010
Yb11 -0.00060 -0.00004 -0.00059
Yb12 0.00048 0.00063 -0.00090
Yb13 -0.00017 -0.00002 -0.00019
Yb14 -0.00175 0.00074 0.00101
Yb15 0.00050 -0.00012 -0.00023
Yb16 0.00015 -0.00062 -0.00041
Sm1 -0.00101 0.00096 0.00335
Sm2 -0.00014 -0.00132 0.00127
Sm3 -0.00081 -0.00024 0.00027
Sm4 0.00035 -0.00109 -0.00082
Sm5 0.00046 0.00332 -0.00109
Sm6 0.00125 -0.00143 0.00167
Sm7 -0.00034 -0.00008 -0.00061
Sm8 0.00084 -0.00212 0.00162

Eu3 moved by -0.01500 -0.00002 -0.00006
Eu1 -0.00670 0.00561 -0.00142
Eu2 -0.00964 0.00493 -0.00229
Eu3 0.03416 -0.00044 -0.00108
Eu4 -0.00008 -0.00078 0.00042
Eu5 0.00006 0.00030 -0.00076
Eu6 0.00092 -0.00137 -0.00033
Eu7 -0.00017 -0.00024 -0.00004
Eu8 0.00004 0.00023 0.00038
Eu9 -0.00006 0.00081 -0.00074
Eu10 -0.00055 0.00010 0.00028
Eu11 -0.00016 -0.00046 -0.00003
Eu12 0.00059 -0.00021 -0.00088
Eu13 -0.00020 -0.00032 -0.00024
Eu14 -0.00017 0.00039 -0.00045
Eu15 -0.00022 0.00019 0.00017
Eu16 -0.00070 -0.00046 0.00002
Eu17 -0.00431 -0.00246 0.00399
Eu18 -0.00029 -0.00001 0.00014
Eu19 -0.00076 0.00078 -0.00061
Eu20 0.00042 0.00057 -0.00025
Eu21 0.00040 0.00014 0.00023
Eu22 0.00055 0.00069 -0.00027
Eu23 0.00008 -0.00009 -0.00353
Eu24 -0.00013 -0.00044 0.00029
Eu25 0.00067 0.00129 -0.00101
Eu26 0.00016 0.00000 0.00036
Eu27 -0.00013 -0.00068 0.00044
Eu28 -0.00123 -0.00060 0.00037
Eu29 -0.00002 -0.00033 0.00061
Eu30 -0.00106 0.00028 0.00007
Yb1 0.00061 -0.00009 -0.00062
Yb2 -0.00262 -0.00253 -0.00022
Yb3 -0.00688 -0.00556 0.00677
Yb4 -0.00066 0.00014 -0.00015
Yb5 -0.00013 -0.00029 -0.00016
Yb6 -0.00074 0.00041 0.00019
Yb7 0.00041 0.00024 0.00034
Yb8 0.00037 0.00063 -0.00041
Yb9 0.00055 0.00065 -0.00022
Yb10 0.00012 -0.00021 0.00027
Yb11 -0.00020 0.00009 -0.00053
Yb12 -0.00142 0.00060 0.00056
Yb13 -0.00042 0.00009 0.00028
Yb14 -0.00108 0.00154 0.00116
Yb15 0.00126 -0.00050 0.00064
Yb16 0.00004 -0.00075 0.00025
Sm1 -0.00137 0.00032 -0.00293
Sm2 0.00034 -0.00201 0.00094
Sm3 -0.00062 -0.00112 -0.00023
Sm4 -0.00142 -0.00001 -0.00001
Sm5 0.00236 0.00236 -0.00102
Sm6 0.00130 -0.00086 0.00072
Sm7 -0.00070 0.00023 0.00009
Sm8 -0.00071 -0.00080 0.00045

Eu3 moved by 0.00424 0.01439 0.00001
Eu1 -0.00245 0.00173 -0.00014
Eu2 -0.00285 -0.00040 -0.00128
Eu3 -0.00755 -0.03035 0.00253
Eu4 0.00088 -0.00002 0.00022
Eu5 -0.00026 0.00019 -0.00010
Eu6 0.00169 0.00826 0.00138
Eu7 -0.00041 -0.00065 -0.00012
Eu8 0.00001 0.00008 0.00057
Eu9 0.00018 0.00058 -0.00071
Eu10 -0.00061 -0.00052 -0.00037
Eu11 -0.00022 -0.00024 0.00031
Eu12 0.00052 0.00015 -0.00042
Eu13 -0.00020 -0.00020 -0.00020
Eu14 0.00009 0.00059 -0.00017
Eu15 -0.00027 -0.00011 0.00050
Eu16 -0.00131 -0.00099 -0.00028
Eu17 0.00420 0.00205 -0.00478
Eu18 0.00018 0.00057 -0.00003
Eu19 -0.00089 0.00072 -0.00054
Eu20 0.00053 -0.00044 -0.00034
Eu21 0.00083 0.00158 0.00023
Eu22 0.00041 0.00052 -0.00013
Eu23 0.00143 -0.00012 0.00104
Eu24 -0.00031 0.00009 -0.00006
Eu25 0.00049 0.00129 -0.00092
Eu26 0.00040 0.00029 0.00023
Eu27 0.00002 -0.00064 0.00014
Eu28 0.00086 0.00022 0.00101
Eu29 -0.00012 -0.00029 0.00061
Eu30 -0.00161 0.00006 0.00008
Yb1 -0.00029 -0.00037 -0.00031
Yb2 0.00119 -0.00073 0.00056
Yb3 0.00539 0.00213 -0.00425
Yb4 0.00014 0.00067 -0.00011
Yb5 -0.00021 -0.00020 0.00001
Yb6 -0.00068 0.00068 0.00030
Yb7 0.00066 0.00025 -0.00015
Yb8 0.00058 0.00080 0.00010
Yb9 0.00047 0.00055 -0.00004
Yb10 0.00017 0.00043 -0.00013
Yb11 -0.00084 -0.00086 -0.00059
Yb12 -0.00060 0.00172 0.00037
Yb13 -0.00027 0.00014 0.00004
Yb14 -0.00195 0.00000 0.00105
Yb15 0.00062 -0.00032 0.00018
Yb16 -0.00007 -0.00083 -0.00012
Sm1 -0.00074 0.00010 0.00279
Sm2 0.00033 -0.00089 0.00063
Sm3 -0.00059 -0.00155 0.00021
Sm4 -0.00086 0.00043 0.00030
Sm5 0.00286 0.01385 0.00113
Sm6 0.00124 -0.00130 0.00149
Sm7 -0.00073 -0.00025 -0.00031
Sm8 0.00037 0.00154 -0.00144

Eu3 moved by -0.00424 -0.01439 -0.00001
Eu1 0.00293 0.00087 -0.00003
Eu2 0.00227 -0.00072 0.00033
Eu3 0.00988 0.03063 -0.00300
Eu4 -0.00016 -0.00063 0.00022
Eu5 0.00024 0.00099 -0.00042
Eu6 -0.00007 -0.00921 -0.00196
Eu7 -0.00006 -0.00022 0.00030
Eu8 0.00007 0.00038 -0.00003
Eu9 0.00011 0.00061 -0.00043
Eu10 -0.00020 -0.00036 -0.00022
Eu11 -0.00054 -0.00059 0.00030
Eu12 0.00071 -0.00068 -0.00099
Eu13 -0.00045 -0.00024 0.00004
Eu14 -0.00011 0.00033 -0.00036
Eu15 0.00015 0.00010 0.00078
Eu16 -0.00107 0.00013 -0.00006
Eu17 -0.00383 -0.00199 0.00343
Eu18 -0.00037 -0.00030 0.00021
Eu19 -0.00083 0.00078 -0.00030
Eu20 0.00074 0.00109 -0.00036
Eu21 -0.00006 -0.00041 0.00029
Eu22 0.00062 0.00089 -0.00056
Eu23 0.00036 0.00046 -0.00303
Eu24 -0.00062 -0.00029 0.00011
Eu25 0.00070 0.00112 -0.00079
Eu26 0.00000 0.00012 0.00055
Eu27 0.00020 -0.00080 0.00026
Eu28 -0.00060 -0.00076 0.00077
Eu29 -0.00011 -0.00068 0.00058
Eu30 -0.00055 -0.00016 -0.00010
Yb1 0.00013 0.00009 -0.00026
Yb2 -0.00182 -0.00262 -0.00006
Yb3 -0.00619 -0.00484 0.00599
Yb4 -0.00014 -0.00072 0.00002
Yb5 -0.00030 -0.00031 -0.00015
Yb6 -0.00075 0.00024 -0.00024
Yb7 0.00056 0.00032 0.00015
Yb8 0.00046 0.00072 -0.00011
Yb9 0.00075 0.00049 -0.00022
Yb10 0.00006 -0.00023 0.00029
Yb11 0.00005 0.00092 -0.00054
Yb12 -0.00035 -0.00047 -0.00068
Yb13 -0.00033 -0.00008 0.00004
Yb14 -0.00090 0.00228 0.00113
Yb15 0.00113 -0.00031 0.00022
Yb16 0.00026 -0.00054 -0.00004
Sm1 -0.00163 0.00118 -0.00234
Sm2 -0.00014 -0.00246 0.00158
Sm3 -0.00083 0.00019 -0.00018
Sm4 -0.00024 -0.00156 -0.00114
Sm5 0.00001 -0.00782 -0.00313
Sm6 0.00131 -0.00099 0.00090
Sm7 -0.00032 0.00041 -0.00021
Sm8 -0.00030 -0.00439 0.00339

Eu3 moved by 0.00121 0.00362 0.01451
Eu1 0.00110 0.00056 -0.00042
Eu2 0.00084 -0.00160 -0.00120
Eu3 -0.00041 -0.00498 -0.03034
Eu4 0.00031 -0.00028 0.00046
Eu5 -0.00023 0.00076 -0.00041
Eu6 0.00102 0.00411 0.00023
Eu7 -0.00014 -0.00075 0.00017
Eu8 -0.00012 0.00030 0.00027
Eu9 0.00040 0.00061 -0.00055
Eu10 -0.00053 -0.00034 -0.00058
Eu11 0.00029 -0.00026 0.00032
Eu12 0.00079 -0.00006 -0.00052
Eu13 -0.00009 -0.00033 0.00004
Eu14 0.00001 0.00049 -0.00010
Eu15 0.00007 0.00004 0.00059
Eu16 -0.00130 -0.00074 0.00005
Eu17 -0.00265 -0.00188 0.00172
Eu18 -0.00040 0.00034 0.00000
Eu19 -0.00071 0.00037 -0.00015
Eu20 0.00029 -0.00010 -0.00039
Eu21 0.00069 0.00089 -0.00001
Eu22 0.00039 0.00083 -0.00013
Eu23 0.00352 0.00073 0.00909
Eu24 -0.00097 -0.00021 -0.00036
Eu25 0.00079 0.00137 -0.00097
Eu26 0.00019 0.00009 0.00029
Eu27 -0.00017 -0.00057 0.00025
Eu28 0.00121 0.00008 0.00082
Eu29 -0.00024 -0.00038 0.00065
Eu30 -0.00170 -0.00019 -0.00040
Yb1 0.00025 -0.00028 -0.00039
Yb2 0.00083 -0.00114 0.00117
Yb3 -0.00516 -0.00408 0.00477
Yb4 0.00009 0.00015 0.00053
Yb5 0.00003 -0.00011 -0.00030
Yb6 -0.00101 0.00059 0.00036
Yb7 0.00051 0.00032 0.00012
Yb8 0.00083 0.00089 0.00010
Yb9 0.00070 0.00062 -0.00009
Yb10 0.00009 0.00003 0.00029
Yb11 -0.00037 -0.00037 -0.00056
Yb12 -0.00132 0.00124 0.00128
Yb13 -0.00037 0.00010 0.00004
Yb14 -0.00154 0.00100 0.00121
Yb15 0.00032 -0.00031 -0.00022
Yb16 -0.00028 -0.00094 0.00006
Sm1 0.00202 0.00171 0.00974
Sm2 0.00034 -0.00154 0.00107
Sm3 -0.00064 -0.00101 0.00010
Sm4 -0.00030 0.00026 0.00151
Sm5 0.00222 0.00879 -0.00112
Sm6 0.00117 -0.00115 -0.00007
Sm7 -0.00082 0.00027 -0.00050
Sm8 -0.00001 -0.00397 0.00240

Eu3 moved by -0.00121 -0.00362 -0.01451
Eu1 -0.00063 0.00205 0.00028
Eu2 -0.00140 0.00047 0.00024
Eu3 0.00276 0.00532 0.02979
Eu4 0.00042 -0.00037 -0.00001
Eu5 0.00019 0.00043 -0.00012
Eu6 0.00062 -0.00487 -0.00075
Eu7 -0.00034 -0.00012 0.00001
Eu8 0.00021 0.00016 0.00026
Eu9 -0.00011 0.00060 -0.00059
Eu10 -0.00029 -0.00054 -0.00002
Eu11 -0.00103 -0.00057 0.00029
Eu12 0.00043 -0.00047 -0.00086
Eu13 -0.00056 -0.00010 -0.00021
Eu14 -0.00003 0.00043 -0.00041
Eu15 -0.00020 -0.00005 0.00068
Eu16 -0.00111 -0.00015 -0.00039
Eu17 0.00305 0.00194 -0.00310
Eu18 0.00022 -0.00006 0.00019
Eu19 -0.00101 0.00112 -0.00068
Eu20 0.00098 0.00076 -0.00031
Eu21 0.00008 0.00028 0.00051
Eu22 0.00065 0.00061 -0.00056
Eu23 -0.00165 -0.00038 -0.01081
Eu24 0.00004 0.00001 0.00039
Eu25 0.00040 0.00104 -0.00075
Eu26 0.00022 0.00031 0.00050
Eu27 0.00038 -0.00088 0.00014
Eu28 -0.00094 -0.00063 0.00099
Eu29 0.00000 -0.00058 0.00054
Eu30 -0.00047 0.00007 0.00037
Yb1 -0.00042 0.00000 -0.00017
Yb2 -0.00152 -0.00222 -0.00071
Yb3 0.00430 0.00140 -0.00294
Yb4 -0.00010 -0.00018 -0.00065
Yb5 -0.00054 -0.00040 0.00016
Yb6 -0.00044 0.00033 -0.00031
Yb7 0.00072 0.00025 -0.00013
Yb8 0.00021 0.00064 -0.00011
Yb9 0.00052 0.00041 -0.00016
Yb10 0.00015 0.00018 -0.00012
Yb11 -0.00043 0.00042 -0.00056
Yb12 0.00043 -0.00005 -0.00167
Yb13 -0.00022 -0.00003 0.00006
Yb14 -0.00129 0.00130 0.00096
Yb15 0.00144 -0.00032 0.00064
Yb16 0.00046 -0.00043 -0.00022
Sm1 -0.00451 -0.00048 -0.00959
Sm2 -0.00015 -0.00182 0.00115
Sm3 -0.00078 -0.00034 -0.00007
Sm4 -0.00083 -0.00133 -0.00230
Sm5 0.00065 -0.00304 -0.00099
Sm6 0.00137 -0.00115 0.00248
Sm7 -0.00022 -0.00011 -0.00003
Sm8 0.00012 0.00111 -0.00034

Eu4 moved by 0.01500 0.00002 0.00006
Eu1 -0.00024 0.00085 0.00009
Eu2 0.00771 -0.00441 0.00062
Eu3 0.00163 0.00059 -0.00045
Eu4 -0.03193 -0.00184 0.00000
Eu5 0.00048 0.00067 0.00006
Eu6 0.00045 0.00007 -0.00028
Eu7 -0.00033 -0.00065 0.00008
Eu8 -0.00035 -0.00019 0.00044
Eu9 0.00567 0.00363 -0.00495
Eu10 -0.00063 -0.00066 -0.00012
Eu11 -0.00049 -0.00061 0.00043
Eu12 0.00139 -0.00030 -0.00066
Eu13 -0.00064 0.00010 -0.00007
Eu14 0.00003 0.00074 -0.00009
Eu15 -0.00009 -0.00030 0.00042
Eu16 -0.00182 0.00141 0.00020
Eu17 0.00039 -0.00008 -0.00022
Eu18 -0.00042 0.00041 0.00001
Eu19 -0.00089 0.00058 -0.00074
Eu20 0.00083 0.00045 -0.00050
Eu21 0.00172 0.00045 -0.00053
Eu22 0.00049 0.00084 -0.00059
Eu23 0.00111 -0.00015 -0.00106
Eu24 -0.00041 0.00020 0.00008
Eu25 0.00145 0.00172 0.00252
Eu26 0.00033 0.00044 0.00045
Eu27 0.00025 -0.00083 0.00037
Eu28 -0.00040 -0.00001 0.00074
Eu29 -0.00022 -0.00035 0.00077
Eu30 -0.00028 0.00051 0.00397
Yb1 0.00004 0.00131 -0.00010
Yb2 0.00626 0.00202 -0.00520
Yb3 0.00015 -0.00180 0.00099
Yb4 -0.00017 -0.00021 -0.00001
Yb5 -0.00040 -0.00019 -0.00021
Yb6 -0.00056 0.00052 0.00012
Yb7 0.00040 0.00014 -0.00004
Yb8 0.00057 0.00077 -0.00004
Yb9 0.00072 0.00050 -0.00013
Yb10 -0.00032 0.00019 -0.00038
Yb11 0.00008 -0.00006 -0.00065
Yb12 -0.00063 0.00062 0.00004
Yb13 -0.00027 0.00010 0.00002
Yb14 0.00779 -0.00341 0.00209
Yb15 0.00196 -0.00041 0.00012
Yb16 0.00010 -0.00071 0.00001
Sm1 -0.00080 0.00045 0.00003
Sm2 -0.00015 -0.00100 0.00069
Sm3 0.00098 -0.00155 -0.00013
Sm4 -0.00103 -0.00064 -0.00083
Sm5 -0.00034 0.00219 -0.00040
Sm6 0.00109 -0.00083 0.00144
Sm7 -0.00046 -0.00022 0.00011
Sm8 0.00002 -0.00112 0.00145

Eu4 moved by -0.01500 -0.00002 -0.00006
Eu1 0.00078 0.00171 -0.00023
Eu2 -0.00816 0.00325 -0.00157
Eu3 0.00075 -0.00023 -0.00007
Eu4 0.03272 0.00114 0.00041
Eu5 -0.00055 0.00054 -0.00062
Eu6 0.00121 -0.00082 -0.00025
Eu7 -0.00015 -0.00022 0.00011
Eu8 0.00043 0.00066 0.00010
Eu9 -0.00533 -0.00240 0.00374
Eu10 -0.00021 -0.00023 -0.00049
Eu11 -0.00027 -0.00022 0.00018
Eu12 -0.00015 -0.00024 -0.00070
Eu13 0.00000 -0.00053 -0.00008
Eu14 -0.00005 0.00017 -0.00043
Eu15 -0.00004 0.00031 0.00085
Eu16 -0.00061 -0.00229 -0.00057
Eu17 0.00000 0.00015 -0.00115
Eu18 0.00024 -0.00012 0.00017
Eu19 -0.00082 0.00091 -0.00010
Eu20 0.00044 0.00022 -0.00018
Eu21 -0.00094 0.00072 0.00101
Eu22 0.00055 0.00059 -0.00008
Eu23 0.00070 0.00050 -0.00088
Eu24 -0.00052 -0.00043 -0.00006
Eu25 -0.00024 0.00071 -0.00421
Eu26 0.00008 -0.00004 0.00033
Eu27 -0.00003 -0.00061 0.00002
Eu28 0.00067 -0.00054 0.00106
Eu29 -0.00001 -0.00061 0.00042
Eu30 -0.00189 -0.00065 -0.00397
Yb1 -0.00018 -0.00157 -0.00043
Yb2 -0.00706 -0.00547 0.00580
Yb3 -0.00112 -0.00096 0.00080
Yb4 0.00017 0.00020 -0.00011
Yb5 -0.00011 -0.00033 0.00007
Yb6 -0.00088 0.00041 -0.00005
Yb7 0.00082 0.00042 0.00002
Yb8 0.00048 0.00076 0.00003
Yb9 0.00050 0.00055 -0.00013
Yb10 0.00055 0.00003 0.00055
Yb11 -0.00089 0.00012 -0.00048
Yb12 -0.00031 0.00062 -0.00036
Yb13 -0.00033 -0.00003 0.00008
Yb14 -0.01087 0.00584 0.00004
Yb15 -0.00017 -0.00023 0.00027
Yb16 0.00009 -0.00066 -0.00017
Sm1 -0.00158 0.00082 0.00040
Sm2 0.00036 -0.00235 0.00153
Sm3 -0.00233 0.00021 0.00019
Sm4 -0.00008 -0.00046 -0.00003
Sm5 0.00320 0.00352 -0.00171
Sm6 0.00146 -0.00146 0.00096
Sm7 -0.00058 0.00038 -0.00065
Sm8 0.00010 -0.00176 0.00057

Eu4 moved by 0.00424 0.01439 0.00001
Eu1 -0.00078 -0.00007 0.00026
Eu2 -0.00203 0.00022 -0.00049
Eu3 0.00175 0.00046 -0.00035
Eu4 -0.01015 -0.03301 -0.00110
Eu5 0.00006 0.00255 -0.00104
Eu6 0.00097 -0.00126 -0.00043
Eu7 -0.00028 -0.00084 -0.00021
Eu8 -0.00043 0.00028 0.00055
Eu9 0.00494 0.00274 -0.00389
Eu10 -0.00089 -0.00170 -0.00011
Eu11 -0.00063 -0.00062 0.00044
Eu12 0.00073 0.00039 -0.00076
Eu13 -0.00027 -0.00003 -0.00029
Eu14 0.00003 0.00059 -0.00016
Eu15 -0.00027 -0.00071 0.00010
Eu16 -0.00002 0.01137 0.00208
Eu17 0.00018 0.00000 -0.00058
Eu18 0.00013 0.00089 0.00010
Eu19 -0.00086 0.00059 -0.00060
Eu20 0.00071 0.00024 -0.00025
Eu21 0.00041 0.00167 0.00089
Eu22 0.00054 0.00095 -0.00045
Eu23 0.00079 0.00005 -0.00101
Eu24 -0.00025 0.00011 0.00001
Eu25 0.00116 0.00113 0.00148
Eu26 0.00051 0.00022 0.00049
Eu27 0.00018 -0.00052 0.00035
Eu28 0.00027 -0.00127 0.00073
Eu29 -0.00016 -0.00058 0.00075
Eu30 -0.00029 -0.00017 0.00235
Yb1 0.00148 0.01240 0.00282
Yb2 0.00502 0.00121 -0.00418
Yb3 -0.00054 -0.00074 0.00079
Yb4 -0.00019 0.00014 0.00004
Yb5 -0.00030 -0.00025 0.00008
Yb6 -0.00054 0.00053 0.00009
Yb7 0.00039 -0.00016 -0.00032
Yb8 0.00053 0.00111 0.00018
Yb9 0.00060 0.00052 -0.00023
Yb10 0.00008 -0.00001 0.00020
Yb11 -0.00052 0.00016 -0.00053
Yb12 -0.00027 0.00121 0.00000
Yb13 -0.00023 0.00004 0.00011
Yb14 -0.00339 0.00211 0.00080
Yb15 0.00132 0.00044 0.00006
Yb16 0.00008 -0.00080 -0.00019
Sm1 -0.00147 0.00061 0.00020
Sm2 0.00032 -0.00126 0.00037
Sm3 0.00012 -0.00060 0.00018
Sm4 -0.00068 -0.00046 -0.00043
Sm5 0.00109 0.00246 -0.00123
Sm6 0.00147 -0.00105 0.00130
Sm7 -0.00087 0.00025 -0.00020
Sm8 0.00028 -0.00155 0.00119

Eu4 moved by -0.00424 -0.01439 -0.00001
Eu1 0.00129 0.00266 -0.00041
Eu2 0.00140 -0.00129 -0.00046
Eu3 0.00063 -0.00011 -0.00016
Eu4 0.01087 0.03246 0.00155
Eu5 -0.00009 -0.00135 0.00055
Eu6 0.00067 0.00050 -0.00011
Eu7 -0.00019 -0.00002 0.00039
Eu8 0.00052 0.00019 0.00000
Eu9 -0.00462 -0.00154 0.00273
Eu10 0.00004 0.00081 -0.00050
Eu11 -0.00014 -0.00022 0.00016
Eu12 0.00049 -0.00091 -0.00063
Eu13 -0.00038 -0.00039 0.00012
Eu14 -0.00006 0.00033 -0.00035
Eu15 0.00015 0.00067 0.00117
Eu16 -0.00235 -0.01201 -0.00238
Eu17 0.00022 0.00010 -0.00080
Eu18 -0.00031 -0.00065 0.00007
Eu19 -0.00085 0.00090 -0.00024
Eu20 0.00057 0.00043 -0.00043
Eu21 0.00040 -0.00053 -0.00042
Eu22 0.00050 0.00046 -0.00023
Eu23 0.00103 0.00030 -0.00093
Eu24 -0.00069 -0.00029 0.00004
Eu25 0.00005 0.00129 -0.00316
Eu26 -0.00010 0.00019 0.00029
Eu27 0.00004 -0.00091 0.00003
Eu28 0.00002 0.00074 0.00107
Eu29 -0.00008 -0.00039 0.00043
Eu30 -0.00189 0.00007 -0.00239
Yb1 -0.00167 -0.01300 -0.00348
Yb2 -0.00577 -0.00460 0.00472
Yb3 -0.00041 -0.00200 0.00100
Yb4 0.00017 -0.00014 -0.00017
Yb5 -0.00021 -0.00027 -0.00022
Yb6 -0.00090 0.00039 -0.00001
Yb7 0.00083 0.00072 0.00032
Yb8 0.00051 0.00042 -0.00019
Yb9 0.00062 0.00053 -0.00003
Yb10 0.00016 0.00023 -0.00002
Yb11 -0.00029 -0.00010 -0.00060
Yb12 -0.00068 0.00004 -0.00032
Yb13 -0.00036 0.00003 -0.00003
Yb14 0.00058 0.00017 0.00138
Yb15 0.00043 -0.00107 0.00036
Yb16 0.00011 -0.00057 0.00003
Sm1 -0.00090 0.00064 0.00023
Sm2 -0.00013 -0.00209 0.00186
Sm3 -0.00148 -0.00072 -0.00013
Sm4 -0.00040 -0.00066 -0.00043
Sm5 0.00174 0.00322 -0.00085
Sm6 0.00107 -0.00124 0.00108
Sm7 -0.00018 -0.00009 -0.00033
Sm8 -0.00017 -0.00132 0.00082

Eu4 moved by 0.00121 0.00362 0.01451
Eu1 0.00037 0.00142 0.00032
Eu2 0.00036 -0.00101 -0.00060
Eu3 0.00115 0.00032 -0.00004
Eu4 -0.00266 -0.00987 -0.03209
Eu5 -0.00018 0.00022 0.00037
Eu6 0.00076 -0.00067 -0.00015
Eu7 -0.00024 -0.00092 0.00024
Eu8 -0.00009 0.00017 -0.00062
Eu9 -0.00332 -0.00077 0.00167
Eu10 -0.00021 -0.00080 -0.00020
Eu11 -0.00028 -0.00020 -0.00089
Eu12 0.00063 -0.00030 -0.00030
Eu13 -0.00043 -0.00024 0.00006
Eu14 0.00004 0.00061 0.00026
Eu15 -0.00045 -0.00020 -0.00017
Eu16 -0.00027 0.00478 0.00015
Eu17 0.00060 -0.00007 -0.00076
Eu18 -0.00019 0.00022 0.00003
Eu19 -0.00104 0.00054 -0.00030
Eu20 0.00039 0.00011 -0.00012
Eu21 -0.00032 0.00151 0.00163
Eu22 0.00040 0.00104 0.00004
Eu23 0.00120 0.00002 -0.00118
Eu24 -0.00057 0.00000 0.00001
Eu25 0.00498 0.00272 0.01023
Eu26 0.00043 0.00001 0.00055
Eu27 0.00030 -0.00058 0.00011
Eu28 0.00014 -0.00025 0.00106
Eu29 -0.00021 -0.00062 0.00066
Eu30 0.00199 0.00109 0.01057
Yb1 0.00068 0.00627 0.00121
Yb2 -0.00400 -0.00384 0.00311
Yb3 -0.00036 -0.00113 0.00187
Yb4 -0.00003 0.00013 0.00002
Yb5 -0.00032 -0.00006 0.00003
Yb6 -0.00078 0.00049 0.00012
Yb7 0.00053 -0.00009 -0.00033
Yb8 0.00048 0.00088 0.00005
Yb9 0.00050 0.00038 -0.00011
Yb10 -0.00032 0.00016 -0.00016
Yb11 -0.00067 0.00024 -0.00075
Yb12 -0.00053 0.00062 -0.00023
Yb13 -0.00022 -0.00008 0.00019
Yb14 -0.00044 0.00078 0.00131
Yb15 0.00090 0.00005 0.00090
Yb16 0.00013 -0.00094 0.00011
Sm1 -0.00118 0.00058 0.00004
Sm2 0.00012 -0.00138 0.00102
Sm3 -0.00022 -0.00111 0.00110
Sm4 -0.00100 -0.00024 -0.00080
Sm5 0.00193 0.00257 -0.00112
Sm6 0.00151 -0.00118 0.00121
Sm7 -0.00040 0.00010 -0.00027
Sm8 0.00023 -0.00152 0.00086

Eu4 moved by -0.00121 -0.00362 -0.01451
Eu1 0.00015 0.00114 -0.00046
Eu2 -0.00099 -0.00006 -0.00032
Eu3 0.00123 0.00005 -0.00046
Eu4 0.00341 0.00925 0.03244
Eu5 0.00013 0.00099 -0.00093
Eu6 0.00091 -0.00010 -0.00038
Eu7 -0.00025 0.00005 -0.00005
Eu8 0.00018 0.00030 0.00118
Eu9 0.00363 0.00198 -0.00282
Eu10 -0.00062 -0.00009 -0.00041
Eu11 -0.00048 -0.00063 0.00147
Eu12 0.00059 -0.00023 -0.00106
Eu13 -0.00021 -0.00020 -0.00022
Eu14 -0.00007 0.00031 -0.00078
Eu15 0.00032 0.00019 0.00143
Eu16 -0.00214 -0.00564 -0.00050
Eu17 -0.00021 0.00016 -0.00061
Eu18 0.00001 0.00005 0.00014
Eu19 -0.00069 0.00096 -0.00054
Eu20 0.00087 0.00055 -0.00055
Eu21 0.00107 -0.00030 -0.00112
Eu22 0.00063 0.00038 -0.00070
Eu23 0.00061 0.00033 -0.00076
Eu24 -0.00037 -0.00020 0.00003
Eu25 -0.00388 -0.00034 -0.01216
Eu26 -0.00002 0.00038 0.00023
Eu27 -0.00008 -0.00086 0.00028
Eu28 0.00013 -0.00029 0.00074
Eu29 -0.00004 -0.00037 0.00052
Eu30 -0.00408 -0.00118 -0.01037
Yb1 -0.00086 -0.00662 -0.00176
Yb2 0.00328 0.00043 -0.00265
Yb3 -0.00055 -0.00158 -0.00006
Yb4 0.00002 -0.00014 -0.00014
Yb5 -0.00019 -0.00045 -0.00017
Yb6 -0.00066 0.00043 -0.00005
Yb7 0.00069 0.00066 0.00032
Yb8 0.00056 0.00066 -0.00005
Yb9 0.00073 0.00066 -0.00015
Yb10 0.00055 0.00004 0.00033
Yb11 -0.00015 -0.00018 -0.00038
Yb12 -0.00042 0.00062 -0.00010
Yb13 -0.00037 0.00015 -0.00010
Yb14 -0.00236 0.00150 0.00086
Yb15 0.00089 -0.00071 -0.00054
Yb16 0.00005 -0.00043 -0.00027
Sm1 -0.00121 0.00069 0.00038
Sm2 0.00007 -0.00196 0.00120
Sm3 -0.00115 -0.00023 -0.00106
Sm4 -0.00009 -0.00085 -0.00005
Sm5 0.00091 0.00311 -0.00096
Sm6 0.00104 -0.00111 0.00118
Sm7 -0.00064 0.00004 -0.00027
Sm8 -0.00012 -0.00135 0.00117

Eu5 moved by 0.01500 0.00002 0.00006
Eu1 0.00194 0.00206 0.00025
Eu2 0.00427 0.00225 -0.00481
Eu3 0.00111 -0.00006 -0.00041
Eu4 0.00090 -0.00043 0.00007
Eu5 -0.03011 0.00000 0.00004
Eu6 0.00110 -0.00050 -0.00079
Eu7 -0.00001 -0.00042 0.00001
Eu8 -0.00006 0.00056 0.00039
Eu9 -0.00005 0.00094 -0.00066
Eu10 -0.00036 -0.00075 -0.00057
Eu11 0.00055 -0.00084 -0.00014
Eu12 0.00058 -0.00036 -0.00077
Eu13 -0.00051 -0.00046 -0.00020
Eu14 -0.00015 0.00022 -0.00058
Eu15 0.00007 -0.00039 0.00085
Eu16 -0.00143 -0.00031 -0.00043
Eu17 0.00839 -0.00461 0.00106
Eu18 0.00006 0.00113 0.00033
Eu19 -0.00084 0.00071 -0.00039
Eu20 0.00112 0.00010 -0.00063
Eu21 -0.00020 0.00110 0.00023
Eu22 0.00043 0.00052 -0.00042
Eu23 0.00057 0.00010 -0.00059
Eu24 0.00458 0.00296 -0.00418
Eu25 0.00047 0.00113 -0.00043
Eu26 0.00017 0.00015 0.00058
Eu27 0.00009 -0.00084 0.00035
Eu28 0.00079 -0.00055 0.00015
Eu29 -0.00008 -0.00030 0.00095
Eu30 -0.00152 0.00152 0.00045
Yb1 0.00101 0.00000 0.00269
Yb2 0.00688 -0.00553 0.00171
Yb3 -0.00098 -0.00114 0.00018
Yb4 -0.00009 0.00026 -0.00029
Yb5 -0.00048 -0.00022 -0.00044
Yb6 -0.00059 0.00043 -0.00039
Yb7 0.00050 0.00028 0.00001
Yb8 0.00039 0.00087 -0.00008
Yb9 0.00122 0.00062 -0.00024
Yb10 0.00015 0.00019 -0.00004
Yb11 -0.00043 0.00018 -0.00046
Yb12 -0.00046 0.00075 0.00034
Yb13 -0.00021 0.00016 0.00053
Yb14 -0.00123 0.00104 0.00133
Yb15 0.00072 -0.00042 0.00043
Yb16 0.00143 -0.00017 0.00331
Sm1 -0.00121 0.00053 0.00030
Sm2 0.00014 -0.00215 0.00105
Sm3 -0.00094 -0.00104 -0.00011
Sm4 0.00011 -0.00041 0.00003
Sm5 0.00128 0.00325 -0.00174
Sm6 0.00131 -0.00088 0.00105
Sm7 -0.00043 0.00024 -0.00017
Sm8 -0.00009 -0.00148 0.00125

Eu5 moved by -0.01500 -0.00002 -0.00006
Eu1 -0.00143 0.00047 -0.00042
Eu2 -0.00481 -0.00330 0.00377
Eu3 0.00124 0.00043 -0.00010
Eu4 -0.00016 -0.00027 0.00043
Eu5 0.03013 0.00116 -0.00063
Eu6 0.00055 -0.00024 0.00027
Eu7 -0.00047 -0.00046 0.00017
Eu8 0.00014 -0.00011 0.00014
Eu9 0.00034 0.00026 -0.00048
Eu10 -0.00047 -0.00013 -0.00002
Eu11 -0.00129 0.00002 0.00074
Eu12 0.00065 -0.00017 -0.00062
Eu13 -0.00013 0.00002 0.00005
Eu14 0.00012 0.00071 0.00006
Eu15 -0.00019 0.00043 0.00042
Eu16 -0.00094 -0.00057 0.00009
Eu17 -0.00783 0.00458 -0.00241
Eu18 -0.00023 -0.00082 -0.00012
Eu19 -0.00088 0.00079 -0.00045
Eu20 0.00015 0.00057 -0.00005
Eu21 0.00099 0.00006 0.00026
Eu22 0.00062 0.00091 -0.00024
Eu23 0.00126 0.00025 -0.00136
Eu24 -0.00557 -0.00322 0.00427
Eu25 0.00071 0.00126 -0.00130
Eu26 0.00022 0.00026 0.00020
Eu27 0.00013 -0.00060 0.00004
Eu28 -0.00052 0.00001 0.00164
Eu29 -0.00015 -0.00068 0.00023
Eu30 -0.00068 -0.00166 -0.00048
Yb1 -0.00117 -0.00028 -0.00323
Yb2 -0.00777 0.00226 -0.00129
Yb3 0.00011 -0.00157 0.00166
Yb4 0.00007 -0.00028 0.00016
Yb5 -0.00004 -0.00028 0.00030
Yb6 -0.00086 0.00050 0.00047
Yb7 0.00073 0.00030 -0.00003
Yb8 0.00066 0.00066 0.00006
Yb9 0.00000 0.00043 -0.00004
Yb10 0.00009 0.00001 0.00021
Yb11 -0.00037 -0.00011 -0.00066
Yb12 -0.00048 0.00048 -0.00067
Yb13 -0.00039 -0.00009 -0.00044
Yb14 -0.00159 0.00126 0.00083
Yb15 0.00105 -0.00021 -0.00002
Yb16 -0.00126 -0.00120 -0.00346
Sm1 -0.00117 0.00074 0.00012
Sm2 0.00005 -0.00119 0.00116
Sm3 -0.00049 -0.00033 0.00013
Sm4 -0.00115 -0.00063 -0.00086
Sm5 0.00156 0.00244 -0.00033
Sm6 0.00123 -0.00142 0.00133
Sm7 -0.00061 -0.00009 -0.00034
Sm8 0.00017 -0.00140 0.00077

Eu5 moved by 0.00424 0.01439 0.00001
Eu1 0.00092 0.00288 0.00025
Eu2 0.00380 0.00119 -0.00414
Eu3 0.00143 -0.00038 -0.00004
Eu4 0.00057 0.00159 -0.00071
Eu5 -0.00907 -0.02858 0.00069
Eu6 0.00046 -0.00035 -0.00030
Eu7 -0.00041 -0.00036 -0.00014
Eu8 0.00023 0.00031 0.00015
Eu9 0.00045 0.00078 -0.00061
Eu10 -0.00048 -0.00130 -0.00054
Eu11 -0.00032 0.00009 0.00085
Eu12 0.00047 -0.00029 -0.00073
Eu13 -0.00067 0.00002 0.00002
Eu14 -0.00029 -0.00016 -0.00043
Eu15 0.00022 -0.00077 0.00094
Eu16 -0.00100 0.00023 -0.00010
Eu17 -0.00151 0.00058 -0.00111
Eu18 0.00102 0.00947 0.00218
Eu19 -0.00087 0.00066 -0.00055
Eu20 0.00077 0.00062 -0.00035
Eu21 0.00042 -0.00045 0.00000
Eu22 0.00036 0.00101 -0.00019
Eu23 0.00089 -0.00033 -0.00105
Eu24 0.00428 0.00184 -0.00378
Eu25 0.00048 0.00113 -0.00126
Eu26 0.00005 0.00011 0.00035
Eu27 0.00021 -0.00086 -0.00021
Eu28 -0.00004 0.00036 0.00145
Eu29 -0.00021 -0.00066 0.00105
Eu30 0.00019 0.01136 0.00186
Yb1 0.00045 -0.00002 0.00192
Yb2 -0.00169 -0.00074 -0.00011
Yb3 -0.00092 -0.00135 0.00042
Yb4 0.00024 0.00024 -0.00040
Yb5 -0.00026 -0.00023 0.00002
Yb6 -0.00091 0.00037 -0.00013
Yb7 0.00060 0.00018 0.00015
Yb8 0.00034 0.00081 0.00002
Yb9 0.00040 0.00162 -0.00084
Yb10 0.00006 0.00018 0.00018
Yb11 -0.00030 -0.00018 -0.00056
Yb12 -0.00062 0.00081 0.00012
Yb13 -0.00006 0.00006 0.00024
Yb14 -0.00132 0.00120 0.00098
Yb15 0.00079 -0.00033 0.00042
Yb16 0.00083 -0.00031 0.00224
Sm1 -0.00133 0.00034 0.00037
Sm2 0.00050 -0.00186 0.00169
Sm3 -0.00145 -0.00169 -0.00018
Sm4 -0.00032 0.00042 -0.00026
Sm5 0.00175 0.00266 -0.00154
Sm6 0.00126 -0.00098 0.00094
Sm7 -0.00030 0.00033 -0.00047
Sm8 -0.00026 -0.00131 0.00120

Eu5 moved by -0.00424 -0.01439 -0.00001
Eu1 -0.00041 -0.00030 -0.00041
Eu2 -0.00439 -0.00227 0.00314
Eu3 0.00092 0.00074 -0.00047
Eu4 0.00015 -0.00223 0.00114
Eu5 0.00901 0.02973 -0.00123
Eu6 0.00120 -0.00038 -0.00022
Eu7 -0.00007 -0.00051 0.00033
Eu8 -0.00014 0.00015 0.00039
Eu9 -0.00016 0.00043 -0.00053
Eu10 -0.00036 0.00041 -0.00006
Eu11 -0.00042 -0.00093 -0.00029
Eu12 0.00077 -0.00024 -0.00065
Eu13 0.00003 -0.00047 -0.00017
Eu14 0.00027 0.00107 -0.00010
Eu15 -0.00034 0.00081 0.00034
Eu16 -0.00137 -0.00109 -0.00024
Eu17 0.00187 -0.00051 -0.00030
Eu18 -0.00120 -0.00941 -0.00203
Eu19 -0.00085 0.00085 -0.00030
Eu20 0.00051 0.00005 -0.00033
Eu21 0.00035 0.00159 0.00052
Eu22 0.00068 0.00042 -0.00047
Eu23 0.00092 0.00067 -0.00089
Eu24 -0.00525 -0.00207 0.00385
Eu25 0.00070 0.00127 -0.00047
Eu26 0.00035 0.00029 0.00042
Eu27 0.00000 -0.00059 0.00059
Eu28 0.00030 -0.00087 0.00037
Eu29 -0.00003 -0.00034 0.00013
Eu30 -0.00235 -0.01123 -0.00181
Yb1 -0.00059 -0.00027 -0.00244
Yb2 0.00101 -0.00267 0.00058
Yb3 0.00005 -0.00136 0.00140
Yb4 -0.00024 -0.00026 0.00028
Yb5 -0.00026 -0.00026 -0.00017
Yb6 -0.00055 0.00057 0.00020
Yb7 0.00063 0.00040 -0.00017
Yb8 0.00070 0.00072 -0.00004
Yb9 0.00084 -0.00061 0.00062
Yb10 0.00017 0.00002 0.00001
Yb11 -0.00050 0.00024 -0.00057
Yb12 -0.00031 0.00043 -0.00044
Yb13 -0.00053 0.00000 -0.00015
Yb14 -0.00151 0.00111 0.00117
Yb15 0.00097 -0.00029 -0.00001
Yb16 -0.00065 -0.00106 -0.00239
Sm1 -0.00106 0.00094 0.00005
Sm2 -0.00031 -0.00149 0.00052
Sm3 0.00002 0.00030 0.00021
Sm4 -0.00072 -0.00146 -0.00057
Sm5 0.00111 0.00304 -0.00053
Sm6 0.00130 -0.00132 0.00143
Sm7 -0.00074 -0.00019 -0.00005
Sm8 0.00034 -0.00157 0.00082

Eu5 moved by 0.00121 0.00362 0.01451
Eu1 0.00065 0.00186 0.00048
Eu2 -0.00364 -0.00258 0.00216
Eu3 0.00173 0.00005 -0.00039
Eu4 0.00075 -0.00076 0.00086
Eu5 -0.00219 -0.00592 -0.02822
Eu6 0.00037 -0.00032 -0.00072
Eu7 -0.00036 -0.00040 -0.00013
Eu8 0.00001 -0.00001 0.00049
Eu9 0.00007 0.00053 -0.00034
Eu10 -0.00062 -0.00092 -0.00104
Eu11 -0.00058 0.00001 0.00209
Eu12 0.00029 -0.00011 -0.00071
Eu13 -0.00010 0.00001 -0.00134
Eu14 -0.00026 -0.00010 -0.00092
Eu15 0.00017 -0.00063 0.00080
Eu16 -0.00110 -0.00034 -0.00028
Eu17 0.00096 -0.00072 -0.00071
Eu18 0.00044 0.00442 0.00064
Eu19 -0.00090 0.00071 -0.00041
Eu20 0.00049 0.00040 -0.00040
Eu21 0.00027 0.00053 0.00029
Eu22 0.00060 0.00078 -0.00048
Eu23 0.00109 0.00019 -0.00108
Eu24 -0.00339 -0.00209 0.00262
Eu25 0.00069 0.00123 -0.00064
Eu26 0.00043 0.00024 0.00043
Eu27 0.00013 -0.00092 0.00035
Eu28 -0.00031 0.00010 0.00225
Eu29 -0.00016 -0.00059 0.00081
Eu30 -0.00027 0.00491 0.00002
Yb1 0.00266 0.00041 0.00928
Yb2 0.00072 -0.00209 0.00057
Yb3 -0.00109 -0.00117 0.00032
Yb4 -0.00016 0.00005 -0.00014
Yb5 -0.00046 -0.00020 -0.00038
Yb6 -0.00087 0.00042 0.00001
Yb7 0.00047 0.00036 0.00005
Yb8 0.00037 0.00099 0.00019
Yb9 0.00073 0.00065 0.00067
Yb10 -0.00004 0.00033 0.00000
Yb11 -0.00028 0.00000 -0.00067
Yb12 -0.00020 0.00080 0.00025
Yb13 0.00010 0.00019 0.00032
Yb14 -0.00109 0.00110 0.00109
Yb15 0.00117 -0.00022 -0.00088
Yb16 0.00355 0.00067 0.01040
Sm1 -0.00157 0.00041 0.00064
Sm2 0.00034 -0.00193 0.00159
Sm3 -0.00122 -0.00077 -0.00003
Sm4 -0.00086 -0.00044 0.00049
Sm5 0.00151 0.00308 -0.00169
Sm6 0.00108 -0.00100 0.00093
Sm7 -0.00029 0.00005 -0.00045
Sm8 -0.00004 -0.00126 0.00089

Eu5 moved by -0.00121 -0.00362 -0.01451
Eu1 -0.00009 0.00071 -0.00060
Eu2 0.00300 0.00150 -0.00313
Eu3 0.00062 0.00031 -0.00012
Eu4 -0.00002 0.00008 -0.00037
Eu5 0.00208 0.00708 0.02750
Eu6 0.00128 -0.00040 0.00021
Eu7 -0.00012 -0.00047 0.00031
Eu8 0.00007 0.00047 0.00006
Eu9 0.00022 0.00067 -0.00079
Eu10 -0.00021 0.00003 0.00046
Eu11 -0.00021 -0.00081 -0.00145
Eu12 0.00094 -0.00043 -0.00070
Eu13 -0.00055 -0.00044 0.00117
Eu14 0.00023 0.00101 0.00037
Eu15 -0.00030 0.00066 0.00047
Eu16 -0.00125 -0.00052 -0.00005
Eu17 -0.00060 0.00081 -0.00068
Eu18 -0.00063 -0.00415 -0.00045
Eu19 -0.00082 0.00079 -0.00043
Eu20 0.00079 0.00027 -0.00028
Eu21 0.00048 0.00065 0.00023
Eu22 0.00044 0.00065 -0.00018
Eu23 0.00073 0.00015 -0.00086
Eu24 0.00245 0.00185 -0.00259
Eu25 0.00050 0.00117 -0.00108
Eu26 -0.00002 0.00016 0.00035
Eu27 0.00009 -0.00052 0.00004
Eu28 0.00061 -0.00065 -0.00048
Eu29 -0.00006 -0.00038 0.00036
Eu30 -0.00186 -0.00500 -0.00002
Yb1 -0.00289 -0.00070 -0.01008
Yb2 -0.00139 -0.00131 -0.00011
Yb3 0.00023 -0.00155 0.00151
Yb4 0.00015 -0.00007 0.00001
Yb5 -0.00006 -0.00030 0.00024
Yb6 -0.00059 0.00050 0.00006
Yb7 0.00075 0.00022 -0.00004
Yb8 0.00067 0.00053 -0.00021
Yb9 0.00049 0.00037 -0.00093
Yb10 0.00028 -0.00012 0.00018
Yb11 -0.00051 0.00005 -0.00046
Yb12 -0.00074 0.00043 -0.00057
Yb13 -0.00070 -0.00013 -0.00023
Yb14 -0.00175 0.00120 0.00107
Yb15 0.00059 -0.00040 0.00130
Yb16 -0.00325 -0.00199 -0.01027
Sm1 -0.00081 0.00087 -0.00022
Sm2 -0.00016 -0.00140 0.00062
Sm3 -0.00021 -0.00061 0.00005
Sm4 -0.00023 -0.00064 -0.00132
Sm5 0.00133 0.00262 -0.00038
Sm6 0.00146 -0.00129 0.00143
Sm7 -0.00075 0.00010 -0.00008
Sm8 0.00013 -0.00162 0.00112

Eu6 moved by 0.01500 0.00002 0.00006
Eu1 0.00169 0.00138 0.00005
Eu2 -0.00064 -0.00051 -0.00073
Eu3 0.00109 0.00114 -0.00029
Eu4 -0.00001 -0.00006 0.00011
Eu5 0.00025 0.00012 -0.00064
Eu6 -0.03047 -0.00137 -0.00054
Eu7 -0.00055 -0.00053 0.00005
Eu8 0.00036 0.00053 0.00069
Eu9 0.00047 0.00026 -0.00088
Eu10 -0.00088 -0.00054 -0.00019
Eu11 -0.00042 -0.00046 0.00010
Eu12 0.00215 -0.00109 -0.00233
Eu13 -0.00007 -0.00034 -0.00039
Eu14 0.00006 0.00042 -0.00031
Eu15 -0.00092 0.00057 0.00024
Eu16 0.00507 -0.00407 0.00107
Eu17 0.00094 -0.00004 -0.00076
Eu18 -0.00097 0.00004 0.00048
Eu19 -0.00075 0.00062 -0.00057
Eu20 0.00050 0.00059 -0.00040
Eu21 0.00121 0.00047 0.00056
Eu22 0.00033 0.00081 -0.00015
Eu23 0.00096 -0.00010 -0.00132
Eu24 -0.00079 -0.00007 0.00045
Eu25 0.00038 0.00080 -0.00059
Eu26 0.00018 -0.00001 0.00072
Eu27 0.00033 -0.00063 0.00079
Eu28 0.00819 -0.00488 0.00242
Eu29 -0.00020 -0.00068 0.00094
Eu30 -0.00115 -0.00017 0.00022
Yb1 0.00016 0.00016 -0.00044
Yb2 -0.00035 -0.00143 0.00038
Yb3 -0.00068 -0.00185 0.00102
Yb4 0.00088 0.00037 0.00294
Yb5 -0.00024 -0.00036 -0.00053
Yb6 -0.00087 0.00036 0.00036
Yb7 0.00049 0.00020 -0.00003
Yb8 0.00040 0.00090 -0.00018
Yb9 0.00074 0.00055 -0.00047
Yb10 0.00021 -0.00004 0.00004
Yb11 0.00505 0.00316 -0.00560
Yb12 0.00455 0.00379 -0.00433
Yb13 -0.00031 -0.00003 0.00018
Yb14 -0.00138 0.00223 0.00105
Yb15 0.00095 -0.00018 0.00034
Yb16 0.00030 -0.00062 -0.00003
Sm1 -0.00087 0.00015 0.00054
Sm2 0.00271 -0.00020 0.00120
Sm3 -0.00036 -0.00015 0.00001
Sm4 -0.00084 -0.00053 -0.00047
Sm5 0.00105 0.00212 -0.00084
Sm6 0.00134 -0.00105 0.00129
Sm7 0.00029 0.00104 0.00361
Sm8 0.00028 -0.00084 0.00115

Eu6 moved by -0.01500 -0.00002 -0.00006
Eu1 -0.00111 0.00121 -0.00018
Eu2 0.00003 -0.00058 -0.00022
Eu3 0.00128 -0.00081 -0.00025
Eu4 0.00073 -0.00059 0.00033
Eu5 -0.00030 0.00104 0.00013
Eu6 0.03225 0.00063 0.00002
Eu7 0.00007 -0.00035 0.00013
Eu8 -0.00028 -0.00007 -0.00013
Eu9 -0.00017 0.00093 -0.00025
Eu10 0.00005 -0.00033 -0.00040
Eu11 -0.00035 -0.00037 0.00051
Eu12 -0.00095 0.00061 0.00096
Eu13 -0.00058 -0.00010 0.00022
Eu14 -0.00007 0.00050 -0.00021
Eu15 0.00079 -0.00056 0.00103
Eu16 -0.00734 0.00312 -0.00139
Eu17 -0.00053 0.00010 -0.00063
Eu18 0.00083 0.00023 -0.00031
Eu19 -0.00097 0.00087 -0.00026
Eu20 0.00077 0.00007 -0.00027
Eu21 -0.00048 0.00077 -0.00008
Eu22 0.00070 0.00060 -0.00051
Eu23 0.00084 0.00044 -0.00062
Eu24 -0.00015 -0.00014 -0.00042
Eu25 0.00080 0.00161 -0.00114
Eu26 0.00024 0.00040 0.00005
Eu27 -0.00011 -0.00081 -0.00040
Eu28 -0.00807 0.00441 -0.00064
Eu29 -0.00003 -0.00030 0.00025
Eu30 -0.00100 0.00005 -0.00023
Yb1 -0.00031 -0.00045 -0.00012
Yb2 -0.00036 -0.00195 0.00009
Yb3 -0.00020 -0.00085 0.00081
Yb4 -0.00089 -0.00040 -0.00306
Yb5 -0.00028 -0.00014 0.00039
Yb6 -0.00058 0.00058 -0.00028
Yb7 0.00073 0.00038 0.00001
Yb8 0.00066 0.00063 0.00017
Yb9 0.00047 0.00049 0.00021
Yb10 0.00002 0.00025 0.00014
Yb11 -0.00595 -0.00315 0.00457
Yb12 -0.00542 -0.00250 0.00392
Yb13 -0.00029 0.00009 -0.00010
Yb14 -0.00146 0.00010 0.00113
Yb15 0.00080 -0.00044 0.00007
Yb16 -0.00011 -0.00076 -0.00014
Sm1 -0.00151 0.00109 -0.00011
Sm2 -0.00259 -0.00326 0.00097
Sm3 -0.00103 -0.00120 0.00004
Sm4 -0.00025 -0.00055 -0.00036
Sm5 0.00179 0.00359 -0.00127
Sm6 0.00121 -0.00125 0.00110
Sm7 -0.00135 -0.00087 -0.00416
Sm8 -0.00017 -0.00202 0.00088

Eu6 moved by 0.00424 0.01439 0.00001
Eu1 0.00092 0.00183 0.00004
Eu2 -0.00052 -0.00108 -0.00046
Eu3 0.00212 0.00900 0.00203
Eu4 0.00069 -0.00125 0.00012
Eu5 -0.00007 0.00051 -0.00033
Eu6 -0.00890 -0.02986 -0.00104
Eu7 -0.00021 -0.00047 0.00007
Eu8 0.00027 0.00044 0.00005
Eu9 -0.00007 0.00066 -0.00036
Eu10 -0.00042 -0.00083 0.00033
Eu11 -0.00055 -0.00042 0.00028
Eu12 0.00017 0.00073 0.00028
Eu13 -0.00038 -0.00036 -0.00019
Eu14 0.00008 0.00039 -0.00027
Eu15 0.00011 0.00029 0.00057
Eu16 -0.00222 0.00021 -0.00024
Eu17 0.00032 0.00112 -0.00027
Eu18 -0.00040 -0.00030 0.00048
Eu19 -0.00084 0.00080 -0.00029
Eu20 0.00095 0.00060 -0.00054
Eu21 0.00074 0.00167 0.00045
Eu22 0.00035 0.00058 -0.00061
Eu23 0.00063 -0.00056 -0.00130
Eu24 -0.00056 -0.00047 0.00020
Eu25 0.00031 0.00124 -0.00068
Eu26 -0.00001 0.00010 0.00055
Eu27 0.00042 -0.00094 0.00057
Eu28 -0.00227 0.00033 0.00013
Eu29 -0.00026 -0.00065 0.00074
Eu30 -0.00102 -0.00009 0.00001
Yb1 0.00036 0.00008 -0.00035
Yb2 -0.00019 -0.00083 0.00023
Yb3 -0.00083 -0.00243 0.00113
Yb4 0.00093 0.00026 0.00188
Yb5 -0.00019 0.00002 -0.00003
Yb6 -0.00092 0.00041 0.00036
Yb7 0.00046 0.00033 0.00001
Yb8 0.00068 0.00071 -0.00008
Yb9 0.00052 0.00039 -0.00023
Yb10 -0.00023 -0.00050 -0.00037
Yb11 0.00393 0.00280 -0.00465
Yb12 0.00405 0.00366 -0.00393
Yb13 -0.00040 -0.00001 0.00001
Yb14 0.00005 0.01193 0.00298
Yb15 0.00077 -0.00033 0.00024
Yb16 0.00019 -0.00062 -0.00015
Sm1 -0.00137 0.00124 -0.00119
Sm2 0.00079 0.00055 0.00112
Sm3 -0.00015 -0.00054 -0.00017
Sm4 -0.00074 -0.00033 -0.00007
Sm5 0.00051 0.00112 -0.00102
Sm6 0.00170 -0.00061 0.00067
Sm7 0.00001 -0.00009 0.00200
Sm8 0.00053 -0.00044 0.00130

Eu6 moved by -0.00424 -0.01439 -0.00001
Eu1 -0.00037 0.00072 -0.00020
Eu2 -0.00009 -0.00001 -0.00049
Eu3 0.00028 -0.00843 -0.00249
Eu4 0.00004 0.00061 0.00031
Eu5 0.00002 0.00066 -0.00019
Eu6 0.01063 0.02919 0.00055
Eu7 -0.00027 -0.00040 0.00011
Eu8 -0.00019 0.00003 0.00050
Eu9 0.00037 0.00052 -0.00077
Eu10 -0.00042 -0.00005 -0.00093
Eu11 -0.00021 -0.00041 0.00032
Eu12 0.00105 -0.00119 -0.00162
Eu13 -0.00026 -0.00008 0.00002
Eu14 -0.00010 0.00054 -0.00025
Eu15 -0.00024 -0.00029 0.00070
Eu16 -0.00022 -0.00109 -0.00014
Eu17 0.00009 -0.00105 -0.00110
Eu18 0.00022 0.00058 -0.00031
Eu19 -0.00088 0.00068 -0.00054
Eu20 0.00032 0.00007 -0.00014
Eu21 0.00003 -0.00049 0.00008
Eu22 0.00068 0.00084 -0.00006
Eu23 0.00116 0.00090 -0.00064
Eu24 -0.00036 0.00027 -0.00016
Eu25 0.00088 0.00116 -0.00103
Eu26 0.00042 0.00030 0.00025
Eu27 -0.00020 -0.00049 -0.00016
Eu28 0.00257 -0.00091 0.00166
Eu29 0.00003 -0.00032 0.00045
Eu30 -0.00112 -0.00003 -0.00002
Yb1 -0.00052 -0.00036 -0.00021
Yb2 -0.00051 -0.00254 0.00025
Yb3 -0.00005 -0.00028 0.00070
Yb4 -0.00095 -0.00028 -0.00203
Yb5 -0.00031 -0.00052 -0.00010
Yb6 -0.00053 0.00053 -0.00029
Yb7 0.00076 0.00024 -0.00002
Yb8 0.00037 0.00083 0.00007
Yb9 0.00070 0.00065 -0.00003
Yb10 0.00047 0.00072 0.00055
Yb11 -0.00478 -0.00276 0.00357
Yb12 -0.00491 -0.00240 0.00355
Yb13 -0.00020 0.00007 0.00007
Yb14 -0.00293 -0.00994 -0.00087
Yb15 0.00099 -0.00029 0.00017
Yb16 0.00001 -0.00074 -0.00002
Sm1 -0.00105 0.00003 0.00156
Sm2 -0.00067 -0.00395 0.00109
Sm3 -0.00128 -0.00080 0.00019
Sm4 -0.00035 -0.00078 -0.00078
Sm5 0.00235 0.00460 -0.00108
Sm6 0.00085 -0.00167 0.00172
Sm7 -0.00105 0.00022 -0.00252
Sm8 -0.00044 -0.00244 0.00072

Eu6 moved by 0.00121 0.00362 0.01451
Eu1 0.00097 0.00157 0.00083
Eu2 -0.00044 -0.00064 -0.00038
Eu3 0.00149 0.00406 0.00039
Eu4 0.00042 -0.00070 0.00034
Eu5 -0.00055 0.00067 -0.00073
Eu6 -0.00210 -0.00854 -0.03134
Eu7 -0.00048 -0.00036 0.00034
Eu8 0.00012 0.00020 0.00019
Eu9 0.00004 0.00075 -0.00049
Eu10 0.00011 -0.00017 -0.00024
Eu11 -0.00043 -0.00052 0.00012
Eu12 -0.00134 0.00117 0.00199
Eu13 -0.00057 -0.00036 0.00000
Eu14 -0.00013 0.00053 -0.00032
Eu15 -0.00052 0.00028 0.00020
Eu16 -0.00018 -0.00073 -0.00004
Eu17 0.00052 0.00036 0.00014
Eu18 0.00022 -0.00004 -0.00016
Eu19 -0.00093 0.00070 -0.00034
Eu20 0.00049 0.00030 -0.00040
Eu21 0.00026 0.00037 0.00145
Eu22 0.00070 0.00072 -0.00017
Eu23 0.00066 -0.00028 -0.00174
Eu24 -0.00050 -0.00025 0.00013
Eu25 0.00067 0.00159 -0.00081
Eu26 0.00059 0.00040 -0.00043
Eu27 0.00070 -0.00071 0.00043
Eu28 0.00096 -0.00092 0.00034
Eu29 -0.00010 -0.00043 0.00051
Eu30 -0.00059 -0.00029 -0.00012
Yb1 -0.00010 -0.00005 -0.00015
Yb2 -0.00021 -0.00153 0.00013
Yb3 -0.00035 -0.00147 0.00090
Yb4 0.00292 0.00121 0.00932
Yb5 -0.00044 -0.00013 -0.00015
Yb6 -0.00067 0.00066 -0.00103
Yb7 0.00062 0.00034 -0.00003
Yb8 0.00081 0.00074 -0.00028
Yb9 0.00022 0.00042 0.00005
Yb10 -0.00032 -0.00028 -0.00063
Yb11 -0.00423 -0.00211 0.00315
Yb12 -0.00332 -0.00092 0.00237
Yb13 -0.00006 -0.00034 0.00034
Yb14 -0.00078 0.00579 0.00199
Yb15 0.00112 -0.00045 0.00026
Yb16 0.00016 -0.00064 -0.00002
Sm1 -0.00168 0.00043 0.00049
Sm2 0.00091 -0.00057 0.00138
Sm3 -0.00043 -0.00070 0.00002
Sm4 -0.00059 -0.00037 -0.00038
Sm5 0.00147 0.00259 -0.00116
Sm6 0.00102 -0.00128 0.00133
Sm7 0.00339 0.00154 0.01163
Sm8 0.00031 -0.00160 0.00072

Eu6 moved by -0.00121 -0.00362 -0.01451
Eu1 -0.00045 0.00097 -0.00100
Eu2 -0.00016 -0.00044 -0.00056
Eu3 0.00089 -0.00367 -0.00090
Eu4 0.00030 0.00007 0.00009
Eu5 0.00050 0.00049 0.00022
Eu6 0.00373 0.00783 0.03071
Eu7 0.00000 -0.00050 -0.00015
Eu8 -0.00005 0.00028 0.00035
Eu9 0.00026 0.00044 -0.00066
Eu10 -0.00095 -0.00070 -0.00035
Eu11 -0.00033 -0.00030 0.00049
Eu12 0.00262 -0.00171 -0.00341
Eu13 -0.00006 -0.00008 -0.00015
Eu14 0.00011 0.00040 -0.00020
Eu15 0.00039 -0.00027 0.00106
Eu16 -0.00223 -0.00013 -0.00028
Eu17 -0.00013 -0.00027 -0.00151
Eu18 -0.00038 0.00032 0.00033
Eu19 -0.00079 0.00078 -0.00050
Eu20 0.00078 0.00035 -0.00027
Eu21 0.00047 0.00083 -0.00097
Eu22 0.00033 0.00068 -0.00048
Eu23 0.00114 0.00062 -0.00021
Eu24 -0.00043 0.00005 -0.00009
Eu25 0.00052 0.00081 -0.00090
Eu26 -0.00018 0.00000 0.00120
Eu27 -0.00049 -0.00072 -0.00004
Eu28 -0.00065 0.00033 0.00145
Eu29 -0.00013 -0.00054 0.00068
Eu30 -0.00155 0.00017 0.00010
Yb1 -0.00006 -0.00023 -0.00041
Yb2 -0.00049 -0.00185 0.00034
Yb3 -0.00052 -0.00124 0.00091
Yb4 -0.00284 -0.00120 -0.00918
Yb5 -0.00007 -0.00036 0.00003
Yb6 -0.00079 0.00027 0.00113
Yb7 0.00060 0.00023 0.00001
Yb8 0.00024 0.00078 0.00026
Yb9 0.00100 0.00063 -0.00030
Yb10 0.00057 0.00050 0.00081
Yb11 0.00340 0.00215 -0.00427
Yb12 0.00241 0.00216 -0.00270
Yb13 -0.00054 0.00039 -0.00025
Yb14 -0.00206 -0.00353 0.00018
Yb15 0.00064 -0.00017 0.00014
Yb16 0.00005 -0.00073 -0.00015
Sm1 -0.00071 0.00085 -0.00006
Sm2 -0.00073 -0.00280 0.00087
Sm3 -0.00097 -0.00063 0.00002
Sm4 -0.00051 -0.00072 -0.00046
Sm5 0.00137 0.00311 -0.00093
Sm6 0.00152 -0.00101 0.00105
Sm7 -0.00456 -0.00141 -0.01245
Sm8 -0.00020 -0.00128 0.00130

Eu7 moved by 0.01500 0.00002 0.00006
Eu1 0.00000 0.00095 -0.00025
Eu2 -0.00042 -0.00055 -0.00053
Eu3 0.00111 0.00001 -0.00012
Eu4 0.00027 -0.00034 0.00024
Eu5 0.00022 0.00034 -0.00033
Eu6 0.00051 -0.00023 -0.00051
Eu7 -0.03273 -0.00050 -0.00058
Eu8 0.00626 -0.00272 0.00161
Eu9 -0.00007 0.00099 -0.00062
Eu10 -0.00075 -0.00035 0.00029
Eu11 -0.00046 -0.00066 0.00065
Eu12 0.00142 0.00042 0.00259
Eu13 0.00050 0.00016 0.00015
Eu14 -0.00038 0.00030 -0.00049
Eu15 0.00064 -0.00035 0.00018
Eu16 -0.00106 -0.00024 -0.00021
Eu17 -0.00056 0.00024 -0.00136
Eu18 0.00008 0.00009 -0.00015
Eu19 -0.00044 0.00112 -0.00055
Eu20 0.00069 0.00050 -0.00041
Eu21 0.00034 0.00033 0.00021
Eu22 0.00056 0.00113 -0.00022
Eu23 0.00138 0.00004 -0.00082
Eu24 0.00461 0.00266 -0.00499
Eu25 0.00097 0.00067 -0.00063
Eu26 0.00301 0.00131 0.00107
Eu27 -0.00094 -0.00062 0.00071
Eu28 0.00016 -0.00032 0.00108
Eu29 -0.00011 -0.00048 0.00060
Eu30 -0.00116 -0.00018 0.00023
Yb1 -0.00016 -0.00010 -0.00028
Yb2 -0.00035 -0.00142 0.00013
Yb3 -0.00043 -0.00113 0.00079
Yb4 0.00097 0.00033 0.00254
Yb5 0.00979 -0.00569 0.00154
Yb6 -0.00046 0.00222 0.00032
Yb7 0.00063 0.00054 -0.00001
Yb8 0.00099 0.00048 -0.00013
Yb9 0.00088 0.00057 0.00000
Yb10 0.00492 0.00292 -0.00430
Yb11 -0.00029 0.00024 -0.00024
Yb12 -0.00065 0.00036 -0.00026
Yb13 -0.00069 0.00040 0.00014
Yb14 -0.00155 0.00106 0.00125
Yb15 0.00092 -0.00053 0.00033
Yb16 -0.00003 -0.00060 -0.00022
Sm1 -0.00127 0.00037 0.00006
Sm2 0.00040 -0.00188 0.00046
Sm3 -0.00056 -0.00051 -0.00003
Sm4 -0.00038 -0.00102 -0.00009
Sm5 0.00149 0.00281 -0.00095
Sm6 0.00085 -0.00125 0.00136
Sm7 0.00129 -0.00015 -0.00059
Sm8 -0.00016 -0.00176 0.00133

Eu7 moved by -0.01500 -0.00002 -0.00006
Eu1 0.00053 0.00160 0.00010
Eu2 -0.00020 -0.00053 -0.00041
Eu3 0.00127 0.00035 -0.00041
Eu4 0.00046 -0.00030 0.00021
Eu5 -0.00026 0.00083 -0.00017
Eu6 0.00114 -0.00049 -0.00001
Eu7 0.03220 -0.00038 0.00077
Eu8 -0.00602 0.00309 -0.00104
Eu9 0.00034 0.00021 -0.00052
Eu10 -0.00007 -0.00053 -0.00088
Eu11 -0.00030 -0.00018 -0.00003
Eu12 -0.00022 -0.00096 -0.00401
Eu13 -0.00110 -0.00055 -0.00030
Eu14 0.00036 0.00062 -0.00002
Eu15 -0.00077 0.00038 0.00111
Eu16 -0.00131 -0.00063 -0.00012
Eu17 0.00097 -0.00017 -0.00001
Eu18 -0.00025 0.00017 0.00033
Eu19 -0.00128 0.00036 -0.00030
Eu20 0.00059 0.00016 -0.00027
Eu21 0.00040 0.00088 0.00031
Eu22 0.00050 0.00032 -0.00042
Eu23 0.00043 0.00026 -0.00108
Eu24 -0.00549 -0.00285 0.00494
Eu25 0.00020 0.00177 -0.00113
Eu26 -0.00266 -0.00094 -0.00031
Eu27 0.00122 -0.00084 -0.00033
Eu28 0.00010 -0.00024 0.00070
Eu29 -0.00011 -0.00048 0.00060
Eu30 -0.00099 0.00005 -0.00026
Yb1 0.00000 -0.00019 -0.00027
Yb2 -0.00036 -0.00195 0.00034
Yb3 -0.00044 -0.00158 0.00103
Yb4 -0.00096 -0.00035 -0.00266
Yb5 -0.01051 0.00534 -0.00173
Yb6 -0.00100 -0.00133 -0.00027
Yb7 0.00059 0.00003 -0.00001
Yb8 0.00006 0.00105 0.00011
Yb9 0.00032 0.00046 -0.00025
Yb10 -0.00475 -0.00277 0.00456
Yb11 -0.00051 -0.00019 -0.00088
Yb12 -0.00028 0.00088 -0.00007
Yb13 0.00009 -0.00035 -0.00005
Yb14 -0.00129 0.00123 0.00090
Yb15 0.00084 -0.00010 0.00007
Yb16 0.00023 -0.00077 0.00006
Sm1 -0.00111 0.00089 0.00036
Sm2 -0.00021 -0.00146 0.00175
Sm3 -0.00086 -0.00084 0.00007
Sm4 -0.00071 -0.00007 -0.00074
Sm5 0.00134 0.00288 -0.00115
Sm6 0.00171 -0.00102 0.00101
Sm7 -0.00235 0.00031 0.00007
Sm8 0.00026 -0.00112 0.00070

Eu7 moved by 0.00424 0.01439 0.00001
Eu1 0.00001 0.00117 -0.00015
Eu2 -0.00026 -0.00068 -0.00032
Eu3 0.00098 -0.00004 -0.00047
Eu4 0.00014 -0.00068 -0.00015
Eu5 0.00007 0.00059 -0.00027
Eu6 0.00065 -0.00035 -0.00025
Eu7 -0.00941 -0.03046 -0.00046
Eu8 -0.00152 0.00128 -0.00008
Eu9 0.00052 0.00075 -0.00064
Eu10 -0.00056 -0.00091 0.00012
Eu11 -0.00096 -0.00118 0.00060
Eu12 0.00143 -0.00007 0.00127
Eu13 -0.00012 0.00055 -0.00004
Eu14 -0.00037 0.00013 -0.00041
Eu15 0.00016 0.00051 0.00082
Eu16 -0.00091 -0.00028 -0.00009
Eu17 0.00022 0.00019 -0.00068
Eu18 -0.00006 -0.00011 -0.00019
Eu19 -0.00051 0.00099 -0.00052
Eu20 0.00100 0.00117 -0.00040
Eu21 0.00023 -0.00046 0.00030
Eu22 0.00162 0.00932 0.00166
Eu23 0.00056 0.00194 -0.00158
Eu24 0.00370 0.00219 -0.00368
Eu25 0.00063 0.00136 -0.00112
Eu26 0.00184 0.00174 0.00108
Eu27 -0.00013 -0.00113 0.00044
Eu28 0.00030 -0.00026 0.00102
Eu29 -0.00022 -0.00054 0.00032
Eu30 -0.00113 0.00038 0.00028
Yb1 -0.00001 -0.00008 -0.00024
Yb2 -0.00015 -0.00142 0.00011
Yb3 -0.00023 -0.00105 0.00078
Yb4 0.00050 0.00055 0.00233
Yb5 -0.00270 0.00085 -0.00055
Yb6 0.00051 0.01102 0.00254
Yb7 0.00107 0.00090 0.00024
Yb8 0.00036 0.00087 0.00011
Yb9 0.00059 0.00039 -0.00006
Yb10 0.00442 0.00305 -0.00408
Yb11 -0.00027 0.00008 -0.00041
Yb12 -0.00068 0.00004 -0.00041
Yb13 -0.00011 -0.00082 0.00008
Yb14 -0.00165 0.00096 0.00148
Yb15 0.00072 -0.00029 0.00023
Yb16 0.00058 -0.00052 -0.00016
Sm1 -0.00118 0.00128 0.00048
Sm2 0.00012 -0.00183 0.00090
Sm3 -0.00062 -0.00059 -0.00003
Sm4 -0.00075 -0.00080 -0.00075
Sm5 0.00162 0.00307 -0.00093
Sm6 0.00065 -0.00235 0.00111
Sm7 -0.00064 0.00120 -0.00019
Sm8 -0.00020 -0.00166 0.00100

Eu7 moved by -0.00424 -0.01439 -0.00001
Eu1 0.00052 0.00140 0.00000
Eu2 -0.00036 -0.00040 -0.00063
Eu3 0.00140 0.00040 -0.00005
Eu4 0.00059 0.00003 0.00060
Eu5 -0.00011 0.00060 -0.00026
Eu6 0.00100 -0.00041 -0.00027
Eu7 0.00898 0.02964 0.00063
Eu8 0.00160 -0.00083 0.00061
Eu9 -0.00023 0.00044 -0.00051
Eu10 -0.00026 0.00003 -0.00071
Eu11 0.00019 0.00032 0.00002
Eu12 -0.00023 -0.00045 -0.00270
Eu13 -0.00052 -0.00098 -0.00013
Eu14 0.00035 0.00080 -0.00010
Eu15 -0.00031 -0.00049 0.00049
Eu16 -0.00149 -0.00061 -0.00025
Eu17 0.00019 -0.00012 -0.00070
Eu18 -0.00012 0.00039 0.00034
Eu19 -0.00121 0.00050 -0.00030
Eu20 0.00027 -0.00051 -0.00027
Eu21 0.00054 0.00165 0.00021
Eu22 -0.00059 -0.00814 -0.00239
Eu23 0.00124 -0.00158 -0.00038
Eu24 -0.00464 -0.00236 0.00371
Eu25 0.00056 0.00104 -0.00059
Eu26 -0.00146 -0.00133 -0.00031
Eu27 0.00037 -0.00031 -0.00004
Eu28 -0.00002 -0.00029 0.00077
Eu29 -0.00001 -0.00043 0.00086
Eu30 -0.00103 -0.00051 -0.00032
Yb1 -0.00016 -0.00021 -0.00032
Yb2 -0.00054 -0.00195 0.00036
Yb3 -0.00064 -0.00166 0.00104
Yb4 -0.00050 -0.00056 -0.00244
Yb5 0.00223 -0.00138 0.00042
Yb6 -0.00194 -0.00983 -0.00240
Yb7 0.00015 -0.00032 -0.00025
Yb8 0.00068 0.00066 -0.00013
Yb9 0.00062 0.00065 -0.00019
Yb10 -0.00423 -0.00287 0.00431
Yb11 -0.00052 -0.00002 -0.00072
Yb12 -0.00026 0.00118 0.00007
Yb13 -0.00048 0.00087 0.00000
Yb14 -0.00118 0.00133 0.00068
Yb15 0.00104 -0.00034 0.00018
Yb16 -0.00039 -0.00084 0.00000
Sm1 -0.00119 -0.00003 -0.00007
Sm2 0.00008 -0.00152 0.00133
Sm3 -0.00080 -0.00075 0.00007
Sm4 -0.00035 -0.00033 -0.00010
Sm5 0.00123 0.00263 -0.00115
Sm6 0.00190 0.00004 0.00126
Sm7 -0.00041 -0.00106 -0.00036
Sm8 0.00029 -0.00121 0.00102

Eu7 moved by 0.00121 0.00362 0.01451
Eu1 0.00055 0.00151 -0.00099
Eu2 -0.00042 -0.00046 -0.00044
Eu3 0.00127 -0.00012 -0.00019
Eu4 0.00028 -0.00071 0.00035
Eu5 -0.00007 0.00037 -0.00042
Eu6 0.00074 -0.00036 -0.00003
Eu7 -0.00340 -0.00838 -0.03322
Eu8 0.00067 0.00007 0.00012
Eu9 0.00036 0.00050 -0.00097
Eu10 -0.00011 -0.00034 -0.00019
Eu11 -0.00033 -0.00067 0.00048
Eu12 0.00411 0.00150 0.00985
Eu13 0.00000 0.00015 0.00035
Eu14 -0.00028 0.00044 -0.00025
Eu15 0.00008 0.00035 0.00141
Eu16 -0.00125 -0.00044 0.00009
Eu17 -0.00062 0.00016 -0.00132
Eu18 -0.00032 0.00000 0.00033
Eu19 -0.00097 0.00083 -0.00050
Eu20 0.00075 0.00055 -0.00038
Eu21 0.00013 -0.00012 -0.00030
Eu22 0.00093 0.00420 0.00045
Eu23 0.00110 -0.00019 0.00041
Eu24 -0.00373 -0.00168 0.00285
Eu25 0.00066 0.00114 -0.00028
Eu26 0.00130 0.00108 0.00149
Eu27 0.00050 -0.00088 0.00005
Eu28 0.00038 -0.00032 0.00100
Eu29 -0.00028 -0.00049 0.00052
Eu30 -0.00110 0.00026 0.00009
Yb1 -0.00003 -0.00021 -0.00013
Yb2 -0.00036 -0.00177 0.00028
Yb3 -0.00054 -0.00148 0.00111
Yb4 0.00297 0.00153 0.01033
Yb5 0.00079 -0.00086 0.00019
Yb6 -0.00029 0.00565 0.00147
Yb7 0.00086 0.00047 -0.00006
Yb8 0.00035 0.00091 0.00010
Yb9 0.00086 0.00032 -0.00027
Yb10 -0.00342 -0.00222 0.00358
Yb11 -0.00003 0.00011 -0.00051
Yb12 -0.00060 0.00043 -0.00051
Yb13 -0.00026 -0.00024 0.00003
Yb14 -0.00132 0.00123 0.00049
Yb15 0.00100 -0.00039 0.00020
Yb16 0.00011 -0.00072 -0.00013
Sm1 -0.00117 0.00122 0.00031
Sm2 -0.00034 -0.00156 0.00135
Sm3 -0.00080 -0.00076 0.00014
Sm4 -0.00026 -0.00083 -0.00059
Sm5 0.00137 0.00296 -0.00117
Sm6 0.00135 -0.00147 0.00092
Sm7 -0.00175 0.00095 0.00144
Sm8 0.00037 -0.00122 0.00106

Eu7 moved by -0.00121 -0.00362 -0.01451
Eu1 -0.00001 0.00105 0.00085
Eu2 -0.00019 -0.00063 -0.00051
Eu3 0.00111 0.00049 -0.00034
Eu4 0.00044 0.00006 0.00009
Eu5 0.00003 0.00081 -0.00010
Eu6 0.00090 -0.00037 -0.00052
Eu7 0.00291 0.00753 0.03344
Eu8 -0.00061 0.00041 0.00043
Eu9 -0.00007 0.00069 -0.00018
Eu10 -0.00071 -0.00054 -0.00038
Eu11 -0.00044 -0.00015 0.00014
Eu12 -0.00280 -0.00199 -0.01107
Eu13 -0.00066 -0.00059 -0.00053
Eu14 0.00025 0.00048 -0.00026
Eu15 -0.00016 -0.00036 -0.00015
Eu16 -0.00111 -0.00044 -0.00042
Eu17 0.00101 -0.00007 -0.00005
Eu18 0.00016 0.00026 -0.00016
Eu19 -0.00074 0.00066 -0.00034
Eu20 0.00053 0.00011 -0.00029
Eu21 0.00063 0.00129 0.00084
Eu22 0.00008 -0.00281 -0.00111
Eu23 0.00071 0.00055 -0.00233
Eu24 0.00279 0.00150 -0.00280
Eu25 0.00053 0.00127 -0.00146
Eu26 -0.00089 -0.00067 -0.00070
Eu27 -0.00025 -0.00058 0.00035
Eu28 -0.00010 -0.00025 0.00080
Eu29 0.00005 -0.00048 0.00067
Eu30 -0.00106 -0.00039 -0.00012
Yb1 -0.00012 -0.00007 -0.00042
Yb2 -0.00034 -0.00160 0.00019
Yb3 -0.00034 -0.00122 0.00071
Yb4 -0.00307 -0.00157 -0.01076
Yb5 -0.00126 0.00033 -0.00034
Yb6 -0.00116 -0.00468 -0.00142
Yb7 0.00036 0.00010 0.00004
Yb8 0.00069 0.00062 -0.00012
Yb9 0.00036 0.00072 0.00002
Yb10 0.00360 0.00239 -0.00340
Yb11 -0.00077 -0.00006 -0.00062
Yb12 -0.00033 0.00080 0.00018
Yb13 -0.00033 0.00030 0.00007
Yb14 -0.00151 0.00107 0.00167
Yb15 0.00076 -0.00023 0.00020
Yb16 0.00008 -0.00064 -0.00003
Sm1 -0.00123 0.00004 0.00010
Sm2 0.00054 -0.00177 0.00086
Sm3 -0.00065 -0.00059 -0.00011
Sm4 -0.00084 -0.00027 -0.00024
Sm5 0.00147 0.00272 -0.00092
Sm6 0.00121 -0.00082 0.00146
Sm7 0.00063 -0.00076 -0.00192
Sm8 -0.00026 -0.00166 0.00098

Eu8 moved by 0.01500 0.00002 0.00006
Eu1 0.00010 0.00123 0.00000
Eu2 -0.00024 -0.00067 -0.00039
Eu3 0.00121 0.00016 -0.00044
Eu4 -0.00002 -0.00069 0.00020
Eu5 -0.00011 0.00081 -0.00033
Eu6 0.00115 -0.00022 -0.00026
Eu7 0.00582 -0.00383 0.00111
Eu8 -0.02508 -0.00019 0.00168
Eu9 0.00040 0.00103 0.00262
Eu10 -0.00045 -0.00044 -0.00069
Eu11 -0.00058 -0.00020 0.00031
Eu12 0.00156 -0.00100 -0.00128
Eu13 -0.00030 0.00071 0.00030
Eu14 0.00001 0.00100 -0.00020
Eu15 0.00023 0.00062 0.00339
Eu16 -0.00128 -0.00018 -0.00009
Eu17 0.00002 -0.00009 -0.00060
Eu18 -0.00013 0.00001 0.00022
Eu19 0.00607 -0.00312 0.00085
Eu20 0.00073 0.00019 -0.00063
Eu21 0.00007 0.00060 0.00080
Eu22 0.00105 0.00129 0.00001
Eu23 0.00118 0.00006 -0.00070
Eu24 -0.00022 -0.00028 0.00024
Eu25 0.00474 0.00407 -0.00509
Eu26 -0.00043 0.00036 0.00076
Eu27 0.00106 -0.00064 0.00030
Eu28 0.00019 -0.00025 0.00070
Eu29 0.00079 -0.00132 -0.00036
Eu30 -0.00081 -0.00034 -0.00039
Yb1 -0.00006 0.00002 -0.00028
Yb2 -0.00035 -0.00167 0.00024
Yb3 -0.00049 -0.00145 0.00108
Yb4 -0.00024 0.00028 -0.00034
Yb5 -0.00002 0.00019 -0.00027
Yb6 -0.00115 0.00046 0.00008
Yb7 0.00053 -0.00009 0.00005
Yb8 0.00051 0.00098 0.00007
Yb9 0.00560 0.00355 -0.00484
Yb10 0.00009 0.00015 0.00025
Yb11 -0.00027 -0.00002 -0.00068
Yb12 -0.00051 0.00054 -0.00021
Yb13 -0.00046 0.00020 -0.00003
Yb14 -0.00129 0.00104 0.00081
Yb15 0.00138 -0.00028 0.00008
Yb16 0.00008 -0.00087 0.00008
Sm1 -0.00112 0.00058 0.00044
Sm2 -0.00011 -0.00146 0.00145
Sm3 -0.00064 -0.00067 -0.00032
Sm4 -0.00064 -0.00054 -0.00032
Sm5 0.00169 0.00271 -0.00096
Sm6 0.00105 -0.00081 0.00103
Sm7 -0.00045 -0.00033 -0.00016
Sm8 -0.00009 -0.00125 0.00066

Eu8 moved by -0.01500 -0.00002 -0.00006
Eu1 0.00041 0.00131 -0.00018
Eu2 -0.00038 -0.00042 -0.00056
Eu3 0.00117 0.00020 -0.00009
Eu4 0.00075 0.00006 0.00022
Eu5 0.00008 0.00036 -0.00017
Eu6 0.00050 -0.00050 -0.00030
Eu7 -0.00645 0.00305 -0.00092
Eu8 0.02507 0.00068 -0.00110
Eu9 -0.00016 0.00015 -0.00376
Eu10 -0.00037 -0.00046 0.00010
Eu11 -0.00017 -0.00063 0.00030
Eu12 -0.00032 0.00048 -0.00017
Eu13 -0.00038 -0.00121 -0.00048
Eu14 -0.00002 -0.00002 -0.00028
Eu15 -0.00032 -0.00059 -0.00208
Eu16 -0.00108 -0.00067 -0.00024
Eu17 0.00037 0.00017 -0.00078
Eu18 -0.00004 0.00024 -0.00003
Eu19 -0.00766 0.00452 -0.00169
Eu20 0.00056 0.00046 -0.00004
Eu21 0.00066 0.00057 -0.00028
Eu22 -0.00005 0.00007 -0.00069
Eu23 0.00061 0.00030 -0.00124
Eu24 -0.00070 0.00002 -0.00016
Eu25 -0.00360 -0.00168 0.00341
Eu26 0.00080 0.00005 0.00004
Eu27 -0.00077 -0.00079 0.00010
Eu28 0.00009 -0.00030 0.00109
Eu29 -0.00101 0.00032 0.00154
Eu30 -0.00134 0.00022 0.00038
Yb1 -0.00010 -0.00031 -0.00028
Yb2 -0.00037 -0.00170 0.00023
Yb3 -0.00038 -0.00125 0.00075
Yb4 0.00024 -0.00030 0.00020
Yb5 -0.00048 -0.00068 0.00012
Yb6 -0.00031 0.00047 -0.00001
Yb7 0.00069 0.00067 -0.00007
Yb8 0.00055 0.00055 -0.00008
Yb9 -0.00432 -0.00245 0.00448
Yb10 0.00014 0.00004 -0.00006
Yb11 -0.00054 0.00007 -0.00046
Yb12 -0.00042 0.00070 -0.00011
Yb13 -0.00014 -0.00013 0.00012
Yb14 -0.00157 0.00126 0.00134
Yb15 0.00037 -0.00033 0.00031
Yb16 0.00012 -0.00052 -0.00024
Sm1 -0.00130 0.00068 -0.00004
Sm2 0.00030 -0.00188 0.00076
Sm3 -0.00078 -0.00069 0.00038
Sm4 -0.00045 -0.00052 -0.00051
Sm5 0.00114 0.00298 -0.00114
Sm6 0.00152 -0.00149 0.00136
Sm7 -0.00062 0.00045 -0.00039
Sm8 0.00022 -0.00162 0.00139

Eu8 moved by 0.00424 0.01439 0.00001
Eu1 0.00024 0.00071 -0.00036
Eu2 -0.00026 -0.00080 -0.00074
Eu3 0.00118 0.00002 -0.00020
Eu4 -0.00015 -0.00026 0.00014
Eu5 0.00028 0.00063 -0.00054
Eu6 0.00120 -0.00021 -0.00036
Eu7 -0.00127 0.00046 -0.00002
Eu8 -0.00744 -0.02406 -0.00019
Eu9 0.00084 0.00022 0.00113
Eu10 -0.00050 -0.00118 -0.00035
Eu11 -0.00001 0.00053 0.00037
Eu12 0.00013 0.00017 -0.00036
Eu13 0.00033 0.00846 0.00148
Eu14 0.00094 0.00908 0.00135
Eu15 0.00042 0.00015 0.00254
Eu16 -0.00096 0.00002 -0.00008
Eu17 0.00009 -0.00003 -0.00079
Eu18 -0.00031 0.00034 0.00044
Eu19 -0.00235 0.00162 -0.00075
Eu20 0.00041 0.00045 -0.00037
Eu21 0.00030 0.00052 0.00027
Eu22 0.00080 0.00133 -0.00002
Eu23 0.00068 0.00030 -0.00098
Eu24 -0.00037 -0.00043 -0.00040
Eu25 0.00446 0.00329 -0.00461
Eu26 -0.00009 -0.00009 0.00084
Eu27 0.00013 -0.00050 -0.00010
Eu28 0.00006 -0.00032 0.00097
Eu29 -0.00071 0.00029 0.00151
Eu30 -0.00135 -0.00083 -0.00024
Yb1 0.00006 0.00017 -0.00043
Yb2 -0.00044 -0.00167 0.00039
Yb3 -0.00049 -0.00136 0.00110
Yb4 0.00019 0.00027 -0.00012
Yb5 0.00006 0.00009 -0.00028
Yb6 -0.00079 0.00011 0.00008
Yb7 0.00012 -0.00063 0.00019
Yb8 0.00073 0.00150 0.00008
Yb9 0.00471 0.00309 -0.00384
Yb10 0.00023 -0.00021 0.00032
Yb11 -0.00039 -0.00003 -0.00066
Yb12 -0.00054 0.00096 -0.00019
Yb13 -0.00015 -0.00043 0.00017
Yb14 -0.00124 0.00093 0.00115
Yb15 0.00100 0.00018 0.00050
Yb16 -0.00014 -0.00171 -0.00003
Sm1 -0.00154 0.00065 -0.00009
Sm2 0.00012 -0.00179 0.00136
Sm3 -0.00060 -0.00057 0.00015
Sm4 -0.00051 -0.00012 -0.00032
Sm5 0.00152 0.00289 -0.00101
Sm6 0.00184 -0.00112 0.00107
Sm7 -0.00083 -0.00003 -0.00006
Sm8 0.00012 -0.00109 0.00085

Eu8 moved by -0.00424 -0.01439 -0.00001
Eu1 0.00030 0.00185 0.00020
Eu2 -0.00036 -0.00029 -0.00021
Eu3 0.00120 0.00035 -0.00032
Eu4 0.00087 -0.00038 0.00029
Eu5 -0.00033 0.00053 0.00001
Eu6 0.00045 -0.00053 -0.00019
Eu7 0.00082 -0.00134 0.00023
Eu8 0.00749 0.02450 0.00072
Eu9 -0.00058 0.00097 -0.00231
Eu10 -0.00033 0.00029 -0.00025
Eu11 -0.00075 -0.00137 0.00024
Eu12 0.00111 -0.00072 -0.00110
Eu13 -0.00098 -0.00864 -0.00160
Eu14 -0.00096 -0.00834 -0.00192
Eu15 -0.00051 -0.00013 -0.00121
Eu16 -0.00142 -0.00090 -0.00025
Eu17 0.00031 0.00010 -0.00058
Eu18 0.00013 -0.00007 -0.00024
Eu19 0.00060 -0.00010 -0.00012
Eu20 0.00089 0.00021 -0.00031
Eu21 0.00044 0.00066 0.00023
Eu22 0.00023 0.00009 -0.00064
Eu23 0.00112 0.00005 -0.00096
Eu24 -0.00059 0.00018 0.00044
Eu25 -0.00332 -0.00090 0.00292
Eu26 0.00048 0.00049 -0.00004
Eu27 0.00011 -0.00097 0.00048
Eu28 0.00020 -0.00023 0.00082
Eu29 0.00049 -0.00127 -0.00032
Eu30 -0.00082 0.00073 0.00024
Yb1 -0.00022 -0.00046 -0.00012
Yb2 -0.00027 -0.00171 0.00008
Yb3 -0.00037 -0.00134 0.00073
Yb4 -0.00020 -0.00029 -0.00001
Yb5 -0.00058 -0.00060 0.00013
Yb6 -0.00065 0.00081 -0.00001
Yb7 0.00110 0.00122 -0.00022
Yb8 0.00033 0.00003 -0.00010
Yb9 -0.00345 -0.00205 0.00356
Yb10 0.00001 0.00040 -0.00014
Yb11 -0.00041 0.00008 -0.00047
Yb12 -0.00040 0.00028 -0.00013
Yb13 -0.00045 0.00050 -0.00007
Yb14 -0.00161 0.00137 0.00102
Yb15 0.00077 -0.00083 -0.00006
Yb16 0.00032 0.00033 -0.00013
Sm1 -0.00086 0.00062 0.00050
Sm2 0.00006 -0.00155 0.00085
Sm3 -0.00083 -0.00078 -0.00010
Sm4 -0.00060 -0.00096 -0.00053
Sm5 0.00132 0.00282 -0.00108
Sm6 0.00072 -0.00118 0.00130
Sm7 -0.00023 0.00018 -0.00047
Sm8 -0.00002 -0.00177 0.00119

Eu8 moved by 0.00121 0.00362 0.01451
Eu1 0.00034 0.00057 -0.00007
Eu2 -0.00011 -0.00103 -0.00045
Eu3 0.00107 0.00047 -0.00032
Eu4 0.00040 -0.00008 -0.00078
Eu5 0.00019 0.00044 -0.00008
Eu6 0.00132 -0.00067 -0.00032
Eu7 0.00086 -0.00097 -0.00001
Eu8 -0.00064 -0.00675 -0.02634
Eu9 0.00335 0.00095 0.00844
Eu10 -0.00072 -0.00085 -0.00097
Eu11 -0.00023 -0.00019 0.00029
Eu12 -0.00055 0.00079 0.00087
Eu13 0.00044 0.00376 -0.00004
Eu14 0.00055 0.00484 0.00045
Eu15 0.00223 0.00091 0.00931
Eu16 -0.00140 -0.00027 0.00030
Eu17 0.00008 -0.00010 -0.00090
Eu18 0.00024 0.00039 -0.00123
Eu19 -0.00005 0.00027 -0.00064
Eu20 0.00040 0.00034 -0.00026
Eu21 0.00098 0.00077 0.00010
Eu22 0.00093 0.00121 -0.00019
Eu23 0.00109 0.00011 -0.00100
Eu24 -0.00040 -0.00049 0.00117
Eu25 -0.00250 -0.00075 0.00135
Eu26 0.00042 0.00033 0.00036
Eu27 0.00058 -0.00074 0.00054
Eu28 -0.00016 -0.00022 0.00099
Eu29 -0.00141 0.00068 0.00301
Eu30 -0.00168 -0.00040 -0.00046
Yb1 -0.00001 0.00000 -0.00029
Yb2 -0.00050 -0.00168 0.00046
Yb3 -0.00022 -0.00130 0.00089
Yb4 -0.00032 0.00015 -0.00019
Yb5 -0.00030 -0.00023 -0.00018
Yb6 -0.00087 0.00031 0.00022
Yb7 0.00051 0.00008 0.00014
Yb8 0.00062 0.00109 0.00002
Yb9 -0.00248 -0.00120 0.00279
Yb10 0.00032 0.00013 0.00007
Yb11 -0.00061 0.00013 -0.00033
Yb12 -0.00041 0.00091 -0.00022
Yb13 -0.00013 -0.00005 0.00000
Yb14 -0.00180 0.00093 0.00126
Yb15 0.00095 -0.00018 0.00067
Yb16 0.00019 -0.00096 -0.00010
Sm1 -0.00083 0.00033 -0.00012
Sm2 0.00009 -0.00135 0.00116
Sm3 -0.00084 -0.00053 0.00005
Sm4 -0.00055 -0.00016 -0.00050
Sm5 0.00155 0.00263 -0.00069
Sm6 0.00136 -0.00111 0.00146
Sm7 -0.00121 -0.00017 -0.00026
Sm8 -0.00032 -0.00108 0.00058

Eu8 moved by -0.00121 -0.00362 -0.01451
Eu1 0.00018 0.00199 -0.00010
Eu2 -0.00050 -0.00006 -0.00049
Eu3 0.00130 -0.00010 -0.00021
Eu4 0.00031 -0.00057 0.00120
Eu5 -0.00022 0.00072 -0.00044
Eu6 0.00033 -0.00007 -0.00022
Eu7 -0.00129 0.00010 0.00020
Eu8 0.00071 0.00723 0.02703
Eu9 -0.00298 0.00024 -0.00937
Eu10 -0.00011 -0.00004 0.00038
Eu11 -0.00054 -0.00064 0.00033
Eu12 0.00173 -0.00128 -0.00229
Eu13 -0.00110 -0.00421 -0.00014
Eu14 -0.00060 -0.00393 -0.00096
Eu15 -0.00242 -0.00093 -0.00826
Eu16 -0.00094 -0.00059 -0.00062
Eu17 0.00032 0.00017 -0.00048
Eu18 -0.00041 -0.00013 0.00143
Eu19 -0.00173 0.00127 -0.00020
Eu20 0.00089 0.00032 -0.00042
Eu21 -0.00025 0.00040 0.00041
Eu22 0.00011 0.00022 -0.00046
Eu23 0.00071 0.00025 -0.00093
Eu24 -0.00055 0.00026 -0.00111
Eu25 0.00370 0.00316 -0.00310
Eu26 -0.00002 0.00008 0.00042
Eu27 -0.00036 -0.00072 -0.00017
Eu28 0.00043 -0.00033 0.00080
Eu29 0.00125 -0.00172 -0.00189
Eu30 -0.00046 0.00030 0.00046
Yb1 -0.00015 -0.00029 -0.00027
Yb2 -0.00022 -0.00170 0.00002
Yb3 -0.00065 -0.00141 0.00094
Yb4 0.00032 -0.00016 0.00007
Yb5 -0.00021 -0.00027 0.00003
Yb6 -0.00059 0.00063 -0.00015
Yb7 0.00071 0.00049 -0.00015
Yb8 0.00044 0.00045 -0.00003
Yb9 0.00373 0.00227 -0.00305
Yb10 -0.00010 0.00007 0.00011
Yb11 -0.00018 -0.00008 -0.00080
Yb12 -0.00052 0.00033 -0.00011
Yb13 -0.00047 0.00012 0.00009
Yb14 -0.00105 0.00138 0.00091
Yb15 0.00081 -0.00045 -0.00028
Yb16 0.00001 -0.00041 -0.00007
Sm1 -0.00158 0.00093 0.00053
Sm2 0.00009 -0.00200 0.00106
Sm3 -0.00061 -0.00082 -0.00002
Sm4 -0.00055 -0.00092 -0.00035
Sm5 0.00129 0.00308 -0.00140
Sm6 0.00121 -0.00119 0.00093
Sm7 0.00015 0.00031 -0.00028
Sm8 0.00044 -0.00179 0.00145

Eu9 moved by 0.01500 0.00002 0.00006
Eu1 0.00005 0.00117 0.00014
Eu2 0.00018 -0.00128 0.00022
Eu3 0.00138 0.00015 -0.00001
Eu4 0.00584 0.00301 -0.00463
Eu5 -0.00022 0.00096 -0.00041
Eu6 0.00113 -0.00068 -0.00032
Eu7 -0.00044 0.00002 0.00023
Eu8 0.00033 0.00090 0.00339
Eu9 -0.02811 -0.00020 -0.00024
Eu10 -0.00082 0.00010 -0.00025
Eu11 -0.00043 -0.00040 0.00013
Eu12 0.00484 -0.00258 0.00007
Eu13 -0.00004 -0.00059 -0.00001
Eu14 -0.00014 0.00036 -0.00031
Eu15 -0.00020 0.00015 0.00062
Eu16 -0.00024 -0.00153 -0.00188
Eu17 0.00024 -0.00005 -0.00100
Eu18 0.00025 0.00009 -0.00037
Eu19 -0.00007 0.00019 -0.00161
Eu20 0.00092 0.00035 -0.00016
Eu21 0.00056 0.00067 -0.00015
Eu22 0.00036 0.00068 0.00034
Eu23 0.00088 0.00027 -0.00115
Eu24 -0.00050 -0.00005 0.00001
Eu25 0.00147 0.00121 -0.00073
Eu26 0.00032 0.00010 0.00002
Eu27 0.00425 0.00246 -0.00466
Eu28 -0.00007 0.00022 0.00113
Eu29 -0.00004 -0.00058 0.00013
Eu30 -0.00133 -0.00045 0.00009
Yb1 -0.00035 -0.00058 -0.00023
Yb2 -0.00031 -0.00187 0.00045
Yb3 -0.00052 -0.00073 0.00059
Yb4 0.00022 -0.00006 0.00005
Yb5 -0.00057 -0.00024 0.00016
Yb6 -0.00083 0.00034 0.00029
Yb7 0.00053 0.00045 0.00006
Yb8 0.00042 0.00071 -0.00005
Yb9 0.00056 0.00047 0.00011
Yb10 -0.00067 0.00003 0.00051
Yb11 -0.00040 -0.00013 -0.00032
Yb12 -0.00040 0.00077 -0.00031
Yb13 -0.00033 -0.00016 0.00003
Yb14 -0.00136 0.00111 0.00132
Yb15 0.00108 0.00113 0.00042
Yb16 0.00011 -0.00053 -0.00007
Sm1 -0.00185 0.00082 0.00020
Sm2 0.00295 -0.00053 0.00225
Sm3 0.00003 0.00039 0.00467
Sm4 -0.00048 -0.00066 -0.00035
Sm5 0.00101 0.00293 -0.00110
Sm6 0.00189 -0.00166 0.00097
Sm7 -0.00026 0.00056 -0.00067
Sm8 0.00906 -0.00726 0.00235

Eu9 moved by -0.01500 -0.00002 -0.00006
Eu1 0.00049 0.00139 -0.00027
Eu2 -0.00081 0.00024 -0.00121
Eu3 0.00099 0.00020 -0.00051
Eu4 -0.00516 -0.00370 0.00514
Eu5 0.00017 0.00021 -0.00010
Eu6 0.00050 -0.00005 -0.00020
Eu7 -0.00002 -0.00089 -0.00004
Eu8 -0.00023 -0.00043 -0.00285
Eu9 0.02841 0.00138 -0.00095
Eu10 -0.00002 -0.00101 -0.00035
Eu11 -0.00033 -0.00044 0.00048
Eu12 -0.00374 0.00213 -0.00149
Eu13 -0.00060 0.00013 -0.00014
Eu14 0.00011 0.00057 -0.00020
Eu15 0.00008 -0.00015 0.00067
Eu16 -0.00211 0.00066 0.00154
Eu17 0.00016 0.00013 -0.00039
Eu18 -0.00043 0.00020 0.00054
Eu19 -0.00167 0.00130 0.00076
Eu20 0.00036 0.00032 -0.00052
Eu21 0.00018 0.00052 0.00067
Eu22 0.00067 0.00074 -0.00101
Eu23 0.00092 0.00007 -0.00078
Eu24 -0.00043 -0.00016 0.00001
Eu25 -0.00034 0.00116 -0.00101
Eu26 0.00010 0.00030 0.00075
Eu27 -0.00400 -0.00386 0.00498
Eu28 0.00034 -0.00076 0.00068
Eu29 -0.00019 -0.00039 0.00105
Eu30 -0.00081 0.00033 -0.00011
Yb1 0.00018 0.00029 -0.00032
Yb2 -0.00039 -0.00150 0.00002
Yb3 -0.00037 -0.00197 0.00123
Yb4 -0.00023 0.00003 -0.00019
Yb5 0.00006 -0.00027 -0.00029
Yb6 -0.00061 0.00059 -0.00023
Yb7 0.00069 0.00012 -0.00007
Yb8 0.00062 0.00081 0.00003
Yb9 0.00065 0.00058 -0.00037
Yb10 0.00087 0.00017 -0.00033
Yb11 -0.00039 0.00019 -0.00081
Yb12 -0.00054 0.00045 -0.00001
Yb13 -0.00027 0.00022 0.00005
Yb14 -0.00143 0.00118 0.00084
Yb15 0.00070 -0.00171 0.00000
Yb16 0.00008 -0.00084 -0.00009
Sm1 -0.00053 0.00046 0.00024
Sm2 -0.00265 -0.00272 0.00003
Sm3 -0.00148 -0.00174 -0.00463
Sm4 -0.00062 -0.00045 -0.00050
Sm5 0.00181 0.00278 -0.00100
Sm6 0.00066 -0.00062 0.00140
Sm7 -0.00078 -0.00041 0.00013
Sm8 -0.00877 0.00422 -0.00029

Eu9 moved by 0.00424 0.01439 0.00001
Eu1 0.00008 0.00153 0.00035
Eu2 -0.00079 0.00201 -0.00213
Eu3 0.00104 0.00022 -0.00017
Eu4 0.00481 0.00190 -0.00308
Eu5 0.00025 0.00078 -0.00042
Eu6 0.00058 -0.00030 -0.00014
Eu7 0.00008 -0.00027 -0.00001
Eu8 0.00055 -0.00010 0.00160
Eu9 -0.00857 -0.02734 -0.00056
Eu10 0.00023 0.00953 0.00158
Eu11 -0.00035 -0.00050 0.00028
Eu12 -0.00059 0.00036 -0.00103
Eu13 -0.00028 -0.00023 -0.00014
Eu14 -0.00011 -0.00006 -0.00069
Eu15 0.00004 0.00021 0.00072
Eu16 -0.00185 0.00072 0.00064
Eu17 0.00010 0.00003 -0.00084
Eu18 -0.00019 -0.00077 -0.00002
Eu19 -0.00130 0.00191 0.00017
Eu20 0.00077 0.00038 -0.00049
Eu21 0.00052 0.00042 -0.00010
Eu22 0.00067 0.00060 0.00007
Eu23 0.00093 0.00002 -0.00093
Eu24 -0.00060 -0.00048 -0.00038
Eu25 0.00066 0.00145 -0.00096
Eu26 0.00017 0.00002 0.00029
Eu27 0.00435 0.00220 -0.00404
Eu28 0.00022 0.00055 0.00113
Eu29 -0.00022 -0.00045 0.00055
Eu30 -0.00151 0.00000 0.00002
Yb1 -0.00071 -0.00141 -0.00028
Yb2 -0.00052 -0.00168 0.00041
Yb3 0.00009 -0.00093 0.00068
Yb4 0.00011 0.00008 -0.00011
Yb5 -0.00042 -0.00023 0.00008
Yb6 -0.00095 0.00038 -0.00007
Yb7 0.00083 0.00087 0.00025
Yb8 0.00028 0.00015 0.00003
Yb9 0.00056 0.00045 0.00001
Yb10 0.00012 -0.00016 0.00026
Yb11 -0.00022 0.00005 -0.00027
Yb12 -0.00051 0.00041 -0.00023
Yb13 -0.00046 0.00024 0.00019
Yb14 -0.00159 0.00102 0.00117
Yb15 0.00206 0.00899 0.00242
Yb16 0.00020 -0.00055 -0.00015
Sm1 -0.00098 -0.00046 0.00018
Sm2 0.00195 -0.00126 0.00159
Sm3 0.00048 -0.00103 0.00297
Sm4 -0.00056 -0.00068 -0.00060
Sm5 0.00146 0.00301 -0.00152
Sm6 0.00115 -0.00086 0.00118
Sm7 0.00000 0.00049 -0.00033
Sm8 -0.00224 -0.00126 0.00080

Eu9 moved by -0.00424 -0.01439 -0.00001
Eu1 0.00046 0.00105 -0.00049
Eu2 0.00019 -0.00310 0.00120
Eu3 0.00133 0.00015 -0.00034
Eu4 -0.00411 -0.00256 0.00354
Eu5 -0.00030 0.00040 -0.00009
Eu6 0.00104 -0.00044 -0.00039
Eu7 -0.00056 -0.00061 0.00019
Eu8 -0.00044 0.00053 -0.00103
Eu9 0.00884 0.02857 -0.00058
Eu10 -0.00104 -0.01019 -0.00214
Eu11 -0.00040 -0.00034 0.00033
Eu12 0.00184 -0.00088 -0.00035
Eu13 -0.00037 -0.00020 -0.00004
Eu14 0.00009 0.00100 0.00019
Eu15 -0.00016 -0.00021 0.00058
Eu16 -0.00053 -0.00164 -0.00102
Eu17 0.00030 0.00006 -0.00055
Eu18 0.00000 0.00104 0.00018
Eu19 -0.00045 -0.00040 -0.00097
Eu20 0.00050 0.00029 -0.00019
Eu21 0.00024 0.00075 0.00061
Eu22 0.00036 0.00083 -0.00076
Eu23 0.00086 0.00033 -0.00101
Eu24 -0.00033 0.00027 0.00041
Eu25 0.00053 0.00097 -0.00077
Eu26 0.00024 0.00039 0.00048
Eu27 -0.00411 -0.00362 0.00438
Eu28 0.00005 -0.00111 0.00067
Eu29 -0.00002 -0.00052 0.00063
Eu30 -0.00064 -0.00012 -0.00005
Yb1 0.00055 0.00114 -0.00028
Yb2 -0.00018 -0.00169 0.00006
Yb3 -0.00097 -0.00178 0.00114
Yb4 -0.00012 -0.00010 -0.00002
Yb5 -0.00009 -0.00027 -0.00022
Yb6 -0.00050 0.00055 0.00013
Yb7 0.00039 -0.00030 -0.00025
Yb8 0.00075 0.00137 -0.00004
Yb9 0.00066 0.00060 -0.00026
Yb10 0.00012 0.00037 -0.00008
Yb11 -0.00057 0.00000 -0.00085
Yb12 -0.00042 0.00081 -0.00010
Yb13 -0.00013 -0.00018 -0.00011
Yb14 -0.00123 0.00128 0.00099
Yb15 -0.00033 -0.00989 -0.00210
Yb16 -0.00001 -0.00081 -0.00001
Sm1 -0.00141 0.00176 0.00025
Sm2 -0.00170 -0.00212 0.00065
Sm3 -0.00192 -0.00030 -0.00294
Sm4 -0.00054 -0.00044 -0.00025
Sm5 0.00138 0.00271 -0.00058
Sm6 0.00141 -0.00143 0.00119
Sm7 -0.00106 -0.00033 -0.00020
Sm8 0.00231 -0.00161 0.00122

Eu9 moved by 0.00121 0.00362 0.01451
Eu1 0.00010 0.00127 -0.00022
Eu2 -0.00009 -0.00217 0.00098
Eu3 0.00132 -0.00001 -0.00019
Eu4 -0.00266 -0.00182 0.00245
Eu5 -0.00004 0.00062 -0.00005
Eu6 0.00046 -0.00004 -0.00020
Eu7 -0.00021 -0.00044 -0.00030
Eu8 0.00318 0.00098 0.00897
Eu9 -0.00186 -0.00658 -0.03199
Eu10 -0.00026 0.00316 0.00065
Eu11 -0.00059 -0.00036 0.00042
Eu12 0.00156 -0.00088 -0.00082
Eu13 -0.00037 -0.00050 0.00003
Eu14 -0.00020 0.00022 -0.00079
Eu15 -0.00004 0.00013 0.00106
Eu16 -0.00237 0.00152 0.00173
Eu17 -0.00001 0.00023 -0.00072
Eu18 -0.00062 -0.00051 -0.00053
Eu19 -0.00215 0.00213 0.00142
Eu20 0.00073 0.00046 -0.00029
Eu21 0.00003 0.00042 0.00046
Eu22 0.00101 0.00088 -0.00027
Eu23 0.00080 0.00016 -0.00097
Eu24 -0.00043 -0.00042 0.00004
Eu25 0.00107 0.00138 -0.00033
Eu26 -0.00013 0.00003 0.00049
Eu27 -0.00320 -0.00259 0.00304
Eu28 0.00012 -0.00011 0.00082
Eu29 -0.00022 -0.00058 0.00019
Eu30 -0.00100 0.00016 -0.00096
Yb1 -0.00012 -0.00044 -0.00030
Yb2 -0.00016 -0.00161 0.00017
Yb3 -0.00057 -0.00147 0.00112
Yb4 0.00010 0.00002 -0.00005
Yb5 -0.00014 -0.00009 -0.00027
Yb6 -0.00056 0.00044 -0.00009
Yb7 0.00055 0.00043 0.00016
Yb8 0.00040 0.00059 -0.00009
Yb9 0.00076 0.00049 -0.00037
Yb10 0.00021 -0.00004 -0.00009
Yb11 0.00012 0.00004 -0.00032
Yb12 -0.00056 0.00056 -0.00014
Yb13 -0.00040 0.00025 0.00008
Yb14 -0.00128 0.00115 0.00110
Yb15 0.00118 0.00465 0.00133
Yb16 0.00005 -0.00065 -0.00009
Sm1 -0.00125 0.00008 0.00036
Sm2 0.00190 -0.00098 0.00100
Sm3 0.00323 0.00095 0.01302
Sm4 0.00002 -0.00092 -0.00003
Sm5 0.00089 0.00263 -0.00124
Sm6 0.00096 -0.00106 0.00111
Sm7 -0.00026 0.00021 -0.00018
Sm8 0.00080 -0.00197 -0.00029

Eu9 moved by -0.00121 -0.00362 -0.01451
Eu1 0.00042 0.00128 0.00007
Eu2 -0.00053 0.00108 -0.00195
Eu3 0.00105 0.00037 -0.00033
Eu4 0.00341 0.00118 -0.00202
Eu5 0.00000 0.00055 -0.00046
Eu6 0.00117 -0.00068 -0.00033
Eu7 -0.00026 -0.00043 0.00050
Eu8 -0.00319 -0.00054 -0.00865
Eu9 0.00214 0.00775 0.03086
Eu10 -0.00056 -0.00406 -0.00123
Eu11 -0.00017 -0.00047 0.00018
Eu12 -0.00032 0.00034 -0.00059
Eu13 -0.00028 0.00007 -0.00018
Eu14 0.00018 0.00072 0.00030
Eu15 -0.00006 -0.00013 0.00022
Eu16 -0.00004 -0.00234 -0.00204
Eu17 0.00041 -0.00014 -0.00067
Eu18 0.00043 0.00076 0.00071
Eu19 0.00047 -0.00067 -0.00228
Eu20 0.00055 0.00020 -0.00039
Eu21 0.00071 0.00076 0.00006
Eu22 0.00001 0.00053 -0.00040
Eu23 0.00100 0.00019 -0.00098
Eu24 -0.00050 0.00023 -0.00001
Eu25 0.00013 0.00105 -0.00139
Eu26 0.00055 0.00036 0.00029
Eu27 0.00344 0.00116 -0.00265
Eu28 0.00015 -0.00044 0.00098
Eu29 -0.00001 -0.00039 0.00100
Eu30 -0.00113 -0.00027 0.00092
Yb1 -0.00005 0.00015 -0.00026
Yb2 -0.00055 -0.00177 0.00031
Yb3 -0.00031 -0.00124 0.00071
Yb4 -0.00010 -0.00004 -0.00008
Yb5 -0.00038 -0.00041 0.00013
Yb6 -0.00090 0.00049 0.00015
Yb7 0.00066 0.00014 -0.00016
Yb8 0.00064 0.00094 0.00008
Yb9 0.00046 0.00054 0.00013
Yb10 0.00001 0.00025 0.00025
Yb11 -0.00092 0.00001 -0.00081
Yb12 -0.00038 0.00067 -0.00018
Yb13 -0.00020 -0.00019 0.00001
Yb14 -0.00154 0.00115 0.00105
Yb15 0.00057 -0.00531 -0.00093
Yb16 0.00014 -0.00072 -0.00007
Sm1 -0.00115 0.00119 0.00006
Sm2 -0.00168 -0.00236 0.00118
Sm3 -0.00458 -0.00226 -0.01268
Sm4 -0.00111 -0.00018 -0.00082
Sm5 0.00192 0.00306 -0.00087
Sm6 0.00161 -0.00124 0.00126
Sm7 -0.00079 -0.00006 -0.00036
Sm8 -0.00075 -0.00088 0.00233

Eu10 moved by 0.01500 0.00002 0.00006
Eu1 0.00136 0.00103 -0.00116
Eu2 -0.00020 -0.00035 -0.00038
Eu3 0.00131 -0.00007 -0.00033
Eu4 0.00015 -0.00074 0.00055
Eu5 0.00004 0.00051 -0.00046
Eu6 0.00036 -0.00024 0.00030
Eu7 -0.00058 -0.00049 0.00044
Eu8 0.00000 0.00015 -0.00003
Eu9 -0.00024 0.00141 -0.00056
Eu10 -0.02844 -0.00204 0.00083
Eu11 -0.00060 -0.00051 0.00038
Eu12 0.00184 -0.00054 -0.00054
Eu13 0.00059 -0.00004 0.00345
Eu14 0.00012 0.00043 -0.00032
Eu15 -0.00022 -0.00028 0.00051
Eu16 0.00312 0.00251 -0.00452
Eu17 0.00034 0.00035 -0.00040
Eu18 0.00058 0.00050 0.00371
Eu19 -0.00094 0.00045 -0.00037
Eu20 0.00062 0.00033 -0.00050
Eu21 0.00041 0.00050 0.00004
Eu22 0.00071 0.00087 -0.00056
Eu23 0.00091 0.00029 -0.00097
Eu24 -0.00043 0.00006 0.00005
Eu25 0.00070 0.00157 -0.00064
Eu26 0.00021 0.00031 0.00034
Eu27 0.00111 -0.00127 -0.00135
Eu28 0.00308 0.00161 0.00171
Eu29 -0.00016 -0.00038 0.00079
Eu30 -0.00104 0.00022 -0.00003
Yb1 -0.00013 -0.00003 -0.00025
Yb2 -0.00042 -0.00172 0.00020
Yb3 -0.00071 -0.00102 0.00092
Yb4 0.00002 -0.00008 -0.00027
Yb5 -0.00005 -0.00032 -0.00032
Yb6 -0.00117 0.00081 -0.00046
Yb7 0.00122 0.00003 0.00011
Yb8 0.00593 0.00427 -0.00515
Yb9 0.00060 0.00041 -0.00029
Yb10 0.00053 -0.00016 -0.00022
Yb11 -0.00080 0.00028 -0.00086
Yb12 0.00561 -0.00304 0.00104
Yb13 -0.00057 -0.00001 0.00024
Yb14 -0.00157 0.00178 0.00092
Yb15 0.00069 -0.00086 0.00042
Yb16 0.00000 -0.00073 0.00008
Sm1 -0.00083 0.00098 -0.00007
Sm2 0.00656 -0.00596 0.00250
Sm3 -0.00015 -0.00071 0.00016
Sm4 -0.00043 -0.00083 -0.00033
Sm5 0.00157 0.00271 -0.00088
Sm6 0.00146 -0.00124 0.00135
Sm7 -0.00157 0.00052 0.00011
Sm8 -0.00062 -0.00125 0.00103

Eu10 moved by -0.01500 -0.00002 -0.00006
Eu1 -0.00081 0.00151 0.00098
Eu2 -0.00042 -0.00073 -0.00057
Eu3 0.00104 0.00044 -0.00019
Eu4 0.00058 0.00010 -0.00012
Eu5 -0.00008 0.00066 -0.00005
Eu6 0.00130 -0.00051 -0.00082
Eu7 0.00010 -0.00038 -0.00027
Eu8 0.00008 0.00031 0.00058
Eu9 0.00055 -0.00020 -0.00056
Eu10 0.02779 0.00114 -0.00145
Eu11 -0.00016 -0.00033 0.00023
Eu12 -0.00065 0.00000 -0.00088
Eu13 -0.00124 -0.00038 -0.00359
Eu14 -0.00015 0.00048 -0.00020
Eu15 0.00010 0.00028 0.00076
Eu16 -0.00552 -0.00343 0.00424
Eu17 0.00005 -0.00026 -0.00097
Eu18 -0.00078 -0.00024 -0.00355
Eu19 -0.00078 0.00104 -0.00047
Eu20 0.00066 0.00034 -0.00019
Eu21 0.00035 0.00067 0.00047
Eu22 0.00034 0.00055 -0.00012
Eu23 0.00089 0.00006 -0.00096
Eu24 -0.00049 -0.00026 -0.00001
Eu25 0.00049 0.00083 -0.00107
Eu26 0.00019 0.00010 0.00045
Eu27 -0.00092 -0.00016 0.00174
Eu28 -0.00277 -0.00210 0.00011
Eu29 -0.00007 -0.00058 0.00040
Eu30 -0.00111 -0.00033 0.00002
Yb1 -0.00003 -0.00030 -0.00032
Yb2 -0.00028 -0.00164 0.00027
Yb3 -0.00017 -0.00171 0.00090
Yb4 -0.00004 0.00007 0.00015
Yb5 -0.00046 -0.00018 0.00019
Yb6 -0.00027 0.00012 0.00053
Yb7 0.00000 0.00053 -0.00011
Yb8 -0.00483 -0.00267 0.00504
Yb9 0.00062 0.00063 0.00003
Yb10 -0.00029 0.00037 0.00039
Yb11 -0.00001 -0.00022 -0.00027
Yb12 -0.00671 0.00438 -0.00141
Yb13 -0.00004 0.00008 -0.00015
Yb14 -0.00128 0.00052 0.00125
Yb15 0.00107 0.00023 -0.00002
Yb16 0.00019 -0.00064 -0.00024
Sm1 -0.00155 0.00028 0.00051
Sm2 -0.00621 0.00251 -0.00023
Sm3 -0.00127 -0.00062 -0.00014
Sm4 -0.00067 -0.00029 -0.00053
Sm5 0.00129 0.00298 -0.00121
Sm6 0.00108 -0.00106 0.00104
Sm7 0.00049 -0.00037 -0.00063
Sm8 0.00071 -0.00163 0.00099

Eu10 moved by 0.00424 0.01439 0.00001
Eu1 0.00011 0.00178 0.00000
Eu2 0.00004 0.00036 -0.00014
Eu3 0.00069 0.00018 -0.00015
Eu4 0.00011 -0.00163 0.00028
Eu5 -0.00031 -0.00021 -0.00058
Eu6 0.00059 -0.00070 0.00025
Eu7 -0.00024 -0.00094 0.00041
Eu8 0.00005 -0.00053 -0.00003
Eu9 0.00053 0.01042 0.00053
Eu10 -0.00982 -0.03081 -0.00098
Eu11 -0.00047 -0.00056 -0.00002
Eu12 0.00086 0.00014 -0.00082
Eu13 0.00065 -0.00065 0.00205
Eu14 0.00007 0.00063 -0.00035
Eu15 -0.00025 -0.00017 0.00067
Eu16 0.00312 0.00215 -0.00385
Eu17 0.00040 0.00000 -0.00061
Eu18 0.00036 -0.00029 0.00172
Eu19 -0.00103 0.00072 -0.00022
Eu20 0.00056 0.00023 -0.00038
Eu21 0.00020 0.00092 0.00021
Eu22 0.00050 0.00092 -0.00042
Eu23 0.00113 0.00033 -0.00117
Eu24 -0.00017 0.00026 0.00017
Eu25 0.00087 0.00191 -0.00070
Eu26 0.00048 0.00025 0.00016
Eu27 -0.00067 0.00056 0.00123
Eu28 0.00193 0.00116 0.00120
Eu29 -0.00014 -0.00035 0.00053
Eu30 -0.00046 0.00017 -0.00001
Yb1 0.00066 0.01129 0.00208
Yb2 -0.00036 -0.00137 0.00053
Yb3 -0.00029 -0.00190 0.00087
Yb4 -0.00011 -0.00014 -0.00012
Yb5 -0.00026 -0.00034 -0.00010
Yb6 -0.00076 0.00049 0.00004
Yb7 0.00056 0.00127 -0.00034
Yb8 0.00537 0.00377 -0.00433
Yb9 0.00068 0.00053 0.00002
Yb10 -0.00005 0.00045 0.00007
Yb11 -0.00037 0.00000 -0.00058
Yb12 -0.00194 0.00135 -0.00018
Yb13 -0.00055 0.00005 0.00018
Yb14 -0.00105 0.00142 0.00100
Yb15 0.00030 -0.00159 0.00031
Yb16 -0.00004 -0.00086 0.00009
Sm1 -0.00033 0.00112 0.00008
Sm2 -0.00177 -0.00073 0.00047
Sm3 -0.00094 -0.00006 0.00019
Sm4 -0.00049 -0.00052 -0.00044
Sm5 0.00129 0.00278 -0.00107
Sm6 0.00114 -0.00089 0.00097
Sm7 -0.00057 -0.00022 -0.00001
Sm8 0.00002 -0.00218 0.00128

Eu10 moved by -0.00424 -0.01439 -0.00001
Eu1 0.00045 0.00077 -0.00019
Eu2 -0.00066 -0.00144 -0.00080
Eu3 0.00165 0.00018 -0.00036
Eu4 0.00064 0.00099 0.00016
Eu5 0.00025 0.00137 0.00004
Eu6 0.00106 -0.00005 -0.00078
Eu7 -0.00022 0.00007 -0.00023
Eu8 0.00005 0.00099 0.00057
Eu9 -0.00027 -0.00944 -0.00170
Eu10 0.00902 0.02993 0.00038
Eu11 -0.00028 -0.00029 0.00063
Eu12 0.00034 -0.00067 -0.00057
Eu13 -0.00129 0.00019 -0.00218
Eu14 -0.00009 0.00029 -0.00017
Eu15 0.00014 0.00016 0.00061
Eu16 -0.00556 -0.00307 0.00353
Eu17 -0.00001 0.00007 -0.00077
Eu18 -0.00056 0.00059 -0.00157
Eu19 -0.00068 0.00076 -0.00062
Eu20 0.00071 0.00044 -0.00031
Eu21 0.00056 0.00026 0.00029
Eu22 0.00054 0.00049 -0.00024
Eu23 0.00070 0.00001 -0.00078
Eu24 -0.00077 -0.00046 -0.00012
Eu25 0.00030 0.00049 -0.00101
Eu26 -0.00008 0.00015 0.00064
Eu27 0.00086 -0.00196 -0.00081
Eu28 -0.00165 -0.00172 0.00059
Eu29 -0.00010 -0.00061 0.00066
Eu30 -0.00169 -0.00028 -0.00001
Yb1 -0.00083 -0.01131 -0.00256
Yb2 -0.00033 -0.00200 -0.00006
Yb3 -0.00058 -0.00082 0.00094
Yb4 0.00008 0.00013 0.00000
Yb5 -0.00025 -0.00016 -0.00003
Yb6 -0.00068 0.00043 0.00002
Yb7 0.00063 -0.00065 0.00030
Yb8 -0.00426 -0.00222 0.00426
Yb9 0.00055 0.00051 -0.00027
Yb10 0.00031 -0.00024 0.00010
Yb11 -0.00044 0.00006 -0.00054
Yb12 0.00101 -0.00015 -0.00013
Yb13 -0.00005 0.00002 -0.00010
Yb14 -0.00178 0.00088 0.00117
Yb15 0.00145 0.00094 0.00011
Yb16 0.00023 -0.00051 -0.00024
Sm1 -0.00204 0.00016 0.00034
Sm2 0.00199 -0.00262 0.00173
Sm3 -0.00045 -0.00129 -0.00013
Sm4 -0.00062 -0.00061 -0.00043
Sm5 0.00157 0.00293 -0.00102
Sm6 0.00139 -0.00140 0.00140
Sm7 -0.00050 0.00038 -0.00050
Sm8 0.00004 -0.00070 0.00073

Eu10 moved by 0.00121 0.00362 0.01451
Eu1 -0.00049 0.00141 0.00104
Eu2 -0.00024 -0.00027 -0.00058
Eu3 0.00050 0.00026 -0.00049
Eu4 0.00048 -0.00051 0.00029
Eu5 -0.00036 0.00021 -0.00104
Eu6 0.00088 0.00014 -0.00024
Eu7 0.00032 -0.00030 0.00016
Eu8 -0.00033 0.00010 -0.00046
Eu9 0.00029 0.00496 0.00018
Eu10 -0.00185 -0.00915 -0.03214
Eu11 -0.00037 -0.00069 0.00039
Eu12 0.00065 -0.00047 -0.00044
Eu13 0.00305 -0.00010 0.00946
Eu14 -0.00010 0.00042 -0.00052
Eu15 0.00011 0.00033 -0.00002
Eu16 -0.00382 -0.00206 0.00229
Eu17 0.00073 0.00030 -0.00044
Eu18 0.00331 0.00104 0.01103
Eu19 -0.00063 0.00088 -0.00038
Eu20 0.00061 0.00027 -0.00037
Eu21 -0.00002 0.00072 0.00029
Eu22 0.00059 0.00059 -0.00003
Eu23 0.00108 -0.00003 -0.00086
Eu24 -0.00053 0.00018 0.00057
Eu25 0.00051 0.00142 -0.00107
Eu26 0.00050 0.00012 0.00054
Eu27 -0.00121 0.00038 0.00201
Eu28 0.00147 0.00061 0.00157
Eu29 -0.00001 -0.00024 0.00082
Eu30 -0.00090 -0.00006 0.00025
Yb1 0.00020 0.00502 0.00074
Yb2 -0.00022 -0.00119 0.00034
Yb3 -0.00037 -0.00170 0.00074
Yb4 -0.00036 -0.00009 -0.00001
Yb5 -0.00056 -0.00013 0.00023
Yb6 -0.00102 0.00070 -0.00033
Yb7 0.00066 0.00042 0.00089
Yb8 -0.00315 -0.00116 0.00346
Yb9 0.00050 0.00056 0.00013
Yb10 -0.00009 0.00025 0.00014
Yb11 -0.00078 0.00008 -0.00091
Yb12 0.00041 0.00040 0.00024
Yb13 -0.00020 0.00004 0.00004
Yb14 -0.00125 0.00117 0.00113
Yb15 0.00089 -0.00054 0.00018
Yb16 0.00028 -0.00064 -0.00068
Sm1 -0.00150 0.00068 0.00004
Sm2 0.00006 -0.00204 0.00103
Sm3 0.00018 -0.00083 0.00061
Sm4 -0.00073 -0.00047 -0.00036
Sm5 0.00127 0.00201 -0.00105
Sm6 0.00133 -0.00115 0.00107
Sm7 -0.00009 -0.00009 -0.00048
Sm8 0.00017 -0.00180 0.00098

Eu10 moved by -0.00121 -0.00362 -0.01451
Eu1 0.00098 0.00117 -0.00120
Eu2 -0.00037 -0.00081 -0.00037
Eu3 0.00186 0.00011 -0.00003
Eu4 0.00025 -0.00012 0.00013
Eu5 0.00031 0.00092 0.00050
Eu6 0.00079 -0.00090 -0.00030
Eu7 -0.00079 -0.00056 0.00003
Eu8 0.00044 0.00035 0.00102
Eu9 0.00001 -0.00378 -0.00130
Eu10 0.00097 0.00824 0.03138
Eu11 -0.00039 -0.00015 0.00023
Eu12 0.00060 -0.00001 -0.00094
Eu13 -0.00380 -0.00032 -0.00982
Eu14 0.00007 0.00050 0.00001
Eu15 -0.00024 -0.00033 0.00130
Eu16 0.00143 0.00118 -0.00261
Eu17 -0.00033 -0.00022 -0.00094
Eu18 -0.00340 -0.00074 -0.01063
Eu19 -0.00108 0.00062 -0.00046
Eu20 0.00068 0.00040 -0.00032
Eu21 0.00080 0.00044 0.00023
Eu22 0.00043 0.00082 -0.00066
Eu23 0.00073 0.00038 -0.00107
Eu24 -0.00040 -0.00036 -0.00052
Eu25 0.00068 0.00097 -0.00064
Eu26 -0.00010 0.00029 0.00025
Eu27 0.00149 -0.00183 -0.00160
Eu28 -0.00122 -0.00118 0.00021
Eu29 -0.00023 -0.00072 0.00035
Eu30 -0.00127 -0.00006 -0.00026
Yb1 -0.00035 -0.00528 -0.00131
Yb2 -0.00049 -0.00218 0.00013
Yb3 -0.00050 -0.00101 0.00109
Yb4 0.00034 0.00009 -0.00011
Yb5 0.00004 -0.00038 -0.00038
Yb6 -0.00044 0.00023 0.00040
Yb7 0.00056 0.00015 -0.00091
Yb8 0.00423 0.00272 -0.00350
Yb9 0.00073 0.00048 -0.00039
Yb10 0.00032 -0.00004 0.00003
Yb11 -0.00003 -0.00003 -0.00022
Yb12 -0.00130 0.00079 -0.00056
Yb13 -0.00040 0.00004 0.00004
Yb14 -0.00159 0.00111 0.00104
Yb15 0.00087 -0.00008 0.00022
Yb16 -0.00008 -0.00073 0.00054
Sm1 -0.00091 0.00058 0.00037
Sm2 0.00014 -0.00130 0.00123
Sm3 -0.00159 -0.00055 -0.00057
Sm4 -0.00036 -0.00064 -0.00049
Sm5 0.00157 0.00369 -0.00104
Sm6 0.00123 -0.00116 0.00133
Sm7 -0.00099 0.00022 -0.00004
Sm8 -0.00006 -0.00106 0.00106

Eu11 moved by 0.01500 0.00002 0.00006
Eu1 0.00044 0.00108 -0.00032
Eu2 -0.00037 -0.00065 -0.00070
Eu3 0.00097 0.00041 0.00039
Eu4 0.00026 -0.00054 0.00039
Eu5 0.00088 0.00039 -0.00046
Eu6 0.00078 -0.00055 -0.00027
Eu7 -0.00031 -0.00100 0.00030
Eu8 -0.00017 0.00068 0.00033
Eu9 0.00009 0.00064 -0.00079
Eu10 -0.00063 -0.00047 -0.00026
Eu11 -0.03103 -0.00014 -0.00113
Eu12 0.00050 -0.00001 -0.00073
Eu13 0.00028 -0.00069 0.00032
Eu14 0.00167 0.00059 0.00032
Eu15 -0.00004 -0.00001 0.00095
Eu16 -0.00135 -0.00021 -0.00044
Eu17 0.00057 -0.00017 -0.00083
Eu18 -0.00019 0.00017 0.00028
Eu19 -0.00033 0.00069 -0.00027
Eu20 0.00941 -0.00444 0.00069
Eu21 0.00024 0.00055 0.00008
Eu22 0.00031 0.00148 0.00004
Eu23 0.00198 0.00045 -0.00107
Eu24 -0.00054 0.00127 0.00034
Eu25 0.00049 0.00097 -0.00113
Eu26 -0.00019 0.00027 0.00043
Eu27 0.00018 -0.00090 0.00040
Eu28 0.00021 -0.00016 0.00084
Eu29 -0.00050 -0.00028 0.00058
Eu30 0.00348 0.00270 -0.00440
Yb1 -0.00015 -0.00016 -0.00037
Yb2 0.00072 -0.00139 0.00283
Yb3 -0.00048 -0.00120 0.00088
Yb4 -0.00009 0.00024 -0.00013
Yb5 -0.00007 0.00012 -0.00013
Yb6 0.00424 0.00319 -0.00424
Yb7 0.00201 0.00076 0.00339
Yb8 -0.00005 0.00096 -0.00045
Yb9 0.00014 0.00110 -0.00014
Yb10 0.00021 -0.00003 0.00015
Yb11 -0.00019 -0.00005 -0.00047
Yb12 -0.00071 0.00047 0.00006
Yb13 -0.00039 -0.00009 0.00041
Yb14 -0.00133 0.00111 0.00109
Yb15 0.00093 -0.00024 0.00055
Yb16 0.00823 -0.00484 0.00119
Sm1 -0.00080 0.00062 -0.00026
Sm2 0.00015 -0.00161 0.00112
Sm3 -0.00106 -0.00107 0.00058
Sm4 -0.00122 -0.00058 -0.00025
Sm5 0.00155 0.00302 -0.00145
Sm6 0.00181 -0.00095 0.00101
Sm7 -0.00085 -0.00007 -0.00033
Sm8 0.00019 -0.00146 0.00106

Eu11 moved by -0.01500 -0.00002 -0.00006
Eu1 0.00010 0.00150 0.00018
Eu2 -0.00024 -0.00044 -0.00025
Eu3 0.00140 -0.00005 -0.00090
Eu4 0.00047 -0.00010 0.00006
Eu5 -0.00095 0.00081 -0.00006
Eu6 0.00086 -0.00020 -0.00026
Eu7 -0.00016 0.00016 -0.00012
Eu8 0.00026 -0.00022 0.00020
Eu9 0.00019 0.00056 -0.00035
Eu10 -0.00020 -0.00040 -0.00033
Eu11 0.03031 -0.00073 0.00176
Eu12 0.00072 -0.00052 -0.00068
Eu13 -0.00097 0.00032 -0.00053
Eu14 -0.00163 0.00036 -0.00082
Eu15 -0.00009 0.00001 0.00034
Eu16 -0.00102 -0.00067 0.00011
Eu17 -0.00017 0.00026 -0.00054
Eu18 0.00001 0.00009 -0.00011
Eu19 -0.00138 0.00079 -0.00056
Eu20 -0.00828 0.00521 -0.00138
Eu21 0.00053 0.00059 0.00044
Eu22 0.00071 -0.00010 -0.00073
Eu23 -0.00022 -0.00016 -0.00088
Eu24 -0.00039 -0.00143 -0.00028
Eu25 0.00069 0.00144 -0.00060
Eu26 0.00061 0.00014 0.00036
Eu27 0.00004 -0.00054 -0.00002
Eu28 0.00006 -0.00039 0.00096
Eu29 0.00026 -0.00070 0.00060
Eu30 -0.00557 -0.00279 0.00432
Yb1 -0.00001 -0.00012 -0.00018
Yb2 -0.00140 -0.00197 -0.00236
Yb3 -0.00040 -0.00151 0.00094
Yb4 0.00007 -0.00026 0.00000
Yb5 -0.00045 -0.00063 0.00000
Yb6 -0.00578 -0.00232 0.00438
Yb7 -0.00080 -0.00021 -0.00340
Yb8 0.00109 0.00057 0.00043
Yb9 0.00108 -0.00005 -0.00011
Yb10 0.00003 0.00023 0.00002
Yb11 -0.00061 0.00011 -0.00066
Yb12 -0.00024 0.00076 -0.00040
Yb13 -0.00020 0.00014 -0.00033
Yb14 -0.00149 0.00119 0.00107
Yb15 0.00083 -0.00038 -0.00014
Yb16 -0.00783 0.00336 -0.00132
Sm1 -0.00157 0.00065 0.00068
Sm2 0.00006 -0.00173 0.00110
Sm3 -0.00037 -0.00028 -0.00056
Sm4 0.00011 -0.00052 -0.00060
Sm5 0.00130 0.00268 -0.00063
Sm6 0.00074 -0.00133 0.00138
Sm7 -0.00018 0.00022 -0.00020
Sm8 -0.00011 -0.00143 0.00094

Eu11 moved by 0.00424 0.01439 0.00001
Eu1 0.00026 0.00051 -0.00013
Eu2 -0.00035 -0.00084 -0.00061
Eu3 0.00116 0.00042 0.00003
Eu4 0.00014 -0.00053 0.00053
Eu5 -0.00019 0.00118 -0.00002
Eu6 0.00077 -0.00042 -0.00038
Eu7 -0.00049 -0.00127 0.00009
Eu8 0.00020 0.00124 0.00027
Eu9 0.00015 0.00052 -0.00056
Eu10 -0.00055 -0.00056 -0.00051
Eu11 -0.00872 -0.03245 0.00013
Eu12 0.00075 -0.00004 -0.00071
Eu13 -0.00076 0.00193 -0.00180
Eu14 0.00123 0.00149 0.00046
Eu15 -0.00059 -0.00009 0.00066
Eu16 -0.00079 -0.00010 -0.00034
Eu17 0.00016 0.00015 -0.00078
Eu18 -0.00024 0.00049 0.00036
Eu19 -0.00118 0.00105 -0.00041
Eu20 -0.00127 0.00139 -0.00058
Eu21 0.00003 0.00165 -0.00049
Eu22 0.00103 0.01061 0.00234
Eu23 0.00182 0.00094 -0.00099
Eu24 0.00070 0.01000 0.00199
Eu25 0.00033 0.00041 -0.00138
Eu26 0.00012 -0.00045 0.00031
Eu27 -0.00003 -0.00085 0.00010
Eu28 0.00032 -0.00005 0.00085
Eu29 0.00009 -0.00061 0.00057
Eu30 0.00285 0.00221 -0.00405
Yb1 -0.00003 -0.00012 -0.00022
Yb2 0.00019 -0.00127 0.00177
Yb3 -0.00049 -0.00124 0.00110
Yb4 0.00030 0.00062 0.00004
Yb5 0.00001 -0.00003 -0.00014
Yb6 0.00319 0.00293 -0.00348
Yb7 0.00168 0.00069 0.00272
Yb8 0.00039 0.00081 -0.00007
Yb9 0.00094 -0.00025 -0.00020
Yb10 0.00012 0.00036 0.00034
Yb11 -0.00060 -0.00003 -0.00067
Yb12 -0.00067 0.00058 -0.00002
Yb13 -0.00044 -0.00023 0.00016
Yb14 -0.00143 0.00106 0.00084
Yb15 0.00107 -0.00034 0.00039
Yb16 -0.00129 0.00020 -0.00014
Sm1 -0.00138 0.00026 0.00007
Sm2 0.00014 -0.00169 0.00112
Sm3 -0.00103 -0.00084 0.00045
Sm4 -0.00066 -0.00032 -0.00048
Sm5 0.00165 0.00259 -0.00096
Sm6 0.00151 -0.00043 0.00177
Sm7 -0.00071 0.00007 -0.00034
Sm8 0.00040 -0.00131 0.00099

Eu11 moved by -0.00424 -0.01439 -0.00001
Eu1 0.00027 0.00207 -0.00003
Eu2 -0.00025 -0.00025 -0.00035
Eu3 0.00121 -0.00005 -0.00056
Eu4 0.00058 -0.00012 -0.00010
Eu5 0.00012 0.00004 -0.00047
Eu6 0.00087 -0.00033 -0.00016
Eu7 0.00001 0.00043 0.00011
Eu8 -0.00010 -0.00079 0.00027
Eu9 0.00014 0.00067 -0.00057
Eu10 -0.00027 -0.00032 -0.00007
Eu11 0.00795 0.03164 0.00046
Eu12 0.00047 -0.00048 -0.00068
Eu13 0.00013 -0.00236 0.00166
Eu14 -0.00123 -0.00057 -0.00096
Eu15 0.00047 0.00007 0.00061
Eu16 -0.00156 -0.00078 0.00001
Eu17 0.00025 -0.00005 -0.00058
Eu18 0.00007 -0.00024 -0.00020
Eu19 -0.00054 0.00044 -0.00043
Eu20 0.00260 -0.00073 -0.00010
Eu21 0.00072 -0.00050 0.00096
Eu22 0.00001 -0.00900 -0.00293
Eu23 -0.00002 -0.00059 -0.00095
Eu24 -0.00167 -0.01039 -0.00199
Eu25 0.00085 0.00198 -0.00036
Eu26 0.00028 0.00085 0.00047
Eu27 0.00025 -0.00058 0.00028
Eu28 -0.00005 -0.00051 0.00094
Eu29 -0.00034 -0.00036 0.00061
Eu30 -0.00499 -0.00231 0.00398
Yb1 -0.00012 -0.00016 -0.00034
Yb2 -0.00087 -0.00210 -0.00129
Yb3 -0.00039 -0.00147 0.00072
Yb4 -0.00033 -0.00063 -0.00017
Yb5 -0.00052 -0.00048 0.00000
Yb6 -0.00470 -0.00200 0.00360
Yb7 -0.00046 -0.00012 -0.00276
Yb8 0.00065 0.00073 0.00005
Yb9 0.00028 0.00129 -0.00006
Yb10 0.00011 -0.00016 -0.00016
Yb11 -0.00020 0.00008 -0.00045
Yb12 -0.00027 0.00065 -0.00031
Yb13 -0.00016 0.00029 -0.00008
Yb14 -0.00140 0.00123 0.00132
Yb15 0.00069 -0.00027 0.00002
Yb16 0.00147 -0.00156 -0.00002
Sm1 -0.00101 0.00100 0.00035
Sm2 0.00005 -0.00166 0.00110
Sm3 -0.00041 -0.00050 -0.00042
Sm4 -0.00044 -0.00078 -0.00037
Sm5 0.00119 0.00310 -0.00111
Sm6 0.00104 -0.00188 0.00063
Sm7 -0.00032 0.00007 -0.00019
Sm8 -0.00029 -0.00156 0.00102

Eu11 moved by 0.00121 0.00362 0.01451
Eu1 -0.00001 0.00100 -0.00099
Eu2 -0.00061 -0.00073 -0.00030
Eu3 0.00149 0.00015 -0.00016
Eu4 0.00043 -0.00027 -0.00091
Eu5 -0.00047 0.00142 0.00141
Eu6 0.00062 -0.00035 -0.00047
Eu7 0.00002 -0.00047 0.00019
Eu8 0.00009 0.00055 0.00023
Eu9 -0.00002 0.00061 -0.00044
Eu10 -0.00038 -0.00082 -0.00020
Eu11 -0.00407 -0.00825 -0.02840
Eu12 0.00069 -0.00025 -0.00084
Eu13 -0.00002 -0.00160 0.00149
Eu14 0.00053 0.00089 0.00044
Eu15 0.00013 0.00016 0.00071
Eu16 -0.00121 -0.00053 -0.00007
Eu17 -0.00015 0.00011 -0.00063
Eu18 -0.00006 0.00050 0.00010
Eu19 -0.00107 0.00094 -0.00048
Eu20 0.00162 -0.00032 -0.00042
Eu21 0.00036 0.00015 0.00082
Eu22 0.00096 0.00515 0.00018
Eu23 0.00142 0.00067 -0.00017
Eu24 0.00014 0.00505 0.00042
Eu25 0.00042 0.00054 -0.00155
Eu26 -0.00013 0.00037 0.00044
Eu27 0.00021 -0.00084 0.00028
Eu28 0.00029 -0.00032 0.00085
Eu29 0.00017 -0.00058 0.00073
Eu30 -0.00443 -0.00212 0.00269
Yb1 -0.00021 -0.00002 -0.00046
Yb2 0.00213 -0.00081 0.00813
Yb3 -0.00038 -0.00124 0.00133
Yb4 0.00003 0.00022 -0.00023
Yb5 -0.00035 -0.00025 -0.00028
Yb6 -0.00380 -0.00118 0.00272
Yb7 0.00444 0.00182 0.01156
Yb8 0.00009 0.00085 -0.00033
Yb9 0.00073 0.00018 -0.00017
Yb10 0.00017 0.00044 0.00017
Yb11 -0.00029 -0.00003 -0.00062
Yb12 -0.00019 0.00049 -0.00110
Yb13 -0.00008 -0.00007 -0.00013
Yb14 -0.00131 0.00105 0.00130
Yb15 0.00131 -0.00019 0.00054
Yb16 0.00074 -0.00079 0.00047
Sm1 -0.00157 0.00066 0.00057
Sm2 -0.00006 -0.00161 0.00131
Sm3 -0.00067 -0.00077 -0.00016
Sm4 -0.00029 -0.00047 -0.00066
Sm5 0.00116 0.00326 -0.00177
Sm6 0.00167 -0.00121 0.00210
Sm7 -0.00046 0.00019 -0.00032
Sm8 0.00001 -0.00131 0.00108

Eu11 moved by -0.00121 -0.00362 -0.01451
Eu1 0.00056 0.00158 0.00086
Eu2 -0.00001 -0.00036 -0.00066
Eu3 0.00088 0.00021 -0.00036
Eu4 0.00030 -0.00038 0.00137
Eu5 0.00046 -0.00027 -0.00197
Eu6 0.00104 -0.00041 -0.00006
Eu7 -0.00051 -0.00041 0.00000
Eu8 0.00001 -0.00009 0.00031
Eu9 0.00031 0.00060 -0.00070
Eu10 -0.00045 -0.00006 -0.00040
Eu11 0.00328 0.00743 0.02898
Eu12 0.00053 -0.00027 -0.00055
Eu13 -0.00064 0.00117 -0.00167
Eu14 -0.00057 0.00003 -0.00095
Eu15 -0.00026 -0.00015 0.00058
Eu16 -0.00118 -0.00034 -0.00029
Eu17 0.00056 -0.00003 -0.00074
Eu18 -0.00013 -0.00023 0.00007
Eu19 -0.00064 0.00056 -0.00036
Eu20 -0.00029 0.00096 -0.00026
Eu21 0.00040 0.00102 -0.00030
Eu22 0.00009 -0.00371 -0.00084
Eu23 0.00041 -0.00032 -0.00176
Eu24 -0.00110 -0.00526 -0.00037
Eu25 0.00075 0.00185 -0.00019
Eu26 0.00053 0.00004 0.00035
Eu27 0.00001 -0.00060 0.00011
Eu28 -0.00001 -0.00021 0.00094
Eu29 -0.00042 -0.00040 0.00046
Eu30 0.00224 0.00201 -0.00273
Yb1 0.00005 -0.00027 -0.00011
Yb2 -0.00292 -0.00259 -0.00789
Yb3 -0.00049 -0.00147 0.00050
Yb4 -0.00005 -0.00022 0.00010
Yb5 -0.00015 -0.00026 0.00014
Yb6 0.00232 0.00208 -0.00264
Yb7 -0.00310 -0.00121 -0.01126
Yb8 0.00094 0.00070 0.00031
Yb9 0.00050 0.00086 -0.00009
Yb10 0.00006 -0.00023 -0.00001
Yb11 -0.00051 0.00010 -0.00051
Yb12 -0.00075 0.00075 0.00074
Yb13 -0.00052 0.00013 0.00022
Yb14 -0.00153 0.00125 0.00085
Yb15 0.00045 -0.00043 -0.00013
Yb16 -0.00057 -0.00057 -0.00062
Sm1 -0.00082 0.00059 -0.00014
Sm2 0.00025 -0.00174 0.00092
Sm3 -0.00076 -0.00057 0.00018
Sm4 -0.00082 -0.00064 -0.00019
Sm5 0.00170 0.00244 -0.00030
Sm6 0.00083 -0.00105 0.00035
Sm7 -0.00057 -0.00004 -0.00021
Sm8 0.00009 -0.00157 0.00092

Eu12 moved by 0.01500 0.00002 0.00006
Eu1 0.00042 0.00108 -0.00044
Eu2 -0.00025 -0.00068 -0.00030
Eu3 0.00121 0.00008 -0.00004
Eu4 0.00112 -0.00041 0.00019
Eu5 -0.00005 0.00044 -0.00055
Eu6 0.00240 -0.00128 -0.00222
Eu7 0.00060 0.00021 0.00350
Eu8 0.00098 -0.00055 -0.00078
Eu9 0.00449 -0.00198 0.00069
Eu10 0.00085 -0.00053 -0.00034
Eu11 -0.00049 -0.00024 0.00035
Eu12 -0.02637 -0.00017 -0.00096
Eu13 0.00381 0.00254 -0.00424
Eu14 -0.00007 0.00036 -0.00020
Eu15 -0.00001 0.00034 0.00097
Eu16 -0.00050 0.00007 0.00327
Eu17 0.00036 0.00014 -0.00045
Eu18 -0.00039 0.00021 0.00056
Eu19 -0.00063 0.00062 -0.00057
Eu20 0.00073 0.00030 -0.00041
Eu21 0.00021 0.00040 0.00073
Eu22 0.00070 0.00065 -0.00067
Eu23 0.00094 0.00002 -0.00092
Eu24 -0.00082 -0.00065 0.00018
Eu25 0.00049 0.00177 -0.00070
Eu26 0.00004 0.00032 0.00081
Eu27 0.00044 -0.00062 0.00075
Eu28 0.00034 -0.00069 0.00054
Eu29 -0.00011 -0.00048 0.00053
Eu30 -0.00128 0.00003 0.00017
Yb1 -0.00012 0.00017 -0.00024
Yb2 -0.00039 -0.00147 0.00023
Yb3 -0.00060 -0.00162 0.00100
Yb4 -0.00010 -0.00001 -0.00026
Yb5 -0.00051 -0.00007 -0.00046
Yb6 -0.00030 0.00023 0.00034
Yb7 0.00041 -0.00037 0.00007
Yb8 0.00047 0.00130 -0.00027
Yb9 0.00074 0.00070 -0.00045
Yb10 0.00148 0.00068 0.00007
Yb11 -0.00028 -0.00005 -0.00075
Yb12 -0.00041 0.00209 -0.00001
Yb13 -0.00024 -0.00020 0.00037
Yb14 0.00288 0.00397 -0.00287
Yb15 0.00070 -0.00013 0.00016
Yb16 0.00013 -0.00089 0.00011
Sm1 -0.00171 0.00072 -0.00003
Sm2 -0.00134 -0.00130 0.00097
Sm3 -0.00056 -0.00070 -0.00012
Sm4 -0.00055 -0.00051 -0.00069
Sm5 0.00123 0.00264 -0.00052
Sm6 0.00135 -0.00080 0.00150
Sm7 0.00785 -0.00457 0.00151
Sm8 0.00047 -0.00109 0.00086

Eu12 moved by -0.01500 -0.00002 -0.00006
Eu1 0.00010 0.00148 0.00028
Eu2 -0.00036 -0.00041 -0.00064
Eu3 0.00117 0.00028 -0.00046
Eu4 -0.00041 -0.00021 0.00023
Eu5 0.00001 0.00075 0.00003
Eu6 -0.00071 0.00053 0.00167
Eu7 -0.00105 -0.00106 -0.00329
Eu8 -0.00090 0.00101 0.00132
Eu9 -0.00408 0.00308 -0.00181
Eu10 -0.00164 -0.00032 -0.00025
Eu11 -0.00026 -0.00060 0.00026
Eu12 0.02763 -0.00029 -0.00045
Eu13 -0.00440 -0.00293 0.00401
Eu14 0.00004 0.00056 -0.00032
Eu15 -0.00011 -0.00035 0.00031
Eu16 -0.00193 -0.00098 -0.00360
Eu17 0.00004 -0.00006 -0.00093
Eu18 0.00021 0.00007 -0.00038
Eu19 -0.00108 0.00088 -0.00027
Eu20 0.00054 0.00037 -0.00027
Eu21 0.00056 0.00077 -0.00024
Eu22 0.00035 0.00076 0.00000
Eu23 0.00087 0.00033 -0.00102
Eu24 -0.00012 0.00044 -0.00013
Eu25 0.00071 0.00067 -0.00101
Eu26 0.00036 0.00008 -0.00002
Eu27 -0.00024 -0.00082 -0.00037
Eu28 -0.00007 0.00012 0.00126
Eu29 -0.00013 -0.00049 0.00067
Eu30 -0.00087 -0.00014 -0.00018
Yb1 -0.00004 -0.00045 -0.00032
Yb2 -0.00031 -0.00191 0.00024
Yb3 -0.00028 -0.00108 0.00082
Yb4 0.00008 0.00001 0.00014
Yb5 0.00000 -0.00045 0.00033
Yb6 -0.00114 0.00069 -0.00026
Yb7 0.00081 0.00094 -0.00008
Yb8 0.00059 0.00023 0.00026
Yb9 0.00050 0.00034 0.00019
Yb10 -0.00134 -0.00054 0.00007
Yb11 -0.00052 0.00011 -0.00038
Yb12 -0.00055 -0.00091 -0.00033
Yb13 -0.00037 0.00027 -0.00029
Yb14 -0.00579 -0.00173 0.00514
Yb15 0.00105 -0.00048 0.00025
Yb16 0.00006 -0.00048 -0.00027
Sm1 -0.00069 0.00052 0.00046
Sm2 0.00157 -0.00204 0.00124
Sm3 -0.00087 -0.00064 0.00014
Sm4 -0.00055 -0.00060 -0.00016
Sm5 0.00162 0.00306 -0.00157
Sm6 0.00120 -0.00150 0.00087
Sm7 -0.00910 0.00486 -0.00209
Sm8 -0.00037 -0.00178 0.00115

Eu12 moved by 0.00424 0.01439 0.00001
Eu1 0.00001 0.00024 -0.00077
Eu2 -0.00054 -0.00071 -0.00055
Eu3 0.00115 0.00059 -0.00009
Eu4 0.00055 0.00032 0.00003
Eu5 -0.00012 0.00055 -0.00018
Eu6 0.00047 0.00055 0.00036
Eu7 0.00065 -0.00026 0.00273
Eu8 -0.00041 0.00068 0.00092
Eu9 -0.00091 0.00116 -0.00098
Eu10 -0.00032 0.00000 -0.00065
Eu11 -0.00016 -0.00022 0.00027
Eu12 -0.00688 -0.02643 -0.00193
Eu13 0.00306 0.00196 -0.00326
Eu14 -0.00021 0.00083 0.00007
Eu15 -0.00001 0.00014 0.00082
Eu16 -0.00089 -0.00093 0.00091
Eu17 0.00049 0.00020 -0.00089
Eu18 -0.00016 0.00005 0.00035
Eu19 -0.00116 0.00080 -0.00041
Eu20 0.00069 0.00017 -0.00037
Eu21 0.00001 0.00054 0.00096
Eu22 0.00046 -0.00004 -0.00023
Eu23 0.00105 -0.00015 -0.00129
Eu24 -0.00077 0.00028 0.00027
Eu25 0.00107 0.00934 0.00080
Eu26 0.00039 0.00003 0.00064
Eu27 0.00059 -0.00099 0.00083
Eu28 -0.00033 -0.00016 0.00084
Eu29 -0.00004 -0.00043 0.00041
Eu30 -0.00113 -0.00039 -0.00039
Yb1 0.00018 0.00066 -0.00009
Yb2 -0.00020 -0.00139 0.00002
Yb3 -0.00069 -0.00199 0.00079
Yb4 0.00004 0.00003 0.00007
Yb5 -0.00031 -0.00014 -0.00023
Yb6 -0.00092 0.00201 -0.00061
Yb7 0.00024 -0.00079 -0.00009
Yb8 0.00113 0.00103 -0.00019
Yb9 0.00050 0.00052 -0.00033
Yb10 0.00123 0.00101 0.00012
Yb11 -0.00048 -0.00023 -0.00070
Yb12 0.00097 0.01117 0.00188
Yb13 -0.00045 0.00010 -0.00004
Yb14 0.00245 0.00381 -0.00281
Yb15 0.00083 -0.00051 0.00012
Yb16 -0.00006 -0.00068 0.00020
Sm1 -0.00095 -0.00076 0.00035
Sm2 0.00005 -0.00180 0.00137
Sm3 -0.00059 -0.00081 0.00024
Sm4 -0.00055 -0.00065 -0.00033
Sm5 0.00113 0.00295 -0.00081
Sm6 0.00161 -0.00026 0.00161
Sm7 -0.00282 0.00016 -0.00081
Sm8 0.00089 -0.00118 0.00105

Eu12 moved by -0.00424 -0.01439 -0.00001
Eu1 0.00053 0.00228 0.00061
Eu2 -0.00008 -0.00039 -0.00040
Eu3 0.00124 -0.00021 -0.00042
Eu4 0.00017 -0.00095 0.00042
Eu5 0.00007 0.00062 -0.00035
Eu6 0.00123 -0.00134 -0.00093
Eu7 -0.00112 -0.00061 -0.00252
Eu8 0.00050 -0.00020 -0.00033
Eu9 0.00119 0.00002 -0.00021
Eu10 -0.00051 -0.00091 0.00002
Eu11 -0.00060 -0.00061 0.00034
Eu12 0.00819 0.02595 0.00055
Eu13 -0.00371 -0.00236 0.00309
Eu14 0.00019 0.00007 -0.00059
Eu15 -0.00013 -0.00012 0.00047
Eu16 -0.00157 0.00007 -0.00130
Eu17 -0.00008 -0.00014 -0.00050
Eu18 -0.00002 0.00024 -0.00017
Eu19 -0.00054 0.00071 -0.00043
Eu20 0.00059 0.00049 -0.00030
Eu21 0.00076 0.00064 -0.00045
Eu22 0.00057 0.00146 -0.00043
Eu23 0.00076 0.00049 -0.00063
Eu24 -0.00019 -0.00050 -0.00023
Eu25 0.00007 -0.00712 -0.00257
Eu26 0.00002 0.00037 0.00015
Eu27 -0.00035 -0.00047 -0.00042
Eu28 0.00058 -0.00039 0.00096
Eu29 -0.00020 -0.00055 0.00079
Eu30 -0.00105 0.00028 0.00037
Yb1 -0.00034 -0.00095 -0.00047
Yb2 -0.00051 -0.00199 0.00044
Yb3 -0.00017 -0.00071 0.00103
Yb4 -0.00004 -0.00004 -0.00019
Yb5 -0.00019 -0.00037 0.00007
Yb6 -0.00055 -0.00104 0.00064
Yb7 0.00098 0.00135 0.00007
Yb8 -0.00007 0.00051 0.00018
Yb9 0.00073 0.00052 0.00006
Yb10 -0.00105 -0.00083 0.00005
Yb11 -0.00033 0.00030 -0.00043
Yb12 -0.00187 -0.00965 -0.00215
Yb13 -0.00014 -0.00004 0.00013
Yb14 -0.00538 -0.00155 0.00504
Yb15 0.00093 -0.00010 0.00029
Yb16 0.00025 -0.00069 -0.00036
Sm1 -0.00144 0.00198 0.00008
Sm2 0.00017 -0.00155 0.00084
Sm3 -0.00082 -0.00054 -0.00019
Sm4 -0.00055 -0.00044 -0.00051
Sm5 0.00172 0.00275 -0.00129
Sm6 0.00098 -0.00205 0.00078
Sm7 0.00176 0.00000 0.00029
Sm8 -0.00077 -0.00169 0.00098

Eu12 moved by 0.00121 0.00362 0.01451
Eu1 -0.00028 0.00060 -0.00092
Eu2 0.00015 -0.00078 -0.00063
Eu3 0.00136 0.00053 -0.00012
Eu4 0.00042 -0.00023 0.00053
Eu5 -0.00012 0.00055 -0.00024
Eu6 -0.00085 0.00128 0.00234
Eu7 0.00311 0.00067 0.01063
Eu8 -0.00058 0.00085 0.00192
Eu9 0.00068 0.00016 -0.00068
Eu10 -0.00023 -0.00053 -0.00013
Eu11 -0.00037 -0.00036 0.00016
Eu12 -0.00165 -0.00802 -0.03035
Eu13 -0.00299 -0.00167 0.00259
Eu14 0.00008 0.00075 -0.00009
Eu15 -0.00028 0.00015 0.00152
Eu16 0.00160 0.00018 0.00817
Eu17 0.00051 -0.00004 -0.00052
Eu18 0.00039 0.00029 0.00009
Eu19 -0.00134 0.00085 -0.00043
Eu20 0.00053 0.00028 -0.00010
Eu21 0.00055 0.00105 -0.00065
Eu22 0.00012 0.00055 -0.00081
Eu23 0.00091 -0.00018 -0.00088
Eu24 -0.00025 0.00025 -0.00084
Eu25 0.00077 0.00469 0.00008
Eu26 0.00098 0.00002 0.00041
Eu27 0.00047 -0.00004 -0.00007
Eu28 -0.00020 -0.00037 0.00074
Eu29 0.00013 -0.00054 0.00036
Eu30 -0.00118 -0.00041 0.00026
Yb1 -0.00016 0.00001 -0.00043
Yb2 -0.00034 -0.00180 0.00034
Yb3 -0.00057 -0.00126 0.00061
Yb4 -0.00007 0.00002 0.00017
Yb5 -0.00079 -0.00005 -0.00032
Yb6 -0.00013 0.00001 0.00116
Yb7 0.00053 0.00004 -0.00025
Yb8 0.00032 0.00082 0.00003
Yb9 0.00014 0.00061 -0.00002
Yb10 0.00100 0.00049 0.00084
Yb11 -0.00103 0.00004 -0.00040
Yb12 0.00042 0.00546 0.00046
Yb13 -0.00013 -0.00022 0.00005
Yb14 -0.00453 -0.00087 0.00371
Yb15 0.00076 -0.00038 0.00028
Yb16 0.00023 -0.00063 -0.00008
Sm1 -0.00128 0.00001 0.00072
Sm2 0.00061 -0.00178 0.00124
Sm3 -0.00051 -0.00049 0.00038
Sm4 -0.00064 -0.00046 -0.00052
Sm5 0.00144 0.00282 -0.00127
Sm6 0.00115 -0.00131 0.00149
Sm7 0.00061 -0.00040 -0.00148
Sm8 0.00037 -0.00122 0.00098

Eu12 moved by -0.00121 -0.00362 -0.01451
Eu1 0.00079 0.00193 0.00073
Eu2 -0.00074 -0.00034 -0.00033
Eu3 0.00103 -0.00014 -0.00039
Eu4 0.00030 -0.00040 -0.00014
Eu5 0.00008 0.00062 -0.00030
Eu6 0.00252 -0.00205 -0.00289
Eu7 -0.00367 -0.00156 -0.01063
Eu8 0.00072 -0.00041 -0.00137
Eu9 -0.00040 0.00106 -0.00046
Eu10 -0.00062 -0.00040 -0.00052
Eu11 -0.00040 -0.00046 0.00047
Eu12 0.00290 0.00756 0.02923
Eu13 0.00236 0.00124 -0.00278
Eu14 -0.00010 0.00016 -0.00043
Eu15 0.00015 -0.00016 -0.00023
Eu16 -0.00402 -0.00107 -0.00838
Eu17 -0.00011 0.00011 -0.00087
Eu18 -0.00056 -0.00002 0.00006
Eu19 -0.00038 0.00067 -0.00041
Eu20 0.00075 0.00038 -0.00057
Eu21 0.00023 0.00014 0.00114
Eu22 0.00091 0.00087 0.00013
Eu23 0.00088 0.00054 -0.00105
Eu24 -0.00068 -0.00045 0.00089
Eu25 0.00041 -0.00229 -0.00182
Eu26 -0.00058 0.00038 0.00038
Eu27 -0.00025 -0.00139 0.00047
Eu28 0.00046 -0.00018 0.00109
Eu29 -0.00036 -0.00044 0.00082
Eu30 -0.00101 0.00030 -0.00026
Yb1 0.00000 -0.00030 -0.00013
Yb2 -0.00036 -0.00157 0.00013
Yb3 -0.00031 -0.00142 0.00121
Yb4 0.00005 -0.00002 -0.00028
Yb5 0.00027 -0.00046 0.00017
Yb6 -0.00133 0.00095 -0.00107
Yb7 0.00069 0.00052 0.00023
Yb8 0.00072 0.00072 -0.00005
Yb9 0.00109 0.00043 -0.00025
Yb10 -0.00077 -0.00030 -0.00063
Yb11 0.00021 0.00003 -0.00072
Yb12 -0.00133 -0.00418 -0.00081
Yb13 -0.00046 0.00029 0.00004
Yb14 0.00163 0.00314 -0.00155
Yb15 0.00098 -0.00022 0.00014
Yb16 -0.00002 -0.00073 -0.00008
Sm1 -0.00110 0.00122 -0.00029
Sm2 -0.00037 -0.00159 0.00100
Sm3 -0.00088 -0.00086 -0.00031
Sm4 -0.00043 -0.00063 -0.00034
Sm5 0.00139 0.00287 -0.00083
Sm6 0.00142 -0.00100 0.00091
Sm7 -0.00168 0.00054 0.00090
Sm8 -0.00022 -0.00164 0.00106

Eu13 moved by 0.01500 0.00002 0.00006
Eu1 0.00001 0.00143 0.00015
Eu2 0.00006 -0.00049 -0.00055
Eu3 0.00107 0.00036 -0.00006
Eu4 0.00004 -0.00017 0.00009
Eu5 -0.00022 0.00028 0.00007
Eu6 0.00107 -0.00050 -0.00051
Eu7 0.00054 -0.00048 0.00038
Eu8 0.00010 0.00091 0.00092
Eu9 0.00042 0.00057 -0.00063
Eu10 0.00049 0.00030 0.00303
Eu11 0.00025 -0.00110 0.00076
Eu12 0.00468 0.00206 -0.00436
Eu13 -0.02898 -0.00115 -0.00134
Eu14 -0.00025 -0.00006 0.00002
Eu15 -0.00023 -0.00029 0.00029
Eu16 -0.00146 -0.00066 -0.00001
Eu17 0.00029 -0.00002 -0.00099
Eu18 0.00014 0.00039 -0.00007
Eu19 -0.00107 0.00080 -0.00045
Eu20 0.00076 0.00025 -0.00011
Eu21 0.00047 0.00073 0.00000
Eu22 0.00018 0.00099 -0.00047
Eu23 0.00038 0.00040 -0.00173
Eu24 0.00061 0.00072 0.00341
Eu25 0.00061 0.00095 -0.00064
Eu26 0.00036 0.00000 -0.00006
Eu27 0.00686 -0.00443 0.00142
Eu28 0.00018 -0.00006 0.00124
Eu29 -0.00002 -0.00073 0.00063
Eu30 -0.00102 0.00020 0.00008
Yb1 -0.00017 -0.00040 -0.00049
Yb2 -0.00031 -0.00184 0.00037
Yb3 -0.00041 -0.00143 0.00079
Yb4 -0.00006 0.00006 0.00029
Yb5 -0.00077 -0.00035 0.00029
Yb6 0.00662 -0.00342 0.00098
Yb7 0.00076 0.00165 0.00010
Yb8 0.00169 0.00113 0.00015
Yb9 0.00167 0.00027 -0.00043
Yb10 -0.00011 0.00038 -0.00005
Yb11 -0.00026 0.00021 -0.00045
Yb12 0.00063 0.00031 -0.00042
Yb13 -0.00006 0.00030 -0.00018
Yb14 -0.00135 0.00097 0.00118
Yb15 0.00084 -0.00013 0.00024
Yb16 0.00593 0.00268 -0.00510
Sm1 -0.00079 0.00028 0.00030
Sm2 -0.00012 -0.00148 0.00096
Sm3 -0.00108 -0.00051 0.00003
Sm4 -0.00073 -0.00079 -0.00020
Sm5 0.00142 0.00288 -0.00119
Sm6 0.00059 -0.00047 0.00127
Sm7 -0.00079 0.00000 0.00007
Sm8 0.00035 -0.00153 0.00093

Eu13 moved by -0.01500 -0.00002 -0.00006
Eu1 0.00051 0.00112 -0.00031
Eu2 -0.00067 -0.00060 -0.00041
Eu3 0.00131 0.00001 -0.00047
Eu4 0.00069 -0.00048 0.00034
Eu5 0.00017 0.00089 -0.00058
Eu6 0.00057 -0.00022 -0.00002
Eu7 -0.00106 -0.00042 -0.00020
Eu8 0.00001 -0.00046 -0.00034
Eu9 -0.00014 0.00064 -0.00052
Eu10 -0.00135 -0.00119 -0.00362
Eu11 -0.00099 0.00021 -0.00011
Eu12 -0.00351 -0.00258 0.00300
Eu13 0.02826 0.00072 0.00120
Eu14 0.00022 0.00097 -0.00053
Eu15 0.00012 0.00030 0.00100
Eu16 -0.00090 -0.00021 -0.00032
Eu17 0.00011 0.00009 -0.00038
Eu18 -0.00031 -0.00014 0.00025
Eu19 -0.00065 0.00070 -0.00039
Eu20 0.00053 0.00042 -0.00057
Eu21 0.00027 0.00045 0.00052
Eu22 0.00085 0.00041 -0.00019
Eu23 0.00144 -0.00006 -0.00021
Eu24 -0.00155 -0.00089 -0.00337
Eu25 0.00059 0.00147 -0.00110
Eu26 0.00006 0.00042 0.00083
Eu27 -0.00647 0.00288 -0.00101
Eu28 0.00009 -0.00049 0.00055
Eu29 -0.00020 -0.00025 0.00056
Eu30 -0.00113 -0.00032 -0.00009
Yb1 0.00001 0.00011 -0.00007
Yb2 -0.00041 -0.00153 0.00009
Yb3 -0.00046 -0.00126 0.00104
Yb4 0.00005 -0.00009 -0.00043
Yb5 0.00024 -0.00015 -0.00044
Yb6 -0.00828 0.00448 -0.00092
Yb7 0.00044 -0.00111 -0.00014
Yb8 -0.00053 0.00047 -0.00014
Yb9 -0.00044 0.00076 0.00016
Yb10 0.00031 -0.00017 0.00023
Yb11 -0.00054 -0.00015 -0.00067
Yb12 -0.00157 0.00093 0.00011
Yb13 -0.00054 -0.00023 0.00027
Yb14 -0.00150 0.00132 0.00097
Yb15 0.00092 -0.00049 0.00016
Yb16 -0.00564 -0.00399 0.00483
Sm1 -0.00162 0.00096 0.00011
Sm2 0.00029 -0.00187 0.00124
Sm3 -0.00035 -0.00085 0.00002
Sm4 -0.00039 -0.00030 -0.00064
Sm5 0.00141 0.00281 -0.00091
Sm6 0.00198 -0.00184 0.00111
Sm7 -0.00026 0.00012 -0.00063
Sm8 -0.00022 -0.00135 0.00112

Eu13 moved by 0.00424 0.01439 0.00001
Eu1 0.00026 0.00166 0.00027
Eu2 -0.00028 -0.00051 -0.00027
Eu3 0.00125 0.00021 -0.00032
Eu4 0.00057 -0.00019 0.00011
Eu5 -0.00031 0.00081 0.00001
Eu6 0.00077 -0.00051 -0.00043
Eu7 0.00032 0.00023 0.00035
Eu8 0.00095 0.00856 0.00223
Eu9 -0.00012 0.00067 -0.00085
Eu10 -0.00001 -0.00070 0.00082
Eu11 -0.00069 0.00169 -0.00148
Eu12 0.00439 0.00177 -0.00373
Eu13 -0.00928 -0.03035 -0.00083
Eu14 -0.00080 -0.00070 -0.00001
Eu15 0.00010 -0.00061 0.00045
Eu16 -0.00165 -0.00054 0.00038
Eu17 0.00026 -0.00008 -0.00052
Eu18 0.00002 0.00013 0.00015
Eu19 -0.00097 0.00040 -0.00079
Eu20 0.00067 0.00046 -0.00041
Eu21 0.00038 0.00052 0.00031
Eu22 0.00084 0.00124 -0.00034
Eu23 0.00108 0.00020 -0.00108
Eu24 0.00030 0.00002 0.00254
Eu25 0.00055 0.00037 -0.00086
Eu26 -0.00025 0.00030 0.00031
Eu27 -0.00157 0.00010 -0.00001
Eu28 0.00037 -0.00019 0.00106
Eu29 -0.00002 -0.00039 0.00046
Eu30 -0.00082 0.00026 0.00001
Yb1 -0.00025 -0.00079 -0.00087
Yb2 -0.00036 -0.00176 0.00005
Yb3 -0.00060 -0.00102 0.00111
Yb4 -0.00009 -0.00007 0.00009
Yb5 -0.00036 -0.00036 0.00001
Yb6 -0.00162 0.00092 -0.00014
Yb7 0.00188 0.01314 0.00281
Yb8 0.00109 0.00168 0.00007
Yb9 0.00021 0.00134 0.00064
Yb10 0.00024 0.00033 0.00002
Yb11 -0.00030 -0.00001 -0.00058
Yb12 -0.00026 0.00131 -0.00005
Yb13 0.00012 0.00017 -0.00005
Yb14 -0.00158 0.00111 0.00115
Yb15 0.00112 0.00021 0.00019
Yb16 0.00425 0.00221 -0.00373
Sm1 -0.00119 0.00065 0.00051
Sm2 0.00018 -0.00153 0.00108
Sm3 -0.00088 -0.00110 -0.00049
Sm4 -0.00080 -0.00076 -0.00023
Sm5 0.00137 0.00279 -0.00091
Sm6 0.00166 -0.00187 0.00102
Sm7 -0.00016 0.00013 -0.00030
Sm8 -0.00016 -0.00156 0.00109

Eu13 moved by -0.00424 -0.01439 -0.00001
Eu1 0.00028 0.00092 -0.00042
Eu2 -0.00033 -0.00058 -0.00069
Eu3 0.00112 0.00014 -0.00020
Eu4 0.00015 -0.00046 0.00033
Eu5 0.00026 0.00036 -0.00052
Eu6 0.00086 -0.00023 -0.00010
Eu7 -0.00081 -0.00107 -0.00016
Eu8 -0.00088 -0.00837 -0.00174
Eu9 0.00040 0.00052 -0.00027
Eu10 -0.00084 -0.00018 -0.00146
Eu11 -0.00008 -0.00253 0.00208
Eu12 -0.00320 -0.00231 0.00236
Eu13 0.00858 0.02995 0.00071
Eu14 0.00077 0.00160 -0.00050
Eu15 -0.00021 0.00061 0.00085
Eu16 -0.00071 -0.00035 -0.00072
Eu17 0.00014 0.00017 -0.00085
Eu18 -0.00019 0.00013 0.00003
Eu19 -0.00075 0.00109 -0.00005
Eu20 0.00060 0.00021 -0.00028
Eu21 0.00039 0.00063 0.00021
Eu22 0.00019 0.00015 -0.00034
Eu23 0.00073 0.00016 -0.00083
Eu24 -0.00123 -0.00019 -0.00249
Eu25 0.00065 0.00205 -0.00086
Eu26 0.00066 0.00011 0.00047
Eu27 0.00177 -0.00153 0.00039
Eu28 -0.00010 -0.00037 0.00074
Eu29 -0.00021 -0.00057 0.00073
Eu30 -0.00133 -0.00037 -0.00003
Yb1 0.00008 0.00050 0.00030
Yb2 -0.00034 -0.00161 0.00041
Yb3 -0.00027 -0.00169 0.00072
Yb4 0.00007 0.00006 -0.00022
Yb5 -0.00015 -0.00014 -0.00014
Yb6 0.00019 0.00001 0.00019
Yb7 -0.00065 -0.01227 -0.00273
Yb8 0.00002 -0.00011 -0.00007
Yb9 0.00100 -0.00031 -0.00088
Yb10 0.00000 -0.00013 0.00015
Yb11 -0.00049 0.00006 -0.00054
Yb12 -0.00068 -0.00008 -0.00028
Yb13 -0.00072 -0.00010 0.00013
Yb14 -0.00125 0.00118 0.00102
Yb15 0.00064 -0.00084 0.00022
Yb16 -0.00401 -0.00356 0.00351
Sm1 -0.00119 0.00061 -0.00007
Sm2 0.00000 -0.00183 0.00114
Sm3 -0.00056 -0.00024 0.00050
Sm4 -0.00030 -0.00036 -0.00062
Sm5 0.00147 0.00292 -0.00117
Sm6 0.00089 -0.00044 0.00135
Sm7 -0.00087 0.00002 -0.00024
Sm8 0.00025 -0.00132 0.00094

Eu13 moved by 0.00121 0.00362 0.01451
Eu1 0.00024 0.00175 0.00074
Eu2 -0.00029 -0.00035 -0.00038
Eu3 0.00136 0.00002 -0.00011
Eu4 0.00042 -0.00049 0.00039
Eu5 -0.00022 0.00079 -0.00147
Eu6 0.00051 -0.00044 -0.00020
Eu7 0.00013 -0.00029 0.00059
Eu8 0.00064 0.00379 0.00043
Eu9 0.00015 0.00054 -0.00054
Eu10 0.00311 0.00065 0.00917
Eu11 -0.00004 -0.00177 0.00188
Eu12 -0.00239 -0.00176 0.00204
Eu13 -0.00398 -0.00823 -0.03114
Eu14 0.00004 0.00040 -0.00009
Eu15 -0.00012 -0.00017 0.00053
Eu16 -0.00109 -0.00030 -0.00057
Eu17 0.00011 -0.00005 -0.00042
Eu18 -0.00040 0.00017 0.00050
Eu19 -0.00116 0.00074 -0.00049
Eu20 0.00090 0.00039 -0.00024
Eu21 0.00032 0.00050 0.00041
Eu22 0.00033 0.00088 -0.00035
Eu23 0.00065 0.00033 -0.00155
Eu24 0.00263 0.00102 0.00960
Eu25 0.00077 0.00098 -0.00098
Eu26 -0.00013 0.00021 0.00022
Eu27 0.00157 -0.00137 0.00042
Eu28 0.00065 -0.00006 0.00087
Eu29 -0.00011 -0.00052 0.00056
Eu30 -0.00105 -0.00004 0.00001
Yb1 -0.00031 -0.00063 -0.00106
Yb2 -0.00026 -0.00198 0.00044
Yb3 -0.00052 -0.00108 0.00106
Yb4 0.00040 -0.00007 0.00008
Yb5 -0.00002 -0.00028 -0.00015
Yb6 -0.00005 0.00022 0.00034
Yb7 0.00104 0.00671 0.00123
Yb8 0.00096 0.00104 0.00063
Yb9 0.00000 0.00109 0.00122
Yb10 0.00005 0.00012 0.00017
Yb11 -0.00033 -0.00010 -0.00051
Yb12 -0.00085 0.00124 0.00093
Yb13 -0.00028 0.00000 -0.00011
Yb14 -0.00128 0.00128 0.00091
Yb15 0.00092 -0.00023 0.00007
Yb16 -0.00343 -0.00249 0.00333
Sm1 -0.00151 0.00069 0.00036
Sm2 -0.00002 -0.00161 0.00100
Sm3 -0.00082 -0.00086 0.00007
Sm4 -0.00057 -0.00054 -0.00066
Sm5 0.00127 0.00295 -0.00093
Sm6 0.00180 -0.00139 0.00113
Sm7 -0.00007 -0.00003 -0.00046
Sm8 0.00016 -0.00139 0.00110

Eu13 moved by -0.00121 -0.00362 -0.01451
Eu1 0.00029 0.00084 -0.00089
Eu2 -0.00032 -0.00073 -0.00057
Eu3 0.00101 0.00033 -0.00040
Eu4 0.00031 -0.00015 0.00005
Eu5 0.00018 0.00041 0.00097
Eu6 0.00112 -0.00031 -0.00033
Eu7 -0.00060 -0.00057 -0.00039
Eu8 -0.00056 -0.00337 0.00011
Eu9 0.00014 0.00064 -0.00061
Eu10 -0.00386 -0.00151 -0.00960
Eu11 -0.00072 0.00092 -0.00124
Eu12 0.00361 0.00122 -0.00343
Eu13 0.00328 0.00785 0.03113
Eu14 -0.00006 0.00053 -0.00043
Eu15 0.00001 0.00016 0.00076
Eu16 -0.00129 -0.00060 0.00024
Eu17 0.00028 0.00013 -0.00095
Eu18 0.00022 0.00010 -0.00033
Eu19 -0.00055 0.00075 -0.00034
Eu20 0.00038 0.00028 -0.00044
Eu21 0.00045 0.00067 0.00010
Eu22 0.00071 0.00052 -0.00032
Eu23 0.00117 0.00003 -0.00039
Eu24 -0.00365 -0.00123 -0.00979
Eu25 0.00042 0.00144 -0.00072
Eu26 0.00054 0.00020 0.00056
Eu27 -0.00138 -0.00004 -0.00003
Eu28 -0.00037 -0.00049 0.00093
Eu29 -0.00013 -0.00045 0.00062
Eu30 -0.00110 -0.00008 -0.00003
Yb1 0.00014 0.00034 0.00049
Yb2 -0.00044 -0.00139 0.00003
Yb3 -0.00035 -0.00163 0.00076
Yb4 -0.00042 0.00005 -0.00022
Yb5 -0.00048 -0.00023 0.00001
Yb6 -0.00139 0.00070 -0.00030
Yb7 0.00018 -0.00610 -0.00126
Yb8 0.00010 0.00050 -0.00066
Yb9 0.00126 -0.00011 -0.00153
Yb10 0.00019 0.00009 0.00000
Yb11 -0.00046 0.00015 -0.00060
Yb12 -0.00014 0.00003 -0.00120
Yb13 -0.00032 0.00007 0.00019
Yb14 -0.00155 0.00102 0.00126
Yb15 0.00083 -0.00039 0.00033
Yb16 0.00365 0.00115 -0.00351
Sm1 -0.00086 0.00057 0.00007
Sm2 0.00021 -0.00175 0.00123
Sm3 -0.00062 -0.00048 -0.00005
Sm4 -0.00053 -0.00058 -0.00020
Sm5 0.00158 0.00275 -0.00116
Sm6 0.00075 -0.00092 0.00125
Sm7 -0.00095 0.00017 -0.00008
Sm8 -0.00006 -0.00148 0.00093

Eu14 moved by 0.01500 0.00002 0.00006
Eu1 0.00032 0.00124 0.00003
Eu2 -0.00039 -0.00055 -0.00068
Eu3 0.00134 0.00024 -0.00026
Eu4 0.00040 -0.00029 0.00027
Eu5 -0.00016 0.00033 -0.00044
Eu6 0.00089 -0.00030 -0.00041
Eu7 -0.00060 -0.00070 -0.00009
Eu8 0.00004 0.00122 0.00061
Eu9 0.00002 0.00052 -0.00074
Eu10 -0.00028 -0.00040 -0.00041
Eu11 0.00124 0.00036 0.00053
Eu12 0.00055 -0.00044 -0.00056
Eu13 -0.00056 -0.00097 0.00018
Eu14 -0.03510 0.00041 0.00089
Eu15 0.00027 -0.00031 0.00107
Eu16 -0.00122 -0.00028 -0.00018
Eu17 0.00023 -0.00009 -0.00080
Eu18 -0.00017 0.00035 0.00001
Eu19 0.00091 0.00078 0.00058
Eu20 -0.00015 0.00041 0.00013
Eu21 0.00018 0.00093 0.00024
Eu22 0.00723 -0.00275 0.00062
Eu23 0.00130 -0.00024 -0.00111
Eu24 -0.00053 0.00004 -0.00016
Eu25 0.00147 0.00130 -0.00146
Eu26 0.00046 0.00051 0.00020
Eu27 0.00016 -0.00045 0.00030
Eu28 0.00004 -0.00045 0.00100
Eu29 0.00550 0.00308 -0.00481
Eu30 -0.00071 0.00005 0.00283
Yb1 -0.00017 -0.00029 0.00011
Yb2 -0.00050 -0.00183 0.00050
Yb3 -0.00022 -0.00136 0.00062
Yb4 0.00024 -0.00022 0.00022
Yb5 -0.00041 0.00022 0.00013
Yb6 -0.00071 0.00070 -0.00019
Yb7 0.00696 0.00374 -0.00536
Yb8 0.00130 0.00051 0.00013
Yb9 0.00035 0.00019 -0.00008
Yb10 0.00043 0.00006 0.00008
Yb11 -0.00068 -0.00024 -0.00034
Yb12 -0.00071 0.00050 -0.00009
Yb13 0.00977 -0.00545 0.00206
Yb14 -0.00143 0.00115 0.00112
Yb15 0.00197 0.00009 0.00292
Yb16 0.00020 0.00084 0.00006
Sm1 -0.00179 0.00085 -0.00074
Sm2 0.00008 -0.00169 0.00093
Sm3 -0.00057 -0.00057 0.00049
Sm4 0.00103 -0.00114 -0.00122
Sm5 0.00138 0.00284 -0.00159
Sm6 0.00082 -0.00135 0.00147
Sm7 -0.00042 -0.00014 -0.00005
Sm8 0.00020 -0.00101 0.00142

Eu14 moved by -0.01500 -0.00002 -0.00006
Eu1 0.00022 0.00133 -0.00018
Eu2 -0.00022 -0.00054 -0.00027
Eu3 0.00104 0.00013 -0.00025
Eu4 0.00033 -0.00036 0.00018
Eu5 0.00010 0.00084 -0.00008
Eu6 0.00076 -0.00045 -0.00012
Eu7 0.00012 -0.00017 0.00027
Eu8 0.00002 -0.00079 -0.00009
Eu9 0.00027 0.00066 -0.00040
Eu10 -0.00055 -0.00047 -0.00019
Eu11 -0.00206 -0.00124 0.00006
Eu12 0.00067 -0.00007 -0.00084
Eu13 -0.00010 0.00054 -0.00034
Eu14 0.03502 0.00052 -0.00139
Eu15 -0.00038 0.00029 0.00025
Eu16 -0.00117 -0.00060 -0.00017
Eu17 0.00017 0.00017 -0.00058
Eu18 -0.00001 -0.00007 0.00017
Eu19 -0.00254 0.00076 -0.00137
Eu20 0.00140 0.00026 -0.00080
Eu21 0.00058 0.00024 0.00025
Eu22 -0.00632 0.00426 -0.00130
Eu23 0.00050 0.00059 -0.00081
Eu24 -0.00041 -0.00025 0.00019
Eu25 -0.00027 0.00110 -0.00028
Eu26 -0.00006 -0.00010 0.00058
Eu27 0.00006 -0.00099 0.00008
Eu28 0.00023 -0.00010 0.00080
Eu29 -0.00568 -0.00400 0.00591
Eu30 -0.00144 -0.00016 -0.00284
Yb1 0.00001 0.00001 -0.00066
Yb2 -0.00021 -0.00155 -0.00004
Yb3 -0.00065 -0.00134 0.00121
Yb4 -0.00025 0.00020 -0.00035
Yb5 -0.00010 -0.00071 -0.00027
Yb6 -0.00074 0.00023 0.00025
Yb7 -0.00581 -0.00322 0.00545
Yb8 -0.00026 0.00105 -0.00016
Yb9 0.00087 0.00084 -0.00019
Yb10 -0.00020 0.00014 0.00010
Yb11 -0.00013 0.00029 -0.00078
Yb12 -0.00023 0.00073 -0.00023
Yb13 -0.01014 0.00536 -0.00192
Yb14 -0.00140 0.00115 0.00104
Yb15 -0.00022 -0.00072 -0.00253
Yb16 0.00001 -0.00216 -0.00020
Sm1 -0.00061 0.00041 0.00115
Sm2 0.00011 -0.00166 0.00129
Sm3 -0.00085 -0.00077 -0.00045
Sm4 -0.00210 0.00003 0.00033
Sm5 0.00145 0.00286 -0.00051
Sm6 0.00174 -0.00093 0.00090
Sm7 -0.00063 0.00029 -0.00049
Sm8 -0.00010 -0.00186 0.00060

Eu14 moved by 0.00424 0.01439 0.00001
Eu1 0.00015 0.00133 0.00001
Eu2 -0.00017 -0.00053 -0.00032
Eu3 0.00129 0.00032 -0.00026
Eu4 0.00064 -0.00026 0.00035
Eu5 -0.00029 -0.00003 -0.00069
Eu6 0.00080 -0.00041 -0.00023
Eu7 -0.00049 -0.00081 0.00011
Eu8 0.00051 0.00918 0.00256
Eu9 0.00001 0.00007 -0.00074
Eu10 -0.00040 -0.00025 -0.00041
Eu11 0.00019 0.00080 0.00053
Eu12 0.00049 0.00011 -0.00047
Eu13 -0.00087 -0.00143 0.00022
Eu14 -0.00994 -0.03408 0.00076
Eu15 -0.00037 0.00122 -0.00033
Eu16 -0.00131 -0.00089 -0.00038
Eu17 0.00017 0.00052 -0.00060
Eu18 0.00015 0.00024 -0.00001
Eu19 0.00016 0.00155 0.00018
Eu20 0.00042 0.00008 -0.00008
Eu21 0.00064 0.00060 0.00025
Eu22 -0.00091 0.00143 -0.00049
Eu23 0.00067 0.00024 -0.00088
Eu24 -0.00012 0.00070 0.00004
Eu25 0.00042 0.00212 -0.00037
Eu26 0.00058 0.00029 0.00013
Eu27 0.00033 -0.00008 0.00012
Eu28 0.00010 -0.00025 0.00082
Eu29 0.00544 0.00207 -0.00459
Eu30 -0.00061 0.00023 0.00156
Yb1 -0.00013 -0.00024 -0.00014
Yb2 -0.00033 -0.00167 0.00029
Yb3 -0.00047 -0.00146 0.00078
Yb4 -0.00008 0.00000 -0.00009
Yb5 -0.00006 -0.00090 0.00000
Yb6 -0.00028 0.00059 -0.00011
Yb7 0.00573 0.00339 -0.00417
Yb8 0.00021 0.00280 -0.00099
Yb9 -0.00006 -0.00056 -0.00004
Yb10 0.00012 0.00027 0.00001
Yb11 -0.00072 -0.00013 -0.00043
Yb12 -0.00067 0.00053 0.00001
Yb13 -0.00227 0.00103 -0.00028
Yb14 -0.00143 0.00118 0.00108
Yb15 0.00172 -0.00010 0.00233
Yb16 0.00129 0.01201 0.00259
Sm1 -0.00124 0.00073 0.00017
Sm2 0.00008 -0.00167 0.00093
Sm3 -0.00061 -0.00059 0.00075
Sm4 -0.00047 0.00033 -0.00047
Sm5 0.00134 0.00307 -0.00121
Sm6 0.00081 -0.00142 0.00147
Sm7 -0.00053 0.00020 -0.00045
Sm8 0.00016 -0.00149 0.00116

Eu14 moved by -0.00424 -0.01439 -0.00001
Eu1 0.00038 0.00123 -0.00017
Eu2 -0.00044 -0.00055 -0.00063
Eu3 0.00108 0.00005 -0.00026
Eu4 0.00008 -0.00038 0.00009
Eu5 0.00026 0.00121 0.00019
Eu6 0.00084 -0.00033 -0.00032
Eu7 0.00002 -0.00006 0.00008
Eu8 -0.00044 -0.00852 -0.00196
Eu9 0.00028 0.00111 -0.00040
Eu10 -0.00043 -0.00063 -0.00018
Eu11 -0.00097 -0.00164 0.00006
Eu12 0.00072 -0.00062 -0.00094
Eu13 0.00024 0.00102 -0.00039
Eu14 0.00989 0.03505 -0.00126
Eu15 0.00023 -0.00121 0.00158
Eu16 -0.00106 0.00002 0.00004
Eu17 0.00022 -0.00043 -0.00077
Eu18 -0.00033 0.00002 0.00019
Eu19 -0.00183 -0.00004 -0.00100
Eu20 0.00085 0.00059 -0.00060
Eu21 0.00011 0.00057 0.00026
Eu22 0.00198 -0.00001 -0.00017
Eu23 0.00114 0.00012 -0.00105
Eu24 -0.00081 -0.00089 0.00000
Eu25 0.00078 0.00028 -0.00137
Eu26 -0.00018 0.00011 0.00066
Eu27 -0.00010 -0.00136 0.00027
Eu28 0.00017 -0.00030 0.00098
Eu29 -0.00561 -0.00304 0.00572
Eu30 -0.00153 -0.00035 -0.00154
Yb1 -0.00003 -0.00004 -0.00042
Yb2 -0.00038 -0.00171 0.00018
Yb3 -0.00040 -0.00125 0.00104
Yb4 0.00007 -0.00001 -0.00004
Yb5 -0.00046 0.00041 -0.00014
Yb6 -0.00117 0.00034 0.00018
Yb7 -0.00456 -0.00282 0.00422
Yb8 0.00086 -0.00133 0.00103
Yb9 0.00127 0.00158 -0.00022
Yb10 0.00010 -0.00006 0.00016
Yb11 -0.00008 0.00019 -0.00070
Yb12 -0.00027 0.00070 -0.00034
Yb13 0.00165 -0.00095 0.00035
Yb14 -0.00140 0.00112 0.00108
Yb15 0.00002 -0.00052 -0.00196
Yb16 -0.00111 -0.01370 -0.00284
Sm1 -0.00115 0.00053 0.00026
Sm2 0.00010 -0.00167 0.00128
Sm3 -0.00083 -0.00076 -0.00072
Sm4 -0.00062 -0.00140 -0.00036
Sm5 0.00150 0.00263 -0.00088
Sm6 0.00174 -0.00088 0.00091
Sm7 -0.00052 -0.00005 -0.00009
Sm8 -0.00006 -0.00139 0.00087

Eu14 moved by 0.00121 0.00362 0.01451
Eu1 0.00011 0.00139 -0.00002
Eu2 -0.00029 -0.00041 -0.00026
Eu3 0.00139 0.00026 -0.00013
Eu4 0.00060 -0.00026 0.00075
Eu5 -0.00039 0.00037 -0.00096
Eu6 0.00077 -0.00038 -0.00032
Eu7 -0.00052 -0.00062 0.00013
Eu8 0.00019 0.00413 0.00114
Eu9 0.00006 0.00003 -0.00106
Eu10 -0.00047 -0.00046 -0.00056
Eu11 0.00032 0.00044 0.00089
Eu12 0.00064 0.00015 -0.00055
Eu13 -0.00021 -0.00037 0.00010
Eu14 -0.00163 -0.00756 -0.03440
Eu15 0.00002 -0.00043 0.00162
Eu16 -0.00119 -0.00075 -0.00012
Eu17 0.00037 0.00042 -0.00055
Eu18 -0.00027 0.00009 0.00039
Eu19 -0.00067 0.00084 0.00057
Eu20 0.00097 0.00015 -0.00030
Eu21 0.00049 0.00045 -0.00001
Eu22 0.00081 0.00067 -0.00036
Eu23 0.00076 0.00028 -0.00108
Eu24 -0.00040 0.00025 -0.00024
Eu25 0.00024 0.00156 0.00016
Eu26 0.00023 0.00020 0.00033
Eu27 0.00027 -0.00046 0.00015
Eu28 0.00032 -0.00031 0.00089
Eu29 -0.00432 -0.00322 0.00326
Eu30 0.00168 0.00114 0.00944
Yb1 0.00017 0.00004 -0.00121
Yb2 -0.00001 -0.00174 0.00033
Yb3 -0.00086 -0.00144 0.00111
Yb4 0.00021 -0.00006 -0.00005
Yb5 -0.00012 -0.00052 -0.00012
Yb6 -0.00086 0.00049 0.00005
Yb7 -0.00339 -0.00162 0.00361
Yb8 0.00077 0.00006 0.00159
Yb9 0.00058 0.00044 -0.00020
Yb10 -0.00018 0.00026 0.00018
Yb11 -0.00037 0.00021 -0.00081
Yb12 -0.00024 0.00078 -0.00019
Yb13 0.00074 -0.00054 0.00020
Yb14 -0.00150 0.00118 0.00109
Yb15 0.00453 0.00070 0.01145
Yb16 0.00067 0.00534 0.00152
Sm1 -0.00177 0.00091 -0.00047
Sm2 0.00008 -0.00166 0.00107
Sm3 -0.00039 -0.00056 -0.00049
Sm4 -0.00151 0.00025 0.00133
Sm5 0.00120 0.00280 -0.00100
Sm6 0.00189 -0.00144 0.00110
Sm7 -0.00037 -0.00016 -0.00056
Sm8 0.00065 -0.00130 0.00153

Eu14 moved by -0.00121 -0.00362 -0.01451
Eu1 0.00042 0.00115 -0.00013
Eu2 -0.00033 -0.00068 -0.00070
Eu3 0.00097 0.00010 -0.00039
Eu4 0.00013 -0.00039 -0.00031
Eu5 0.00036 0.00082 0.00047
Eu6 0.00088 -0.00036 -0.00022
Eu7 0.00006 -0.00026 0.00005
Eu8 -0.00011 -0.00364 -0.00059
Eu9 0.00022 0.00115 -0.00010
Eu10 -0.00036 -0.00041 -0.00003
Eu11 -0.00108 -0.00129 -0.00026
Eu12 0.00058 -0.00066 -0.00086
Eu13 -0.00044 -0.00008 -0.00026
Eu14 0.00155 0.00852 0.03381
Eu15 -0.00015 0.00042 -0.00033
Eu16 -0.00119 -0.00012 -0.00022
Eu17 0.00002 -0.00034 -0.00082
Eu18 0.00009 0.00017 -0.00021
Eu19 -0.00105 0.00065 -0.00141
Eu20 0.00030 0.00052 -0.00039
Eu21 0.00027 0.00073 0.00051
Eu22 0.00026 0.00073 -0.00034
Eu23 0.00105 0.00007 -0.00085
Eu24 -0.00052 -0.00044 0.00029
Eu25 0.00093 0.00088 -0.00186
Eu26 0.00018 0.00022 0.00046
Eu27 -0.00006 -0.00097 0.00024
Eu28 -0.00005 -0.00022 0.00090
Eu29 0.00411 0.00229 -0.00206
Eu30 -0.00392 -0.00128 -0.00966
Yb1 -0.00033 -0.00032 0.00062
Yb2 -0.00069 -0.00164 0.00013
Yb3 -0.00002 -0.00127 0.00071
Yb4 -0.00022 0.00006 -0.00007
Yb5 -0.00039 0.00001 -0.00002
Yb6 -0.00058 0.00044 0.00002
Yb7 0.00458 0.00217 -0.00361
Yb8 0.00027 0.00146 -0.00160
Yb9 0.00064 0.00060 -0.00006
Yb10 0.00041 -0.00005 -0.00001
Yb11 -0.00043 -0.00015 -0.00031
Yb12 -0.00070 0.00045 -0.00013
Yb13 -0.00138 0.00063 -0.00011
Yb14 -0.00133 0.00111 0.00107
Yb15 -0.00266 -0.00130 -0.01075
Yb16 -0.00049 -0.00675 -0.00167
Sm1 -0.00063 0.00034 0.00089
Sm2 0.00011 -0.00168 0.00115
Sm3 -0.00106 -0.00078 0.00054
Sm4 0.00050 -0.00140 -0.00226
Sm5 0.00165 0.00290 -0.00109
Sm6 0.00065 -0.00085 0.00127
Sm7 -0.00068 0.00031 0.00003
Sm8 -0.00056 -0.00158 0.00050

Eu15 moved by 0.01500 0.00002 0.00006
Eu1 0.00044 0.00121 -0.00031
Eu2 -0.00057 -0.00066 -0.00040
Eu3 0.00134 -0.00009 -0.00007
Eu4 0.00033 -0.00053 -0.00013
Eu5 0.00011 0.00083 -0.00008
Eu6 -0.00001 0.00006 -0.00077
Eu7 0.00046 -0.00040 0.00014
Eu8 0.00031 0.00063 0.00259
Eu9 0.00000 0.00074 -0.00058
Eu10 -0.00058 -0.00060 -0.00006
Eu11 -0.00036 -0.00097 0.00064
Eu12 0.00066 -0.00020 -0.00094
Eu13 -0.00050 -0.00001 -0.00018
Eu14 0.00032 0.00007 -0.00010
Eu15 -0.02948 0.00132 -0.00090
Eu16 -0.00069 -0.00023 0.00296
Eu17 0.00020 0.00035 -0.00082
Eu18 0.00474 0.00284 -0.00425
Eu19 -0.00134 0.00096 -0.00132
Eu20 0.00057 0.00056 -0.00065
Eu21 0.00127 0.00140 0.00072
Eu22 0.00515 0.00301 -0.00440
Eu23 0.00020 0.00050 -0.00086
Eu24 -0.00062 0.00042 0.00035
Eu25 0.00037 0.00114 -0.00059
Eu26 -0.00068 0.00004 0.00100
Eu27 0.00003 -0.00074 0.00052
Eu28 0.00021 -0.00049 0.00104
Eu29 0.01038 -0.00625 0.00274
Eu30 -0.00118 0.00131 0.00027
Yb1 -0.00010 0.00004 -0.00017
Yb2 -0.00045 -0.00158 0.00011
Yb3 -0.00045 -0.00140 0.00075
Yb4 0.00889 -0.00463 0.00148
Yb5 0.00015 -0.00032 -0.00034
Yb6 -0.00068 0.00039 -0.00002
Yb7 0.00090 0.00025 0.00004
Yb8 0.00055 0.00069 -0.00009
Yb9 0.00156 0.00062 -0.00009
Yb10 0.00020 0.00015 -0.00011
Yb11 -0.00103 -0.00004 -0.00030
Yb12 -0.00052 0.00058 0.00001
Yb13 -0.00027 -0.00005 0.00038
Yb14 -0.00141 0.00129 0.00145
Yb15 0.00085 -0.00044 0.00016
Yb16 0.00002 -0.00053 -0.00008
Sm1 -0.00138 0.00094 0.00018
Sm2 0.00007 -0.00175 0.00064
Sm3 0.00043 -0.00064 -0.00009
Sm4 -0.00090 0.00025 -0.00027
Sm5 0.00145 0.00281 -0.00124
Sm6 0.00113 -0.00134 0.00121
Sm7 -0.00032 0.00004 0.00000
Sm8 0.00007 -0.00156 0.00078

Eu15 moved by -0.01500 -0.00002 -0.00006
Eu1 0.00009 0.00129 0.00018
Eu2 -0.00005 -0.00043 -0.00056
Eu3 0.00103 0.00046 -0.00046
Eu4 0.00039 -0.00011 0.00057
Eu5 -0.00015 0.00033 -0.00044
Eu6 0.00168 -0.00081 0.00024
Eu7 -0.00093 -0.00048 0.00002
Eu8 -0.00024 -0.00019 -0.00205
Eu9 0.00029 0.00045 -0.00055
Eu10 -0.00025 -0.00028 -0.00052
Eu11 -0.00041 0.00016 -0.00004
Eu12 0.00056 -0.00030 -0.00047
Eu13 -0.00014 -0.00044 0.00002
Eu14 -0.00034 0.00088 -0.00043
Eu15 0.02931 -0.00128 0.00218
Eu16 -0.00164 -0.00062 -0.00323
Eu17 0.00020 -0.00028 -0.00056
Eu18 -0.00488 -0.00253 0.00435
Eu19 -0.00037 0.00053 0.00047
Eu20 0.00071 0.00012 -0.00003
Eu21 -0.00053 -0.00024 -0.00020
Eu22 -0.00416 -0.00160 0.00375
Eu23 0.00161 -0.00017 -0.00108
Eu24 -0.00035 -0.00069 -0.00035
Eu25 0.00082 0.00128 -0.00114
Eu26 0.00110 0.00036 -0.00023
Eu27 0.00020 -0.00070 -0.00014
Eu28 0.00006 -0.00005 0.00078
Eu29 -0.01041 0.00513 -0.00151
Eu30 -0.00097 -0.00137 -0.00028
Yb1 -0.00005 -0.00032 -0.00040
Yb2 -0.00026 -0.00179 0.00037
Yb3 -0.00042 -0.00131 0.00108
Yb4 -0.00909 0.00474 -0.00165
Yb5 -0.00066 -0.00020 0.00019
Yb6 -0.00077 0.00055 0.00009
Yb7 0.00031 0.00031 -0.00005
Yb8 0.00050 0.00084 0.00008
Yb9 -0.00026 0.00047 -0.00015
Yb10 0.00001 0.00005 0.00028
Yb11 0.00021 0.00010 -0.00081
Yb12 -0.00042 0.00065 -0.00034
Yb13 -0.00032 0.00012 -0.00030
Yb14 -0.00144 0.00101 0.00070
Yb15 0.00091 -0.00018 0.00024
Yb16 0.00017 -0.00084 -0.00008
Sm1 -0.00101 0.00032 0.00024
Sm2 0.00011 -0.00159 0.00157
Sm3 -0.00183 -0.00072 0.00008
Sm4 -0.00018 -0.00134 -0.00056
Sm5 0.00138 0.00289 -0.00083
Sm6 0.00143 -0.00095 0.00119
Sm7 -0.00072 0.00010 -0.00054
Sm8 0.00004 -0.00132 0.00126

Eu15 moved by 0.00424 0.01439 0.00001
Eu1 0.00034 0.00170 -0.00088
Eu2 -0.00047 -0.00031 -0.00057
Eu3 0.00104 0.00006 -0.00013
Eu4 0.00006 -0.00098 0.00012
Eu5 -0.00037 -0.00003 -0.00065
Eu6 0.00113 -0.00012 -0.00021
Eu7 -0.00038 0.00016 0.00033
Eu8 0.00068 0.00033 0.00178
Eu9 0.00025 0.00081 -0.00051
Eu10 -0.00073 -0.00057 0.00015
Eu11 -0.00039 -0.00064 0.00058
Eu12 0.00095 -0.00021 -0.00065
Eu13 -0.00066 -0.00069 -0.00012
Eu14 -0.00020 0.00163 -0.00092
Eu15 -0.00708 -0.02808 0.00024
Eu16 -0.00061 -0.00051 0.00158
Eu17 0.00046 0.00018 -0.00095
Eu18 0.00408 0.00194 -0.00334
Eu19 -0.00079 0.00097 -0.00048
Eu20 0.00112 0.00044 -0.00031
Eu21 0.00084 0.00162 0.00082
Eu22 0.00376 0.00221 -0.00323
Eu23 0.00060 -0.00046 -0.00103
Eu24 0.00034 0.00973 0.00223
Eu25 0.00033 0.00109 -0.00083
Eu26 0.00037 -0.00018 0.00091
Eu27 0.00004 -0.00095 0.00039
Eu28 0.00017 -0.00008 0.00085
Eu29 -0.00255 -0.00068 0.00032
Eu30 0.00000 0.01080 0.00237
Yb1 0.00035 0.00015 -0.00027
Yb2 -0.00036 -0.00117 0.00022
Yb3 -0.00042 -0.00135 0.00093
Yb4 -0.00165 0.00087 -0.00057
Yb5 -0.00035 0.00000 -0.00015
Yb6 -0.00065 0.00064 0.00009
Yb7 0.00087 0.00047 -0.00014
Yb8 0.00056 0.00079 -0.00022
Yb9 0.00100 0.00121 -0.00011
Yb10 -0.00004 -0.00014 0.00021
Yb11 -0.00066 -0.00007 -0.00059
Yb12 -0.00042 0.00038 -0.00050
Yb13 -0.00054 -0.00009 0.00016
Yb14 -0.00146 0.00111 0.00115
Yb15 0.00088 -0.00052 -0.00002
Yb16 0.00036 -0.00009 0.00002
Sm1 -0.00146 0.00073 0.00034
Sm2 -0.00012 -0.00164 0.00095
Sm3 -0.00063 0.00018 0.00009
Sm4 -0.00031 -0.00115 -0.00043
Sm5 0.00138 0.00283 -0.00097
Sm6 0.00127 -0.00121 0.00121
Sm7 -0.00040 -0.00001 -0.00034
Sm8 0.00028 -0.00109 0.00107

Eu15 moved by -0.00424 -0.01439 -0.00001
Eu1 0.00018 0.00086 0.00072
Eu2 -0.00014 -0.00077 -0.00039
Eu3 0.00133 0.00031 -0.00039
Eu4 0.00067 0.00035 0.00035
Eu5 0.00032 0.00120 0.00012
Eu6 0.00052 -0.00063 -0.00031
Eu7 -0.00008 -0.00106 -0.00017
Eu8 -0.00062 0.00014 -0.00126
Eu9 0.00004 0.00039 -0.00064
Eu10 -0.00011 -0.00030 -0.00073
Eu11 -0.00038 -0.00017 0.00003
Eu12 0.00028 -0.00032 -0.00074
Eu13 0.00001 0.00024 -0.00005
Eu14 0.00018 -0.00072 0.00043
Eu15 0.00697 0.02810 0.00103
Eu16 -0.00176 -0.00037 -0.00186
Eu17 -0.00006 -0.00011 -0.00043
Eu18 -0.00424 -0.00165 0.00347
Eu19 -0.00093 0.00052 -0.00035
Eu20 0.00015 0.00021 -0.00036
Eu21 -0.00010 -0.00043 -0.00034
Eu22 -0.00276 -0.00080 0.00259
Eu23 0.00121 0.00082 -0.00090
Eu24 -0.00127 -0.00970 -0.00213
Eu25 0.00086 0.00132 -0.00090
Eu26 0.00005 0.00058 -0.00012
Eu27 0.00017 -0.00049 -0.00001
Eu28 0.00010 -0.00046 0.00095
Eu29 0.00229 -0.00029 0.00086
Eu30 -0.00219 -0.01114 -0.00246
Yb1 -0.00051 -0.00043 -0.00029
Yb2 -0.00034 -0.00221 0.00024
Yb3 -0.00045 -0.00136 0.00090
Yb4 0.00167 -0.00090 0.00044
Yb5 -0.00016 -0.00051 0.00001
Yb6 -0.00079 0.00029 -0.00002
Yb7 0.00034 0.00010 0.00013
Yb8 0.00048 0.00074 0.00021
Yb9 0.00026 -0.00014 -0.00012
Yb10 0.00027 0.00034 -0.00003
Yb11 -0.00013 0.00013 -0.00053
Yb12 -0.00052 0.00085 0.00017
Yb13 -0.00005 0.00016 -0.00007
Yb14 -0.00138 0.00118 0.00102
Yb15 0.00088 -0.00010 0.00043
Yb16 -0.00016 -0.00128 -0.00018
Sm1 -0.00092 0.00054 0.00007
Sm2 0.00031 -0.00171 0.00127
Sm3 -0.00076 -0.00154 -0.00007
Sm4 -0.00080 0.00007 -0.00042
Sm5 0.00146 0.00288 -0.00111
Sm6 0.00127 -0.00109 0.00119
Sm7 -0.00065 0.00016 -0.00020
Sm8 -0.00018 -0.00179 0.00095

Eu15 moved by 0.00121 0.00362 0.01451
Eu1 0.00037 0.00104 0.00068
Eu2 -0.00016 -0.00027 -0.00045
Eu3 0.00161 -0.00012 -0.00024
Eu4 0.00008 -0.00097 -0.00047
Eu5 0.00009 0.00067 -0.00027
Eu6 0.00051 -0.00026 -0.00066
Eu7 -0.00073 0.00003 0.00090
Eu8 0.00287 0.00138 0.00908
Eu9 0.00015 0.00073 -0.00014
Eu10 -0.00061 -0.00041 -0.00085
Eu11 -0.00009 -0.00054 0.00043
Eu12 0.00101 -0.00016 0.00014
Eu13 -0.00075 -0.00045 -0.00017
Eu14 0.00033 -0.00032 0.00079
Eu15 -0.00352 -0.00703 -0.02762
Eu16 0.00162 0.00082 0.00931
Eu17 0.00002 0.00000 -0.00073
Eu18 -0.00348 -0.00160 0.00282
Eu19 -0.00127 0.00096 -0.00081
Eu20 0.00066 0.00040 -0.00050
Eu21 0.00044 0.00109 0.00105
Eu22 -0.00239 -0.00108 0.00194
Eu23 0.00059 0.00015 -0.00093
Eu24 -0.00006 0.00449 0.00030
Eu25 0.00064 0.00138 -0.00099
Eu26 0.00063 0.00032 0.00027
Eu27 0.00048 -0.00065 0.00026
Eu28 0.00024 -0.00038 0.00090
Eu29 0.00147 -0.00140 -0.00016
Eu30 -0.00033 0.00505 0.00084
Yb1 -0.00006 -0.00013 -0.00014
Yb2 -0.00038 -0.00153 0.00015
Yb3 -0.00050 -0.00146 0.00108
Yb4 0.00134 -0.00074 -0.00043
Yb5 -0.00042 -0.00024 -0.00009
Yb6 -0.00072 0.00056 0.00000
Yb7 0.00042 0.00043 -0.00005
Yb8 0.00045 0.00062 0.00006
Yb9 0.00079 0.00065 0.00060
Yb10 -0.00017 -0.00001 0.00024
Yb11 -0.00014 0.00004 -0.00049
Yb12 -0.00042 0.00037 -0.00021
Yb13 -0.00010 -0.00016 0.00004
Yb14 -0.00106 0.00123 0.00105
Yb15 0.00093 -0.00047 0.00027
Yb16 0.00016 -0.00059 -0.00005
Sm1 -0.00128 0.00095 0.00035
Sm2 -0.00023 -0.00205 0.00161
Sm3 -0.00154 -0.00008 0.00080
Sm4 -0.00047 -0.00083 -0.00038
Sm5 0.00136 0.00302 -0.00126
Sm6 0.00159 -0.00128 0.00120
Sm7 -0.00017 0.00015 -0.00044
Sm8 0.00001 -0.00137 0.00134

Eu15 moved by -0.00121 -0.00362 -0.01451
Eu1 0.00016 0.00152 -0.00083
Eu2 -0.00046 -0.00081 -0.00048
Eu3 0.00075 0.00049 -0.00028
Eu4 0.00064 0.00033 0.00092
Eu5 -0.00014 0.00049 -0.00024
Eu6 0.00113 -0.00048 0.00014
Eu7 0.00023 -0.00087 -0.00071
Eu8 -0.00270 -0.00091 -0.00831
Eu9 0.00014 0.00047 -0.00099
Eu10 -0.00022 -0.00046 0.00027
Eu11 -0.00068 -0.00028 0.00018
Eu12 0.00021 -0.00036 -0.00155
Eu13 0.00009 -0.00001 -0.00001
Eu14 -0.00037 0.00125 -0.00131
Eu15 0.00334 0.00705 0.02889
Eu16 -0.00401 -0.00172 -0.00985
Eu17 0.00038 0.00009 -0.00065
Eu18 0.00329 0.00189 -0.00265
Eu19 -0.00045 0.00053 -0.00004
Eu20 0.00063 0.00026 -0.00019
Eu21 0.00034 0.00008 -0.00053
Eu22 0.00342 0.00248 -0.00262
Eu23 0.00121 0.00020 -0.00100
Eu24 -0.00087 -0.00467 -0.00026
Eu25 0.00055 0.00103 -0.00075
Eu26 -0.00022 0.00009 0.00051
Eu27 -0.00026 -0.00078 0.00013
Eu28 0.00003 -0.00016 0.00090
Eu29 -0.00172 0.00043 0.00134
Eu30 -0.00184 -0.00516 -0.00085
Yb1 -0.00009 -0.00015 -0.00042
Yb2 -0.00033 -0.00184 0.00032
Yb3 -0.00038 -0.00126 0.00074
Yb4 -0.00131 0.00072 0.00032
Yb5 -0.00009 -0.00027 -0.00005
Yb6 -0.00073 0.00037 0.00007
Yb7 0.00079 0.00013 0.00005
Yb8 0.00060 0.00091 -0.00007
Yb9 0.00045 0.00040 -0.00085
Yb10 0.00039 0.00021 -0.00007
Yb11 -0.00065 0.00002 -0.00063
Yb12 -0.00053 0.00086 -0.00012
Yb13 -0.00050 0.00023 0.00004
Yb14 -0.00176 0.00107 0.00111
Yb15 0.00083 -0.00015 0.00014
Yb16 0.00003 -0.00078 -0.00011
Sm1 -0.00110 0.00031 0.00008
Sm2 0.00042 -0.00131 0.00061
Sm3 0.00018 -0.00131 -0.00086
Sm4 -0.00062 -0.00028 -0.00047
Sm5 0.00147 0.00269 -0.00081
Sm6 0.00095 -0.00101 0.00119
Sm7 -0.00087 -0.00001 -0.00009
Sm8 0.00008 -0.00151 0.00068

Eu16 moved by 0.01500 0.00002 0.00006
Eu1 0.00007 0.00188 0.00001
Eu2 -0.00111 -0.00014 -0.00057
Eu3 0.00069 0.00019 -0.00031
Eu4 -0.00021 0.00110 0.00090
Eu5 -0.00027 0.00085 -0.00022
Eu6 0.00698 -0.00321 0.00098
Eu7 -0.00013 -0.00014 -0.00006
Eu8 -0.00005 0.00050 -0.00001
Eu9 0.00105 -0.00035 -0.00161
Eu10 0.00391 0.00281 -0.00420
Eu11 -0.00055 0.00002 0.00020
Eu12 0.00135 -0.00009 0.00213
Eu13 -0.00062 -0.00062 0.00016
Eu14 -0.00004 0.00034 -0.00022
Eu15 0.00040 0.00045 0.00341
Eu16 -0.02587 -0.00147 -0.00068
Eu17 0.00049 -0.00008 -0.00104
Eu18 0.00189 0.00150 0.00086
Eu19 -0.00047 0.00099 -0.00007
Eu20 0.00071 0.00001 -0.00031
Eu21 0.00467 0.00274 -0.00322
Eu22 0.00016 0.00024 -0.00017
Eu23 0.00054 0.00028 -0.00053
Eu24 -0.00036 -0.00060 -0.00040
Eu25 0.00064 0.00132 -0.00133
Eu26 0.00018 0.00027 0.00023
Eu27 0.00021 -0.00101 -0.00006
Eu28 0.00027 0.00005 0.00051
Eu29 -0.00084 -0.00043 -0.00004
Eu30 -0.00094 -0.00011 0.00013
Yb1 -0.00009 -0.00049 -0.00018
Yb2 -0.00053 -0.00177 0.00022
Yb3 -0.00036 -0.00129 0.00111
Yb4 0.00093 -0.00003 -0.00045
Yb5 -0.00021 0.00001 0.00001
Yb6 -0.00084 0.00029 0.00008
Yb7 0.00068 0.00050 0.00021
Yb8 0.00052 0.00058 0.00021
Yb9 0.00046 0.00057 0.00031
Yb10 -0.00024 0.00003 0.00029
Yb11 -0.00011 0.00004 -0.00036
Yb12 0.00031 0.00029 0.00010
Yb13 -0.00042 0.00013 -0.00006
Yb14 -0.00052 0.00096 0.00100
Yb15 0.00090 -0.00063 -0.00005
Yb16 0.00019 -0.00071 -0.00022
Sm1 -0.00124 0.00068 0.00045
Sm2 -0.00040 -0.00164 0.00158
Sm3 0.00605 -0.00493 0.00144
Sm4 -0.00026 -0.00088 0.00008
Sm5 0.00147 0.00353 -0.00117
Sm6 0.00128 -0.00112 0.00088
Sm7 -0.00077 0.00016 -0.00038
Sm8 0.00023 -0.00160 0.00042

Eu16 moved by -0.01500 -0.00002 -0.00006
Eu1 0.00044 0.00065 -0.00019
Eu2 0.00049 -0.00095 -0.00037
Eu3 0.00170 0.00017 -0.00019
Eu4 0.00099 -0.00173 -0.00045
Eu5 0.00022 0.00033 -0.00029
Eu6 -0.00545 0.00253 -0.00153
Eu7 -0.00035 -0.00071 0.00024
Eu8 0.00014 -0.00005 0.00057
Eu9 -0.00080 0.00156 0.00048
Eu10 -0.00471 -0.00368 0.00352
Eu11 -0.00023 -0.00087 0.00042
Eu12 -0.00006 -0.00040 -0.00351
Eu13 -0.00004 0.00019 -0.00031
Eu14 0.00002 0.00058 -0.00028
Eu15 -0.00055 -0.00048 -0.00219
Eu16 0.02344 0.00057 0.00034
Eu17 -0.00010 0.00015 -0.00032
Eu18 -0.00207 -0.00119 -0.00067
Eu19 -0.00124 0.00052 -0.00076
Eu20 0.00056 0.00065 -0.00038
Eu21 -0.00397 -0.00158 0.00379
Eu22 0.00087 0.00118 -0.00051
Eu23 0.00127 0.00009 -0.00140
Eu24 -0.00058 0.00040 0.00044
Eu25 0.00055 0.00108 -0.00040
Eu26 0.00022 0.00015 0.00054
Eu27 0.00001 -0.00043 0.00045
Eu28 0.00000 -0.00061 0.00129
Eu29 0.00061 -0.00056 0.00122
Eu30 -0.00126 0.00006 -0.00018
Yb1 -0.00007 0.00018 -0.00039
Yb2 -0.00017 -0.00161 0.00025
Yb3 -0.00052 -0.00140 0.00072
Yb4 -0.00097 0.00002 0.00034
Yb5 -0.00031 -0.00054 -0.00017
Yb6 -0.00061 0.00063 -0.00001
Yb7 0.00054 0.00007 -0.00022
Yb8 0.00052 0.00095 -0.00022
Yb9 0.00077 0.00047 -0.00056
Yb10 0.00047 0.00017 -0.00011
Yb11 -0.00068 0.00005 -0.00074
Yb12 -0.00124 0.00095 -0.00043
Yb13 -0.00018 -0.00006 0.00014
Yb14 -0.00243 0.00129 0.00114
Yb15 0.00085 0.00002 0.00046
Yb16 0.00000 -0.00065 0.00006
Sm1 -0.00113 0.00055 -0.00002
Sm2 0.00062 -0.00174 0.00066
Sm3 -0.00727 0.00350 -0.00139
Sm4 -0.00082 -0.00023 -0.00092
Sm5 0.00139 0.00220 -0.00094
Sm6 0.00129 -0.00118 0.00150
Sm7 -0.00028 0.00001 -0.00016
Sm8 -0.00010 -0.00125 0.00162

Eu16 moved by 0.00424 0.01439 0.00001
Eu1 0.00127 0.01131 0.00172
Eu2 -0.00038 -0.00134 -0.00051
Eu3 0.00106 -0.00039 -0.00043
Eu4 0.00193 0.01113 0.00262
Eu5 0.00004 0.00129 -0.00032
Eu6 -0.00085 0.00048 -0.00034
Eu7 -0.00002 -0.00023 0.00001
Eu8 0.00024 0.00071 0.00022
Eu9 -0.00066 0.00184 0.00078
Eu10 0.00367 0.00226 -0.00369
Eu11 -0.00021 -0.00002 0.00010
Eu12 0.00132 -0.00088 0.00085
Eu13 -0.00063 -0.00036 0.00017
Eu14 0.00014 -0.00008 -0.00045
Eu15 0.00023 -0.00001 0.00268
Eu16 -0.00908 -0.02846 -0.00143
Eu17 -0.00010 -0.00006 -0.00098
Eu18 0.00128 0.00095 0.00022
Eu19 -0.00067 0.00101 -0.00038
Eu20 0.00047 0.00017 -0.00019
Eu21 0.00392 0.00201 -0.00260
Eu22 -0.00001 0.00092 -0.00010
Eu23 0.00087 0.00052 -0.00054
Eu24 -0.00082 -0.00121 -0.00007
Eu25 0.00029 0.00068 -0.00154
Eu26 0.00025 -0.00005 0.00040
Eu27 0.00019 -0.00118 0.00004
Eu28 0.00044 -0.00007 0.00070
Eu29 -0.00014 -0.00040 0.00057
Eu30 -0.00141 0.00177 -0.00136
Yb1 -0.00034 -0.00130 -0.00011
Yb2 -0.00086 -0.00238 0.00041
Yb3 -0.00027 -0.00073 0.00101
Yb4 0.00044 0.00071 -0.00008
Yb5 -0.00016 -0.00013 -0.00020
Yb6 -0.00083 0.00031 -0.00012
Yb7 0.00077 0.00063 0.00002
Yb8 0.00047 0.00078 0.00023
Yb9 0.00056 0.00061 0.00007
Yb10 0.00002 0.00004 0.00036
Yb11 -0.00053 -0.00020 -0.00073
Yb12 0.00013 0.00076 0.00016
Yb13 -0.00033 0.00000 0.00021
Yb14 -0.00137 0.00142 0.00092
Yb15 0.00093 -0.00027 0.00011
Yb16 0.00009 -0.00075 -0.00014
Sm1 -0.00159 0.00083 0.00020
Sm2 0.00023 -0.00182 0.00116
Sm3 -0.00226 -0.00135 0.00001
Sm4 -0.00063 -0.00022 -0.00048
Sm5 0.00212 0.00336 -0.00115
Sm6 0.00119 -0.00159 0.00132
Sm7 -0.00057 0.00023 -0.00027
Sm8 -0.00002 -0.00125 0.00090

Eu16 moved by -0.00424 -0.01439 -0.00001
Eu1 -0.00073 -0.00854 -0.00183
Eu2 -0.00024 0.00026 -0.00044
Eu3 0.00132 0.00075 -0.00009
Eu4 -0.00123 -0.01201 -0.00223
Eu5 -0.00007 -0.00011 -0.00019
Eu6 0.00251 -0.00122 -0.00019
Eu7 -0.00046 -0.00063 0.00018
Eu8 -0.00016 -0.00025 0.00031
Eu9 0.00093 -0.00060 -0.00187
Eu10 -0.00448 -0.00312 0.00306
Eu11 -0.00056 -0.00082 0.00053
Eu12 -0.00005 0.00034 -0.00221
Eu13 -0.00002 -0.00006 -0.00032
Eu14 -0.00016 0.00100 -0.00006
Eu15 -0.00037 0.00000 -0.00146
Eu16 0.00673 0.02763 0.00106
Eu17 0.00048 0.00015 -0.00040
Eu18 -0.00145 -0.00070 -0.00003
Eu19 -0.00105 0.00050 -0.00046
Eu20 0.00081 0.00049 -0.00049
Eu21 -0.00317 -0.00085 0.00313
Eu22 0.00104 0.00048 -0.00058
Eu23 0.00093 -0.00015 -0.00138
Eu24 -0.00012 0.00099 0.00009
Eu25 0.00090 0.00173 -0.00018
Eu26 0.00015 0.00046 0.00039
Eu27 0.00004 -0.00027 0.00034
Eu28 -0.00016 -0.00049 0.00110
Eu29 -0.00010 -0.00058 0.00060
Eu30 -0.00074 -0.00188 0.00137
Yb1 0.00017 0.00098 -0.00046
Yb2 0.00016 -0.00099 0.00006
Yb3 -0.00061 -0.00198 0.00082
Yb4 -0.00045 -0.00072 -0.00005
Yb5 -0.00036 -0.00038 0.00005
Yb6 -0.00061 0.00061 0.00019
Yb7 0.00044 -0.00007 -0.00003
Yb8 0.00056 0.00076 -0.00025
Yb9 0.00067 0.00044 -0.00033
Yb10 0.00022 0.00016 -0.00018
Yb11 -0.00028 0.00026 -0.00039
Yb12 -0.00107 0.00051 -0.00050
Yb13 -0.00026 0.00007 -0.00012
Yb14 -0.00152 0.00084 0.00123
Yb15 0.00082 -0.00035 0.00030
Yb16 0.00010 -0.00062 -0.00003
Sm1 -0.00079 0.00043 0.00022
Sm2 -0.00004 -0.00154 0.00106
Sm3 0.00084 0.00003 0.00002
Sm4 -0.00046 -0.00089 -0.00037
Sm5 0.00073 0.00235 -0.00095
Sm6 0.00136 -0.00070 0.00105
Sm7 -0.00049 -0.00008 -0.00024
Sm8 0.00013 -0.00162 0.00113

Eu16 moved by 0.00121 0.00362 0.01451
Eu1 0.00063 0.00598 0.00053
Eu2 -0.00056 -0.00069 -0.00004
Eu3 0.00097 -0.00002 -0.00004
Eu4 0.00114 0.00474 0.00059
Eu5 -0.00026 0.00092 -0.00042
Eu6 0.00167 -0.00061 -0.00015
Eu7 -0.00023 -0.00029 0.00031
Eu8 0.00017 0.00040 0.00069
Eu9 -0.00169 0.00221 0.00144
Eu10 -0.00359 -0.00219 0.00222
Eu11 -0.00060 -0.00041 0.00041
Eu12 0.00405 -0.00027 0.00762
Eu13 -0.00026 0.00025 -0.00054
Eu14 0.00002 0.00011 -0.00020
Eu15 0.00301 0.00087 0.01042
Eu16 -0.00382 -0.00867 -0.02826
Eu17 -0.00002 0.00033 -0.00096
Eu18 0.00094 0.00060 0.00069
Eu19 -0.00055 0.00055 -0.00045
Eu20 0.00071 0.00053 -0.00034
Eu21 -0.00222 -0.00112 0.00240
Eu22 0.00055 0.00071 -0.00088
Eu23 0.00112 0.00028 -0.00095
Eu24 -0.00085 -0.00016 -0.00017
Eu25 0.00007 0.00075 -0.00142
Eu26 -0.00025 0.00004 0.00067
Eu27 -0.00018 -0.00106 0.00040
Eu28 0.00012 -0.00024 0.00091
Eu29 -0.00082 -0.00023 0.00054
Eu30 -0.00078 -0.00065 0.00107
Yb1 0.00012 -0.00021 -0.00022
Yb2 -0.00029 -0.00176 0.00015
Yb3 -0.00038 -0.00125 0.00093
Yb4 -0.00012 0.00016 0.00048
Yb5 -0.00004 -0.00020 -0.00002
Yb6 -0.00069 0.00022 0.00006
Yb7 0.00067 0.00038 -0.00010
Yb8 0.00075 0.00083 -0.00003
Yb9 0.00101 0.00033 -0.00010
Yb10 0.00039 0.00010 0.00005
Yb11 0.00004 0.00003 -0.00060
Yb12 -0.00038 0.00101 0.00006
Yb13 -0.00040 0.00028 -0.00008
Yb14 -0.00122 0.00118 0.00171
Yb15 0.00097 -0.00019 0.00019
Yb16 -0.00005 -0.00068 0.00001
Sm1 -0.00087 0.00062 0.00032
Sm2 0.00028 -0.00147 0.00089
Sm3 0.00095 -0.00160 -0.00122
Sm4 -0.00030 -0.00075 -0.00018
Sm5 0.00117 0.00293 -0.00052
Sm6 0.00084 -0.00114 0.00128
Sm7 -0.00084 -0.00005 -0.00002
Sm8 -0.00027 -0.00144 0.00082

Eu16 moved by -0.00121 -0.00362 -0.01451
Eu1 -0.00010 -0.00342 -0.00068
Eu2 -0.00006 -0.00039 -0.00090
Eu3 0.00141 0.00039 -0.00046
Eu4 -0.00040 -0.00539 -0.00016
Eu5 0.00022 0.00027 -0.00011
Eu6 0.00002 -0.00017 -0.00038
Eu7 -0.00025 -0.00057 -0.00011
Eu8 -0.00008 0.00004 -0.00015
Eu9 0.00202 -0.00104 -0.00259
Eu10 0.00276 0.00132 -0.00285
Eu11 -0.00017 -0.00042 0.00021
Eu12 -0.00289 -0.00025 -0.00914
Eu13 -0.00040 -0.00069 0.00040
Eu14 -0.00004 0.00081 -0.00031
Eu15 -0.00307 -0.00085 -0.00892
Eu16 0.00143 0.00774 0.02778
Eu17 0.00041 -0.00026 -0.00043
Eu18 -0.00115 -0.00032 -0.00054
Eu19 -0.00118 0.00096 -0.00038
Eu20 0.00057 0.00013 -0.00033
Eu21 0.00299 0.00231 -0.00187
Eu22 0.00050 0.00071 0.00018
Eu23 0.00068 0.00008 -0.00099
Eu24 -0.00009 -0.00006 0.00019
Eu25 0.00113 0.00166 -0.00030
Eu26 0.00066 0.00036 0.00011
Eu27 0.00041 -0.00037 -0.00002
Eu28 0.00015 -0.00030 0.00089
Eu29 0.00059 -0.00074 0.00064
Eu30 -0.00140 0.00056 -0.00112
Yb1 -0.00028 -0.00008 -0.00034
Yb2 -0.00041 -0.00161 0.00032
Yb3 -0.00051 -0.00146 0.00088
Yb4 0.00006 -0.00015 -0.00056
Yb5 -0.00047 -0.00032 -0.00012
Yb6 -0.00074 0.00070 0.00001
Yb7 0.00054 0.00018 0.00008
Yb8 0.00029 0.00070 0.00002
Yb9 0.00021 0.00071 -0.00016
Yb10 -0.00014 0.00010 0.00013
Yb11 -0.00085 0.00003 -0.00053
Yb12 -0.00057 0.00024 -0.00039
Yb13 -0.00020 -0.00022 0.00016
Yb14 -0.00164 0.00112 0.00045
Yb15 0.00078 -0.00044 0.00022
Yb16 0.00023 -0.00068 -0.00017
Sm1 -0.00149 0.00064 0.00011
Sm2 -0.00010 -0.00190 0.00136
Sm3 -0.00233 0.00027 0.00125
Sm4 -0.00078 -0.00036 -0.00067
Sm5 0.00168 0.00278 -0.00156
Sm6 0.00170 -0.00115 0.00111
Sm7 -0.00023 0.00020 -0.00053
Sm8 0.00037 -0.00143 0.00119

Eu17 moved by 0.01500 0.00002 0.00006
Eu1 0.00004 0.00107 0.00053
Eu2 0.00002 -0.00088 -0.00040
Eu3 0.00570 0.00305 -0.00432
Eu4 0.00056 -0.00040 0.00064
Eu5 0.00802 -0.00352 0.00089
Eu6 0.00155 -0.00046 0.00004
Eu7 -0.00101 -0.00019 -0.00075
Eu8 -0.00012 0.00016 0.00017
Eu9 0.00018 0.00047 -0.00076
Eu10 -0.00027 -0.00027 0.00020
Eu11 -0.00001 -0.00058 -0.00005
Eu12 0.00077 -0.00001 -0.00045
Eu13 -0.00024 -0.00018 -0.00018
Eu14 0.00002 0.00042 -0.00007
Eu15 -0.00005 0.00028 0.00038
Eu16 -0.00089 -0.00082 -0.00033
Eu17 -0.03491 0.00106 -0.00024
Eu18 0.00076 0.00026 0.00015
Eu19 -0.00078 0.00074 -0.00046
Eu20 0.00052 0.00066 -0.00017
Eu21 0.00009 0.00099 0.00038
Eu22 0.00077 0.00049 -0.00008
Eu23 0.00288 0.00125 -0.00007
Eu24 -0.00102 -0.00003 0.00027
Eu25 0.00062 0.00115 -0.00102
Eu26 0.00136 0.00012 0.00054
Eu27 0.00002 -0.00082 0.00052
Eu28 0.00107 0.00003 0.00278
Eu29 -0.00023 -0.00093 0.00044
Eu30 -0.00156 0.00024 -0.00031
Yb1 -0.00016 0.00002 -0.00049
Yb2 -0.00017 -0.00134 0.00004
Yb3 -0.00050 -0.00141 0.00108
Yb4 0.00973 -0.00586 0.00160
Yb5 0.00103 0.00000 0.00316
Yb6 -0.00075 0.00053 0.00052
Yb7 0.00072 0.00033 -0.00017
Yb8 0.00061 0.00071 -0.00031
Yb9 0.00616 0.00396 -0.00521
Yb10 0.00006 -0.00006 0.00026
Yb11 -0.00007 0.00090 -0.00046
Yb12 -0.00042 0.00065 -0.00034
Yb13 -0.00031 -0.00012 -0.00016
Yb14 -0.00156 0.00107 0.00103
Yb15 0.00082 -0.00032 0.00029
Yb16 0.00125 -0.00120 -0.00088
Sm1 -0.00143 0.00040 0.00005
Sm2 0.00003 -0.00163 0.00091
Sm3 -0.00066 -0.00033 0.00024
Sm4 -0.00060 0.00052 -0.00005
Sm5 0.00134 0.00241 -0.00101
Sm6 0.00132 -0.00109 0.00106
Sm7 -0.00060 0.00011 -0.00045
Sm8 0.00016 -0.00162 0.00099

Eu17 moved by -0.01500 -0.00002 -0.00006
Eu1 0.00046 0.00149 -0.00066
Eu2 -0.00062 -0.00024 -0.00052
Eu3 -0.00328 -0.00265 0.00373
Eu4 0.00017 -0.00024 -0.00020
Eu5 -0.00821 0.00479 -0.00144
Eu6 0.00008 -0.00027 -0.00056
Eu7 0.00051 -0.00067 0.00093
Eu8 0.00022 0.00029 0.00036
Eu9 0.00011 0.00071 -0.00037
Eu10 -0.00056 -0.00061 -0.00079
Eu11 -0.00075 -0.00026 0.00066
Eu12 0.00044 -0.00050 -0.00094
Eu13 -0.00041 -0.00026 0.00003
Eu14 -0.00004 0.00050 -0.00044
Eu15 -0.00006 -0.00027 0.00090
Eu16 -0.00148 -0.00005 -0.00002
Eu17 0.03538 -0.00098 -0.00119
Eu18 -0.00099 -0.00002 0.00001
Eu19 -0.00094 0.00075 -0.00038
Eu20 0.00076 0.00002 -0.00050
Eu21 0.00063 0.00023 0.00014
Eu22 0.00026 0.00092 -0.00058
Eu23 -0.00102 -0.00085 -0.00185
Eu24 0.00010 -0.00019 -0.00025
Eu25 0.00057 0.00126 -0.00069
Eu26 -0.00094 0.00030 0.00021
Eu27 0.00020 -0.00062 -0.00014
Eu28 -0.00080 -0.00055 -0.00098
Eu29 0.00000 -0.00003 0.00074
Eu30 -0.00058 -0.00036 0.00029
Yb1 -0.00001 -0.00030 -0.00006
Yb2 -0.00053 -0.00204 0.00042
Yb3 -0.00037 -0.00129 0.00072
Yb4 -0.00953 0.00568 -0.00170
Yb5 -0.00156 -0.00051 -0.00331
Yb6 -0.00069 0.00041 -0.00045
Yb7 0.00049 0.00024 0.00015
Yb8 0.00045 0.00082 0.00029
Yb9 -0.00501 -0.00298 0.00505
Yb10 0.00018 0.00027 -0.00007
Yb11 -0.00074 -0.00082 -0.00065
Yb12 -0.00051 0.00058 0.00000
Yb13 -0.00030 0.00018 0.00025
Yb14 -0.00127 0.00122 0.00113
Yb15 0.00093 -0.00030 0.00012
Yb16 -0.00107 -0.00015 0.00074
Sm1 -0.00097 0.00086 0.00038
Sm2 0.00017 -0.00172 0.00131
Sm3 -0.00074 -0.00101 -0.00020
Sm4 -0.00051 -0.00165 -0.00081
Sm5 0.00150 0.00327 -0.00109
Sm6 0.00123 -0.00120 0.00130
Sm7 -0.00045 0.00003 -0.00008
Sm8 -0.00006 -0.00126 0.00102

Eu17 moved by 0.00424 0.01439 0.00001
Eu1 0.00029 0.00083 -0.00010
Eu2 -0.00055 0.00058 -0.00149
Eu3 0.00487 0.00232 -0.00384
Eu4 0.00030 -0.00036 0.00024
Eu5 -0.00211 0.00125 -0.00078
Eu6 0.00095 0.00073 -0.00013
Eu7 -0.00026 -0.00025 -0.00007
Eu8 -0.00013 0.00018 0.00014
Eu9 0.00007 0.00058 -0.00042
Eu10 -0.00008 -0.00052 0.00012
Eu11 -0.00049 -0.00030 0.00024
Eu12 0.00075 -0.00004 -0.00077
Eu13 -0.00036 -0.00032 -0.00017
Eu14 -0.00014 0.00096 0.00006
Eu15 0.00024 0.00013 0.00048
Eu16 -0.00118 -0.00061 0.00012
Eu17 -0.00872 -0.02886 0.00089
Eu18 0.00027 0.00101 0.00019
Eu19 -0.00064 0.00062 -0.00059
Eu20 0.00079 0.00146 -0.00010
Eu21 0.00054 -0.00041 0.00005
Eu22 0.00044 0.00068 -0.00061
Eu23 0.00226 0.00116 -0.00012
Eu24 -0.00051 -0.00022 0.00032
Eu25 0.00057 0.00106 -0.00090
Eu26 0.00032 0.00105 -0.00017
Eu27 -0.00008 -0.00079 0.00034
Eu28 0.00061 -0.00017 0.00209
Eu29 -0.00066 -0.00186 0.00043
Eu30 -0.00058 -0.00095 -0.00019
Yb1 0.00007 -0.00010 -0.00018
Yb2 0.00011 -0.00137 0.00009
Yb3 -0.00076 -0.00130 0.00107
Yb4 -0.00254 0.00087 -0.00034
Yb5 0.00044 -0.00005 0.00224
Yb6 -0.00068 0.00041 0.00024
Yb7 0.00065 0.00032 -0.00007
Yb8 0.00051 0.00090 0.00001
Yb9 0.00543 0.00351 -0.00429
Yb10 0.00000 -0.00004 -0.00012
Yb11 0.00064 0.00903 0.00106
Yb12 -0.00062 0.00050 -0.00028
Yb13 -0.00039 -0.00037 -0.00035
Yb14 -0.00154 0.00142 0.00136
Yb15 0.00071 -0.00033 0.00006
Yb16 -0.00008 0.00017 0.00060
Sm1 -0.00135 0.00029 0.00021
Sm2 -0.00018 -0.00244 0.00060
Sm3 -0.00037 0.00044 -0.00001
Sm4 0.00085 0.00971 0.00194
Sm5 0.00077 0.00190 -0.00102
Sm6 0.00134 -0.00113 0.00126
Sm7 -0.00047 0.00025 -0.00013
Sm8 0.00048 -0.00149 0.00075

Eu17 moved by -0.00424 -0.01439 -0.00001
Eu1 0.00022 0.00173 -0.00005
Eu2 -0.00008 -0.00169 0.00051
Eu3 -0.00247 -0.00193 0.00329
Eu4 0.00042 -0.00029 0.00022
Eu5 0.00211 -0.00007 0.00026
Eu6 0.00067 -0.00144 -0.00037
Eu7 -0.00022 -0.00060 0.00025
Eu8 0.00021 0.00028 0.00041
Eu9 0.00023 0.00062 -0.00070
Eu10 -0.00074 -0.00038 -0.00070
Eu11 -0.00029 -0.00053 0.00036
Eu12 0.00047 -0.00047 -0.00064
Eu13 -0.00030 -0.00012 0.00000
Eu14 0.00011 -0.00004 -0.00056
Eu15 -0.00037 -0.00013 0.00079
Eu16 -0.00115 -0.00025 -0.00045
Eu17 0.00912 0.02904 -0.00232
Eu18 -0.00046 -0.00073 -0.00004
Eu19 -0.00108 0.00088 -0.00024
Eu20 0.00048 -0.00079 -0.00058
Eu21 0.00022 0.00158 0.00046
Eu22 0.00059 0.00073 -0.00007
Eu23 -0.00042 -0.00083 -0.00179
Eu24 -0.00042 0.00003 -0.00028
Eu25 0.00062 0.00136 -0.00082
Eu26 0.00011 -0.00066 0.00097
Eu27 0.00030 -0.00067 0.00005
Eu28 -0.00034 -0.00040 -0.00027
Eu29 0.00044 0.00089 0.00076
Eu30 -0.00159 0.00083 0.00016
Yb1 -0.00022 -0.00019 -0.00037
Yb2 -0.00081 -0.00200 0.00038
Yb3 -0.00010 -0.00140 0.00075
Yb4 0.00252 -0.00086 0.00020
Yb5 -0.00097 -0.00045 -0.00240
Yb6 -0.00077 0.00052 -0.00018
Yb7 0.00057 0.00025 0.00006
Yb8 0.00054 0.00063 -0.00003
Yb9 -0.00427 -0.00249 0.00409
Yb10 0.00023 0.00025 0.00030
Yb11 -0.00147 -0.00924 -0.00225
Yb12 -0.00031 0.00072 -0.00005
Yb13 -0.00021 0.00042 0.00042
Yb14 -0.00129 0.00088 0.00081
Yb15 0.00104 -0.00029 0.00033
Yb16 0.00027 -0.00154 -0.00076
Sm1 -0.00106 0.00096 0.00020
Sm2 0.00037 -0.00090 0.00160
Sm3 -0.00107 -0.00179 0.00004
Sm4 -0.00191 -0.01059 -0.00273
Sm5 0.00207 0.00383 -0.00104
Sm6 0.00121 -0.00116 0.00111
Sm7 -0.00057 -0.00010 -0.00038
Sm8 -0.00037 -0.00139 0.00127

Eu17 moved by 0.00121 0.00362 0.01451
Eu1 0.00078 0.00147 -0.00022
Eu2 -0.00006 -0.00166 -0.00002
Eu3 -0.00233 -0.00206 0.00229
Eu4 0.00079 -0.00035 0.00012
Eu5 0.00122 -0.00021 -0.00031
Eu6 0.00081 0.00033 0.00050
Eu7 -0.00090 -0.00019 -0.00059
Eu8 0.00009 0.00009 0.00005
Eu9 -0.00017 0.00053 -0.00052
Eu10 -0.00006 -0.00045 0.00003
Eu11 -0.00054 -0.00045 0.00038
Eu12 0.00088 -0.00046 -0.00049
Eu13 -0.00062 0.00001 0.00013
Eu14 -0.00015 0.00070 -0.00006
Eu15 -0.00010 -0.00018 0.00063
Eu16 -0.00155 -0.00068 -0.00030
Eu17 -0.00181 -0.00581 -0.02948
Eu18 0.00004 0.00062 0.00090
Eu19 -0.00089 0.00036 -0.00045
Eu20 0.00065 0.00069 -0.00030
Eu21 0.00074 0.00007 -0.00001
Eu22 0.00066 0.00046 -0.00052
Eu23 0.00218 0.00091 0.00016
Eu24 -0.00006 0.00020 0.00011
Eu25 0.00060 0.00111 -0.00094
Eu26 0.00030 0.00006 0.00173
Eu27 0.00030 -0.00048 -0.00090
Eu28 0.00291 0.00059 0.00796
Eu29 -0.00030 -0.00073 0.00068
Eu30 -0.00132 -0.00018 0.00035
Yb1 -0.00009 -0.00006 -0.00077
Yb2 -0.00033 -0.00159 0.00036
Yb3 -0.00048 -0.00138 0.00095
Yb4 0.00053 -0.00057 0.00004
Yb5 0.00288 0.00061 0.01058
Yb6 -0.00024 0.00056 0.00004
Yb7 0.00055 0.00018 0.00012
Yb8 0.00024 0.00109 0.00030
Yb9 -0.00293 -0.00150 0.00312
Yb10 0.00016 -0.00015 0.00022
Yb11 0.00013 0.00472 0.00056
Yb12 -0.00068 0.00037 -0.00008
Yb13 -0.00038 -0.00029 -0.00026
Yb14 -0.00142 0.00150 0.00115
Yb15 0.00083 -0.00037 0.00058
Yb16 -0.00056 0.00029 0.00165
Sm1 -0.00128 0.00061 -0.00022
Sm2 -0.00016 -0.00207 -0.00005
Sm3 -0.00092 -0.00046 -0.00028
Sm4 -0.00003 0.00371 -0.00015
Sm5 0.00136 0.00273 -0.00089
Sm6 0.00132 -0.00112 0.00121
Sm7 -0.00061 0.00020 -0.00022
Sm8 -0.00018 -0.00136 0.00115

Eu17 moved by -0.00121 -0.00362 -0.01451
Eu1 -0.00026 0.00108 0.00009
Eu2 -0.00055 0.00057 -0.00091
Eu3 0.00472 0.00245 -0.00281
Eu4 -0.00008 -0.00029 0.00033
Eu5 -0.00122 0.00134 -0.00021
Eu6 0.00087 -0.00109 -0.00103
Eu7 0.00042 -0.00067 0.00078
Eu8 -0.00001 0.00038 0.00049
Eu9 0.00047 0.00066 -0.00061
Eu10 -0.00077 -0.00043 -0.00063
Eu11 -0.00022 -0.00039 0.00024
Eu12 0.00034 -0.00005 -0.00092
Eu13 -0.00003 -0.00045 -0.00028
Eu14 0.00013 0.00022 -0.00045
Eu15 -0.00001 0.00019 0.00065
Eu16 -0.00083 -0.00019 -0.00005
Eu17 0.00221 0.00584 0.02799
Eu18 -0.00020 -0.00032 -0.00071
Eu19 -0.00082 0.00114 -0.00039
Eu20 0.00062 -0.00002 -0.00038
Eu21 0.00001 0.00113 0.00051
Eu22 0.00037 0.00095 -0.00014
Eu23 -0.00039 -0.00057 -0.00211
Eu24 -0.00088 -0.00043 -0.00009
Eu25 0.00058 0.00130 -0.00078
Eu26 0.00010 0.00034 -0.00096
Eu27 -0.00009 -0.00096 0.00127
Eu28 -0.00271 -0.00117 -0.00633
Eu29 0.00006 -0.00025 0.00052
Eu30 -0.00083 0.00007 -0.00038
Yb1 -0.00006 -0.00022 0.00022
Yb2 -0.00037 -0.00179 0.00011
Yb3 -0.00038 -0.00132 0.00087
Yb4 -0.00058 0.00057 -0.00018
Yb5 -0.00329 -0.00108 -0.01041
Yb6 -0.00121 0.00037 0.00002
Yb7 0.00067 0.00039 -0.00014
Yb8 0.00081 0.00043 -0.00031
Yb9 0.00412 0.00251 -0.00338
Yb10 0.00007 0.00035 -0.00004
Yb11 -0.00094 -0.00468 -0.00169
Yb12 -0.00025 0.00086 -0.00025
Yb13 -0.00022 0.00034 0.00034
Yb14 -0.00141 0.00080 0.00101
Yb15 0.00093 -0.00026 -0.00019
Yb16 0.00070 -0.00160 -0.00173
Sm1 -0.00111 0.00065 0.00066
Sm2 0.00035 -0.00130 0.00225
Sm3 -0.00051 -0.00089 0.00032
Sm4 -0.00106 -0.00477 -0.00070
Sm5 0.00148 0.00297 -0.00119
Sm6 0.00124 -0.00117 0.00117
Sm7 -0.00044 -0.00005 -0.00033
Sm8 0.00029 -0.00152 0.00088

Eu18 moved by 0.01500 0.00002 0.00006
Eu1 0.00659 -0.00260 0.00162
Eu2 0.00001 -0.00102 -0.00006
Eu3 0.00139 0.00041 -0.00065
Eu4 0.00003 0.00000 0.00007
Eu5 0.00011 0.00170 -0.00001
Eu6 -0.00009 -0.00044 0.00013
Eu7 -0.00008 -0.00045 -0.00016
Eu8 0.00000 0.00003 0.00066
Eu9 0.00048 0.00040 -0.00111
Eu10 0.00027 -0.00015 0.00310
Eu11 -0.00048 -0.00055 0.00039
Eu12 0.00030 -0.00025 -0.00019
Eu13 -0.00010 -0.00018 -0.00043
Eu14 -0.00009 0.00072 -0.00050
Eu15 0.00473 0.00290 -0.00394
Eu16 0.00078 0.00038 0.00053
Eu17 0.00109 0.00017 -0.00065
Eu18 -0.03216 0.00044 -0.00110
Eu19 -0.00093 0.00075 -0.00039
Eu20 0.00085 0.00013 -0.00011
Eu21 0.00043 0.00080 -0.00012
Eu22 0.00068 0.00070 -0.00023
Eu23 0.00135 -0.00004 -0.00123
Eu24 0.00022 -0.00003 -0.00025
Eu25 0.00052 0.00116 -0.00091
Eu26 -0.00039 0.00045 -0.00044
Eu27 -0.00011 -0.00076 -0.00008
Eu28 0.00444 0.00290 -0.00379
Eu29 0.00051 -0.00111 0.00085
Eu30 -0.00101 -0.00062 0.00039
Yb1 0.00041 -0.00014 -0.00041
Yb2 -0.00043 -0.00175 0.00011
Yb3 -0.00038 -0.00135 0.00083
Yb4 0.00020 0.00008 0.00005
Yb5 -0.00030 -0.00011 0.00048
Yb6 -0.00072 0.00055 0.00008
Yb7 0.00050 0.00023 0.00021
Yb8 0.00043 0.00072 0.00012
Yb9 0.00148 0.00090 0.00243
Yb10 0.00024 0.00005 0.00031
Yb11 0.01053 -0.00571 0.00152
Yb12 -0.00054 0.00086 -0.00022
Yb13 -0.00021 -0.00003 -0.00012
Yb14 -0.00106 0.00069 0.00083
Yb15 0.00079 -0.00019 0.00020
Yb16 -0.00004 -0.00073 -0.00016
Sm1 -0.00135 0.00051 0.00053
Sm2 0.00126 -0.00217 0.00125
Sm3 -0.00169 0.00084 0.00041
Sm4 -0.00075 0.00000 -0.00036
Sm5 0.00122 0.00321 -0.00079
Sm6 0.00121 -0.00111 0.00106
Sm7 -0.00038 0.00017 -0.00082
Sm8 0.00003 -0.00137 0.00104

Eu18 moved by -0.01500 -0.00002 -0.00006
Eu1 -0.00620 0.00525 -0.00181
Eu2 -0.00063 -0.00007 -0.00088
Eu3 0.00098 -0.00005 0.00014
Eu4 0.00069 -0.00065 0.00038
Eu5 -0.00017 -0.00058 -0.00053
Eu6 0.00170 -0.00030 -0.00066
Eu7 -0.00041 -0.00041 0.00035
Eu8 0.00009 0.00045 -0.00011
Eu9 -0.00019 0.00080 -0.00003
Eu10 -0.00108 -0.00071 -0.00367
Eu11 -0.00028 -0.00029 0.00023
Eu12 0.00091 -0.00028 -0.00123
Eu13 -0.00054 -0.00027 0.00027
Eu14 0.00007 0.00018 -0.00002
Eu15 -0.00488 -0.00292 0.00529
Eu16 -0.00316 -0.00130 -0.00089
Eu17 -0.00065 -0.00007 -0.00071
Eu18 0.03189 -0.00006 0.00123
Eu19 -0.00078 0.00076 -0.00044
Eu20 0.00043 0.00053 -0.00058
Eu21 0.00031 0.00038 0.00062
Eu22 0.00034 0.00070 -0.00043
Eu23 0.00043 0.00040 -0.00070
Eu24 -0.00115 -0.00019 0.00029
Eu25 0.00066 0.00125 -0.00081
Eu26 0.00078 -0.00002 0.00123
Eu27 0.00032 -0.00069 0.00048
Eu28 -0.00414 -0.00341 0.00553
Eu29 -0.00075 0.00014 0.00031
Eu30 -0.00115 0.00052 -0.00042
Yb1 -0.00057 -0.00016 -0.00014
Yb2 -0.00027 -0.00164 0.00036
Yb3 -0.00048 -0.00136 0.00099
Yb4 -0.00019 -0.00009 -0.00019
Yb5 -0.00021 -0.00040 -0.00061
Yb6 -0.00072 0.00037 -0.00002
Yb7 0.00072 0.00033 -0.00021
Yb8 0.00062 0.00082 -0.00013
Yb9 -0.00028 0.00013 -0.00270
Yb10 0.00000 0.00016 -0.00013
Yb11 -0.01111 0.00561 -0.00259
Yb12 -0.00038 0.00036 -0.00011
Yb13 -0.00039 0.00010 0.00021
Yb14 -0.00176 0.00161 0.00135
Yb15 0.00097 -0.00044 0.00021
Yb16 0.00023 -0.00064 0.00000
Sm1 -0.00103 0.00075 -0.00010
Sm2 -0.00108 -0.00120 0.00099
Sm3 0.00027 -0.00216 -0.00038
Sm4 -0.00035 -0.00111 -0.00050
Sm5 0.00163 0.00254 -0.00129
Sm6 0.00133 -0.00118 0.00131
Sm7 -0.00066 -0.00002 0.00030
Sm8 0.00004 -0.00151 0.00095

Eu18 moved by 0.00424 0.01439 0.00001
Eu1 -0.00146 0.00226 -0.00009
Eu2 -0.00033 -0.00145 -0.00044
Eu3 0.00139 0.00065 -0.00029
Eu4 0.00051 0.00047 0.00006
Eu5 0.00094 0.01016 0.00173
Eu6 0.00046 -0.00078 -0.00022
Eu7 -0.00023 -0.00069 -0.00003
Eu8 -0.00008 0.00040 0.00059
Eu9 0.00019 -0.00034 -0.00110
Eu10 0.00014 -0.00091 0.00166
Eu11 -0.00037 -0.00010 0.00061
Eu12 0.00059 -0.00037 -0.00039
Eu13 0.00000 -0.00029 -0.00015
Eu14 0.00017 0.00059 -0.00039
Eu15 0.00387 0.00187 -0.00287
Eu16 0.00067 0.00026 0.00026
Eu17 0.00058 0.00091 -0.00045
Eu18 -0.00887 -0.03107 0.00097
Eu19 -0.00090 0.00070 -0.00043
Eu20 0.00067 0.00029 -0.00048
Eu21 0.00058 0.00081 0.00001
Eu22 0.00048 0.00082 -0.00027
Eu23 0.00055 0.00028 -0.00108
Eu24 -0.00044 0.00007 -0.00022
Eu25 0.00071 0.00099 -0.00065
Eu26 0.00013 0.00034 0.00030
Eu27 -0.00013 -0.00062 0.00041
Eu28 0.00454 0.00182 -0.00379
Eu29 -0.00048 0.00199 -0.00123
Eu30 -0.00144 -0.00117 0.00032
Yb1 0.00001 0.00038 -0.00022
Yb2 -0.00065 -0.00213 0.00033
Yb3 -0.00026 -0.00143 0.00097
Yb4 0.00011 -0.00019 0.00022
Yb5 -0.00014 -0.00023 0.00012
Yb6 -0.00056 0.00061 -0.00002
Yb7 0.00044 0.00014 -0.00019
Yb8 0.00059 0.00060 0.00004
Yb9 0.00125 0.00085 0.00218
Yb10 0.00017 0.00015 0.00009
Yb11 -0.00266 0.00071 -0.00088
Yb12 -0.00040 0.00046 -0.00025
Yb13 -0.00034 0.00010 -0.00002
Yb14 -0.00145 0.00130 0.00128
Yb15 0.00100 -0.00022 0.00019
Yb16 0.00002 -0.00105 -0.00043
Sm1 -0.00122 0.00076 0.00038
Sm2 -0.00033 -0.00119 0.00146
Sm3 0.00043 0.01234 0.00171
Sm4 -0.00061 0.00024 -0.00064
Sm5 0.00180 0.00209 -0.00093
Sm6 0.00114 -0.00120 0.00147
Sm7 -0.00070 0.00004 -0.00021
Sm8 -0.00031 -0.00103 0.00099

Eu18 moved by -0.00424 -0.01439 -0.00001
Eu1 0.00202 0.00029 -0.00004
Eu2 -0.00030 0.00035 -0.00049
Eu3 0.00098 -0.00028 -0.00023
Eu4 0.00020 -0.00112 0.00038
Eu5 -0.00097 -0.00879 -0.00219
Eu6 0.00115 0.00006 -0.00031
Eu7 -0.00025 -0.00017 0.00023
Eu8 0.00017 0.00006 -0.00005
Eu9 0.00010 0.00155 -0.00001
Eu10 -0.00095 0.00002 -0.00221
Eu11 -0.00039 -0.00073 0.00002
Eu12 0.00063 -0.00016 -0.00104
Eu13 -0.00065 -0.00016 -0.00001
Eu14 -0.00019 0.00034 -0.00012
Eu15 -0.00403 -0.00186 0.00417
Eu16 -0.00303 -0.00112 -0.00061
Eu17 -0.00018 -0.00083 -0.00095
Eu18 0.00869 0.03144 -0.00082
Eu19 -0.00081 0.00080 -0.00041
Eu20 0.00060 0.00038 -0.00021
Eu21 0.00017 0.00036 0.00051
Eu22 0.00055 0.00059 -0.00040
Eu23 0.00123 0.00009 -0.00085
Eu24 -0.00049 -0.00031 0.00021
Eu25 0.00047 0.00143 -0.00107
Eu26 0.00028 0.00007 0.00047
Eu27 0.00035 -0.00082 -0.00002
Eu28 -0.00422 -0.00239 0.00555
Eu29 0.00027 -0.00302 0.00248
Eu30 -0.00070 0.00108 -0.00035
Yb1 -0.00019 -0.00066 -0.00035
Yb2 -0.00006 -0.00127 0.00014
Yb3 -0.00061 -0.00127 0.00086
Yb4 -0.00011 0.00017 -0.00035
Yb5 -0.00037 -0.00027 -0.00026
Yb6 -0.00089 0.00031 0.00008
Yb7 0.00078 0.00044 0.00017
Yb8 0.00046 0.00093 -0.00005
Yb9 -0.00005 0.00018 -0.00246
Yb10 0.00006 0.00005 0.00009
Yb11 0.00184 -0.00063 -0.00026
Yb12 -0.00054 0.00077 -0.00008
Yb13 -0.00026 -0.00003 0.00011
Yb14 -0.00138 0.00100 0.00088
Yb15 0.00076 -0.00040 0.00021
Yb16 0.00017 -0.00032 0.00026
Sm1 -0.00116 0.00051 0.00005
Sm2 0.00051 -0.00215 0.00078
Sm3 -0.00188 -0.01402 -0.00175
Sm4 -0.00047 -0.00133 -0.00020
Sm5 0.00101 0.00367 -0.00116
Sm6 0.00141 -0.00110 0.00091
Sm7 -0.00034 0.00010 -0.00032
Sm8 0.00040 -0.00185 0.00103

Eu18 moved by 0.00121 0.00362 0.01451
Eu1 0.00106 0.00127 0.00002
Eu2 -0.00026 -0.00077 -0.00027
Eu3 0.00119 0.00020 -0.00034
Eu4 0.00031 -0.00008 0.00012
Eu5 0.00044 0.00506 0.00025
Eu6 0.00110 -0.00019 -0.00060
Eu7 -0.00047 -0.00069 0.00038
Eu8 0.00014 0.00058 -0.00107
Eu9 -0.00027 0.00039 -0.00130
Eu10 0.00316 0.00008 0.01050
Eu11 -0.00019 -0.00011 0.00033
Eu12 0.00106 -0.00015 -0.00067
Eu13 -0.00040 -0.00013 0.00030
Eu14 -0.00005 0.00041 0.00003
Eu15 -0.00318 -0.00170 0.00334
Eu16 0.00006 -0.00034 0.00052
Eu17 0.00036 0.00035 0.00014
Eu18 -0.00360 -0.00653 -0.03014
Eu19 -0.00096 0.00056 -0.00039
Eu20 0.00089 0.00011 -0.00035
Eu21 0.00005 0.00043 0.00017
Eu22 0.00050 0.00090 -0.00035
Eu23 0.00071 0.00030 -0.00119
Eu24 -0.00065 -0.00074 0.00066
Eu25 0.00038 0.00107 -0.00081
Eu26 -0.00057 0.00035 -0.00017
Eu27 -0.00012 -0.00069 0.00037
Eu28 -0.00306 -0.00278 0.00357
Eu29 0.00028 -0.00241 0.00214
Eu30 -0.00091 -0.00054 0.00006
Yb1 -0.00007 0.00018 0.00010
Yb2 -0.00054 -0.00188 0.00032
Yb3 -0.00022 -0.00149 0.00099
Yb4 0.00036 0.00005 -0.00009
Yb5 0.00015 -0.00010 0.00005
Yb6 -0.00054 0.00047 -0.00008
Yb7 0.00065 0.00017 0.00001
Yb8 0.00075 0.00077 -0.00030
Yb9 0.00354 0.00224 0.00968
Yb10 0.00029 0.00013 0.00013
Yb11 0.00083 -0.00065 -0.00045
Yb12 -0.00056 0.00060 -0.00022
Yb13 -0.00038 0.00001 0.00020
Yb14 -0.00153 0.00124 0.00115
Yb15 0.00087 -0.00050 0.00029
Yb16 -0.00012 -0.00117 -0.00050
Sm1 -0.00119 0.00078 0.00024
Sm2 -0.00024 -0.00094 0.00194
Sm3 -0.00050 0.00559 0.00061
Sm4 -0.00067 -0.00021 -0.00049
Sm5 0.00169 0.00285 -0.00111
Sm6 0.00125 -0.00088 0.00123
Sm7 -0.00092 -0.00005 0.00000
Sm8 -0.00009 -0.00142 0.00102

Eu18 moved by -0.00121 -0.00362 -0.01451
Eu1 -0.00050 0.00126 -0.00017
Eu2 -0.00036 -0.00031 -0.00068
Eu3 0.00118 0.00016 -0.00018
Eu4 0.00040 -0.00056 0.00032
Eu5 -0.00046 -0.00385 -0.00077
Eu6 0.00053 -0.00055 0.00007
Eu7 -0.00001 -0.00017 -0.00018
Eu8 -0.00005 -0.00011 0.00159
Eu9 0.00057 0.00081 0.00018
Eu10 -0.00407 -0.00095 -0.01130
Eu11 -0.00057 -0.00072 0.00029
Eu12 0.00016 -0.00037 -0.00073
Eu13 -0.00025 -0.00031 -0.00047
Eu14 0.00003 0.00051 -0.00055
Eu15 0.00307 0.00171 -0.00206
Eu16 -0.00240 -0.00053 -0.00086
Eu17 0.00002 -0.00029 -0.00152
Eu18 0.00344 0.00680 0.03027
Eu19 -0.00075 0.00094 -0.00044
Eu20 0.00039 0.00055 -0.00034
Eu21 0.00069 0.00075 0.00034
Eu22 0.00054 0.00050 -0.00032
Eu23 0.00108 0.00005 -0.00074
Eu24 -0.00032 0.00053 -0.00060
Eu25 0.00081 0.00134 -0.00090
Eu26 0.00097 0.00006 0.00094
Eu27 0.00034 -0.00075 0.00002
Eu28 0.00333 0.00225 -0.00178
Eu29 -0.00051 0.00140 -0.00096
Eu30 -0.00123 0.00043 -0.00008
Yb1 -0.00010 -0.00045 -0.00067
Yb2 -0.00016 -0.00150 0.00016
Yb3 -0.00065 -0.00122 0.00083
Yb4 -0.00037 -0.00006 -0.00005
Yb5 -0.00066 -0.00040 -0.00018
Yb6 -0.00091 0.00045 0.00014
Yb7 0.00057 0.00040 -0.00001
Yb8 0.00028 0.00077 0.00029
Yb9 -0.00222 -0.00115 -0.00965
Yb10 -0.00007 0.00008 0.00005
Yb11 -0.00167 0.00073 -0.00067
Yb12 -0.00037 0.00063 -0.00011
Yb13 -0.00022 0.00006 -0.00011
Yb14 -0.00129 0.00106 0.00101
Yb15 0.00089 -0.00013 0.00012
Yb16 0.00030 -0.00021 0.00033
Sm1 -0.00120 0.00049 0.00018
Sm2 0.00046 -0.00246 0.00027
Sm3 -0.00094 -0.00698 -0.00056
Sm4 -0.00042 -0.00089 -0.00036
Sm5 0.00115 0.00287 -0.00098
Sm6 0.00130 -0.00142 0.00115
Sm7 -0.00013 0.00019 -0.00053
Sm8 0.00019 -0.00145 0.00099

Eu19 moved by 0.01500 0.00002 0.00006
Eu1 0.00048 0.00132 -0.00020
Eu2 -0.00056 -0.00069 -0.00010
Eu3 0.00108 0.00018 -0.00009
Eu4 0.00033 -0.00031 0.00004
Eu5 0.00001 0.00058 -0.00029
Eu6 0.00093 -0.00038 -0.00036
Eu7 0.00018 -0.00019 -0.00013
Eu8 0.00684 -0.00327 0.00145
Eu9 0.00095 -0.00007 -0.00181
Eu10 -0.00049 -0.00060 -0.00001
Eu11 0.00015 -0.00091 0.00018
Eu12 0.00083 -0.00065 -0.00112
Eu13 -0.00054 -0.00027 -0.00037
Eu14 0.00169 0.00096 -0.00035
Eu15 -0.00054 0.00022 0.00020
Eu16 -0.00079 -0.00036 0.00010
Eu17 0.00028 0.00024 -0.00078
Eu18 -0.00016 0.00011 -0.00001
Eu19 -0.03666 0.00114 -0.00071
Eu20 0.00157 -0.00005 -0.00129
Eu21 0.00043 0.00039 -0.00014
Eu22 0.00022 0.00080 0.00014
Eu23 0.00084 0.00015 -0.00086
Eu24 -0.00046 -0.00033 0.00037
Eu25 0.00045 0.00119 -0.00081
Eu26 0.00534 0.00319 -0.00432
Eu27 0.00031 0.00049 0.00018
Eu28 0.00009 -0.00014 0.00101
Eu29 0.00039 0.00004 0.00443
Eu30 -0.00122 0.00002 0.00038
Yb1 -0.00017 -0.00024 -0.00016
Yb2 -0.00021 -0.00162 0.00037
Yb3 -0.00046 -0.00130 0.00083
Yb4 -0.00030 -0.00002 0.00014
Yb5 -0.00037 -0.00059 -0.00021
Yb6 -0.00095 0.00073 -0.00003
Yb7 0.00050 0.00075 -0.00010
Yb8 0.00033 0.00030 0.00018
Yb9 0.00125 0.00048 -0.00006
Yb10 0.00176 0.00087 0.00078
Yb11 -0.00028 0.00008 -0.00056
Yb12 -0.00020 0.00046 0.00003
Yb13 0.00000 0.00125 0.00021
Yb14 -0.00128 0.00137 0.00150
Yb15 0.00663 0.00325 -0.00477
Yb16 0.00015 -0.00041 0.00002
Sm1 -0.00075 0.00003 0.00044
Sm2 0.00026 -0.00195 0.00093
Sm3 -0.00091 -0.00071 -0.00024
Sm4 -0.00074 -0.00101 -0.00050
Sm5 0.00149 0.00307 -0.00160
Sm6 0.01191 -0.00742 0.00306
Sm7 -0.00053 0.00073 -0.00023
Sm8 0.00079 -0.00091 0.00525

Eu19 moved by -0.01500 -0.00002 -0.00006
Eu1 0.00003 0.00123 0.00006
Eu2 -0.00005 -0.00040 -0.00084
Eu3 0.00129 0.00018 -0.00042
Eu4 0.00039 -0.00033 0.00040
Eu5 -0.00004 0.00060 -0.00021
Eu6 0.00071 -0.00036 -0.00018
Eu7 -0.00066 -0.00068 0.00031
Eu8 -0.00689 0.00383 -0.00091
Eu9 -0.00065 0.00127 0.00067
Eu10 -0.00033 -0.00028 -0.00058
Eu11 -0.00091 0.00007 0.00045
Eu12 0.00039 0.00013 -0.00028
Eu13 -0.00011 -0.00018 0.00020
Eu14 -0.00178 -0.00010 -0.00019
Eu15 0.00043 -0.00021 0.00108
Eu16 -0.00157 -0.00052 -0.00045
Eu17 0.00013 -0.00017 -0.00059
Eu18 -0.00002 0.00016 0.00019
Eu19 0.03504 0.00036 -0.00017
Eu20 -0.00030 0.00071 0.00061
Eu21 0.00032 0.00080 0.00065
Eu22 0.00079 0.00061 -0.00080
Eu23 0.00095 0.00020 -0.00108
Eu24 -0.00047 0.00012 -0.00033
Eu25 0.00074 0.00122 -0.00093
Eu26 -0.00489 -0.00273 0.00503
Eu27 -0.00011 -0.00196 0.00019
Eu28 0.00018 -0.00041 0.00078
Eu29 -0.00060 -0.00101 -0.00324
Eu30 -0.00093 -0.00014 -0.00040
Yb1 0.00001 -0.00005 -0.00040
Yb2 -0.00050 -0.00175 0.00011
Yb3 -0.00043 -0.00140 0.00098
Yb4 0.00030 0.00001 -0.00027
Yb5 -0.00014 0.00007 0.00007
Yb6 -0.00050 0.00022 0.00010
Yb7 0.00072 -0.00018 0.00009
Yb8 0.00072 0.00125 -0.00019
Yb9 -0.00003 0.00056 -0.00019
Yb10 -0.00144 -0.00060 -0.00055
Yb11 -0.00052 -0.00002 -0.00056
Yb12 -0.00073 0.00077 -0.00036
Yb13 -0.00058 -0.00114 -0.00009
Yb14 -0.00155 0.00093 0.00066
Yb15 -0.00495 -0.00394 0.00528
Yb16 0.00004 -0.00096 -0.00018
Sm1 -0.00166 0.00126 -0.00006
Sm2 -0.00008 -0.00140 0.00130
Sm3 -0.00053 -0.00063 0.00027
Sm4 -0.00035 -0.00009 -0.00034
Sm5 0.00136 0.00263 -0.00049
Sm6 -0.00913 0.00498 -0.00064
Sm7 -0.00052 -0.00059 -0.00031
Sm8 -0.00074 -0.00197 -0.00321

Eu19 moved by 0.00424 0.01439 0.00001
Eu1 0.00029 0.00126 -0.00008
Eu2 -0.00053 -0.00068 -0.00022
Eu3 0.00113 0.00016 -0.00057
Eu4 0.00020 -0.00043 0.00002
Eu5 -0.00005 0.00051 -0.00028
Eu6 0.00074 -0.00028 -0.00034
Eu7 0.00024 -0.00022 0.00004
Eu8 -0.00167 0.00118 -0.00006
Eu9 -0.00016 0.00170 0.00017
Eu10 -0.00072 -0.00042 -0.00008
Eu11 -0.00028 -0.00024 0.00038
Eu12 0.00054 -0.00029 -0.00074
Eu13 -0.00034 -0.00059 -0.00008
Eu14 0.00047 0.00139 -0.00039
Eu15 0.00000 0.00022 0.00067
Eu16 -0.00086 -0.00023 -0.00037
Eu17 0.00022 -0.00003 -0.00107
Eu18 -0.00012 0.00008 -0.00011
Eu19 -0.01056 -0.03101 -0.00033
Eu20 0.00025 0.00129 0.00021
Eu21 0.00031 0.00019 0.00009
Eu22 0.00057 0.00063 0.00008
Eu23 0.00080 0.00069 -0.00069
Eu24 -0.00063 -0.00031 -0.00005
Eu25 0.00037 0.00089 -0.00083
Eu26 0.00441 0.00317 -0.00365
Eu27 0.00080 0.00820 0.00161
Eu28 0.00051 0.00009 0.00064
Eu29 0.00033 -0.00110 0.00248
Eu30 -0.00116 -0.00003 0.00019
Yb1 -0.00040 -0.00020 -0.00016
Yb2 -0.00026 -0.00165 0.00018
Yb3 -0.00054 -0.00127 0.00080
Yb4 -0.00022 0.00016 0.00005
Yb5 -0.00043 -0.00082 -0.00016
Yb6 -0.00052 -0.00013 0.00015
Yb7 0.00114 0.00061 -0.00014
Yb8 0.00009 -0.00033 0.00012
Yb9 0.00106 0.00084 0.00023
Yb10 0.00126 0.00093 0.00067
Yb11 -0.00043 0.00015 -0.00041
Yb12 -0.00054 0.00077 -0.00026
Yb13 0.00131 0.01032 0.00251
Yb14 -0.00130 0.00124 0.00120
Yb15 0.00604 0.00260 -0.00386
Yb16 0.00024 0.00001 0.00006
Sm1 -0.00170 0.00316 -0.00095
Sm2 0.00008 -0.00251 0.00120
Sm3 -0.00059 -0.00067 -0.00006
Sm4 -0.00084 -0.00095 -0.00071
Sm5 0.00158 0.00318 -0.00128
Sm6 -0.00077 -0.00079 0.00070
Sm7 -0.00042 0.00139 -0.00041
Sm8 0.00087 -0.00185 0.00386

Eu19 moved by -0.00424 -0.01439 -0.00001
Eu1 0.00025 0.00131 -0.00005
Eu2 -0.00008 -0.00040 -0.00073
Eu3 0.00125 0.00020 0.00007
Eu4 0.00054 -0.00021 0.00044
Eu5 0.00001 0.00068 -0.00023
Eu6 0.00090 -0.00047 -0.00019
Eu7 -0.00072 -0.00065 0.00014
Eu8 0.00178 -0.00071 0.00061
Eu9 0.00046 -0.00054 -0.00134
Eu10 -0.00011 -0.00045 -0.00052
Eu11 -0.00047 -0.00060 0.00023
Eu12 0.00067 -0.00024 -0.00064
Eu13 -0.00031 0.00016 -0.00008
Eu14 -0.00053 -0.00049 -0.00013
Eu15 -0.00012 -0.00022 0.00061
Eu16 -0.00154 -0.00066 0.00001
Eu17 0.00018 0.00010 -0.00030
Eu18 -0.00006 0.00021 0.00030
Eu19 0.00885 0.03254 -0.00054
Eu20 0.00102 -0.00061 -0.00087
Eu21 0.00044 0.00100 0.00040
Eu22 0.00046 0.00079 -0.00074
Eu23 0.00101 -0.00036 -0.00125
Eu24 -0.00031 0.00010 0.00008
Eu25 0.00083 0.00152 -0.00090
Eu26 -0.00395 -0.00274 0.00439
Eu27 -0.00058 -0.00940 -0.00120
Eu28 -0.00024 -0.00063 0.00116
Eu29 -0.00055 0.00015 -0.00126
Eu30 -0.00100 -0.00009 -0.00022
Yb1 0.00023 -0.00009 -0.00040
Yb2 -0.00044 -0.00173 0.00029
Yb3 -0.00034 -0.00144 0.00102
Yb4 0.00020 -0.00018 -0.00017
Yb5 -0.00009 0.00031 0.00003
Yb6 -0.00093 0.00107 -0.00009
Yb7 0.00006 -0.00005 0.00014
Yb8 0.00097 0.00188 -0.00015
Yb9 0.00015 0.00024 -0.00051
Yb10 -0.00095 -0.00070 -0.00047
Yb11 -0.00038 -0.00009 -0.00071
Yb12 -0.00041 0.00046 -0.00006
Yb13 -0.00195 -0.01057 -0.00251
Yb14 -0.00152 0.00106 0.00097
Yb15 -0.00436 -0.00325 0.00433
Yb16 -0.00005 -0.00139 -0.00022
Sm1 -0.00063 -0.00196 0.00143
Sm2 0.00012 -0.00084 0.00101
Sm3 -0.00084 -0.00067 0.00009
Sm4 -0.00025 -0.00016 -0.00013
Sm5 0.00128 0.00253 -0.00081
Sm6 0.00330 -0.00148 0.00165
Sm7 -0.00063 -0.00125 -0.00013
Sm8 -0.00081 -0.00104 -0.00186

Eu19 moved by 0.00121 0.00362 0.01451
Eu1 0.00014 0.00138 -0.00007
Eu2 0.00014 -0.00033 -0.00172
Eu3 0.00134 0.00000 -0.00004
Eu4 0.00001 -0.00044 0.00033
Eu5 0.00001 0.00043 -0.00022
Eu6 0.00064 -0.00018 -0.00024
Eu7 -0.00023 -0.00045 0.00002
Eu8 0.00092 -0.00026 0.00005
Eu9 -0.00111 0.00180 0.00135
Eu10 -0.00045 -0.00025 -0.00026
Eu11 -0.00021 -0.00041 0.00027
Eu12 0.00045 -0.00022 -0.00072
Eu13 -0.00036 -0.00068 -0.00007
Eu14 0.00107 0.00102 0.00054
Eu15 -0.00090 0.00025 0.00028
Eu16 -0.00076 -0.00044 -0.00027
Eu17 0.00016 -0.00014 -0.00077
Eu18 -0.00007 0.00010 0.00007
Eu19 -0.00378 -0.00709 -0.03413
Eu20 -0.00078 0.00156 0.00133
Eu21 0.00002 0.00049 0.00041
Eu22 0.00066 0.00089 -0.00032
Eu23 0.00077 0.00047 -0.00073
Eu24 -0.00031 -0.00031 0.00001
Eu25 0.00110 0.00139 -0.00102
Eu26 -0.00274 -0.00167 0.00308
Eu27 0.00036 0.00343 0.00103
Eu28 0.00000 -0.00034 0.00114
Eu29 0.00346 0.00070 0.01105
Eu30 -0.00093 0.00008 0.00010
Yb1 -0.00017 -0.00007 -0.00034
Yb2 -0.00035 -0.00177 0.00029
Yb3 -0.00057 -0.00138 0.00078
Yb4 0.00020 -0.00002 -0.00028
Yb5 -0.00037 -0.00032 -0.00003
Yb6 -0.00063 0.00022 0.00005
Yb7 0.00048 0.00041 0.00011
Yb8 0.00050 0.00055 0.00003
Yb9 0.00048 0.00089 0.00009
Yb10 0.00096 0.00063 0.00048
Yb11 -0.00029 0.00011 -0.00098
Yb12 -0.00023 0.00038 -0.00006
Yb13 0.00047 0.00521 0.00123
Yb14 -0.00086 0.00135 0.00133
Yb15 -0.00302 -0.00254 0.00335
Yb16 0.00011 -0.00052 -0.00008
Sm1 -0.00084 -0.00094 0.00122
Sm2 -0.00030 -0.00228 0.00083
Sm3 -0.00096 -0.00041 -0.00037
Sm4 -0.00107 -0.00128 -0.00072
Sm5 0.00113 0.00308 -0.00114
Sm6 0.00250 -0.00222 0.00093
Sm7 -0.00039 0.00045 -0.00042
Sm8 0.00440 -0.00036 0.01322

Eu19 moved by -0.00121 -0.00362 -0.01451
Eu1 0.00039 0.00118 -0.00008
Eu2 -0.00074 -0.00075 0.00074
Eu3 0.00102 0.00036 -0.00047
Eu4 0.00072 -0.00021 0.00010
Eu5 -0.00004 0.00074 -0.00029
Eu6 0.00100 -0.00056 -0.00030
Eu7 -0.00024 -0.00042 0.00016
Eu8 -0.00081 0.00071 0.00049
Eu9 0.00134 -0.00057 -0.00245
Eu10 -0.00038 -0.00063 -0.00035
Eu11 -0.00054 -0.00043 0.00035
Eu12 0.00077 -0.00030 -0.00068
Eu13 -0.00029 0.00024 -0.00009
Eu14 -0.00110 -0.00011 -0.00106
Eu15 0.00079 -0.00025 0.00100
Eu16 -0.00161 -0.00044 -0.00007
Eu17 0.00023 0.00022 -0.00060
Eu18 -0.00011 0.00016 0.00012
Eu19 0.00206 0.00859 0.03347
Eu20 0.00209 -0.00093 -0.00207
Eu21 0.00074 0.00069 0.00009
Eu22 0.00037 0.00053 -0.00036
Eu23 0.00103 -0.00013 -0.00120
Eu24 -0.00060 0.00009 0.00003
Eu25 0.00009 0.00102 -0.00071
Eu26 0.00316 0.00209 -0.00228
Eu27 -0.00015 -0.00487 -0.00067
Eu28 0.00028 -0.00020 0.00066
Eu29 -0.00378 -0.00168 -0.01011
Eu30 -0.00120 -0.00020 -0.00013
Yb1 0.00001 -0.00022 -0.00022
Yb2 -0.00035 -0.00161 0.00018
Yb3 -0.00032 -0.00133 0.00103
Yb4 -0.00022 0.00000 0.00014
Yb5 -0.00015 -0.00019 -0.00010
Yb6 -0.00082 0.00070 0.00002
Yb7 0.00073 0.00016 -0.00012
Yb8 0.00054 0.00098 -0.00004
Yb9 0.00074 0.00016 -0.00036
Yb10 -0.00070 -0.00041 -0.00032
Yb11 -0.00052 -0.00006 -0.00012
Yb12 -0.00072 0.00084 -0.00026
Yb13 -0.00108 -0.00518 -0.00113
Yb14 -0.00197 0.00095 0.00084
Yb15 0.00478 0.00190 -0.00297
Yb16 0.00008 -0.00085 -0.00008
Sm1 -0.00153 0.00219 -0.00082
Sm2 0.00048 -0.00110 0.00139
Sm3 -0.00046 -0.00092 0.00041
Sm4 -0.00002 0.00019 -0.00012
Sm5 0.00171 0.00264 -0.00094
Sm6 -0.00002 -0.00003 0.00143
Sm7 -0.00065 -0.00030 -0.00012
Sm8 -0.00422 -0.00248 -0.01095

Eu20 moved by 0.01500 0.00002 0.00006
Eu1 -0.00006 0.00124 0.00009
Eu2 -0.00032 -0.00047 -0.00013
Eu3 0.00140 0.00000 -0.00059
Eu4 0.00056 -0.00031 -0.00005
Eu5 0.00048 0.00058 -0.00045
Eu6 0.00068 0.00000 -0.00050
Eu7 -0.00020 -0.00006 0.00011
Eu8 0.00013 -0.00005 0.00007
Eu9 0.00042 0.00065 -0.00051
Eu10 -0.00044 -0.00052 -0.00030
Eu11 0.00853 -0.00509 0.00173
Eu12 0.00070 -0.00024 -0.00084
Eu13 -0.00021 -0.00022 0.00018
Eu14 -0.00077 0.00047 0.00014
Eu15 -0.00012 0.00052 0.00052
Eu16 -0.00110 -0.00063 -0.00005
Eu17 0.00007 0.00024 -0.00071
Eu18 0.00013 0.00010 0.00034
Eu19 0.00008 0.00007 -0.00180
Eu20 -0.03680 0.00096 -0.00013
Eu21 0.00499 0.00330 -0.00426
Eu22 0.00241 0.00173 0.00030
Eu23 0.00102 0.00144 -0.00085
Eu24 -0.00087 -0.00013 -0.00020
Eu25 0.00070 0.00135 -0.00063
Eu26 0.00034 0.00121 0.00057
Eu27 0.00010 -0.00088 0.00025
Eu28 0.00025 -0.00027 0.00099
Eu29 0.01056 -0.00683 0.00217
Eu30 -0.00129 -0.00003 0.00034
Yb1 0.00002 -0.00002 -0.00016
Yb2 0.00036 -0.00170 -0.00015
Yb3 -0.00052 -0.00133 0.00071
Yb4 -0.00007 -0.00061 0.00007
Yb5 -0.00063 -0.00068 0.00000
Yb6 -0.00014 0.00020 0.00028
Yb7 0.00028 0.00043 -0.00046
Yb8 0.00043 0.00059 0.00013
Yb9 0.00051 0.00101 -0.00011
Yb10 0.00011 -0.00008 -0.00003
Yb11 0.00015 -0.00003 -0.00053
Yb12 -0.00053 0.00053 -0.00008
Yb13 0.00553 0.00343 -0.00493
Yb14 -0.00138 0.00111 0.00107
Yb15 0.00110 -0.00032 -0.00004
Yb16 0.00020 -0.00020 -0.00019
Sm1 -0.00135 0.00048 0.00050
Sm2 0.00002 -0.00174 0.00146
Sm3 -0.00085 -0.00070 -0.00060
Sm4 0.00184 0.00056 -0.00002
Sm5 0.00145 0.00318 0.00228
Sm6 0.00208 -0.00082 0.00459
Sm7 -0.00042 0.00012 -0.00053
Sm8 0.00025 -0.00156 0.00094

Eu20 moved by -0.01500 -0.00002 -0.00006
Eu1 0.00058 0.00131 -0.00025
Eu2 -0.00030 -0.00062 -0.00081
Eu3 0.00097 0.00036 0.00007
Eu4 0.00016 -0.00033 0.00048
Eu5 -0.00050 0.00059 -0.00006
Eu6 0.00095 -0.00073 -0.00004
Eu7 -0.00028 -0.00080 0.00008
Eu8 -0.00004 0.00050 0.00046
Eu9 -0.00014 0.00054 -0.00062
Eu10 -0.00039 -0.00037 -0.00028
Eu11 -0.00915 0.00416 -0.00109
Eu12 0.00051 -0.00028 -0.00058
Eu13 -0.00044 -0.00023 -0.00034
Eu14 0.00077 0.00045 -0.00067
Eu15 0.00001 -0.00053 0.00075
Eu16 -0.00125 -0.00024 -0.00028
Eu17 0.00031 -0.00015 -0.00067
Eu18 -0.00030 0.00016 -0.00016
Eu19 -0.00179 0.00142 0.00097
Eu20 0.03829 -0.00031 -0.00054
Eu21 -0.00420 -0.00210 0.00473
Eu22 -0.00133 -0.00025 -0.00095
Eu23 0.00079 -0.00103 -0.00106
Eu24 -0.00006 -0.00005 0.00025
Eu25 0.00048 0.00107 -0.00108
Eu26 0.00008 -0.00084 0.00020
Eu27 0.00012 -0.00056 0.00014
Eu28 0.00003 -0.00028 0.00082
Eu29 -0.01098 0.00601 -0.00103
Eu30 -0.00087 -0.00008 -0.00035
Yb1 -0.00018 -0.00026 -0.00040
Yb2 -0.00106 -0.00168 0.00061
Yb3 -0.00035 -0.00138 0.00111
Yb4 0.00006 0.00059 -0.00020
Yb5 0.00013 0.00018 -0.00014
Yb6 -0.00133 0.00074 -0.00022
Yb7 0.00093 0.00015 0.00044
Yb8 0.00062 0.00095 -0.00014
Yb9 0.00071 0.00002 -0.00015
Yb10 0.00012 0.00028 0.00020
Yb11 -0.00095 0.00007 -0.00059
Yb12 -0.00040 0.00070 -0.00025
Yb13 -0.00621 -0.00342 0.00513
Yb14 -0.00146 0.00119 0.00110
Yb15 0.00066 -0.00030 0.00043
Yb16 -0.00001 -0.00116 0.00002
Sm1 -0.00105 0.00077 -0.00010
Sm2 0.00017 -0.00160 0.00076
Sm3 -0.00059 -0.00064 0.00064
Sm4 -0.00306 -0.00174 -0.00087
Sm5 0.00140 0.00253 -0.00437
Sm6 0.00046 -0.00148 -0.00222
Sm7 -0.00063 0.00002 0.00000
Sm8 -0.00016 -0.00131 0.00109

Eu20 moved by 0.00424 0.01439 0.00001
Eu1 0.00005 0.00191 0.00021
Eu2 -0.00037 -0.00042 -0.00015
Eu3 0.00102 -0.00056 -0.00059
Eu4 0.00053 -0.00045 -0.00005
Eu5 -0.00010 0.00093 -0.00031
Eu6 0.00103 -0.00007 -0.00043
Eu7 -0.00007 0.00047 0.00011
Eu8 -0.00006 0.00031 0.00020
Eu9 0.00024 0.00066 -0.00044
Eu10 -0.00042 -0.00057 -0.00034
Eu11 -0.00252 0.00072 -0.00015
Eu12 0.00061 -0.00040 -0.00076
Eu13 -0.00037 -0.00006 0.00002
Eu14 -0.00015 0.00019 -0.00026
Eu15 0.00014 0.00021 0.00064
Eu16 -0.00147 -0.00055 0.00010
Eu17 0.00047 0.00113 -0.00062
Eu18 -0.00022 0.00014 -0.00004
Eu19 -0.00095 0.00160 0.00018
Eu20 -0.00930 -0.03259 0.00007
Eu21 0.00425 0.00308 -0.00374
Eu22 0.00207 0.00195 -0.00002
Eu23 0.00233 0.01141 0.00142
Eu24 -0.00045 -0.00062 -0.00005
Eu25 0.00070 0.00108 -0.00054
Eu26 0.00151 0.00929 0.00213
Eu27 -0.00008 -0.00036 0.00038
Eu28 0.00021 -0.00026 0.00103
Eu29 -0.00337 0.00012 -0.00002
Eu30 -0.00094 -0.00030 0.00033
Yb1 0.00002 0.00000 -0.00031
Yb2 0.00011 -0.00093 0.00033
Yb3 -0.00057 -0.00120 0.00087
Yb4 -0.00039 -0.00116 0.00009
Yb5 -0.00078 -0.00154 -0.00001
Yb6 -0.00062 0.00170 -0.00086
Yb7 0.00058 0.00033 0.00005
Yb8 0.00029 0.00084 0.00016
Yb9 0.00083 -0.00001 -0.00014
Yb10 0.00007 -0.00018 -0.00012
Yb11 0.00007 0.00046 -0.00065
Yb12 -0.00064 0.00056 -0.00036
Yb13 0.00472 0.00295 -0.00431
Yb14 -0.00130 0.00107 0.00101
Yb15 0.00093 -0.00040 0.00007
Yb16 0.00060 -0.00040 -0.00017
Sm1 -0.00141 0.00061 0.00087
Sm2 -0.00009 -0.00182 0.00097
Sm3 -0.00071 -0.00042 0.00005
Sm4 0.00068 0.00067 -0.00022
Sm5 0.00162 0.00282 0.00101
Sm6 0.00166 -0.00134 0.00315
Sm7 -0.00025 0.00032 -0.00074
Sm8 0.00009 -0.00094 0.00096

Eu20 moved by -0.00424 -0.01439 -0.00001
Eu1 0.00049 0.00063 -0.00037
Eu2 -0.00025 -0.00067 -0.00081
Eu3 0.00136 0.00094 0.00007
Eu4 0.00020 -0.00020 0.00050
Eu5 0.00007 0.00024 -0.00020
Eu6 0.00062 -0.00067 -0.00011
Eu7 -0.00042 -0.00133 0.00008
Eu8 0.00014 0.00015 0.00035
Eu9 0.00006 0.00053 -0.00070
Eu10 -0.00040 -0.00031 -0.00026
Eu11 0.00173 -0.00152 0.00076
Eu12 0.00061 -0.00011 -0.00066
Eu13 -0.00028 -0.00037 -0.00017
Eu14 0.00013 0.00073 -0.00024
Eu15 -0.00025 -0.00020 0.00064
Eu16 -0.00092 -0.00031 -0.00044
Eu17 -0.00007 -0.00106 -0.00075
Eu18 0.00004 0.00013 0.00022
Eu19 -0.00075 -0.00013 -0.00103
Eu20 0.01062 0.03329 -0.00075
Eu21 -0.00348 -0.00189 0.00421
Eu22 -0.00100 -0.00053 -0.00062
Eu23 -0.00055 -0.01130 -0.00341
Eu24 -0.00049 0.00040 0.00009
Eu25 0.00048 0.00133 -0.00119
Eu26 -0.00107 -0.00866 -0.00130
Eu27 0.00031 -0.00109 0.00001
Eu28 0.00006 -0.00029 0.00077
Eu29 0.00315 -0.00113 0.00122
Eu30 -0.00123 0.00019 -0.00036
Yb1 -0.00019 -0.00029 -0.00024
Yb2 -0.00082 -0.00245 0.00013
Yb3 -0.00031 -0.00150 0.00096
Yb4 0.00037 0.00114 -0.00021
Yb5 0.00028 0.00105 -0.00014
Yb6 -0.00082 -0.00081 0.00099
Yb7 0.00065 0.00024 -0.00007
Yb8 0.00076 0.00070 -0.00017
Yb9 0.00040 0.00105 -0.00012
Yb10 0.00015 0.00037 0.00028
Yb11 -0.00088 -0.00036 -0.00051
Yb12 -0.00029 0.00068 0.00003
Yb13 -0.00539 -0.00291 0.00448
Yb14 -0.00155 0.00123 0.00116
Yb15 0.00083 -0.00022 0.00033
Yb16 -0.00041 -0.00097 0.00002
Sm1 -0.00097 0.00066 -0.00047
Sm2 0.00028 -0.00152 0.00124
Sm3 -0.00072 -0.00093 -0.00001
Sm4 -0.00185 -0.00177 -0.00064
Sm5 0.00124 0.00286 -0.00309
Sm6 0.00090 -0.00096 -0.00078
Sm7 -0.00080 -0.00017 0.00020
Sm8 0.00001 -0.00193 0.00108

Eu20 moved by 0.00121 0.00362 0.01451
Eu1 0.00019 0.00142 0.00015
Eu2 0.00023 -0.00058 -0.00032
Eu3 0.00106 0.00003 -0.00038
Eu4 0.00026 -0.00022 0.00035
Eu5 -0.00032 0.00076 -0.00033
Eu6 0.00080 -0.00048 -0.00032
Eu7 -0.00026 -0.00024 0.00006
Eu8 -0.00028 0.00031 0.00034
Eu9 0.00035 0.00041 -0.00045
Eu10 -0.00056 -0.00046 -0.00032
Eu11 0.00014 -0.00070 0.00017
Eu12 0.00055 -0.00031 -0.00047
Eu13 -0.00012 -0.00030 0.00005
Eu14 0.00040 0.00052 -0.00028
Eu15 -0.00031 0.00017 0.00048
Eu16 -0.00123 -0.00033 -0.00014
Eu17 0.00042 0.00051 -0.00069
Eu18 0.00011 -0.00006 0.00008
Eu19 -0.00182 0.00179 0.00132
Eu20 -0.00191 -0.00761 -0.02920
Eu21 -0.00282 -0.00128 0.00293
Eu22 0.00173 0.00131 -0.00012
Eu23 0.00169 0.00594 -0.00013
Eu24 -0.00057 -0.00026 0.00007
Eu25 0.00119 0.00150 -0.00074
Eu26 0.00066 0.00399 0.00104
Eu27 0.00024 -0.00041 0.00007
Eu28 0.00001 -0.00012 0.00096
Eu29 0.00153 -0.00194 -0.00048
Eu30 -0.00106 0.00007 -0.00001
Yb1 0.00001 -0.00022 -0.00028
Yb2 -0.00046 -0.00114 0.00094
Yb3 -0.00078 -0.00121 0.00088
Yb4 0.00010 -0.00032 0.00002
Yb5 -0.00049 -0.00038 0.00001
Yb6 -0.00057 -0.00018 0.00115
Yb7 0.00044 0.00025 -0.00039
Yb8 0.00061 0.00085 -0.00001
Yb9 0.00061 0.00046 -0.00015
Yb10 -0.00011 -0.00007 -0.00008
Yb11 -0.00047 -0.00014 -0.00010
Yb12 -0.00039 0.00033 0.00011
Yb13 -0.00428 -0.00246 0.00335
Yb14 -0.00134 0.00118 0.00086
Yb15 0.00052 -0.00033 0.00041
Yb16 -0.00004 -0.00063 -0.00005
Sm1 -0.00132 0.00061 -0.00090
Sm2 0.00057 -0.00202 0.00138
Sm3 -0.00102 -0.00043 -0.00008
Sm4 0.00086 0.00040 0.00028
Sm5 0.00370 0.00324 0.00773
Sm6 0.00418 -0.00004 0.01009
Sm7 -0.00044 -0.00015 -0.00020
Sm8 -0.00036 -0.00105 0.00135

Eu20 moved by -0.00121 -0.00362 -0.01451
Eu1 0.00034 0.00113 -0.00030
Eu2 -0.00085 -0.00050 -0.00063
Eu3 0.00132 0.00035 -0.00013
Eu4 0.00046 -0.00043 0.00010
Eu5 0.00028 0.00041 -0.00019
Eu6 0.00084 -0.00026 -0.00022
Eu7 -0.00022 -0.00062 0.00012
Eu8 0.00036 0.00016 0.00021
Eu9 -0.00006 0.00078 -0.00068
Eu10 -0.00026 -0.00042 -0.00027
Eu11 -0.00096 -0.00010 0.00043
Eu12 0.00068 -0.00020 -0.00094
Eu13 -0.00053 -0.00013 -0.00021
Eu14 -0.00042 0.00040 -0.00023
Eu15 0.00019 -0.00016 0.00080
Eu16 -0.00114 -0.00055 -0.00020
Eu17 -0.00003 -0.00043 -0.00068
Eu18 -0.00028 0.00034 0.00009
Eu19 0.00007 -0.00026 -0.00211
Eu20 0.00320 0.00830 0.02864
Eu21 0.00361 0.00248 -0.00242
Eu22 -0.00070 0.00011 -0.00058
Eu23 0.00010 -0.00562 -0.00178
Eu24 -0.00036 0.00005 -0.00003
Eu25 -0.00001 0.00091 -0.00098
Eu26 -0.00024 -0.00357 -0.00026
Eu27 -0.00001 -0.00103 0.00031
Eu28 0.00026 -0.00044 0.00085
Eu29 -0.00172 0.00094 0.00168
Eu30 -0.00110 -0.00019 -0.00002
Yb1 -0.00017 -0.00006 -0.00027
Yb2 -0.00021 -0.00229 -0.00054
Yb3 -0.00009 -0.00150 0.00094
Yb4 -0.00011 0.00030 -0.00015
Yb5 -0.00002 -0.00013 -0.00015
Yb6 -0.00088 0.00110 -0.00107
Yb7 0.00078 0.00032 0.00038
Yb8 0.00044 0.00068 0.00000
Yb9 0.00061 0.00058 -0.00011
Yb10 0.00033 0.00026 0.00025
Yb11 -0.00034 0.00021 -0.00103
Yb12 -0.00054 0.00090 -0.00044
Yb13 0.00367 0.00250 -0.00327
Yb14 -0.00151 0.00111 0.00131
Yb15 0.00123 -0.00029 -0.00001
Yb16 0.00024 -0.00074 -0.00011
Sm1 -0.00107 0.00066 0.00131
Sm2 -0.00039 -0.00132 0.00083
Sm3 -0.00039 -0.00093 0.00012
Sm4 -0.00198 -0.00150 -0.00110
Sm5 -0.00094 0.00244 -0.01010
Sm6 -0.00154 -0.00223 -0.00746
Sm7 -0.00060 0.00029 -0.00034
Sm8 0.00047 -0.00182 0.00069

Eu21 moved by 0.01500 0.00002 0.00006
Eu1 -0.00009 0.00086 0.00051
Eu2 0.00028 -0.00085 -0.00076
Eu3 0.00118 0.00067 -0.00006
Eu4 0.00169 -0.00070 -0.00049
Eu5 -0.00063 0.00079 -0.00039
Eu6 0.00168 -0.00028 -0.00044
Eu7 -0.00027 -0.00060 -0.00014
Eu8 -0.00023 0.00024 0.00093
Eu9 0.00035 0.00068 -0.00095
Eu10 -0.00038 -0.00064 -0.00068
Eu11 -0.00052 -0.00071 0.00035
Eu12 0.00044 -0.00059 -0.00043
Eu13 -0.00021 -0.00026 -0.00014
Eu14 -0.00021 0.00080 -0.00020
Eu15 0.00085 0.00026 0.00058
Eu16 0.00314 0.00199 -0.00386
Eu17 -0.00007 0.00028 -0.00036
Eu18 -0.00002 0.00035 -0.00029
Eu19 -0.00080 0.00067 -0.00077
Eu20 0.00521 0.00299 -0.00467
Eu21 -0.02982 -0.00013 -0.00027
Eu22 0.00097 0.00088 0.00175
Eu23 0.00074 -0.00001 -0.00055
Eu24 -0.00057 0.00066 -0.00011
Eu25 0.00067 0.00139 -0.00107
Eu26 0.00053 0.00050 0.00031
Eu27 0.00021 -0.00062 0.00020
Eu28 0.00030 -0.00047 0.00131
Eu29 -0.00131 -0.00053 0.00089
Eu30 0.00546 -0.00368 0.00056
Yb1 -0.00006 -0.00034 -0.00055
Yb2 -0.00049 -0.00013 0.00090
Yb3 -0.00058 -0.00149 0.00082
Yb4 -0.00007 0.00138 0.00046
Yb5 -0.00032 -0.00060 -0.00024
Yb6 -0.00071 0.00057 0.00006
Yb7 0.00064 0.00018 0.00005
Yb8 0.00041 0.00080 0.00001
Yb9 0.00103 0.00032 -0.00035
Yb10 0.00014 0.00012 -0.00043
Yb11 0.00990 -0.00512 0.00110
Yb12 -0.00060 0.00085 -0.00016
Yb13 -0.00047 0.00000 0.00013
Yb14 -0.00042 0.00178 0.00444
Yb15 0.00083 -0.00025 0.00034
Yb16 0.00025 -0.00074 0.00019
Sm1 -0.00081 0.00028 -0.00042
Sm2 -0.00090 -0.00133 0.00010
Sm3 -0.00054 -0.00088 0.00038
Sm4 -0.00024 -0.00010 -0.00068
Sm5 0.00343 0.00275 -0.00017
Sm6 0.00116 -0.00112 0.00148
Sm7 -0.00059 0.00005 0.00006
Sm8 0.00027 -0.00094 0.00169

Eu21 moved by -0.01500 -0.00002 -0.00006
Eu1 0.00060 0.00168 -0.00063
Eu2 -0.00087 -0.00025 -0.00018
Eu3 0.00120 -0.00028 -0.00046
Eu4 -0.00099 0.00007 0.00096
Eu5 0.00057 0.00037 -0.00014
Eu6 -0.00002 -0.00050 -0.00005
Eu7 -0.00022 -0.00027 0.00031
Eu8 0.00033 0.00023 -0.00039
Eu9 -0.00004 0.00051 -0.00018
Eu10 -0.00045 -0.00024 0.00009
Eu11 -0.00025 -0.00007 0.00022
Eu12 0.00078 0.00008 -0.00096
Eu13 -0.00043 -0.00019 -0.00002
Eu14 0.00019 0.00012 -0.00030
Eu15 -0.00096 -0.00020 0.00071
Eu16 -0.00547 -0.00281 0.00345
Eu17 0.00048 -0.00020 -0.00104
Eu18 -0.00013 -0.00008 0.00046
Eu19 -0.00092 0.00084 -0.00008
Eu20 -0.00398 -0.00235 0.00406
Eu21 0.03057 0.00128 0.00082
Eu22 0.00006 0.00054 -0.00241
Eu23 0.00108 0.00035 -0.00141
Eu24 -0.00038 -0.00087 0.00014
Eu25 0.00051 0.00103 -0.00066
Eu26 -0.00007 -0.00013 0.00044
Eu27 0.00002 -0.00083 0.00017
Eu28 -0.00003 -0.00008 0.00049
Eu29 0.00107 -0.00046 0.00029
Eu30 -0.00747 0.00347 -0.00056
Yb1 -0.00010 0.00005 -0.00002
Yb2 -0.00019 -0.00323 -0.00043
Yb3 -0.00029 -0.00120 0.00101
Yb4 0.00006 -0.00143 -0.00060
Yb5 -0.00020 0.00011 0.00010
Yb6 -0.00074 0.00037 0.00002
Yb7 0.00058 0.00038 -0.00007
Yb8 0.00064 0.00073 -0.00003
Yb9 0.00019 0.00072 0.00009
Yb10 0.00008 0.00008 0.00062
Yb11 -0.01092 0.00533 -0.00228
Yb12 -0.00033 0.00040 -0.00017
Yb13 -0.00012 0.00005 -0.00004
Yb14 -0.00241 0.00052 -0.00230
Yb15 0.00092 -0.00037 0.00008
Yb16 -0.00006 -0.00064 -0.00034
Sm1 -0.00159 0.00098 0.00087
Sm2 0.00114 -0.00202 0.00213
Sm3 -0.00087 -0.00046 -0.00032
Sm4 -0.00084 -0.00097 -0.00016
Sm5 -0.00067 0.00286 -0.00198
Sm6 0.00141 -0.00119 0.00090
Sm7 -0.00046 0.00009 -0.00062
Sm8 -0.00014 -0.00194 0.00035

Eu21 moved by 0.00424 0.01439 0.00001
Eu1 -0.00031 -0.00003 0.00037
Eu2 -0.00045 -0.00017 -0.00049
Eu3 0.00161 0.00118 -0.00014
Eu4 0.00059 0.00072 0.00066
Eu5 0.00030 -0.00050 -0.00010
Eu6 0.00090 0.00079 -0.00083
Eu7 -0.00051 -0.00147 -0.00040
Eu8 -0.00004 0.00015 0.00065
Eu9 0.00028 0.00043 -0.00081
Eu10 -0.00049 -0.00013 -0.00035
Eu11 -0.00044 0.00058 -0.00036
Eu12 0.00038 -0.00035 -0.00013
Eu13 -0.00017 -0.00032 -0.00017
Eu14 0.00026 0.00047 -0.00039
Eu15 0.00099 0.00086 0.00085
Eu16 0.00212 0.00108 -0.00331
Eu17 0.00049 -0.00099 -0.00089
Eu18 0.00014 0.00036 -0.00024
Eu19 -0.00104 0.00038 -0.00052
Eu20 0.00453 0.00280 -0.00407
Eu21 -0.00881 -0.02983 -0.00087
Eu22 0.00079 0.00065 0.00120
Eu23 0.00034 -0.00108 -0.00110
Eu24 -0.00033 0.00067 -0.00024
Eu25 0.00071 0.00157 -0.00067
Eu26 0.00037 0.00093 0.00067
Eu27 0.00035 -0.00055 0.00015
Eu28 -0.00021 -0.00022 0.00078
Eu29 -0.00015 -0.00046 0.00058
Eu30 -0.00278 0.00034 -0.00030
Yb1 -0.00022 0.00016 -0.00012
Yb2 0.00128 0.00998 0.00336
Yb3 -0.00049 -0.00190 0.00037
Yb4 0.00099 0.01104 0.00228
Yb5 -0.00030 0.00011 0.00018
Yb6 -0.00037 0.00061 -0.00011
Yb7 0.00036 0.00001 -0.00016
Yb8 0.00050 0.00063 -0.00001
Yb9 0.00035 0.00066 -0.00011
Yb10 0.00019 0.00011 0.00025
Yb11 -0.00293 0.00094 -0.00091
Yb12 -0.00031 0.00084 -0.00042
Yb13 -0.00060 -0.00001 0.00030
Yb14 -0.00084 0.00124 0.00335
Yb15 0.00085 -0.00023 0.00030
Yb16 -0.00013 -0.00061 -0.00006
Sm1 -0.00111 0.00057 -0.00005
Sm2 -0.00005 -0.00182 0.00093
Sm3 0.00017 -0.00063 0.00017
Sm4 -0.00006 -0.00033 -0.00056
Sm5 0.00212 0.00347 -0.00025
Sm6 0.00137 -0.00116 0.00078
Sm7 -0.00053 -0.00010 -0.00042
Sm8 0.00015 -0.00145 0.00138

Eu21 moved by -0.00424 -0.01439 -0.00001
Eu1 0.00084 0.00256 -0.00050
Eu2 -0.00014 -0.00093 -0.00045
Eu3 0.00077 -0.00080 -0.00038
Eu4 0.00011 -0.00134 -0.00018
Eu5 -0.00034 0.00170 -0.00042
Eu6 0.00073 -0.00153 0.00028
Eu7 0.00003 0.00059 0.00059
Eu8 0.00012 0.00031 -0.00010
Eu9 0.00002 0.00075 -0.00033
Eu10 -0.00034 -0.00074 -0.00024
Eu11 -0.00031 -0.00140 0.00099
Eu12 0.00083 -0.00016 -0.00125
Eu13 -0.00049 -0.00012 0.00001
Eu14 -0.00029 0.00045 -0.00011
Eu15 -0.00110 -0.00086 0.00043
Eu16 -0.00448 -0.00192 0.00294
Eu17 -0.00009 0.00106 -0.00051
Eu18 -0.00031 -0.00009 0.00042
Eu19 -0.00068 0.00112 -0.00032
Eu20 -0.00326 -0.00216 0.00343
Eu21 0.00952 0.03100 0.00139
Eu22 0.00024 0.00079 -0.00190
Eu23 0.00147 0.00143 -0.00084
Eu24 -0.00060 -0.00088 0.00027
Eu25 0.00048 0.00085 -0.00105
Eu26 0.00009 -0.00057 0.00008
Eu27 -0.00012 -0.00089 0.00022
Eu28 0.00047 -0.00032 0.00102
Eu29 -0.00009 -0.00052 0.00060
Eu30 0.00058 -0.00045 0.00028
Yb1 0.00005 -0.00046 -0.00044
Yb2 -0.00201 -0.01367 -0.00298
Yb3 -0.00039 -0.00079 0.00146
Yb4 -0.00098 -0.01076 -0.00233
Yb5 -0.00021 -0.00061 -0.00032
Yb6 -0.00106 0.00032 0.00018
Yb7 0.00085 0.00056 0.00015
Yb8 0.00054 0.00090 0.00000
Yb9 0.00086 0.00038 -0.00015
Yb10 0.00005 0.00010 -0.00006
Yb11 0.00215 -0.00090 -0.00021
Yb12 -0.00063 0.00040 0.00009
Yb13 0.00001 0.00007 -0.00021
Yb14 -0.00198 0.00105 -0.00118
Yb15 0.00090 -0.00039 0.00011
Yb16 0.00031 -0.00076 -0.00010
Sm1 -0.00128 0.00068 0.00049
Sm2 0.00025 -0.00152 0.00128
Sm3 -0.00159 -0.00070 -0.00012
Sm4 -0.00101 -0.00076 -0.00029
Sm5 0.00068 0.00221 -0.00187
Sm6 0.00118 -0.00115 0.00160
Sm7 -0.00052 0.00025 -0.00013
Sm8 -0.00004 -0.00142 0.00064

Eu21 moved by 0.00121 0.00362 0.01451
Eu1 0.00031 0.00084 0.00006
Eu2 -0.00066 -0.00031 -0.00037
Eu3 0.00132 0.00040 -0.00047
Eu4 -0.00031 0.00081 0.00154
Eu5 0.00003 0.00005 -0.00013
Eu6 0.00117 0.00001 0.00075
Eu7 -0.00037 -0.00063 -0.00062
Eu8 0.00056 0.00008 0.00022
Eu9 -0.00021 0.00032 -0.00035
Eu10 -0.00064 -0.00035 -0.00028
Eu11 -0.00057 -0.00084 0.00086
Eu12 0.00103 0.00029 -0.00163
Eu13 -0.00054 -0.00013 0.00005
Eu14 0.00005 0.00046 -0.00054
Eu15 0.00062 0.00067 0.00133
Eu16 -0.00374 -0.00191 0.00190
Eu17 0.00039 -0.00046 -0.00095
Eu18 -0.00037 0.00004 -0.00002
Eu19 -0.00129 0.00062 -0.00025
Eu20 -0.00269 -0.00177 0.00241
Eu21 -0.00261 -0.00805 -0.02818
Eu22 0.00255 0.00174 0.00746
Eu23 0.00103 -0.00019 -0.00140
Eu24 -0.00064 -0.00009 -0.00046
Eu25 0.00063 0.00121 -0.00002
Eu26 -0.00009 0.00054 0.00117
Eu27 0.00026 -0.00087 0.00031
Eu28 0.00016 -0.00040 0.00069
Eu29 0.00019 -0.00059 0.00030
Eu30 -0.00012 -0.00076 -0.00016
Yb1 -0.00012 0.00012 -0.00010
Yb2 0.00038 0.00373 0.00168
Yb3 -0.00053 -0.00178 0.00042
Yb4 0.00081 0.00525 0.00081
Yb5 -0.00043 0.00014 0.00007
Yb6 -0.00067 0.00037 0.00002
Yb7 0.00046 0.00035 0.00000
Yb8 0.00055 0.00069 -0.00022
Yb9 0.00032 0.00059 -0.00017
Yb10 0.00002 0.00017 0.00007
Yb11 0.00037 -0.00064 -0.00051
Yb12 -0.00037 0.00045 -0.00011
Yb13 -0.00031 0.00011 0.00016
Yb14 0.00198 0.00271 0.01205
Yb15 0.00093 -0.00031 0.00020
Yb16 0.00021 -0.00055 -0.00007
Sm1 -0.00114 0.00067 0.00024
Sm2 -0.00116 -0.00133 0.00008
Sm3 -0.00014 -0.00066 -0.00003
Sm4 -0.00032 -0.00059 -0.00024
Sm5 0.00177 0.00281 0.00009
Sm6 0.00154 -0.00118 0.00100
Sm7 -0.00041 -0.00041 -0.00012
Sm8 0.00060 -0.00147 0.00141

Eu21 moved by -0.00121 -0.00362 -0.01451
Eu1 0.00020 0.00169 -0.00019
Eu2 0.00007 -0.00079 -0.00058
Eu3 0.00107 -0.00003 -0.00004
Eu4 0.00104 -0.00147 -0.00109
Eu5 -0.00009 0.00112 -0.00040
Eu6 0.00049 -0.00076 -0.00128
Eu7 -0.00012 -0.00024 0.00079
Eu8 -0.00046 0.00039 0.00035
Eu9 0.00052 0.00087 -0.00078
Eu10 -0.00019 -0.00053 -0.00032
Eu11 -0.00020 0.00002 -0.00028
Eu12 0.00020 -0.00080 0.00026
Eu13 -0.00011 -0.00031 -0.00021
Eu14 -0.00007 0.00045 0.00003
Eu15 -0.00079 -0.00067 -0.00007
Eu16 0.00132 0.00107 -0.00226
Eu17 0.00002 0.00054 -0.00044
Eu18 0.00021 0.00023 0.00019
Eu19 -0.00044 0.00089 -0.00060
Eu20 0.00397 0.00238 -0.00306
Eu21 0.00339 0.00930 0.02869
Eu22 -0.00144 -0.00027 -0.00796
Eu23 0.00078 0.00052 -0.00054
Eu24 -0.00029 -0.00011 0.00049
Eu25 0.00055 0.00120 -0.00171
Eu26 0.00048 -0.00013 -0.00037
Eu27 -0.00002 -0.00059 0.00006
Eu28 0.00010 -0.00015 0.00112
Eu29 -0.00043 -0.00039 0.00089
Eu30 -0.00208 0.00065 0.00015
Yb1 -0.00004 -0.00042 -0.00047
Yb2 -0.00108 -0.00713 -0.00120
Yb3 -0.00034 -0.00090 0.00143
Yb4 -0.00080 -0.00525 -0.00094
Yb5 -0.00008 -0.00064 -0.00021
Yb6 -0.00077 0.00056 0.00005
Yb7 0.00075 0.00023 -0.00001
Yb8 0.00050 0.00085 0.00021
Yb9 0.00089 0.00045 -0.00010
Yb10 0.00020 0.00003 0.00013
Yb11 -0.00114 0.00067 -0.00063
Yb12 -0.00056 0.00079 -0.00023
Yb13 -0.00028 -0.00005 -0.00007
Yb14 -0.00495 -0.00045 -0.01019
Yb15 0.00081 -0.00030 0.00021
Yb16 -0.00002 -0.00082 -0.00008
Sm1 -0.00124 0.00056 0.00018
Sm2 0.00138 -0.00201 0.00214
Sm3 -0.00129 -0.00070 0.00011
Sm4 -0.00076 -0.00049 -0.00061
Sm5 0.00108 0.00287 -0.00218
Sm6 0.00103 -0.00112 0.00137
Sm7 -0.00065 0.00055 -0.00044
Sm8 -0.00048 -0.00140 0.00062

Eu22 moved by 0.01500 0.00002 0.00006
Eu1 0.00011 0.00191 -0.00028
Eu2 -0.00020 -0.00032 -0.00026
Eu3 0.00116 0.00007 -0.00036
Eu4 0.00034 -0.00030 0.00010
Eu5 -0.00012 0.00046 -0.00013
Eu6 0.00063 -0.00050 -0.00003
Eu7 -0.00020 0.00070 0.00024
Eu8 0.00061 0.00037 0.00063
Eu9 -0.00001 0.00081 -0.00009
Eu10 -0.00023 -0.00052 -0.00022
Eu11 -0.00057 0.00023 0.00063
Eu12 0.00079 -0.00038 -0.00108
Eu13 -0.00066 0.00023 -0.00036
Eu14 0.00683 -0.00308 0.00035
Eu15 0.00462 0.00203 -0.00327
Eu16 -0.00157 -0.00089 -0.00001
Eu17 0.00045 -0.00011 -0.00052
Eu18 0.00007 0.00006 0.00008
Eu19 -0.00113 0.00088 -0.00028
Eu20 0.00249 0.00137 0.00048
Eu21 0.00083 0.00076 0.00228
Eu22 -0.02827 0.00085 -0.00083
Eu23 0.00073 0.00045 -0.00088
Eu24 -0.00042 -0.00041 0.00049
Eu25 0.00110 0.00117 0.00274
Eu26 0.00853 -0.00530 0.00214
Eu27 0.00055 -0.00109 0.00002
Eu28 0.00006 -0.00048 0.00085
Eu29 -0.00049 -0.00034 0.00080
Eu30 -0.00043 0.00025 0.00025
Yb1 -0.00019 -0.00031 -0.00007
Yb2 -0.00013 -0.00169 -0.00001
Yb3 -0.00047 -0.00143 0.00114
Yb4 0.00048 0.00026 -0.00045
Yb5 -0.00032 -0.00009 -0.00004
Yb6 -0.00066 0.00000 0.00011
Yb7 0.00086 0.00012 0.00020
Yb8 0.00067 0.00058 0.00010
Yb9 0.00042 0.00067 -0.00032
Yb10 0.00087 -0.00013 -0.00008
Yb11 -0.00079 0.00009 -0.00098
Yb12 -0.00055 0.00080 -0.00012
Yb13 -0.00029 0.00056 -0.00025
Yb14 -0.00147 0.00129 0.00098
Yb15 0.00075 -0.00012 0.00009
Yb16 -0.00021 -0.00060 -0.00022
Sm1 -0.00137 0.00033 0.00071
Sm2 0.00022 -0.00143 0.00099
Sm3 -0.00066 -0.00071 -0.00037
Sm4 -0.00019 -0.00087 -0.00045
Sm5 0.00150 0.00291 -0.00039
Sm6 0.00605 0.00251 -0.00426
Sm7 -0.00039 0.00001 -0.00015
Sm8 0.00011 -0.00170 0.00035

Eu22 moved by -0.01500 -0.00002 -0.00006
Eu1 0.00041 0.00067 0.00015
Eu2 -0.00042 -0.00076 -0.00068
Eu3 0.00122 0.00028 -0.00015
Eu4 0.00040 -0.00035 0.00035
Eu5 0.00007 0.00072 -0.00039
Eu6 0.00102 -0.00025 -0.00051
Eu7 -0.00028 -0.00162 -0.00007
Eu8 -0.00050 0.00011 -0.00007
Eu9 0.00030 0.00039 -0.00105
Eu10 -0.00059 -0.00037 -0.00039
Eu11 -0.00016 -0.00101 0.00000
Eu12 0.00043 -0.00015 -0.00030
Eu13 0.00001 -0.00065 0.00021
Eu14 -0.00671 0.00392 -0.00084
Eu15 -0.00468 -0.00200 0.00450
Eu16 -0.00087 0.00000 -0.00033
Eu17 -0.00005 0.00018 -0.00085
Eu18 -0.00026 0.00023 0.00010
Eu19 -0.00057 0.00059 -0.00056
Eu20 -0.00125 -0.00074 -0.00118
Eu21 -0.00008 0.00047 -0.00176
Eu22 0.02943 0.00050 0.00014
Eu23 0.00109 -0.00013 -0.00108
Eu24 -0.00052 0.00019 -0.00046
Eu25 0.00008 0.00123 -0.00449
Eu26 -0.00826 0.00579 -0.00139
Eu27 -0.00033 -0.00035 0.00036
Eu28 0.00020 -0.00006 0.00094
Eu29 0.00025 -0.00063 0.00039
Eu30 -0.00175 -0.00035 -0.00025
Yb1 0.00002 0.00002 -0.00048
Yb2 -0.00056 -0.00169 0.00048
Yb3 -0.00041 -0.00128 0.00066
Yb4 -0.00049 -0.00030 0.00034
Yb5 -0.00019 -0.00043 -0.00009
Yb6 -0.00077 0.00095 -0.00005
Yb7 0.00035 0.00047 -0.00023
Yb8 0.00037 0.00095 -0.00012
Yb9 0.00080 0.00038 0.00006
Yb10 -0.00062 0.00035 0.00027
Yb11 -0.00001 -0.00004 -0.00014
Yb12 -0.00041 0.00044 -0.00021
Yb13 -0.00031 -0.00050 0.00034
Yb14 -0.00136 0.00102 0.00118
Yb15 0.00100 -0.00051 0.00032
Yb16 0.00039 -0.00077 0.00007
Sm1 -0.00099 0.00093 -0.00028
Sm2 -0.00004 -0.00192 0.00122
Sm3 -0.00074 -0.00063 0.00040
Sm4 -0.00091 -0.00023 -0.00041
Sm5 0.00134 0.00279 -0.00170
Sm6 -0.00359 -0.00486 0.00672
Sm7 -0.00065 0.00014 -0.00039
Sm8 -0.00002 -0.00118 0.00166

Eu22 moved by 0.00424 0.01439 0.00001
Eu1 0.00039 0.00158 0.00003
Eu2 -0.00011 -0.00042 -0.00051
Eu3 0.00121 -0.00004 -0.00013
Eu4 0.00048 -0.00011 0.00045
Eu5 -0.00024 0.00090 -0.00024
Eu6 0.00087 -0.00057 -0.00015
Eu7 0.00014 0.00862 0.00146
Eu8 0.00079 0.00070 0.00070
Eu9 0.00007 0.00055 -0.00023
Eu10 -0.00021 -0.00029 -0.00045
Eu11 0.00029 0.00923 0.00230
Eu12 0.00061 -0.00103 -0.00077
Eu13 -0.00014 0.00038 -0.00012
Eu14 -0.00148 0.00119 -0.00027
Eu15 0.00350 0.00143 -0.00263
Eu16 -0.00176 -0.00022 -0.00018
Eu17 0.00006 0.00004 -0.00088
Eu18 -0.00005 0.00023 0.00026
Eu19 -0.00084 0.00067 -0.00018
Eu20 0.00211 0.00159 0.00016
Eu21 0.00067 0.00051 0.00183
Eu22 -0.00742 -0.02714 -0.00044
Eu23 0.00126 0.00076 -0.00106
Eu24 -0.00078 -0.00096 -0.00001
Eu25 0.00100 0.00106 0.00125
Eu26 -0.00154 0.00088 -0.00015
Eu27 -0.00024 -0.00038 0.00008
Eu28 -0.00004 -0.00050 0.00104
Eu29 -0.00050 -0.00020 0.00062
Eu30 -0.00090 0.00035 0.00011
Yb1 -0.00033 -0.00028 -0.00049
Yb2 -0.00038 -0.00205 0.00022
Yb3 -0.00053 -0.00138 0.00091
Yb4 0.00015 0.00067 -0.00023
Yb5 -0.00023 -0.00054 0.00005
Yb6 -0.00097 -0.00036 0.00023
Yb7 0.00020 0.00179 -0.00077
Yb8 0.00027 0.00077 -0.00010
Yb9 0.00081 0.00067 -0.00029
Yb10 0.00007 0.00054 0.00041
Yb11 -0.00032 -0.00002 -0.00064
Yb12 -0.00037 0.00103 -0.00055
Yb13 0.00027 0.00023 -0.00003
Yb14 -0.00132 0.00130 0.00103
Yb15 0.00088 -0.00020 0.00012
Yb16 -0.00009 -0.00103 -0.00018
Sm1 -0.00153 0.00092 0.00057
Sm2 0.00052 -0.00177 0.00108
Sm3 -0.00106 -0.00051 0.00022
Sm4 -0.00059 -0.00057 -0.00044
Sm5 0.00173 0.00279 -0.00053
Sm6 0.00602 0.00055 -0.00331
Sm7 -0.00066 0.00041 -0.00017
Sm8 0.00003 -0.00177 0.00101

Eu22 moved by -0.00424 -0.01439 -0.00001
Eu1 0.00015 0.00100 -0.00018
Eu2 -0.00052 -0.00067 -0.00043
Eu3 0.00118 0.00040 -0.00038
Eu4 0.00025 -0.00054 -0.00001
Eu5 0.00019 0.00027 -0.00029
Eu6 0.00078 -0.00018 -0.00039
Eu7 -0.00061 -0.00926 -0.00120
Eu8 -0.00070 -0.00026 -0.00015
Eu9 0.00021 0.00065 -0.00090
Eu10 -0.00062 -0.00059 -0.00015
Eu11 -0.00106 -0.01029 -0.00175
Eu12 0.00061 0.00050 -0.00063
Eu13 -0.00052 -0.00079 -0.00004
Eu14 0.00141 -0.00025 -0.00026
Eu15 -0.00357 -0.00141 0.00389
Eu16 -0.00064 -0.00067 -0.00016
Eu17 0.00034 0.00004 -0.00049
Eu18 -0.00014 0.00005 -0.00008
Eu19 -0.00086 0.00081 -0.00065
Eu20 -0.00085 -0.00093 -0.00085
Eu21 0.00011 0.00065 -0.00131
Eu22 0.00846 0.02860 -0.00021
Eu23 0.00054 -0.00042 -0.00087
Eu24 -0.00017 0.00077 0.00006
Eu25 0.00017 0.00136 -0.00303
Eu26 0.00198 -0.00050 0.00094
Eu27 0.00047 -0.00106 0.00030
Eu28 0.00031 -0.00005 0.00076
Eu29 0.00026 -0.00077 0.00056
Eu30 -0.00128 -0.00044 -0.00010
Yb1 0.00017 -0.00001 -0.00006
Yb2 -0.00031 -0.00132 0.00025
Yb3 -0.00034 -0.00134 0.00091
Yb4 -0.00018 -0.00066 0.00008
Yb5 -0.00027 0.00003 -0.00019
Yb6 -0.00046 0.00130 -0.00018
Yb7 0.00104 -0.00127 0.00080
Yb8 0.00077 0.00077 0.00009
Yb9 0.00041 0.00037 0.00003
Yb10 0.00018 -0.00034 -0.00024
Yb11 -0.00049 0.00007 -0.00049
Yb12 -0.00058 0.00021 0.00022
Yb13 -0.00087 -0.00017 0.00012
Yb14 -0.00151 0.00100 0.00113
Yb15 0.00088 -0.00042 0.00030
Yb16 0.00027 -0.00032 0.00002
Sm1 -0.00085 0.00033 -0.00014
Sm2 -0.00033 -0.00157 0.00113
Sm3 -0.00035 -0.00083 -0.00019
Sm4 -0.00049 -0.00055 -0.00042
Sm5 0.00110 0.00291 -0.00156
Sm6 -0.00355 -0.00285 0.00575
Sm7 -0.00038 -0.00026 -0.00036
Sm8 0.00006 -0.00110 0.00100

Eu22 moved by 0.00121 0.00362 0.01451
Eu1 0.00061 0.00109 -0.00001
Eu2 -0.00002 -0.00073 -0.00056
Eu3 0.00113 0.00036 -0.00007
Eu4 0.00013 -0.00031 0.00068
Eu5 -0.00016 0.00083 -0.00043
Eu6 0.00101 -0.00074 -0.00003
Eu7 -0.00003 0.00386 0.00069
Eu8 0.00055 0.00058 0.00042
Eu9 0.00079 0.00081 -0.00052
Eu10 -0.00057 -0.00044 0.00001
Eu11 0.00014 0.00460 0.00066
Eu12 0.00028 -0.00025 -0.00121
Eu13 -0.00043 -0.00003 -0.00011
Eu14 0.00060 0.00019 -0.00023
Eu15 -0.00308 -0.00139 0.00283
Eu16 -0.00115 -0.00019 -0.00076
Eu17 0.00041 -0.00030 -0.00086
Eu18 0.00002 0.00019 0.00009
Eu19 -0.00040 0.00101 -0.00045
Eu20 0.00165 0.00079 -0.00003
Eu21 0.00241 0.00154 0.00789
Eu22 -0.00212 -0.00630 -0.02675
Eu23 0.00103 0.00061 -0.00097
Eu24 -0.00048 -0.00078 0.00002
Eu25 0.00423 0.00222 0.00932
Eu26 0.00159 -0.00060 0.00029
Eu27 -0.00026 -0.00074 0.00011
Eu28 0.00012 0.00000 0.00092
Eu29 0.00025 -0.00066 0.00066
Eu30 -0.00165 0.00045 0.00048
Yb1 -0.00002 -0.00032 -0.00011
Yb2 -0.00062 -0.00205 -0.00016
Yb3 -0.00017 -0.00108 0.00038
Yb4 0.00018 -0.00005 0.00065
Yb5 -0.00038 -0.00023 -0.00010
Yb6 -0.00069 0.00041 0.00013
Yb7 0.00104 -0.00023 0.00087
Yb8 0.00080 0.00064 -0.00012
Yb9 0.00065 0.00059 -0.00005
Yb10 -0.00035 0.00044 0.00133
Yb11 -0.00087 0.00014 -0.00100
Yb12 -0.00049 0.00043 0.00006
Yb13 -0.00055 -0.00009 0.00000
Yb14 -0.00150 0.00126 0.00107
Yb15 0.00063 -0.00022 -0.00005
Yb16 0.00000 -0.00078 -0.00004
Sm1 -0.00079 0.00102 0.00014
Sm2 0.00062 -0.00184 0.00113
Sm3 -0.00073 -0.00084 0.00037
Sm4 -0.00107 -0.00008 -0.00055
Sm5 0.00162 0.00287 -0.00093
Sm6 -0.00304 -0.00451 0.00359
Sm7 -0.00069 0.00016 -0.00023
Sm8 -0.00037 -0.00128 0.00147

Eu22 moved by -0.00121 -0.00362 -0.01451
Eu1 -0.00008 0.00149 -0.00014
Eu2 -0.00061 -0.00034 -0.00039
Eu3 0.00125 -0.00001 -0.00044
Eu4 0.00059 -0.00034 -0.00023
Eu5 0.00012 0.00034 -0.00009
Eu6 0.00063 0.00001 -0.00053
Eu7 -0.00042 -0.00470 -0.00051
Eu8 -0.00048 -0.00012 0.00009
Eu9 -0.00049 0.00038 -0.00060
Eu10 -0.00025 -0.00045 -0.00060
Eu11 -0.00092 -0.00544 -0.00006
Eu12 0.00094 -0.00026 -0.00019
Eu13 -0.00023 -0.00041 -0.00005
Eu14 -0.00066 0.00077 -0.00028
Eu15 0.00296 0.00139 -0.00153
Eu16 -0.00122 -0.00070 0.00043
Eu17 -0.00001 0.00040 -0.00051
Eu18 -0.00020 0.00009 0.00009
Eu19 -0.00131 0.00048 -0.00039
Eu20 -0.00033 -0.00011 -0.00061
Eu21 -0.00171 -0.00037 -0.00757
Eu22 0.00316 0.00774 0.02594
Eu23 0.00077 -0.00028 -0.00098
Eu24 -0.00047 0.00058 0.00002
Eu25 -0.00297 0.00020 -0.01085
Eu26 -0.00114 0.00096 0.00049
Eu27 0.00048 -0.00071 0.00027
Eu28 0.00015 -0.00055 0.00088
Eu29 -0.00048 -0.00032 0.00052
Eu30 -0.00049 -0.00058 -0.00051
Yb1 -0.00014 0.00005 -0.00045
Yb2 -0.00007 -0.00131 0.00065
Yb3 -0.00070 -0.00162 0.00143
Yb4 -0.00019 0.00003 -0.00078
Yb5 -0.00013 -0.00027 -0.00005
Yb6 -0.00075 0.00052 -0.00007
Yb7 0.00019 0.00079 -0.00088
Yb8 0.00024 0.00089 0.00010
Yb9 0.00056 0.00045 -0.00021
Yb10 0.00054 -0.00019 -0.00108
Yb11 0.00008 -0.00009 -0.00012
Yb12 -0.00045 0.00080 -0.00039
Yb13 -0.00005 0.00015 0.00009
Yb14 -0.00133 0.00104 0.00109
Yb15 0.00112 -0.00040 0.00045
Yb16 0.00019 -0.00059 -0.00013
Sm1 -0.00158 0.00023 0.00029
Sm2 -0.00044 -0.00152 0.00108
Sm3 -0.00069 -0.00050 -0.00034
Sm4 -0.00001 -0.00103 -0.00029
Sm5 0.00121 0.00283 -0.00117
Sm6 0.00554 0.00217 -0.00121
Sm7 -0.00035 -0.00001 -0.00031
Sm8 0.00046 -0.00159 0.00054

Eu23 moved by 0.01500 0.00002 0.00006
Eu1 0.00084 0.00142 -0.00032
Eu2 -0.00061 -0.00011 -0.00090
Eu3 0.00200 0.00050 0.00232
Eu4 0.00057 -0.00051 0.00055
Eu5 -0.00038 0.00068 -0.00007
Eu6 0.00089 -0.00067 -0.00043
Eu7 0.00022 -0.00091 0.00035
Eu8 0.00033 -0.00009 0.00052
Eu9 0.00013 0.00064 -0.00069
Eu10 -0.00040 -0.00023 -0.00017
Eu11 0.00073 0.00023 0.00059
Eu12 0.00065 -0.00012 -0.00071
Eu13 -0.00086 0.00013 -0.00039
Eu14 0.00040 0.00010 -0.00036
Eu15 -0.00078 -0.00010 0.00042
Eu16 -0.00158 -0.00038 0.00007
Eu17 0.00214 0.00085 0.00027
Eu18 0.00037 -0.00034 -0.00002
Eu19 -0.00091 0.00065 -0.00052
Eu20 0.00073 0.00181 0.00009
Eu21 0.00022 0.00005 0.00052
Eu22 0.00034 0.00114 -0.00029
Eu23 -0.03420 0.00024 -0.00016
Eu24 0.00809 -0.00438 0.00153
Eu25 0.00061 0.00117 -0.00096
Eu26 0.00007 -0.00053 0.00058
Eu27 0.00012 -0.00099 0.00037
Eu28 -0.00006 -0.00007 0.00138
Eu29 -0.00047 0.00009 0.00083
Eu30 -0.00135 0.00044 -0.00043
Yb1 -0.00001 -0.00019 -0.00053
Yb2 0.00475 0.00153 -0.00494
Yb3 -0.00058 -0.00138 0.00092
Yb4 -0.00008 0.00082 0.00009
Yb5 0.00592 0.00344 -0.00578
Yb6 0.00022 0.00086 0.00285
Yb7 0.00065 0.00042 0.00030
Yb8 0.00064 0.00068 -0.00027
Yb9 0.00111 0.00059 -0.00035
Yb10 0.00010 0.00027 -0.00006
Yb11 -0.00032 0.00046 -0.00044
Yb12 -0.00060 0.00060 -0.00017
Yb13 0.00047 -0.00022 -0.00078
Yb14 -0.00141 0.00121 0.00090
Yb15 0.00108 -0.00031 0.00032
Yb16 -0.00087 -0.00057 0.00034
Sm1 -0.00111 0.00046 -0.00016
Sm2 0.00026 -0.00143 0.00095
Sm3 -0.00037 -0.00101 0.00015
Sm4 0.01026 -0.00687 0.00094
Sm5 0.00127 0.00249 -0.00095
Sm6 0.00139 -0.00132 0.00116
Sm7 -0.00068 -0.00007 0.00029
Sm8 -0.00009 -0.00122 0.00126

Eu23 moved by -0.01500 -0.00002 -0.00006
Eu1 -0.00035 0.00117 0.00022
Eu2 0.00001 -0.00098 -0.00005
Eu3 0.00038 -0.00013 -0.00282
Eu4 0.00016 -0.00012 -0.00011
Eu5 0.00032 0.00052 -0.00045
Eu6 0.00077 -0.00008 -0.00008
Eu7 -0.00072 0.00009 -0.00023
Eu8 -0.00024 0.00054 0.00002
Eu9 0.00017 0.00056 -0.00045
Eu10 -0.00042 -0.00066 -0.00041
Eu11 -0.00146 -0.00106 0.00003
Eu12 0.00057 -0.00040 -0.00068
Eu13 0.00020 -0.00056 0.00023
Eu14 -0.00042 0.00082 -0.00017
Eu15 0.00064 0.00010 0.00087
Eu16 -0.00082 -0.00052 -0.00041
Eu17 -0.00177 -0.00079 -0.00167
Eu18 -0.00053 0.00061 0.00019
Eu19 -0.00080 0.00083 -0.00031
Eu20 0.00052 -0.00119 -0.00079
Eu21 0.00055 0.00112 -0.00002
Eu22 0.00071 0.00027 -0.00039
Eu23 0.03606 0.00012 -0.00182
Eu24 -0.00890 0.00411 -0.00146
Eu25 0.00058 0.00124 -0.00076
Eu26 0.00036 0.00094 0.00020
Eu27 0.00009 -0.00044 0.00002
Eu28 0.00033 -0.00048 0.00042
Eu29 0.00024 -0.00107 0.00035
Eu30 -0.00081 -0.00056 0.00041
Yb1 -0.00015 -0.00009 -0.00004
Yb2 -0.00539 -0.00486 0.00531
Yb3 -0.00030 -0.00133 0.00089
Yb4 0.00010 -0.00082 -0.00021
Yb5 -0.00652 -0.00402 0.00576
Yb6 -0.00169 0.00006 -0.00278
Yb7 0.00057 0.00015 -0.00030
Yb8 0.00041 0.00085 0.00026
Yb9 0.00012 0.00045 0.00010
Yb10 0.00013 -0.00007 0.00023
Yb11 -0.00049 -0.00042 -0.00067
Yb12 -0.00034 0.00063 -0.00016
Yb13 -0.00108 0.00030 0.00089
Yb14 -0.00142 0.00108 0.00127
Yb15 0.00068 -0.00032 0.00008
Yb16 0.00110 -0.00079 -0.00052
Sm1 -0.00127 0.00081 0.00057
Sm2 -0.00006 -0.00192 0.00128
Sm3 -0.00104 -0.00034 -0.00011
Sm4 -0.01152 0.00590 -0.00181
Sm5 0.00157 0.00319 -0.00113
Sm6 0.00115 -0.00099 0.00123
Sm7 -0.00036 0.00022 -0.00083
Sm8 0.00019 -0.00166 0.00076

Eu23 moved by 0.00424 0.01439 0.00001
Eu1 0.00038 0.00234 -0.00002
Eu2 0.00008 -0.00043 -0.00058
Eu3 0.00167 -0.00010 0.00109
Eu4 0.00011 -0.00040 0.00019
Eu5 -0.00018 0.00013 -0.00006
Eu6 0.00059 -0.00109 -0.00057
Eu7 -0.00021 0.00120 -0.00062
Eu8 0.00001 0.00030 0.00025
Eu9 0.00023 0.00043 -0.00058
Eu10 -0.00030 -0.00026 -0.00050
Eu11 0.00023 0.00044 0.00069
Eu12 0.00047 -0.00050 -0.00099
Eu13 -0.00026 -0.00017 -0.00001
Eu14 -0.00030 0.00054 -0.00019
Eu15 0.00006 -0.00075 0.00071
Eu16 -0.00120 -0.00010 -0.00008
Eu17 0.00174 0.00097 0.00005
Eu18 -0.00017 0.00015 0.00016
Eu19 -0.00090 0.00125 -0.00028
Eu20 0.00184 0.01187 0.00272
Eu21 0.00015 -0.00075 0.00030
Eu22 0.00074 0.00134 -0.00003
Eu23 -0.00890 -0.03344 -0.00009
Eu24 -0.00250 0.00069 -0.00014
Eu25 0.00052 0.00103 -0.00085
Eu26 -0.00054 -0.00100 0.00050
Eu27 -0.00011 -0.00077 0.00013
Eu28 0.00038 -0.00038 0.00095
Eu29 0.00051 -0.00105 0.00065
Eu30 -0.00080 0.00040 -0.00009
Yb1 -0.00016 -0.00020 -0.00039
Yb2 0.00398 0.00080 -0.00430
Yb3 -0.00039 -0.00158 0.00123
Yb4 0.00111 0.01064 0.00191
Yb5 0.00494 0.00259 -0.00474
Yb6 -0.00005 0.00100 0.00210
Yb7 0.00074 0.00033 0.00005
Yb8 0.00060 0.00059 0.00007
Yb9 0.00110 0.00068 -0.00027
Yb10 0.00010 0.00026 -0.00029
Yb11 -0.00019 0.00081 -0.00036
Yb12 -0.00041 0.00066 -0.00015
Yb13 -0.00037 0.00095 0.00050
Yb14 -0.00118 0.00145 0.00100
Yb15 0.00094 -0.00018 0.00016
Yb16 -0.00012 -0.00062 0.00001
Sm1 -0.00118 0.00100 0.00037
Sm2 0.00001 -0.00146 0.00133
Sm3 -0.00105 -0.00072 -0.00015
Sm4 -0.00375 0.00081 -0.00124
Sm5 0.00130 0.00343 -0.00130
Sm6 0.00118 -0.00174 0.00115
Sm7 -0.00062 0.00005 -0.00004
Sm8 -0.00002 -0.00144 0.00062

Eu23 moved by -0.00424 -0.01439 -0.00001
Eu1 0.00014 0.00025 -0.00009
Eu2 -0.00069 -0.00067 -0.00039
Eu3 0.00074 0.00045 -0.00158
Eu4 0.00062 -0.00024 0.00026
Eu5 0.00013 0.00104 -0.00048
Eu6 0.00107 0.00036 0.00005
Eu7 -0.00027 -0.00210 0.00083
Eu8 0.00009 0.00016 0.00030
Eu9 0.00006 0.00076 -0.00057
Eu10 -0.00053 -0.00063 -0.00010
Eu11 -0.00096 -0.00127 -0.00005
Eu12 0.00076 -0.00002 -0.00038
Eu13 -0.00040 -0.00027 -0.00012
Eu14 0.00027 0.00038 -0.00032
Eu15 -0.00019 0.00080 0.00059
Eu16 -0.00121 -0.00078 -0.00028
Eu17 -0.00136 -0.00090 -0.00146
Eu18 0.00001 0.00014 0.00002
Eu19 -0.00082 0.00024 -0.00055
Eu20 -0.00054 -0.01098 -0.00331
Eu21 0.00058 0.00195 0.00021
Eu22 0.00029 0.00007 -0.00061
Eu23 0.01074 0.03389 -0.00187
Eu24 0.00153 -0.00092 0.00015
Eu25 0.00067 0.00138 -0.00088
Eu26 0.00097 0.00142 0.00027
Eu27 0.00033 -0.00068 0.00025
Eu28 -0.00011 -0.00017 0.00085
Eu29 -0.00073 0.00007 0.00054
Eu30 -0.00137 -0.00052 0.00007
Yb1 0.00001 -0.00009 -0.00016
Yb2 -0.00463 -0.00417 0.00469
Yb3 -0.00047 -0.00112 0.00059
Yb4 -0.00114 -0.01097 -0.00212
Yb5 -0.00552 -0.00310 0.00466
Yb6 -0.00140 -0.00007 -0.00206
Yb7 0.00049 0.00024 -0.00007
Yb8 0.00046 0.00093 -0.00009
Yb9 0.00012 0.00035 0.00002
Yb10 0.00012 -0.00006 0.00047
Yb11 -0.00062 -0.00075 -0.00076
Yb12 -0.00053 0.00057 -0.00018
Yb13 -0.00022 -0.00090 -0.00041
Yb14 -0.00166 0.00085 0.00115
Yb15 0.00082 -0.00044 0.00024
Yb16 0.00033 -0.00075 -0.00016
Sm1 -0.00123 0.00026 0.00004
Sm2 0.00018 -0.00189 0.00090
Sm3 -0.00037 -0.00064 0.00020
Sm4 0.00265 -0.00191 0.00040
Sm5 0.00153 0.00230 -0.00084
Sm6 0.00139 -0.00056 0.00122
Sm7 -0.00042 0.00009 -0.00050
Sm8 0.00013 -0.00143 0.00142

Eu23 moved by 0.00121 0.00362 0.01451
Eu1 0.00057 0.00140 0.00054
Eu2 -0.00034 -0.00075 -0.00118
Eu3 0.00371 0.00144 0.00941
Eu4 0.00022 -0.00036 0.00003
Eu5 0.00030 0.00029 -0.00030
Eu6 0.00043 -0.00080 -0.00102
Eu7 -0.00011 -0.00065 0.00142
Eu8 0.00030 0.00016 0.00023
Eu9 -0.00001 0.00065 -0.00058
Eu10 -0.00040 -0.00058 -0.00019
Eu11 -0.00031 -0.00020 0.00120
Eu12 0.00062 -0.00067 -0.00061
Eu13 -0.00105 -0.00011 -0.00062
Eu14 -0.00023 0.00060 -0.00037
Eu15 0.00007 -0.00029 0.00071
Eu16 -0.00078 -0.00007 -0.00024
Eu17 0.00147 0.00088 0.00044
Eu18 -0.00037 0.00012 -0.00011
Eu19 -0.00076 0.00112 -0.00022
Eu20 0.00104 0.00564 0.00064
Eu21 0.00074 -0.00001 -0.00014
Eu22 0.00067 0.00075 -0.00024
Eu23 -0.00096 -0.00769 -0.03175
Eu24 0.00062 -0.00054 0.00012
Eu25 0.00055 0.00108 -0.00085
Eu26 -0.00004 0.00030 0.00053
Eu27 0.00022 -0.00052 0.00001
Eu28 0.00062 -0.00011 0.00094
Eu29 0.00025 -0.00047 0.00056
Eu30 -0.00122 0.00025 0.00018
Yb1 -0.00030 -0.00011 -0.00032
Yb2 -0.00407 -0.00404 0.00369
Yb3 -0.00015 -0.00140 0.00059
Yb4 0.00035 0.00571 0.00116
Yb5 -0.00454 -0.00287 0.00371
Yb6 0.00202 0.00161 0.00913
Yb7 0.00089 0.00043 0.00021
Yb8 0.00020 0.00084 0.00035
Yb9 0.00053 0.00060 -0.00027
Yb10 0.00001 -0.00001 0.00005
Yb11 -0.00026 0.00026 -0.00054
Yb12 -0.00052 0.00064 -0.00018
Yb13 -0.00096 0.00066 0.00154
Yb14 -0.00154 0.00115 0.00139
Yb15 0.00080 -0.00028 0.00027
Yb16 0.00055 -0.00080 -0.00012
Sm1 -0.00143 0.00081 0.00054
Sm2 0.00008 -0.00200 0.00140
Sm3 -0.00075 -0.00101 -0.00043
Sm4 0.00074 -0.00165 -0.00058
Sm5 0.00157 0.00317 -0.00035
Sm6 0.00110 -0.00151 0.00035
Sm7 -0.00038 0.00036 -0.00135
Sm8 0.00009 -0.00145 0.00116

Eu23 moved by -0.00121 -0.00362 -0.01451
Eu1 -0.00003 0.00118 -0.00067
Eu2 -0.00027 -0.00033 0.00024
Eu3 -0.00140 -0.00109 -0.01013
Eu4 0.00052 -0.00028 0.00043
Eu5 -0.00036 0.00091 -0.00022
Eu6 0.00122 0.00004 0.00050
Eu7 -0.00038 -0.00021 -0.00126
Eu8 -0.00022 0.00030 0.00030
Eu9 0.00030 0.00054 -0.00057
Eu10 -0.00043 -0.00029 -0.00041
Eu11 -0.00045 -0.00065 -0.00060
Eu12 0.00060 0.00014 -0.00077
Eu13 0.00039 -0.00032 0.00045
Eu14 0.00020 0.00032 -0.00014
Eu15 -0.00019 0.00029 0.00058
Eu16 -0.00163 -0.00084 -0.00012
Eu17 -0.00106 -0.00079 -0.00179
Eu18 0.00020 0.00018 0.00027
Eu19 -0.00096 0.00037 -0.00061
Eu20 0.00024 -0.00495 -0.00133
Eu21 0.00002 0.00120 0.00063
Eu22 0.00038 0.00067 -0.00043
Eu23 0.00280 0.00799 0.02972
Eu24 -0.00159 0.00035 -0.00008
Eu25 0.00064 0.00133 -0.00088
Eu26 0.00045 0.00010 0.00026
Eu27 -0.00001 -0.00092 0.00037
Eu28 -0.00036 -0.00043 0.00085
Eu29 -0.00048 -0.00050 0.00062
Eu30 -0.00093 -0.00038 -0.00021
Yb1 0.00014 -0.00018 -0.00024
Yb2 0.00340 0.00068 -0.00322
Yb3 -0.00073 -0.00131 0.00123
Yb4 -0.00037 -0.00577 -0.00128
Yb5 0.00399 0.00233 -0.00382
Yb6 -0.00337 -0.00066 -0.00879
Yb7 0.00032 0.00014 -0.00021
Yb8 0.00084 0.00068 -0.00037
Yb9 0.00069 0.00044 0.00002
Yb10 0.00024 0.00021 0.00012
Yb11 -0.00054 -0.00020 -0.00058
Yb12 -0.00044 0.00059 -0.00016
Yb13 0.00030 -0.00055 -0.00138
Yb14 -0.00129 0.00115 0.00077
Yb15 0.00096 -0.00035 0.00014
Yb16 -0.00035 -0.00057 -0.00004
Sm1 -0.00091 0.00045 -0.00012
Sm2 0.00012 -0.00136 0.00084
Sm3 -0.00066 -0.00033 0.00045
Sm4 -0.00181 0.00051 -0.00029
Sm5 0.00129 0.00256 -0.00174
Sm6 0.00144 -0.00079 0.00199
Sm7 -0.00064 -0.00020 0.00079
Sm8 -0.00002 -0.00144 0.00083

Eu24 moved by 0.01500 0.00002 0.00006
Eu1 0.00047 0.00146 0.00287
Eu2 -0.00037 -0.00054 -0.00023
Eu3 0.00086 0.00045 -0.00082
Eu4 0.00041 -0.00010 0.00006
Eu5 0.00507 0.00406 -0.00460
Eu6 0.00050 -0.00039 -0.00027
Eu7 0.00479 0.00239 -0.00436
Eu8 0.00029 0.00029 0.00031
Eu9 0.00010 0.00047 -0.00050
Eu10 -0.00038 -0.00014 -0.00043
Eu11 -0.00046 0.00084 0.00063
Eu12 0.00025 -0.00046 -0.00040
Eu13 0.00075 0.00025 0.00299
Eu14 -0.00008 0.00084 -0.00028
Eu15 -0.00019 0.00093 0.00087
Eu16 -0.00108 -0.00083 -0.00047
Eu17 -0.00038 0.00016 -0.00025
Eu18 0.00060 -0.00003 -0.00008
Eu19 -0.00085 0.00058 -0.00022
Eu20 0.00024 0.00047 -0.00045
Eu21 0.00028 0.00075 0.00004
Eu22 0.00057 0.00038 -0.00026
Eu23 0.00933 -0.00438 0.00060
Eu24 -0.03003 -0.00104 -0.00047
Eu25 0.00049 0.00155 -0.00099
Eu26 0.00004 0.00049 0.00029
Eu27 -0.00043 -0.00057 -0.00026
Eu28 0.00028 -0.00039 0.00064
Eu29 -0.00037 -0.00006 0.00073
Eu30 -0.00088 -0.00038 0.00030
Yb1 -0.00016 -0.00031 -0.00007
Yb2 0.00033 -0.00173 0.00040
Yb3 -0.00057 -0.00147 0.00094
Yb4 0.00161 0.00048 0.00020
Yb5 -0.00041 -0.00034 0.00021
Yb6 -0.00014 0.00062 0.00020
Yb7 0.00043 0.00004 0.00004
Yb8 0.00040 0.00093 0.00035
Yb9 0.00956 -0.00395 0.00154
Yb10 0.00007 -0.00001 0.00018
Yb11 -0.00022 -0.00016 -0.00087
Yb12 -0.00055 0.00076 -0.00020
Yb13 -0.00001 -0.00002 0.00011
Yb14 -0.00140 0.00112 0.00105
Yb15 0.00093 -0.00039 0.00022
Yb16 0.00033 -0.00125 -0.00053
Sm1 -0.00102 0.00069 0.00026
Sm2 0.00017 -0.00156 0.00151
Sm3 -0.00115 -0.00070 -0.00009
Sm4 -0.00066 0.00006 -0.00097
Sm5 0.00176 0.00273 -0.00085
Sm6 0.00123 -0.00133 0.00111
Sm7 -0.00039 0.00016 -0.00060
Sm8 -0.00014 -0.00144 0.00083

Eu24 moved by -0.01500 -0.00002 -0.00006
Eu1 0.00007 0.00114 -0.00300
Eu2 -0.00024 -0.00054 -0.00073
Eu3 0.00153 -0.00009 0.00031
Eu4 0.00031 -0.00053 0.00039
Eu5 -0.00507 -0.00286 0.00400
Eu6 0.00115 -0.00036 -0.00026
Eu7 -0.00531 -0.00331 0.00462
Eu8 -0.00021 0.00022 0.00020
Eu9 0.00019 0.00073 -0.00064
Eu10 -0.00044 -0.00074 -0.00016
Eu11 -0.00032 -0.00172 -0.00004
Eu12 0.00097 -0.00007 -0.00099
Eu13 -0.00142 -0.00071 -0.00316
Eu14 0.00006 0.00007 -0.00024
Eu15 0.00008 -0.00088 0.00045
Eu16 -0.00131 -0.00004 0.00014
Eu17 0.00075 -0.00009 -0.00112
Eu18 -0.00079 0.00033 0.00028
Eu19 -0.00086 0.00091 -0.00061
Eu20 0.00105 0.00020 -0.00023
Eu21 0.00047 0.00042 0.00045
Eu22 0.00048 0.00106 -0.00041
Eu23 -0.00765 0.00484 -0.00257
Eu24 0.02904 0.00081 0.00047
Eu25 0.00069 0.00085 -0.00073
Eu26 0.00037 -0.00007 0.00050
Eu27 0.00064 -0.00087 0.00065
Eu28 0.00001 -0.00016 0.00115
Eu29 0.00015 -0.00091 0.00046
Eu30 -0.00129 0.00027 -0.00032
Yb1 0.00000 0.00002 -0.00049
Yb2 -0.00104 -0.00167 0.00007
Yb3 -0.00030 -0.00125 0.00089
Yb4 -0.00169 -0.00056 -0.00036
Yb5 -0.00009 -0.00017 -0.00036
Yb6 -0.00133 0.00033 -0.00011
Yb7 0.00079 0.00054 -0.00005
Yb8 0.00065 0.00059 -0.00036
Yb9 -0.00810 0.00485 -0.00176
Yb10 0.00017 0.00021 -0.00001
Yb11 -0.00058 0.00022 -0.00025
Yb12 -0.00039 0.00047 -0.00013
Yb13 -0.00058 0.00007 -0.00003
Yb14 -0.00142 0.00119 0.00112
Yb15 0.00083 -0.00024 0.00018
Yb16 -0.00006 -0.00009 0.00039
Sm1 -0.00138 0.00056 0.00015
Sm2 0.00001 -0.00177 0.00072
Sm3 -0.00028 -0.00066 0.00012
Sm4 -0.00045 -0.00114 0.00012
Sm5 0.00108 0.00296 -0.00124
Sm6 0.00131 -0.00098 0.00127
Sm7 -0.00065 -0.00001 0.00006
Sm8 0.00024 -0.00143 0.00118

Eu24 moved by 0.00424 0.01439 0.00001
Eu1 0.00029 0.00141 0.00165
Eu2 -0.00043 -0.00025 -0.00024
Eu3 0.00142 0.00035 -0.00058
Eu4 0.00069 -0.00015 0.00022
Eu5 0.00440 0.00266 -0.00398
Eu6 0.00076 -0.00076 -0.00032
Eu7 0.00383 0.00186 -0.00334
Eu8 -0.00001 -0.00002 -0.00001
Eu9 0.00018 0.00017 -0.00077
Eu10 -0.00026 -0.00004 -0.00015
Eu11 0.00088 0.00986 0.00298
Eu12 -0.00002 0.00022 -0.00036
Eu13 0.00074 -0.00021 0.00185
Eu14 0.00011 0.00133 -0.00013
Eu15 0.00041 0.00971 0.00279
Eu16 -0.00163 -0.00151 -0.00002
Eu17 0.00011 -0.00008 -0.00021
Eu18 0.00017 0.00028 -0.00062
Eu19 -0.00107 0.00055 -0.00051
Eu20 0.00049 -0.00013 -0.00041
Eu21 0.00107 0.00119 -0.00002
Eu22 0.00024 -0.00016 -0.00077
Eu23 -0.00074 0.00088 -0.00113
Eu24 -0.00967 -0.02756 -0.00053
Eu25 0.00066 0.00156 -0.00088
Eu26 0.00025 0.00064 0.00029
Eu27 0.00072 -0.00046 0.00021
Eu28 0.00012 -0.00063 0.00112
Eu29 0.00009 -0.00089 0.00055
Eu30 -0.00143 -0.00069 0.00013
Yb1 -0.00022 -0.00004 -0.00018
Yb2 0.00003 -0.00091 0.00007
Yb3 -0.00063 -0.00153 0.00053
Yb4 0.00057 0.00102 0.00034
Yb5 -0.00028 -0.00053 0.00000
Yb6 -0.00060 0.00095 0.00032
Yb7 0.00030 -0.00007 -0.00013
Yb8 0.00045 0.00088 0.00020
Yb9 -0.00060 0.00123 -0.00016
Yb10 -0.00005 0.00013 -0.00001
Yb11 -0.00036 0.00008 -0.00050
Yb12 -0.00039 0.00062 0.00005
Yb13 -0.00025 0.00015 -0.00013
Yb14 -0.00137 0.00095 0.00102
Yb15 0.00078 -0.00021 0.00025
Yb16 -0.00012 -0.00031 -0.00021
Sm1 -0.00078 0.00054 0.00009
Sm2 0.00004 -0.00119 0.00109
Sm3 -0.00074 -0.00033 -0.00021
Sm4 0.00011 -0.00069 -0.00063
Sm5 0.00093 0.00257 -0.00075
Sm6 0.00112 -0.00081 0.00131
Sm7 -0.00069 -0.00022 -0.00040
Sm8 0.00019 -0.00142 0.00121

Eu24 moved by -0.00424 -0.01439 -0.00001
Eu1 0.00028 0.00114 -0.00173
Eu2 -0.00018 -0.00082 -0.00071
Eu3 0.00095 0.00003 0.00006
Eu4 0.00004 -0.00049 0.00022
Eu5 -0.00441 -0.00148 0.00340
Eu6 0.00088 0.00002 -0.00022
Eu7 -0.00433 -0.00275 0.00356
Eu8 0.00012 0.00050 0.00055
Eu9 0.00010 0.00103 -0.00036
Eu10 -0.00057 -0.00084 -0.00043
Eu11 -0.00162 -0.01049 -0.00231
Eu12 0.00123 -0.00074 -0.00105
Eu13 -0.00141 -0.00025 -0.00204
Eu14 -0.00012 -0.00042 -0.00038
Eu15 -0.00053 -0.00991 -0.00155
Eu16 -0.00072 0.00066 -0.00032
Eu17 0.00028 0.00016 -0.00116
Eu18 -0.00037 0.00002 0.00083
Eu19 -0.00063 0.00095 -0.00033
Eu20 0.00080 0.00078 -0.00028
Eu21 -0.00035 -0.00002 0.00051
Eu22 0.00079 0.00158 0.00013
Eu23 0.00258 -0.00051 -0.00080
Eu24 0.00871 0.02731 0.00057
Eu25 0.00052 0.00084 -0.00084
Eu26 0.00017 -0.00024 0.00050
Eu27 -0.00049 -0.00098 0.00017
Eu28 0.00017 0.00008 0.00066
Eu29 -0.00032 -0.00009 0.00064
Eu30 -0.00072 0.00056 -0.00015
Yb1 0.00006 -0.00023 -0.00036
Yb2 -0.00076 -0.00244 0.00036
Yb3 -0.00024 -0.00117 0.00130
Yb4 -0.00061 -0.00103 -0.00049
Yb5 -0.00022 0.00002 -0.00014
Yb6 -0.00087 -0.00001 -0.00025
Yb7 0.00090 0.00064 0.00010
Yb8 0.00061 0.00065 -0.00021
Yb9 0.00178 -0.00018 -0.00010
Yb10 0.00028 0.00007 0.00019
Yb11 -0.00043 -0.00002 -0.00063
Yb12 -0.00055 0.00060 -0.00038
Yb13 -0.00036 -0.00009 0.00022
Yb14 -0.00146 0.00134 0.00115
Yb15 0.00097 -0.00042 0.00016
Yb16 0.00037 -0.00104 0.00006
Sm1 -0.00161 0.00072 0.00032
Sm2 0.00015 -0.00215 0.00114
Sm3 -0.00068 -0.00103 0.00024
Sm4 -0.00123 -0.00039 -0.00022
Sm5 0.00191 0.00314 -0.00134
Sm6 0.00143 -0.00150 0.00108
Sm7 -0.00036 0.00036 -0.00013
Sm8 -0.00009 -0.00146 0.00081

Eu24 moved by 0.00121 0.00362 0.01451
Eu1 0.00274 0.00230 0.00891
Eu2 -0.00033 -0.00056 -0.00030
Eu3 0.00098 0.00021 -0.00070
Eu4 0.00052 -0.00031 0.00021
Eu5 -0.00296 -0.00150 0.00237
Eu6 0.00122 -0.00041 -0.00022
Eu7 -0.00399 -0.00215 0.00299
Eu8 0.00022 -0.00030 0.00144
Eu9 0.00015 0.00008 -0.00049
Eu10 -0.00034 -0.00020 0.00025
Eu11 0.00024 0.00409 0.00086
Eu12 0.00060 0.00006 -0.00155
Eu13 0.00324 0.00138 0.00958
Eu14 -0.00015 0.00075 -0.00050
Eu15 0.00039 0.00458 0.00093
Eu16 -0.00169 -0.00067 -0.00027
Eu17 0.00042 0.00023 -0.00054
Eu18 -0.00027 0.00003 0.00059
Eu19 -0.00058 0.00053 -0.00043
Eu20 0.00038 0.00021 -0.00029
Eu21 0.00043 0.00052 -0.00023
Eu22 0.00091 0.00033 -0.00044
Eu23 0.00204 -0.00027 -0.00089
Eu24 -0.00342 -0.00748 -0.02774
Eu25 0.00038 0.00102 -0.00077
Eu26 -0.00016 0.00045 0.00039
Eu27 -0.00015 -0.00077 -0.00024
Eu28 -0.00031 -0.00040 0.00118
Eu29 0.00011 -0.00051 0.00058
Eu30 -0.00081 -0.00014 0.00027
Yb1 0.00005 0.00013 -0.00081
Yb2 -0.00026 -0.00130 0.00070
Yb3 -0.00039 -0.00158 0.00093
Yb4 0.00058 0.00072 0.00087
Yb5 0.00005 -0.00048 -0.00008
Yb6 -0.00075 0.00064 0.00054
Yb7 0.00051 -0.00004 -0.00018
Yb8 0.00078 0.00101 0.00011
Yb9 0.00162 0.00018 -0.00005
Yb10 0.00023 0.00022 -0.00024
Yb11 -0.00048 0.00011 -0.00053
Yb12 -0.00060 0.00067 0.00004
Yb13 -0.00038 0.00025 -0.00002
Yb14 -0.00161 0.00105 0.00119
Yb15 0.00080 -0.00017 0.00022
Yb16 -0.00012 -0.00077 0.00034
Sm1 -0.00112 0.00054 0.00017
Sm2 0.00024 -0.00168 0.00102
Sm3 -0.00061 -0.00073 -0.00015
Sm4 -0.00070 -0.00048 -0.00060
Sm5 0.00165 0.00263 -0.00071
Sm6 0.00107 -0.00069 0.00132
Sm7 -0.00069 -0.00019 -0.00007
Sm8 0.00013 -0.00120 0.00100

Eu24 moved by -0.00121 -0.00362 -0.01451
Eu1 -0.00227 0.00026 -0.00925
Eu2 -0.00028 -0.00052 -0.00066
Eu3 0.00140 0.00015 0.00018
Eu4 0.00021 -0.00034 0.00023
Eu5 0.00289 0.00267 -0.00291
Eu6 0.00042 -0.00034 -0.00031
Eu7 0.00348 0.00124 -0.00280
Eu8 -0.00013 0.00078 -0.00092
Eu9 0.00013 0.00110 -0.00064
Eu10 -0.00048 -0.00068 -0.00083
Eu11 -0.00098 -0.00490 -0.00025
Eu12 0.00062 -0.00060 0.00014
Eu13 -0.00380 -0.00179 -0.00952
Eu14 0.00013 0.00016 -0.00001
Eu15 -0.00052 -0.00455 0.00037
Eu16 -0.00067 -0.00019 -0.00004
Eu17 -0.00002 -0.00017 -0.00084
Eu18 0.00011 0.00025 -0.00042
Eu19 -0.00114 0.00097 -0.00041
Eu20 0.00090 0.00046 -0.00039
Eu21 0.00030 0.00066 0.00072
Eu22 0.00013 0.00111 -0.00021
Eu23 -0.00019 0.00061 -0.00108
Eu24 0.00245 0.00723 0.02770
Eu25 0.00080 0.00138 -0.00095
Eu26 0.00058 -0.00005 0.00040
Eu27 0.00036 -0.00067 0.00061
Eu28 0.00060 -0.00015 0.00061
Eu29 -0.00033 -0.00047 0.00062
Eu30 -0.00136 0.00001 -0.00028
Yb1 -0.00021 -0.00041 0.00027
Yb2 -0.00045 -0.00207 -0.00024
Yb3 -0.00048 -0.00113 0.00090
Yb4 -0.00059 -0.00075 -0.00100
Yb5 -0.00057 -0.00003 -0.00006
Yb6 -0.00076 0.00035 -0.00042
Yb7 0.00071 0.00061 0.00015
Yb8 0.00027 0.00053 -0.00013
Yb9 -0.00043 0.00086 -0.00020
Yb10 0.00000 -0.00003 0.00043
Yb11 -0.00031 -0.00005 -0.00059
Yb12 -0.00033 0.00056 -0.00038
Yb13 -0.00022 -0.00019 0.00010
Yb14 -0.00122 0.00125 0.00097
Yb15 0.00096 -0.00045 0.00018
Yb16 0.00034 -0.00059 -0.00051
Sm1 -0.00127 0.00072 0.00024
Sm2 -0.00006 -0.00166 0.00120
Sm3 -0.00082 -0.00065 0.00019
Sm4 -0.00042 -0.00059 -0.00025
Sm5 0.00118 0.00306 -0.00138
Sm6 0.00148 -0.00163 0.00106
Sm7 -0.00034 0.00033 -0.00047
Sm8 -0.00002 -0.00166 0.00104

Eu25 moved by 0.01500 0.00002 0.00006
Eu1 0.00033 0.00164 0.00001
Eu2 -0.00081 -0.00036 -0.00128
Eu3 0.00111 0.00009 -0.00003
Eu4 0.00120 0.00001 0.00467
Eu5 -0.00014 0.00051 -0.00012
Eu6 0.00062 -0.00061 -0.00011
Eu7 0.00015 -0.00053 0.00016
Eu8 0.00424 0.00306 -0.00402
Eu9 0.00106 0.00041 -0.00010
Eu10 -0.00031 -0.00016 -0.00047
Eu11 -0.00048 -0.00066 0.00020
Eu12 0.00050 0.00030 -0.00065
Eu13 -0.00032 -0.00028 0.00011
Eu14 0.00085 0.00002 -0.00057
Eu15 -0.00028 -0.00021 0.00076
Eu16 -0.00115 -0.00078 -0.00065
Eu17 0.00022 0.00001 -0.00067
Eu18 -0.00016 0.00028 -0.00016
Eu19 -0.00101 0.00054 0.00017
Eu20 0.00075 0.00041 0.00025
Eu21 0.00046 0.00068 0.00027
Eu22 0.00104 0.00101 0.00332
Eu23 0.00091 0.00009 -0.00099
Eu24 -0.00056 0.00000 -0.00022
Eu25 -0.03083 0.00085 -0.00099
Eu26 -0.00030 0.00044 -0.00029
Eu27 0.00043 -0.00019 -0.00001
Eu28 0.00014 -0.00021 0.00108
Eu29 -0.00014 -0.00033 0.00051
Eu30 -0.00131 0.00016 -0.00009
Yb1 0.00072 -0.00058 0.00001
Yb2 -0.00051 -0.00171 0.00057
Yb3 0.00636 0.00270 -0.00493
Yb4 -0.00001 -0.00022 0.00008
Yb5 -0.00015 -0.00052 0.00013
Yb6 -0.00066 0.00060 0.00011
Yb7 0.00071 0.00134 0.00030
Yb8 0.00017 0.00113 0.00004
Yb9 0.00060 0.00057 -0.00022
Yb10 0.00884 -0.00473 0.00130
Yb11 -0.00032 0.00009 -0.00054
Yb12 -0.00090 0.00017 -0.00020
Yb13 0.00031 -0.00017 0.00002
Yb14 -0.00010 0.00099 0.00051
Yb15 0.00845 -0.00467 0.00145
Yb16 0.00002 -0.00078 -0.00007
Sm1 -0.00099 0.00123 -0.00008
Sm2 0.00069 -0.00238 0.00089
Sm3 -0.00102 -0.00052 0.00055
Sm4 -0.00066 -0.00060 -0.00044
Sm5 0.00173 0.00287 -0.00182
Sm6 0.00295 -0.00034 0.00077
Sm7 -0.00091 0.00063 -0.00025
Sm8 -0.00174 -0.00131 0.00170

Eu25 moved by -0.01500 -0.00002 -0.00006
Eu1 0.00020 0.00091 -0.00017
Eu2 0.00018 -0.00071 0.00032
Eu3 0.00126 0.00026 -0.00049
Eu4 -0.00048 -0.00067 -0.00426
Eu5 0.00011 0.00068 -0.00039
Eu6 0.00103 -0.00014 -0.00042
Eu7 -0.00062 -0.00038 0.00004
Eu8 -0.00410 -0.00257 0.00448
Eu9 -0.00073 0.00080 -0.00102
Eu10 -0.00052 -0.00070 -0.00014
Eu11 -0.00027 -0.00017 0.00041
Eu12 0.00072 -0.00085 -0.00076
Eu13 -0.00033 -0.00016 -0.00027
Eu14 -0.00088 0.00091 0.00006
Eu15 0.00017 0.00020 0.00052
Eu16 -0.00124 -0.00010 0.00030
Eu17 0.00018 0.00007 -0.00069
Eu18 -0.00002 -0.00001 0.00035
Eu19 -0.00072 0.00094 -0.00101
Eu20 0.00053 0.00025 -0.00093
Eu21 0.00029 0.00051 0.00024
Eu22 0.00003 0.00043 -0.00398
Eu23 0.00089 0.00026 -0.00094
Eu24 -0.00036 -0.00021 0.00025
Eu25 0.03208 0.00160 -0.00075
Eu26 0.00071 -0.00003 0.00108
Eu27 -0.00021 -0.00124 0.00038
Eu28 0.00014 -0.00033 0.00071
Eu29 -0.00010 -0.00063 0.00068
Eu30 -0.00083 -0.00027 0.00008
Yb1 -0.00091 0.00033 -0.00059
Yb2 -0.00019 -0.00167 -0.00011
Yb3 -0.00732 -0.00547 0.00685
Yb4 -0.00001 0.00021 -0.00021
Yb5 -0.00037 0.00001 -0.00026
Yb6 -0.00078 0.00032 -0.00004
Yb7 0.00052 -0.00073 -0.00029
Yb8 0.00087 0.00041 -0.00005
Yb9 0.00062 0.00047 -0.00004
Yb10 -0.00881 0.00508 -0.00116
Yb11 -0.00048 -0.00003 -0.00059
Yb12 -0.00005 0.00107 -0.00012
Yb13 -0.00091 0.00024 0.00008
Yb14 -0.00275 0.00132 0.00167
Yb15 -0.00650 0.00393 -0.00101
Yb16 0.00017 -0.00060 -0.00009
Sm1 -0.00139 0.00003 0.00050
Sm2 -0.00050 -0.00097 0.00133
Sm3 -0.00040 -0.00081 -0.00052
Sm4 -0.00043 -0.00051 -0.00040
Sm5 0.00112 0.00284 -0.00028
Sm6 -0.00054 -0.00203 0.00159
Sm7 -0.00012 -0.00048 -0.00029
Sm8 0.00187 -0.00157 0.00031

Eu25 moved by 0.00424 0.01439 0.00001
Eu1 0.00040 0.00176 0.00001
Eu2 -0.00038 -0.00053 -0.00076
Eu3 0.00108 0.00027 -0.00005
Eu4 0.00108 -0.00045 0.00299
Eu5 -0.00012 0.00052 -0.00018
Eu6 0.00038 -0.00028 0.00016
Eu7 -0.00067 -0.00015 0.00000
Eu8 0.00401 0.00233 -0.00345
Eu9 0.00043 0.00077 -0.00034
Eu10 -0.00002 0.00025 -0.00031
Eu11 -0.00062 -0.00120 -0.00017
Eu12 0.00109 0.00807 0.00075
Eu13 -0.00057 -0.00101 -0.00004
Eu14 0.00032 0.00124 -0.00022
Eu15 -0.00020 -0.00016 0.00088
Eu16 -0.00108 -0.00111 -0.00063
Eu17 0.00015 -0.00011 -0.00073
Eu18 -0.00015 -0.00003 -0.00006
Eu19 -0.00092 0.00038 0.00001
Eu20 0.00080 0.00020 0.00015
Eu21 0.00058 0.00093 0.00017
Eu22 0.00064 0.00066 0.00174
Eu23 0.00087 -0.00002 -0.00106
Eu24 -0.00015 0.00019 -0.00033
Eu25 -0.00857 -0.03041 -0.00109
Eu26 0.00045 0.00024 0.00040
Eu27 0.00078 -0.00049 0.00018
Eu28 0.00020 -0.00023 0.00078
Eu29 -0.00021 -0.00030 0.00070
Eu30 -0.00091 0.00012 0.00030
Yb1 -0.00011 0.00172 -0.00140
Yb2 -0.00052 -0.00185 0.00043
Yb3 0.00517 0.00197 -0.00389
Yb4 -0.00001 -0.00028 -0.00033
Yb5 -0.00041 -0.00012 0.00000
Yb6 -0.00064 0.00115 0.00028
Yb7 0.00180 0.01311 0.00313
Yb8 0.00065 0.00012 0.00006
Yb9 0.00052 0.00052 -0.00017
Yb10 -0.00216 0.00115 -0.00025
Yb11 -0.00027 0.00006 -0.00063
Yb12 -0.00113 -0.00052 -0.00007
Yb13 -0.00016 0.00012 0.00029
Yb14 -0.00168 0.00213 0.00160
Yb15 -0.00065 0.00055 -0.00013
Yb16 -0.00009 -0.00033 0.00007
Sm1 -0.00042 0.00103 -0.00008
Sm2 0.00007 -0.00166 0.00109
Sm3 -0.00083 -0.00072 0.00032
Sm4 -0.00042 -0.00051 -0.00028
Sm5 0.00128 0.00280 -0.00144
Sm6 0.00195 0.00044 0.00075
Sm7 -0.00030 -0.00072 -0.00029
Sm8 -0.00046 -0.00163 0.00110

Eu25 moved by -0.00424 -0.01439 -0.00001
Eu1 0.00013 0.00082 -0.00015
Eu2 -0.00024 -0.00056 -0.00020
Eu3 0.00129 0.00009 -0.00046
Eu4 -0.00036 -0.00019 -0.00258
Eu5 0.00008 0.00067 -0.00034
Eu6 0.00126 -0.00047 -0.00069
Eu7 0.00018 -0.00072 0.00017
Eu8 -0.00387 -0.00183 0.00395
Eu9 -0.00012 0.00041 -0.00079
Eu10 -0.00079 -0.00112 -0.00030
Eu11 -0.00013 0.00038 0.00078
Eu12 0.00014 -0.00841 -0.00209
Eu13 -0.00009 0.00056 -0.00013
Eu14 -0.00036 -0.00029 -0.00026
Eu15 0.00007 0.00015 0.00041
Eu16 -0.00131 0.00020 0.00028
Eu17 0.00025 0.00019 -0.00064
Eu18 -0.00003 0.00030 0.00024
Eu19 -0.00080 0.00111 -0.00084
Eu20 0.00047 0.00047 -0.00083
Eu21 0.00018 0.00025 0.00034
Eu22 0.00042 0.00077 -0.00239
Eu23 0.00093 0.00036 -0.00088
Eu24 -0.00078 -0.00038 0.00037
Eu25 0.00983 0.03300 -0.00062
Eu26 -0.00003 0.00017 0.00038
Eu27 -0.00056 -0.00094 0.00020
Eu28 0.00007 -0.00030 0.00101
Eu29 -0.00003 -0.00067 0.00049
Eu30 -0.00125 -0.00023 -0.00033
Yb1 -0.00004 -0.00206 0.00089
Yb2 -0.00018 -0.00153 0.00003
Yb3 -0.00611 -0.00469 0.00577
Yb4 0.00000 0.00027 0.00020
Yb5 -0.00011 -0.00038 -0.00014
Yb6 -0.00081 -0.00023 -0.00022
Yb7 -0.00060 -0.01287 -0.00323
Yb8 0.00038 0.00142 -0.00007
Yb9 0.00071 0.00052 -0.00009
Yb10 0.00244 -0.00097 0.00043
Yb11 -0.00052 0.00000 -0.00050
Yb12 0.00020 0.00178 -0.00026
Yb13 -0.00043 -0.00006 -0.00020
Yb14 -0.00115 0.00016 0.00056
Yb15 0.00240 -0.00115 0.00053
Yb16 0.00028 -0.00105 -0.00023
Sm1 -0.00196 0.00024 0.00051
Sm2 0.00012 -0.00170 0.00113
Sm3 -0.00058 -0.00062 -0.00029
Sm4 -0.00067 -0.00060 -0.00056
Sm5 0.00156 0.00291 -0.00065
Sm6 0.00052 -0.00277 0.00163
Sm7 -0.00074 0.00089 -0.00025
Sm8 0.00057 -0.00126 0.00092

Eu25 moved by 0.00121 0.00362 0.01451
Eu1 0.00027 0.00127 -0.00009
Eu2 -0.00080 -0.00048 -0.00103
Eu3 0.00131 0.00009 -0.00030
Eu4 0.00379 0.00104 0.01165
Eu5 0.00037 0.00004 0.00007
Eu6 0.00098 -0.00026 -0.00017
Eu7 -0.00010 -0.00070 0.00074
Eu8 -0.00301 -0.00179 0.00252
Eu9 0.00036 0.00049 0.00004
Eu10 -0.00011 -0.00017 -0.00056
Eu11 -0.00069 -0.00105 -0.00037
Eu12 0.00088 0.00349 0.00018
Eu13 -0.00017 -0.00049 -0.00020
Eu14 -0.00048 0.00131 0.00062
Eu15 0.00017 -0.00008 0.00058
Eu16 -0.00161 -0.00116 -0.00068
Eu17 0.00003 0.00001 -0.00078
Eu18 -0.00015 0.00034 0.00004
Eu19 -0.00082 0.00068 -0.00046
Eu20 0.00090 0.00057 -0.00018
Eu21 0.00023 0.00091 0.00104
Eu22 0.00395 0.00182 0.00961
Eu23 0.00079 0.00017 -0.00097
Eu24 -0.00052 -0.00001 0.00003
Eu25 -0.00199 -0.00698 -0.03514
Eu26 -0.00004 0.00025 -0.00041
Eu27 0.00003 -0.00056 0.00016
Eu28 0.00025 -0.00053 0.00088
Eu29 -0.00019 -0.00048 0.00060
Eu30 -0.00091 0.00007 0.00054
Yb1 0.00001 -0.00102 0.00117
Yb2 -0.00009 -0.00157 -0.00056
Yb3 -0.00477 -0.00385 0.00451
Yb4 0.00000 -0.00016 0.00002
Yb5 -0.00008 -0.00029 -0.00001
Yb6 -0.00070 0.00066 0.00001
Yb7 0.00110 0.00683 0.00134
Yb8 0.00065 0.00039 -0.00004
Yb9 0.00066 0.00056 -0.00022
Yb10 0.00125 -0.00060 -0.00003
Yb11 -0.00021 0.00002 -0.00042
Yb12 -0.00059 0.00038 -0.00019
Yb13 -0.00042 0.00018 0.00012
Yb14 -0.00217 0.00183 0.00272
Yb15 0.00155 -0.00046 0.00045
Yb16 0.00015 -0.00027 0.00004
Sm1 -0.00126 0.00069 0.00036
Sm2 -0.00046 -0.00150 0.00129
Sm3 -0.00040 -0.00042 -0.00003
Sm4 -0.00037 -0.00072 -0.00020
Sm5 0.00110 0.00301 -0.00074
Sm6 0.00191 0.00007 0.00204
Sm7 -0.00041 -0.00006 -0.00028
Sm8 0.00067 -0.00155 0.00069

Eu25 moved by -0.00121 -0.00362 -0.01451
Eu1 0.00027 0.00129 -0.00005
Eu2 0.00019 -0.00061 0.00008
Eu3 0.00107 0.00026 -0.00021
Eu4 -0.00299 -0.00168 -0.01100
Eu5 -0.00042 0.00114 -0.00060
Eu6 0.00068 -0.00050 -0.00037
Eu7 -0.00038 -0.00017 -0.00054
Eu8 0.00313 0.00228 -0.00199
Eu9 -0.00007 0.00068 -0.00119
Eu10 -0.00071 -0.00071 -0.00005
Eu11 -0.00006 0.00023 0.00099
Eu12 0.00035 -0.00399 -0.00157
Eu13 -0.00050 0.00004 0.00005
Eu14 0.00049 -0.00041 -0.00116
Eu15 -0.00029 0.00008 0.00072
Eu16 -0.00079 0.00028 0.00033
Eu17 0.00037 0.00006 -0.00060
Eu18 -0.00003 -0.00004 0.00014
Eu19 -0.00091 0.00082 -0.00036
Eu20 0.00038 0.00010 -0.00049
Eu21 0.00053 0.00026 -0.00053
Eu22 -0.00301 -0.00043 -0.01051
Eu23 0.00101 0.00017 -0.00095
Eu24 -0.00041 -0.00020 0.00000
Eu25 0.00322 0.00943 0.03344
Eu26 0.00045 0.00016 0.00120
Eu27 0.00018 -0.00089 0.00022
Eu28 0.00003 -0.00001 0.00092
Eu29 -0.00005 -0.00048 0.00059
Eu30 -0.00125 -0.00020 -0.00056
Yb1 -0.00018 0.00071 -0.00173
Yb2 -0.00061 -0.00180 0.00101
Yb3 0.00387 0.00112 -0.00271
Yb4 -0.00001 0.00015 -0.00015
Yb5 -0.00043 -0.00022 -0.00014
Yb6 -0.00074 0.00026 0.00005
Yb7 0.00012 -0.00629 -0.00135
Yb8 0.00040 0.00114 0.00003
Yb9 0.00057 0.00048 -0.00004
Yb10 -0.00098 0.00078 0.00020
Yb11 -0.00058 0.00004 -0.00071
Yb12 -0.00036 0.00086 -0.00014
Yb13 -0.00017 -0.00012 -0.00003
Yb14 -0.00072 0.00052 -0.00049
Yb15 0.00017 -0.00015 -0.00005
Yb16 0.00004 -0.00110 -0.00020
Sm1 -0.00111 0.00057 0.00008
Sm2 0.00065 -0.00186 0.00093
Sm3 -0.00102 -0.00092 0.00006
Sm4 -0.00074 -0.00039 -0.00065
Sm5 0.00175 0.00269 -0.00136
Sm6 0.00062 -0.00237 0.00035
Sm7 -0.00064 0.00021 -0.00026
Sm8 -0.00056 -0.00132 0.00134

Eu26 moved by 0.01500 0.00002 0.00006
Eu1 0.00016 0.00106 0.00016
Eu2 -0.00021 -0.00055 -0.00060
Eu3 0.00123 0.00038 -0.00033
Eu4 0.00048 -0.00004 0.00037
Eu5 -0.00004 0.00042 0.00002
Eu6 0.00079 -0.00058 0.00018
Eu7 0.00264 0.00048 0.00080
Eu8 -0.00057 0.00013 0.00058
Eu9 0.00025 0.00053 -0.00091
Eu10 -0.00041 -0.00016 -0.00005
Eu11 -0.00078 -0.00038 0.00000
Eu12 0.00046 -0.00001 0.00006
Eu13 -0.00019 -0.00075 -0.00031
Eu14 0.00025 0.00077 -0.00033
Eu15 -0.00096 0.00044 0.00105
Eu16 -0.00120 -0.00037 -0.00066
Eu17 0.00136 -0.00021 -0.00062
Eu18 -0.00066 0.00022 -0.00069
Eu19 0.00425 0.00356 -0.00457
Eu20 0.00079 0.00168 -0.00019
Eu21 0.00065 0.00066 -0.00006
Eu22 0.00898 -0.00366 0.00148
Eu23 0.00076 -0.00057 -0.00103
Eu24 -0.00064 -0.00001 -0.00037
Eu25 0.00007 0.00162 -0.00119
Eu26 -0.03684 -0.00106 0.00018
Eu27 0.00168 -0.00108 -0.00052
Eu28 -0.00014 -0.00044 0.00101
Eu29 0.00302 0.00121 0.00204
Eu30 -0.00065 -0.00033 -0.00020
Yb1 -0.00012 -0.00011 -0.00036
Yb2 -0.00048 -0.00182 0.00029
Yb3 -0.00045 -0.00144 0.00094
Yb4 0.00561 0.00326 -0.00543
Yb5 0.00000 0.00101 0.00007
Yb6 -0.00068 0.00092 0.00007
Yb7 0.00071 0.00017 0.00002
Yb8 0.00060 0.00064 0.00000
Yb9 0.01017 -0.00475 0.00166
Yb10 0.00093 0.00023 0.00295
Yb11 0.00083 0.00013 0.00209
Yb12 -0.00033 0.00066 -0.00027
Yb13 -0.00054 -0.00023 0.00007
Yb14 -0.00150 0.00115 0.00102
Yb15 0.00065 -0.00049 0.00021
Yb16 -0.00023 -0.00012 -0.00004
Sm1 -0.00114 0.00089 0.00005
Sm2 0.00008 -0.00168 0.00085
Sm3 -0.00030 -0.00039 0.00049
Sm4 -0.00062 -0.00034 -0.00027
Sm5 0.00110 0.00248 -0.00150
Sm6 0.00193 -0.00118 0.00143
Sm7 -0.00079 -0.00050 -0.00073
Sm8 -0.00010 -0.00150 0.00108

Eu26 moved by -0.01500 -0.00002 -0.00006
Eu1 0.00036 0.00147 -0.00029
Eu2 -0.00041 -0.00054 -0.00034
Eu3 0.00115 -0.00001 -0.00020
Eu4 0.00024 -0.00060 0.00007
Eu5 0.00001 0.00074 -0.00052
Eu6 0.00085 -0.00015 -0.00071
Eu7 -0.00304 -0.00129 -0.00056
Eu8 0.00067 0.00035 -0.00004
Eu9 0.00003 0.00066 -0.00022
Eu10 -0.00043 -0.00073 -0.00053
Eu11 0.00002 -0.00045 0.00062
Eu12 0.00077 -0.00049 -0.00146
Eu13 -0.00049 0.00030 0.00014
Eu14 -0.00028 0.00015 -0.00018
Eu15 0.00082 -0.00042 0.00023
Eu16 -0.00115 -0.00049 0.00031
Eu17 -0.00094 0.00024 -0.00075
Eu18 0.00050 0.00003 0.00087
Eu19 -0.00599 -0.00212 0.00380
Eu20 0.00053 -0.00098 -0.00046
Eu21 0.00004 0.00056 0.00059
Eu22 -0.00780 0.00496 -0.00210
Eu23 0.00104 0.00091 -0.00092
Eu24 -0.00030 -0.00019 0.00040
Eu25 0.00109 0.00081 -0.00055
Eu26 0.03741 0.00143 0.00065
Eu27 -0.00142 -0.00038 0.00092
Eu28 0.00039 -0.00011 0.00078
Eu29 -0.00334 -0.00226 -0.00092
Eu30 -0.00148 0.00022 0.00018
Yb1 -0.00004 -0.00018 -0.00019
Yb2 -0.00024 -0.00156 0.00018
Yb3 -0.00042 -0.00125 0.00088
Yb4 -0.00554 -0.00323 0.00517
Yb5 -0.00053 -0.00152 -0.00022
Yb6 -0.00076 0.00002 0.00000
Yb7 0.00051 0.00041 -0.00004
Yb8 0.00045 0.00089 -0.00002
Yb9 -0.00919 0.00595 -0.00198
Yb10 -0.00073 -0.00004 -0.00277
Yb11 -0.00163 -0.00007 -0.00323
Yb12 -0.00059 0.00057 -0.00005
Yb13 -0.00006 0.00030 0.00003
Yb14 -0.00135 0.00114 0.00114
Yb15 0.00110 -0.00013 0.00019
Yb16 0.00041 -0.00125 -0.00011
Sm1 -0.00126 0.00038 0.00036
Sm2 0.00011 -0.00166 0.00135
Sm3 -0.00112 -0.00096 -0.00044
Sm4 -0.00048 -0.00074 -0.00056
Sm5 0.00174 0.00321 -0.00061
Sm6 0.00064 -0.00112 0.00095
Sm7 -0.00026 0.00062 0.00018
Sm8 0.00021 -0.00138 0.00096

Eu26 moved by 0.00424 0.01439 0.00001
Eu1 0.00008 0.00136 -0.00018
Eu2 -0.00038 -0.00047 -0.00068
Eu3 0.00140 0.00026 -0.00041
Eu4 0.00063 -0.00030 0.00008
Eu5 -0.00007 0.00047 -0.00012
Eu6 0.00062 -0.00048 0.00009
Eu7 0.00166 0.00103 0.00077
Eu8 0.00003 -0.00014 0.00055
Eu9 0.00008 0.00042 -0.00078
Eu10 -0.00031 -0.00034 -0.00033
Eu11 -0.00043 -0.00107 0.00054
Eu12 0.00068 -0.00040 -0.00062
Eu13 -0.00048 -0.00022 -0.00016
Eu14 0.00036 0.00055 -0.00031
Eu15 -0.00047 -0.00022 0.00097
Eu16 -0.00114 -0.00070 -0.00041
Eu17 0.00043 0.00087 -0.00104
Eu18 -0.00003 0.00024 -0.00002
Eu19 0.00341 0.00366 -0.00421
Eu20 0.00162 0.00930 0.00117
Eu21 0.00076 0.00128 0.00030
Eu22 -0.00243 0.00176 -0.00073
Eu23 0.00015 -0.00105 -0.00057
Eu24 -0.00024 0.00028 0.00005
Eu25 0.00067 0.00129 -0.00091
Eu26 -0.01142 -0.03043 0.00040
Eu27 -0.00003 -0.00016 0.00087
Eu28 0.00003 -0.00054 0.00067
Eu29 0.00243 0.00149 0.00178
Eu30 -0.00114 0.00008 -0.00015
Yb1 -0.00010 -0.00013 -0.00035
Yb2 -0.00054 -0.00153 0.00048
Yb3 -0.00046 -0.00155 0.00081
Yb4 0.00453 0.00275 -0.00433
Yb5 0.00107 0.01018 0.00176
Yb6 -0.00067 0.00124 0.00019
Yb7 0.00035 0.00021 0.00005
Yb8 0.00057 0.00104 0.00015
Yb9 -0.00109 0.00151 -0.00035
Yb10 0.00045 0.00050 0.00131
Yb11 0.00046 0.00069 0.00190
Yb12 -0.00051 0.00046 -0.00015
Yb13 -0.00056 -0.00073 -0.00012
Yb14 -0.00137 0.00127 0.00125
Yb15 0.00067 -0.00028 0.00039
Yb16 0.00046 -0.00140 -0.00008
Sm1 -0.00061 0.00082 -0.00032
Sm2 -0.00014 -0.00149 0.00122
Sm3 -0.00057 -0.00068 0.00000
Sm4 -0.00028 0.00026 -0.00021
Sm5 0.00105 0.00175 -0.00185
Sm6 0.00181 -0.00015 0.00069
Sm7 -0.00089 -0.00093 -0.00055
Sm8 -0.00027 -0.00165 0.00148

Eu26 moved by -0.00424 -0.01439 -0.00001
Eu1 0.00044 0.00120 0.00004
Eu2 -0.00024 -0.00061 -0.00027
Eu3 0.00097 0.00010 -0.00011
Eu4 0.00009 -0.00034 0.00037
Eu5 0.00004 0.00070 -0.00039
Eu6 0.00102 -0.00026 -0.00061
Eu7 -0.00211 -0.00189 -0.00057
Eu8 0.00006 0.00060 -0.00001
Eu9 0.00020 0.00078 -0.00036
Eu10 -0.00052 -0.00054 -0.00026
Eu11 -0.00033 0.00025 0.00007
Eu12 0.00054 -0.00013 -0.00078
Eu13 -0.00018 -0.00023 0.00000
Eu14 -0.00038 0.00037 -0.00020
Eu15 0.00034 0.00022 0.00031
Eu16 -0.00122 -0.00017 0.00006
Eu17 -0.00004 -0.00078 -0.00038
Eu18 -0.00015 0.00003 0.00020
Eu19 -0.00518 -0.00218 0.00341
Eu20 -0.00037 -0.00883 -0.00189
Eu21 -0.00003 -0.00006 0.00022
Eu22 0.00345 -0.00032 0.00005
Eu23 0.00164 0.00138 -0.00136
Eu24 -0.00069 -0.00049 -0.00001
Eu25 0.00051 0.00112 -0.00081
Eu26 0.01187 0.03075 0.00039
Eu27 0.00028 -0.00132 -0.00052
Eu28 0.00024 -0.00001 0.00113
Eu29 -0.00274 -0.00248 -0.00063
Eu30 -0.00100 -0.00020 0.00014
Yb1 -0.00006 -0.00016 -0.00022
Yb2 -0.00017 -0.00186 -0.00002
Yb3 -0.00042 -0.00116 0.00101
Yb4 -0.00449 -0.00275 0.00414
Yb5 -0.00156 -0.01037 -0.00183
Yb6 -0.00077 -0.00030 -0.00013
Yb7 0.00086 0.00036 -0.00006
Yb8 0.00048 0.00049 -0.00017
Yb9 0.00234 -0.00048 0.00010
Yb10 -0.00023 -0.00029 -0.00115
Yb11 -0.00124 -0.00062 -0.00301
Yb12 -0.00044 0.00077 -0.00019
Yb13 -0.00003 0.00079 0.00020
Yb14 -0.00147 0.00103 0.00092
Yb15 0.00109 -0.00035 0.00002
Yb16 -0.00026 0.00001 -0.00008
Sm1 -0.00177 0.00045 0.00076
Sm2 0.00033 -0.00185 0.00100
Sm3 -0.00086 -0.00066 0.00004
Sm4 -0.00081 -0.00135 -0.00062
Sm5 0.00180 0.00394 -0.00025
Sm6 0.00075 -0.00218 0.00174
Sm7 -0.00017 0.00106 -0.00001
Sm8 0.00037 -0.00123 0.00055

Eu26 moved by 0.00121 0.00362 0.01451
Eu1 0.00035 0.00113 -0.00035
Eu2 -0.00060 -0.00047 -0.00049
Eu3 0.00128 0.00003 -0.00037
Eu4 0.00048 -0.00021 0.00033
Eu5 0.00015 0.00046 -0.00017
Eu6 0.00108 -0.00033 -0.00102
Eu7 0.00091 0.00044 0.00118
Eu8 0.00038 0.00048 0.00020
Eu9 -0.00023 0.00056 -0.00049
Eu10 -0.00044 -0.00065 -0.00009
Eu11 -0.00037 -0.00066 0.00043
Eu12 0.00103 -0.00016 -0.00072
Eu13 -0.00079 -0.00018 -0.00025
Eu14 -0.00010 0.00027 -0.00027
Eu15 0.00043 0.00031 0.00047
Eu16 -0.00132 -0.00043 0.00003
Eu17 0.00043 -0.00040 0.00070
Eu18 -0.00088 0.00031 -0.00047
Eu19 -0.00426 -0.00122 0.00231
Eu20 0.00107 0.00429 0.00027
Eu21 0.00039 0.00109 0.00097
Eu22 0.00154 -0.00012 -0.00038
Eu23 0.00089 -0.00008 -0.00078
Eu24 -0.00051 -0.00011 0.00003
Eu25 -0.00005 0.00144 -0.00168
Eu26 -0.00317 -0.00750 -0.02914
Eu27 -0.00050 -0.00012 0.00205
Eu28 0.00032 -0.00056 0.00121
Eu29 0.00155 0.00065 0.00185
Eu30 -0.00119 -0.00009 -0.00024
Yb1 -0.00011 -0.00005 -0.00029
Yb2 -0.00044 -0.00146 0.00035
Yb3 -0.00033 -0.00165 0.00122
Yb4 -0.00421 -0.00221 0.00341
Yb5 0.00022 0.00457 0.00097
Yb6 -0.00063 0.00057 -0.00017
Yb7 0.00083 0.00023 0.00005
Yb8 0.00057 0.00104 0.00007
Yb9 0.00211 0.00003 0.00023
Yb10 0.00323 0.00131 0.00989
Yb11 0.00218 0.00113 0.00841
Yb12 -0.00052 0.00050 -0.00008
Yb13 -0.00040 -0.00013 -0.00009
Yb14 -0.00166 0.00137 0.00133
Yb15 0.00110 -0.00030 0.00014
Yb16 0.00024 -0.00092 -0.00016
Sm1 -0.00137 0.00062 0.00019
Sm2 -0.00014 -0.00137 0.00134
Sm3 0.00007 -0.00068 -0.00002
Sm4 -0.00033 -0.00022 -0.00039
Sm5 0.00111 0.00205 -0.00212
Sm6 0.00104 -0.00056 0.00176
Sm7 -0.00091 -0.00078 -0.00114
Sm8 0.00032 -0.00129 -0.00007

Eu26 moved by -0.00121 -0.00362 -0.01451
Eu1 0.00018 0.00140 0.00021
Eu2 -0.00002 -0.00062 -0.00046
Eu3 0.00110 0.00033 -0.00016
Eu4 0.00023 -0.00042 0.00013
Eu5 -0.00019 0.00071 -0.00034
Eu6 0.00056 -0.00040 0.00050
Eu7 -0.00142 -0.00131 -0.00101
Eu8 -0.00029 0.00000 0.00034
Eu9 0.00050 0.00063 -0.00065
Eu10 -0.00039 -0.00024 -0.00049
Eu11 -0.00039 -0.00016 0.00018
Eu12 0.00019 -0.00036 -0.00068
Eu13 0.00013 -0.00027 0.00009
Eu14 0.00008 0.00064 -0.00024
Eu15 -0.00055 -0.00028 0.00080
Eu16 -0.00105 -0.00041 -0.00039
Eu17 -0.00002 0.00045 -0.00209
Eu18 0.00071 -0.00004 0.00066
Eu19 0.00255 0.00270 -0.00317
Eu20 0.00021 -0.00364 -0.00093
Eu21 0.00035 0.00010 -0.00047
Eu22 -0.00055 0.00156 -0.00027
Eu23 0.00091 0.00042 -0.00117
Eu24 -0.00043 -0.00012 -0.00001
Eu25 0.00123 0.00098 -0.00005
Eu26 0.00361 0.00786 0.02992
Eu27 0.00071 -0.00131 -0.00163
Eu28 -0.00005 0.00002 0.00056
Eu29 -0.00181 -0.00164 -0.00065
Eu30 -0.00096 -0.00003 0.00022
Yb1 -0.00005 -0.00024 -0.00026
Yb2 -0.00027 -0.00192 0.00013
Yb3 -0.00054 -0.00105 0.00060
Yb4 0.00425 0.00222 -0.00357
Yb5 -0.00072 -0.00503 -0.00111
Yb6 -0.00080 0.00036 0.00023
Yb7 0.00038 0.00034 -0.00007
Yb8 0.00048 0.00049 -0.00009
Yb9 -0.00087 0.00099 -0.00049
Yb10 -0.00291 -0.00108 -0.00942
Yb11 -0.00308 -0.00112 -0.00981
Yb12 -0.00042 0.00074 -0.00025
Yb13 -0.00019 0.00019 0.00018
Yb14 -0.00117 0.00093 0.00082
Yb15 0.00066 -0.00032 0.00026
Yb16 -0.00006 -0.00045 0.00000
Sm1 -0.00102 0.00065 0.00023
Sm2 0.00033 -0.00195 0.00088
Sm3 -0.00148 -0.00066 0.00007
Sm4 -0.00077 -0.00086 -0.00044
Sm5 0.00174 0.00364 0.00003
Sm6 0.00151 -0.00174 0.00062
Sm7 -0.00014 0.00091 0.00058
Sm8 -0.00021 -0.00158 0.00207

Eu27 moved by 0.01500 0.00002 0.00006
Eu1 0.00030 0.00136 0.00011
Eu2 -0.00069 -0.00035 -0.00031
Eu3 0.00143 0.00002 -0.00053
Eu4 0.00050 -0.00029 0.00039
Eu5 -0.00004 0.00069 -0.00026
Eu6 0.00106 -0.00010 0.00025
Eu7 -0.00135 -0.00037 0.00055
Eu8 0.00093 -0.00003 0.00074
Eu9 0.00425 0.00376 -0.00511
Eu10 0.00063 -0.00153 -0.00150
Eu11 -0.00031 -0.00058 0.00045
Eu12 0.00096 0.00013 -0.00047
Eu13 0.00625 -0.00388 0.00180
Eu14 0.00004 0.00066 -0.00014
Eu15 -0.00015 -0.00003 0.00104
Eu16 -0.00110 -0.00038 -0.00049
Eu17 0.00011 -0.00015 -0.00044
Eu18 -0.00030 -0.00005 -0.00009
Eu19 -0.00064 0.00145 -0.00033
Eu20 0.00063 0.00013 -0.00016
Eu21 0.00048 0.00081 0.00034
Eu22 0.00095 0.00021 -0.00062
Eu23 0.00092 -0.00006 -0.00079
Eu24 -0.00101 0.00068 -0.00040
Eu25 0.00092 0.00182 -0.00112
Eu26 0.00175 -0.00040 -0.00020
Eu27 -0.03474 -0.00100 0.00090
Eu28 0.00013 -0.00034 0.00065
Eu29 -0.00029 -0.00060 0.00038
Eu30 -0.00109 -0.00002 -0.00015
Yb1 -0.00009 -0.00030 -0.00016
Yb2 -0.00037 -0.00169 0.00007
Yb3 -0.00044 -0.00158 0.00121
Yb4 0.00009 -0.00007 -0.00048
Yb5 0.00544 0.00315 -0.00521
Yb6 -0.00035 0.00100 -0.00037
Yb7 0.00048 0.00062 -0.00013
Yb8 0.00073 0.00185 0.00013
Yb9 0.00164 0.00104 0.00298
Yb10 0.01005 -0.00537 0.00186
Yb11 -0.00051 -0.00004 -0.00095
Yb12 -0.00014 0.00039 -0.00012
Yb13 -0.00036 -0.00041 0.00013
Yb14 -0.00189 0.00111 0.00056
Yb15 0.00087 -0.00057 0.00021
Yb16 0.00055 -0.00068 0.00007
Sm1 -0.00106 0.00084 0.00042
Sm2 0.00009 -0.00131 0.00441
Sm3 -0.00052 -0.00083 0.00005
Sm4 -0.00060 -0.00032 -0.00034
Sm5 0.00135 0.00239 -0.00090
Sm6 0.00073 -0.00077 0.00106
Sm7 0.00243 0.00132 0.00006
Sm8 0.00120 -0.00137 0.00090

Eu27 moved by -0.01500 -0.00002 -0.00006
Eu1 0.00023 0.00119 -0.00027
Eu2 0.00006 -0.00074 -0.00065
Eu3 0.00094 0.00034 0.00000
Eu4 0.00023 -0.00036 0.00005
Eu5 0.00000 0.00047 -0.00026
Eu6 0.00061 -0.00064 -0.00079
Eu7 0.00082 -0.00051 -0.00036
Eu8 -0.00089 0.00046 -0.00021
Eu9 -0.00400 -0.00262 0.00403
Eu10 -0.00140 0.00065 0.00089
Eu11 -0.00045 -0.00025 0.00017
Eu12 0.00028 -0.00066 -0.00093
Eu13 -0.00705 0.00354 -0.00199
Eu14 -0.00006 0.00024 -0.00037
Eu15 0.00002 0.00004 0.00024
Eu16 -0.00131 -0.00049 0.00016
Eu17 0.00029 0.00021 -0.00093
Eu18 0.00012 0.00034 0.00026
Eu19 -0.00107 0.00010 -0.00050
Eu20 0.00065 0.00054 -0.00053
Eu21 0.00028 0.00039 0.00016
Eu22 0.00008 0.00121 -0.00004
Eu23 0.00088 0.00041 -0.00115
Eu24 0.00008 -0.00090 0.00044
Eu25 0.00027 0.00060 -0.00060
Eu26 -0.00136 0.00082 0.00100
Eu27 0.03497 -0.00046 -0.00049
Eu28 0.00014 -0.00021 0.00114
Eu29 0.00005 -0.00038 0.00081
Eu30 -0.00108 -0.00009 0.00013
Yb1 -0.00007 0.00001 -0.00040
Yb2 -0.00035 -0.00169 0.00039
Yb3 -0.00043 -0.00112 0.00062
Yb4 -0.00010 0.00006 0.00035
Yb5 -0.00589 -0.00359 0.00494
Yb6 -0.00109 -0.00005 0.00045
Yb7 0.00074 -0.00007 0.00011
Yb8 0.00029 -0.00035 -0.00017
Yb9 -0.00040 0.00001 -0.00322
Yb10 -0.00964 0.00542 -0.00162
Yb11 -0.00029 0.00010 -0.00018
Yb12 -0.00081 0.00084 -0.00022
Yb13 -0.00024 0.00047 -0.00004
Yb14 -0.00096 0.00119 0.00159
Yb15 0.00090 -0.00004 0.00019
Yb16 -0.00035 -0.00070 -0.00022
Sm1 -0.00131 0.00043 -0.00001
Sm2 0.00007 -0.00208 -0.00220
Sm3 -0.00089 -0.00053 -0.00002
Sm4 -0.00049 -0.00078 -0.00051
Sm5 0.00148 0.00330 -0.00119
Sm6 0.00183 -0.00153 0.00130
Sm7 -0.00341 -0.00111 -0.00054
Sm8 -0.00110 -0.00147 0.00114

Eu27 moved by 0.00424 0.01439 0.00001
Eu1 0.00043 0.00150 0.00002
Eu2 -0.00010 -0.00041 -0.00071
Eu3 0.00120 0.00023 -0.00020
Eu4 0.00029 -0.00008 0.00035
Eu5 -0.00014 0.00051 -0.00041
Eu6 0.00097 -0.00054 -0.00007
Eu7 -0.00043 -0.00085 0.00018
Eu8 0.00037 0.00037 0.00033
Eu9 0.00432 0.00351 -0.00446
Eu10 -0.00067 0.00065 0.00014
Eu11 -0.00054 -0.00056 0.00026
Eu12 0.00081 -0.00044 0.00009
Eu13 -0.00194 0.00057 -0.00038
Eu14 0.00025 0.00108 -0.00014
Eu15 -0.00010 -0.00023 0.00087
Eu16 -0.00142 -0.00079 -0.00048
Eu17 0.00007 -0.00003 -0.00037
Eu18 -0.00018 0.00019 0.00004
Eu19 0.00035 0.00929 0.00149
Eu20 0.00048 0.00069 -0.00008
Eu21 0.00051 0.00078 0.00010
Eu22 0.00029 0.00101 -0.00052
Eu23 0.00065 0.00015 -0.00070
Eu24 -0.00047 0.00034 -0.00020
Eu25 0.00119 0.00146 -0.00083
Eu26 0.00030 0.00073 0.00068
Eu27 -0.00998 -0.03251 0.00022
Eu28 -0.00012 -0.00122 0.00033
Eu29 -0.00019 -0.00079 0.00000
Eu30 -0.00112 -0.00013 0.00000
Yb1 -0.00025 0.00029 -0.00005
Yb2 -0.00030 -0.00190 0.00021
Yb3 -0.00063 -0.00128 0.00092
Yb4 -0.00011 -0.00017 -0.00005
Yb5 0.00464 0.00267 -0.00463
Yb6 -0.00007 0.00072 -0.00010
Yb7 0.00071 -0.00021 -0.00010
Yb8 0.00148 0.01253 0.00208
Yb9 0.00136 0.00122 0.00176
Yb10 -0.00270 0.00133 -0.00054
Yb11 -0.00043 0.00010 -0.00054
Yb12 -0.00042 0.00061 -0.00011
Yb13 -0.00074 -0.00100 0.00015
Yb14 -0.00140 0.00099 0.00105
Yb15 0.00078 -0.00108 0.00012
Yb16 0.00066 -0.00049 0.00024
Sm1 -0.00068 0.00177 0.00053
Sm2 0.00012 -0.00185 0.00298
Sm3 -0.00071 -0.00061 0.00013
Sm4 -0.00028 -0.00022 -0.00088
Sm5 0.00127 0.00303 -0.00113
Sm6 0.00121 -0.00186 0.00118
Sm7 0.00137 0.00241 0.00012
Sm8 -0.00016 -0.00146 0.00103

Eu27 moved by -0.00424 -0.01439 -0.00001
Eu1 0.00010 0.00105 -0.00018
Eu2 -0.00052 -0.00068 -0.00024
Eu3 0.00116 0.00013 -0.00033
Eu4 0.00043 -0.00056 0.00008
Eu5 0.00010 0.00066 -0.00010
Eu6 0.00068 -0.00020 -0.00048
Eu7 -0.00004 -0.00001 0.00001
Eu8 -0.00030 0.00010 0.00021
Eu9 -0.00409 -0.00233 0.00335
Eu10 -0.00016 -0.00157 -0.00077
Eu11 -0.00023 -0.00029 0.00035
Eu12 0.00043 -0.00009 -0.00150
Eu13 0.00130 -0.00103 0.00022
Eu14 -0.00028 -0.00017 -0.00038
Eu15 -0.00003 0.00023 0.00041
Eu16 -0.00094 -0.00009 0.00015
Eu17 0.00032 0.00011 -0.00102
Eu18 0.00001 0.00008 0.00012
Eu19 -0.00208 -0.00800 -0.00237
Eu20 0.00080 -0.00002 -0.00061
Eu21 0.00026 0.00038 0.00041
Eu22 0.00075 0.00041 -0.00015
Eu23 0.00116 0.00020 -0.00122
Eu24 -0.00047 -0.00053 0.00026
Eu25 -0.00001 0.00096 -0.00089
Eu26 0.00010 -0.00029 0.00012
Eu27 0.01014 0.03097 0.00022
Eu28 0.00040 0.00065 0.00147
Eu29 -0.00004 -0.00018 0.00120
Eu30 -0.00104 0.00001 -0.00001
Yb1 0.00009 -0.00057 -0.00052
Yb2 -0.00040 -0.00147 0.00026
Yb3 -0.00024 -0.00143 0.00090
Yb4 0.00009 0.00017 -0.00008
Yb5 -0.00508 -0.00315 0.00441
Yb6 -0.00139 0.00021 0.00017
Yb7 0.00052 0.00076 0.00008
Yb8 -0.00042 -0.01067 -0.00204
Yb9 -0.00013 -0.00017 -0.00200
Yb10 0.00290 -0.00111 0.00070
Yb11 -0.00037 -0.00005 -0.00059
Yb12 -0.00053 0.00062 -0.00022
Yb13 0.00013 0.00105 -0.00005
Yb14 -0.00143 0.00130 0.00112
Yb15 0.00098 0.00046 0.00028
Yb16 -0.00047 -0.00083 -0.00044
Sm1 -0.00172 -0.00050 -0.00011
Sm2 0.00006 -0.00148 -0.00079
Sm3 -0.00073 -0.00073 -0.00011
Sm4 -0.00082 -0.00089 0.00003
Sm5 0.00157 0.00267 -0.00095
Sm6 0.00134 -0.00045 0.00119
Sm7 -0.00238 -0.00226 -0.00064
Sm8 0.00029 -0.00143 0.00104

Eu27 moved by 0.00121 0.00362 0.01451
Eu1 0.00063 0.00110 -0.00012
Eu2 -0.00038 -0.00055 -0.00050
Eu3 0.00095 0.00020 -0.00017
Eu4 0.00053 -0.00015 0.00013
Eu5 0.00010 0.00013 -0.00005
Eu6 0.00144 -0.00022 -0.00007
Eu7 0.00019 -0.00044 -0.00010
Eu8 0.00023 -0.00005 0.00072
Eu9 -0.00343 -0.00151 0.00235
Eu10 -0.00199 0.00131 0.00136
Eu11 -0.00021 -0.00060 0.00041
Eu12 0.00121 0.00017 -0.00093
Eu13 0.00053 -0.00061 0.00013
Eu14 0.00017 0.00051 -0.00026
Eu15 0.00025 0.00004 0.00071
Eu16 -0.00151 -0.00061 0.00000
Eu17 0.00049 0.00006 -0.00171
Eu18 -0.00039 0.00044 0.00020
Eu19 -0.00057 0.00434 0.00057
Eu20 0.00065 0.00059 -0.00044
Eu21 0.00042 0.00061 0.00034
Eu22 0.00030 0.00072 -0.00044
Eu23 0.00101 0.00005 -0.00107
Eu24 -0.00090 0.00016 -0.00047
Eu25 0.00056 0.00132 -0.00088
Eu26 -0.00044 0.00122 0.00211
Eu27 -0.00195 -0.00891 -0.03175
Eu28 -0.00035 -0.00075 -0.00017
Eu29 -0.00027 -0.00088 0.00010
Eu30 -0.00128 -0.00004 0.00006
Yb1 0.00003 0.00018 -0.00012
Yb2 -0.00048 -0.00161 0.00017
Yb3 -0.00026 -0.00146 0.00105
Yb4 -0.00044 -0.00007 0.00030
Yb5 -0.00401 -0.00277 0.00352
Yb6 -0.00090 0.00053 0.00011
Yb7 0.00079 0.00007 -0.00016
Yb8 0.00102 0.00588 0.00098
Yb9 0.00347 0.00173 0.00954
Yb10 0.00131 -0.00072 0.00000
Yb11 -0.00048 0.00011 -0.00039
Yb12 -0.00047 0.00055 -0.00023
Yb13 -0.00047 0.00008 0.00007
Yb14 -0.00179 0.00125 0.00065
Yb15 0.00090 -0.00046 0.00005
Yb16 0.00001 -0.00018 0.00063
Sm1 -0.00093 0.00100 0.00010
Sm2 0.00407 -0.00140 0.01215
Sm3 -0.00067 -0.00061 -0.00078
Sm4 -0.00088 -0.00088 -0.00029
Sm5 0.00177 0.00275 -0.00061
Sm6 0.00133 -0.00131 0.00136
Sm7 0.00081 0.00124 0.00060
Sm8 0.00009 -0.00156 0.00124

Eu27 moved by -0.00121 -0.00362 -0.01451
Eu1 -0.00011 0.00145 -0.00001
Eu2 -0.00024 -0.00053 -0.00046
Eu3 0.00142 0.00016 -0.00035
Eu4 0.00022 -0.00048 0.00032
Eu5 -0.00013 0.00106 -0.00047
Eu6 0.00021 -0.00053 -0.00046
Eu7 -0.00068 -0.00042 0.00028
Eu8 -0.00014 0.00053 -0.00017
Eu9 0.00371 0.00269 -0.00350
Eu10 0.00113 -0.00217 -0.00197
Eu11 -0.00055 -0.00023 0.00021
Eu12 0.00003 -0.00069 -0.00046
Eu13 -0.00114 0.00015 -0.00029
Eu14 -0.00018 0.00040 -0.00026
Eu15 -0.00037 -0.00005 0.00056
Eu16 -0.00090 -0.00028 -0.00035
Eu17 -0.00009 0.00000 0.00036
Eu18 0.00021 -0.00017 -0.00003
Eu19 -0.00116 -0.00287 -0.00140
Eu20 0.00063 0.00007 -0.00024
Eu21 0.00033 0.00060 0.00017
Eu22 0.00074 0.00071 -0.00024
Eu23 0.00080 0.00029 -0.00088
Eu24 -0.00003 -0.00037 0.00052
Eu25 0.00063 0.00109 -0.00083
Eu26 0.00091 -0.00084 -0.00137
Eu27 0.00219 0.00752 0.03236
Eu28 0.00062 0.00019 0.00195
Eu29 0.00004 -0.00007 0.00110
Eu30 -0.00087 -0.00007 -0.00007
Yb1 -0.00020 -0.00045 -0.00045
Yb2 -0.00022 -0.00177 0.00029
Yb3 -0.00062 -0.00125 0.00076
Yb4 0.00043 0.00004 -0.00043
Yb5 0.00352 0.00229 -0.00367
Yb6 -0.00055 0.00040 -0.00004
Yb7 0.00042 0.00048 0.00015
Yb8 0.00001 -0.00434 -0.00102
Yb9 -0.00236 -0.00071 -0.01006
Yb10 -0.00112 0.00096 0.00016
Yb11 -0.00033 -0.00006 -0.00074
Yb12 -0.00049 0.00068 -0.00010
Yb13 -0.00014 -0.00001 0.00001
Yb14 -0.00106 0.00105 0.00151
Yb15 0.00087 -0.00017 0.00036
Yb16 0.00018 -0.00117 -0.00081
Sm1 -0.00144 0.00028 0.00031
Sm2 -0.00377 -0.00197 -0.00964
Sm3 -0.00072 -0.00072 0.00080
Sm4 -0.00022 -0.00022 -0.00056
Sm5 0.00108 0.00295 -0.00148
Sm6 0.00121 -0.00099 0.00102
Sm7 -0.00189 -0.00112 -0.00116
Sm8 0.00001 -0.00133 0.00078

Eu28 moved by 0.01500 0.00002 0.00006
Eu1 -0.00011 0.00160 0.00034
Eu2 -0.00043 0.00064 -0.00052
Eu3 0.00255 0.00058 0.00067
Eu4 -0.00017 -0.00004 0.00020
Eu5 0.00064 0.00020 -0.00070
Eu6 0.00904 -0.00534 0.00114
Eu7 -0.00021 -0.00028 0.00030
Eu8 0.00010 0.00013 -0.00002
Eu9 -0.00006 0.00075 -0.00061
Eu10 0.00249 0.00055 0.00059
Eu11 -0.00030 -0.00024 0.00040
Eu12 0.00082 -0.00079 -0.00093
Eu13 -0.00027 0.00001 0.00038
Eu14 -0.00011 0.00045 -0.00006
Eu15 0.00001 0.00002 0.00074
Eu16 -0.00106 -0.00017 -0.00026
Eu17 0.00113 0.00026 0.00211
Eu18 0.00418 0.00342 -0.00436
Eu19 -0.00090 0.00115 -0.00066
Eu20 0.00075 0.00037 -0.00050
Eu21 0.00055 0.00017 0.00037
Eu22 0.00045 0.00055 -0.00030
Eu23 0.00070 0.00049 -0.00052
Eu24 -0.00034 -0.00018 -0.00044
Eu25 0.00059 0.00127 -0.00076
Eu26 -0.00006 0.00017 0.00062
Eu27 0.00012 -0.00100 -0.00024
Eu28 -0.03080 -0.00016 0.00194
Eu29 -0.00004 -0.00077 0.00074
Eu30 -0.00130 -0.00020 0.00001
Yb1 0.00708 -0.00401 0.00091
Yb2 -0.00010 -0.00190 0.00002
Yb3 -0.00046 -0.00115 0.00095
Yb4 -0.00037 0.00035 -0.00042
Yb5 -0.00016 -0.00029 -0.00027
Yb6 -0.00046 0.00026 -0.00044
Yb7 0.00020 0.00035 -0.00055
Yb8 0.00150 0.00113 0.00354
Yb9 0.00058 0.00049 -0.00003
Yb10 0.00001 -0.00011 -0.00011
Yb11 0.00038 0.00007 -0.00074
Yb12 -0.00055 0.00064 0.00015
Yb13 -0.00041 0.00006 0.00016
Yb14 -0.00136 0.00125 0.00121
Yb15 0.00136 -0.00062 0.00051
Yb16 0.00008 -0.00070 -0.00026
Sm1 0.00358 0.00442 -0.00560
Sm2 -0.00101 -0.00108 0.00180
Sm3 -0.00068 -0.00101 -0.00001
Sm4 -0.00073 -0.00047 -0.00053
Sm5 0.00114 0.00334 -0.00106
Sm6 0.00109 -0.00144 0.00149
Sm7 0.00080 -0.00166 -0.00161
Sm8 0.00032 -0.00159 0.00117

Eu28 moved by -0.01500 -0.00002 -0.00006
Eu1 0.00068 0.00095 -0.00049
Eu2 -0.00021 -0.00178 -0.00046
Eu3 -0.00014 -0.00016 -0.00115
Eu4 0.00091 -0.00061 0.00025
Eu5 -0.00067 0.00095 0.00016
Eu6 -0.00722 0.00449 -0.00161
Eu7 -0.00027 -0.00059 -0.00012
Eu8 -0.00001 0.00032 0.00056
Eu9 0.00034 0.00045 -0.00054
Eu10 -0.00335 -0.00146 -0.00122
Eu11 -0.00045 -0.00059 0.00020
Eu12 0.00041 0.00028 -0.00046
Eu13 -0.00037 -0.00045 -0.00054
Eu14 0.00009 0.00046 -0.00046
Eu15 -0.00014 -0.00001 0.00054
Eu16 -0.00135 -0.00071 -0.00008
Eu17 -0.00073 -0.00020 -0.00350
Eu18 -0.00440 -0.00316 0.00460
Eu19 -0.00081 0.00034 -0.00017
Eu20 0.00053 0.00029 -0.00019
Eu21 0.00021 0.00101 0.00014
Eu22 0.00059 0.00088 -0.00036
Eu23 0.00110 -0.00014 -0.00142
Eu24 -0.00061 -0.00004 0.00048
Eu25 0.00059 0.00113 -0.00096
Eu26 0.00047 0.00024 0.00017
Eu27 0.00011 -0.00045 0.00064
Eu28 0.03104 -0.00040 -0.00017
Eu29 -0.00020 -0.00020 0.00045
Eu30 -0.00086 0.00008 -0.00002
Yb1 -0.00742 0.00383 -0.00150
Yb2 -0.00061 -0.00148 0.00045
Yb3 -0.00041 -0.00156 0.00087
Yb4 0.00035 -0.00037 0.00028
Yb5 -0.00034 -0.00021 0.00013
Yb6 -0.00098 0.00067 0.00051
Yb7 0.00102 0.00023 0.00056
Yb8 -0.00044 0.00042 -0.00354
Yb9 0.00065 0.00056 -0.00023
Yb10 0.00022 0.00031 0.00028
Yb11 -0.00120 -0.00001 -0.00040
Yb12 -0.00041 0.00059 -0.00047
Yb13 -0.00019 0.00000 -0.00006
Yb14 -0.00148 0.00106 0.00095
Yb15 0.00040 -0.00004 -0.00008
Yb16 0.00012 -0.00067 0.00010
Sm1 -0.00589 -0.00307 0.00594
Sm2 0.00119 -0.00226 0.00043
Sm3 -0.00071 -0.00032 0.00004
Sm4 -0.00038 -0.00064 -0.00033
Sm5 0.00170 0.00237 -0.00103
Sm6 0.00146 -0.00084 0.00089
Sm7 -0.00191 0.00179 0.00107
Sm8 -0.00023 -0.00130 0.00086

Eu28 moved by 0.00424 0.01439 0.00001
Eu1 0.00048 0.00098 0.00041
Eu2 0.00059 0.00896 0.00147
Eu3 0.00186 0.00069 0.00023
Eu4 0.00046 -0.00133 0.00048
Eu5 -0.00009 0.00116 -0.00016
Eu6 -0.00135 0.00019 -0.00062
Eu7 -0.00026 -0.00036 0.00012
Eu8 0.00009 0.00014 0.00026
Eu9 0.00055 0.00133 -0.00062
Eu10 0.00217 0.00077 0.00045
Eu11 -0.00025 -0.00017 0.00022
Eu12 0.00029 -0.00019 -0.00088
Eu13 -0.00010 -0.00013 0.00023
Eu14 -0.00021 0.00053 -0.00025
Eu15 -0.00024 0.00025 0.00051
Eu16 -0.00082 -0.00025 -0.00022
Eu17 0.00073 0.00016 0.00093
Eu18 0.00414 0.00228 -0.00421
Eu19 -0.00074 0.00118 -0.00065
Eu20 0.00067 0.00036 -0.00024
Eu21 0.00024 0.00057 0.00015
Eu22 0.00029 0.00050 0.00000
Eu23 0.00104 0.00011 -0.00066
Eu24 -0.00054 -0.00044 -0.00013
Eu25 0.00065 0.00124 -0.00109
Eu26 -0.00002 -0.00003 0.00024
Eu27 0.00006 -0.00171 -0.00015
Eu28 -0.00846 -0.02958 0.00177
Eu29 -0.00005 -0.00066 0.00060
Eu30 -0.00132 0.00017 0.00003
Yb1 -0.00199 0.00104 -0.00051
Yb2 -0.00050 -0.00156 0.00022
Yb3 -0.00029 -0.00120 0.00087
Yb4 0.00006 0.00014 -0.00011
Yb5 -0.00021 -0.00003 0.00014
Yb6 -0.00062 0.00028 -0.00014
Yb7 0.00065 0.00020 -0.00002
Yb8 0.00114 0.00088 0.00236
Yb9 0.00056 0.00046 -0.00006
Yb10 -0.00003 0.00058 0.00037
Yb11 -0.00027 0.00051 -0.00071
Yb12 -0.00066 0.00048 -0.00013
Yb13 -0.00032 -0.00011 0.00004
Yb14 -0.00130 0.00071 0.00100
Yb15 0.00046 0.00218 -0.00145
Yb16 0.00005 -0.00070 0.00005
Sm1 0.00388 0.00273 -0.00469
Sm2 0.00053 0.00739 0.00196
Sm3 -0.00105 -0.00188 0.00013
Sm4 -0.00085 -0.00063 -0.00046
Sm5 0.00152 0.00412 -0.00100
Sm6 0.00083 -0.00090 0.00133
Sm7 -0.00149 0.00081 0.00157
Sm8 -0.00014 -0.00227 0.00102

Eu28 moved by -0.00424 -0.01439 -0.00001
Eu1 0.00006 0.00158 -0.00056
Eu2 -0.00118 -0.00985 -0.00236
Eu3 0.00053 -0.00032 -0.00073
Eu4 0.00027 0.00067 -0.00003
Eu5 0.00007 -0.00001 -0.00038
Eu6 0.00297 -0.00090 0.00007
Eu7 -0.00021 -0.00050 0.00006
Eu8 0.00000 0.00031 0.00029
Eu9 -0.00027 -0.00013 -0.00052
Eu10 -0.00303 -0.00163 -0.00107
Eu11 -0.00050 -0.00067 0.00039
Eu12 0.00094 -0.00034 -0.00051
Eu13 -0.00054 -0.00031 -0.00040
Eu14 0.00018 0.00039 -0.00026
Eu15 0.00013 -0.00026 0.00077
Eu16 -0.00157 -0.00064 -0.00012
Eu17 -0.00034 -0.00005 -0.00232
Eu18 -0.00437 -0.00200 0.00443
Eu19 -0.00097 0.00030 -0.00018
Eu20 0.00060 0.00031 -0.00045
Eu21 0.00052 0.00061 0.00035
Eu22 0.00074 0.00092 -0.00067
Eu23 0.00077 0.00024 -0.00128
Eu24 -0.00040 0.00024 0.00018
Eu25 0.00053 0.00116 -0.00063
Eu26 0.00043 0.00043 0.00055
Eu27 0.00016 0.00028 0.00056
Eu28 0.00870 0.02894 0.00002
Eu29 -0.00019 -0.00030 0.00059
Eu30 -0.00083 -0.00028 -0.00004
Yb1 0.00185 -0.00135 -0.00003
Yb2 -0.00021 -0.00182 0.00024
Yb3 -0.00058 -0.00151 0.00095
Yb4 -0.00007 -0.00015 -0.00001
Yb5 -0.00030 -0.00048 -0.00027
Yb6 -0.00082 0.00065 0.00020
Yb7 0.00056 0.00038 0.00001
Yb8 -0.00008 0.00065 -0.00233
Yb9 0.00066 0.00059 -0.00019
Yb10 0.00028 -0.00037 -0.00020
Yb11 -0.00052 -0.00047 -0.00038
Yb12 -0.00028 0.00076 -0.00021
Yb13 -0.00028 0.00017 0.00005
Yb14 -0.00154 0.00161 0.00117
Yb15 0.00127 -0.00276 0.00180
Yb16 0.00014 -0.00067 -0.00022
Sm1 -0.00620 -0.00145 0.00506
Sm2 -0.00037 -0.01103 0.00023
Sm3 -0.00036 0.00055 -0.00013
Sm4 -0.00025 -0.00049 -0.00040
Sm5 0.00133 0.00159 -0.00107
Sm6 0.00171 -0.00138 0.00104
Sm7 0.00043 -0.00062 -0.00209
Sm8 0.00023 -0.00060 0.00101

Eu28 moved by 0.00121 0.00362 0.01451
Eu1 0.00041 0.00157 -0.00012
Eu2 0.00008 0.00446 0.00018
Eu3 0.00186 0.00029 -0.00025
Eu4 0.00023 -0.00070 0.00049
Eu5 -0.00077 0.00149 0.00100
Eu6 0.00183 -0.00148 -0.00071
Eu7 -0.00006 -0.00035 0.00017
Eu8 -0.00013 0.00034 0.00034
Eu9 0.00046 0.00096 -0.00073
Eu10 0.00106 -0.00004 0.00050
Eu11 -0.00040 -0.00038 0.00024
Eu12 0.00019 -0.00020 -0.00091
Eu13 0.00007 -0.00013 -0.00007
Eu14 0.00004 0.00037 -0.00023
Eu15 0.00001 -0.00002 0.00063
Eu16 -0.00149 -0.00047 -0.00012
Eu17 0.00216 0.00073 0.00668
Eu18 -0.00350 -0.00266 0.00286
Eu19 -0.00072 0.00057 -0.00017
Eu20 0.00073 0.00045 -0.00029
Eu21 0.00074 0.00034 0.00003
Eu22 0.00042 0.00082 -0.00027
Eu23 0.00140 0.00008 -0.00086
Eu24 -0.00074 0.00011 0.00020
Eu25 0.00079 0.00105 -0.00092
Eu26 0.00025 -0.00012 0.00074
Eu27 -0.00014 -0.00147 -0.00080
Eu28 -0.00119 -0.00708 -0.03010
Eu29 -0.00022 -0.00040 0.00069
Eu30 -0.00099 0.00025 -0.00007
Yb1 0.00018 -0.00011 -0.00002
Yb2 -0.00051 -0.00166 0.00019
Yb3 -0.00076 -0.00133 0.00066
Yb4 -0.00039 0.00013 -0.00031
Yb5 -0.00042 -0.00019 0.00022
Yb6 -0.00121 0.00042 0.00027
Yb7 0.00021 0.00046 -0.00024
Yb8 0.00431 0.00192 0.01218
Yb9 0.00065 0.00052 -0.00048
Yb10 0.00005 0.00049 0.00015
Yb11 -0.00026 -0.00025 -0.00014
Yb12 -0.00062 0.00068 -0.00010
Yb13 0.00001 0.00016 -0.00047
Yb14 -0.00163 0.00110 0.00104
Yb15 0.00109 -0.00109 0.00152
Yb16 -0.00001 -0.00061 -0.00006
Sm1 -0.00422 -0.00129 0.00259
Sm2 0.00092 0.00166 0.00121
Sm3 -0.00062 -0.00072 0.00006
Sm4 -0.00063 -0.00048 -0.00074
Sm5 0.00135 0.00275 -0.00112
Sm6 0.00142 -0.00094 0.00124
Sm7 -0.00141 0.00198 0.00297
Sm8 -0.00007 -0.00198 0.00120

Eu28 moved by -0.00121 -0.00362 -0.01451
Eu1 0.00015 0.00097 -0.00005
Eu2 -0.00068 -0.00553 -0.00114
Eu3 0.00049 0.00008 -0.00028
Eu4 0.00049 0.00006 -0.00006
Eu5 0.00071 -0.00032 -0.00149
Eu6 -0.00021 0.00077 0.00018
Eu7 -0.00042 -0.00052 0.00002
Eu8 0.00022 0.00012 0.00021
Eu9 -0.00018 0.00025 -0.00041
Eu10 -0.00185 -0.00082 -0.00108
Eu11 -0.00036 -0.00045 0.00035
Eu12 0.00104 -0.00031 -0.00050
Eu13 -0.00071 -0.00031 -0.00009
Eu14 -0.00006 0.00054 -0.00028
Eu15 -0.00014 0.00003 0.00065
Eu16 -0.00089 -0.00040 -0.00022
Eu17 -0.00171 -0.00064 -0.00785
Eu18 0.00331 0.00293 -0.00267
Eu19 -0.00100 0.00093 -0.00066
Eu20 0.00055 0.00021 -0.00040
Eu21 0.00003 0.00081 0.00048
Eu22 0.00062 0.00061 -0.00040
Eu23 0.00041 0.00028 -0.00106
Eu24 -0.00020 -0.00032 -0.00015
Eu25 0.00039 0.00136 -0.00080
Eu26 0.00015 0.00053 0.00005
Eu27 0.00036 0.00003 0.00122
Eu28 0.00145 0.00653 0.03203
Eu29 -0.00002 -0.00057 0.00051
Eu30 -0.00117 -0.00036 0.00005
Yb1 -0.00030 -0.00021 -0.00054
Yb2 -0.00021 -0.00171 0.00028
Yb3 -0.00011 -0.00137 0.00116
Yb4 0.00038 -0.00013 0.00017
Yb5 -0.00009 -0.00032 -0.00037
Yb6 -0.00024 0.00051 -0.00020
Yb7 0.00102 0.00010 0.00023
Yb8 -0.00338 -0.00039 -0.01252
Yb9 0.00057 0.00053 0.00021
Yb10 0.00018 -0.00028 0.00003
Yb11 -0.00053 0.00030 -0.00097
Yb12 -0.00031 0.00054 -0.00022
Yb13 -0.00062 -0.00009 0.00058
Yb14 -0.00120 0.00120 0.00112
Yb15 0.00066 0.00048 -0.00112
Yb16 0.00021 -0.00076 -0.00009
Sm1 0.00181 0.00256 -0.00216
Sm2 -0.00076 -0.00503 0.00099
Sm3 -0.00080 -0.00062 -0.00003
Sm4 -0.00047 -0.00062 -0.00012
Sm5 0.00150 0.00295 -0.00097
Sm6 0.00113 -0.00135 0.00114
Sm7 0.00043 -0.00190 -0.00357
Sm8 0.00018 -0.00090 0.00084

Eu29 moved by 0.01500 0.00002 0.00006
Eu1 0.00032 0.00112 -0.00010
Eu2 -0.00029 -0.00078 -0.00073
Eu3 0.00109 0.00020 -0.00038
Eu4 0.00026 -0.00033 0.00014
Eu5 0.00002 0.00049 -0.00028
Eu6 0.00073 -0.00049 -0.00022
Eu7 -0.00024 -0.00055 -0.00005
Eu8 0.00094 -0.00066 -0.00094
Eu9 0.00021 0.00047 -0.00065
Eu10 -0.00046 -0.00046 -0.00017
Eu11 -0.00076 -0.00008 0.00055
Eu12 0.00062 -0.00018 -0.00048
Eu13 -0.00024 -0.00015 -0.00009
Eu14 0.00556 0.00454 -0.00605
Eu15 0.01025 -0.00552 0.00279
Eu16 -0.00190 -0.00025 -0.00088
Eu17 0.00008 -0.00050 -0.00074
Eu18 0.00055 -0.00047 0.00061
Eu19 -0.00037 0.00107 0.00324
Eu20 0.01150 -0.00631 0.00210
Eu21 -0.00082 0.00090 0.00061
Eu22 0.00015 0.00042 0.00014
Eu23 0.00055 0.00093 -0.00075
Eu24 -0.00073 0.00019 0.00019
Eu25 0.00057 0.00112 -0.00091
Eu26 0.00343 0.00199 0.00145
Eu27 -0.00006 -0.00075 0.00005
Eu28 0.00022 -0.00023 0.00079
Eu29 -0.03899 -0.00122 -0.00161
Eu30 0.00163 0.00121 0.00104
Yb1 -0.00006 -0.00005 -0.00046
Yb2 0.00010 -0.00183 0.00040
Yb3 -0.00019 -0.00154 0.00090
Yb4 -0.00019 0.00010 -0.00015
Yb5 -0.00040 -0.00013 -0.00009
Yb6 -0.00055 0.00041 0.00009
Yb7 0.00043 0.00013 0.00019
Yb8 0.00065 0.00058 -0.00001
Yb9 0.00089 0.00138 -0.00005
Yb10 0.00012 0.00016 0.00026
Yb11 0.00547 0.00390 -0.00654
Yb12 -0.00037 0.00053 -0.00033
Yb13 0.00052 -0.00015 -0.00002
Yb14 -0.00117 0.00117 0.00068
Yb15 0.00100 -0.00012 0.00046
Yb16 -0.00006 -0.00110 -0.00016
Sm1 -0.00131 0.00063 0.00040
Sm2 0.00017 -0.00187 0.00158
Sm3 -0.00012 -0.00012 0.00428
Sm4 -0.00121 0.00144 0.00028
Sm5 0.00188 0.00333 -0.00142
Sm6 0.00087 -0.00129 0.00077
Sm7 -0.00016 0.00016 -0.00040
Sm8 -0.00028 -0.00146 0.00061

Eu29 moved by -0.01500 -0.00002 -0.00006
Eu1 0.00020 0.00144 -0.00006
Eu2 -0.00033 -0.00031 -0.00022
Eu3 0.00129 0.00015 -0.00014
Eu4 0.00047 -0.00031 0.00029
Eu5 -0.00005 0.00070 -0.00022
Eu6 0.00090 -0.00025 -0.00032
Eu7 -0.00024 -0.00032 0.00023
Eu8 -0.00086 0.00111 0.00149
Eu9 0.00008 0.00073 -0.00048
Eu10 -0.00037 -0.00043 -0.00042
Eu11 0.00000 -0.00075 0.00005
Eu12 0.00060 -0.00034 -0.00094
Eu13 -0.00041 -0.00029 -0.00007
Eu14 -0.00563 -0.00367 0.00563
Eu15 -0.01055 0.00565 -0.00156
Eu16 -0.00045 -0.00064 0.00055
Eu17 0.00031 0.00059 -0.00065
Eu18 -0.00071 0.00070 -0.00040
Eu19 -0.00137 0.00042 -0.00409
Eu20 -0.01004 0.00685 -0.00273
Eu21 0.00156 0.00027 -0.00009
Eu22 0.00090 0.00099 -0.00083
Eu23 0.00126 -0.00057 -0.00119
Eu24 -0.00020 -0.00039 -0.00016
Eu25 0.00061 0.00129 -0.00081
Eu26 -0.00294 -0.00153 -0.00062
Eu27 0.00028 -0.00069 0.00034
Eu28 0.00007 -0.00032 0.00102
Eu29 0.03884 0.00023 0.00272
Eu30 -0.00386 -0.00139 -0.00110
Yb1 -0.00010 -0.00023 -0.00010
Yb2 -0.00081 -0.00154 0.00008
Yb3 -0.00069 -0.00117 0.00092
Yb4 0.00017 -0.00011 0.00002
Yb5 -0.00010 -0.00038 -0.00005
Yb6 -0.00090 0.00051 -0.00003
Yb7 0.00079 0.00043 -0.00020
Yb8 0.00039 0.00096 0.00000
Yb9 0.00032 -0.00038 -0.00023
Yb10 0.00011 0.00005 -0.00009
Yb11 -0.00622 -0.00379 0.00532
Yb12 -0.00057 0.00070 0.00001
Yb13 -0.00112 0.00023 0.00010
Yb14 -0.00166 0.00113 0.00148
Yb15 0.00076 -0.00050 -0.00007
Yb16 0.00025 -0.00025 0.00000
Sm1 -0.00109 0.00062 0.00003
Sm2 0.00001 -0.00148 0.00064
Sm3 -0.00127 -0.00120 -0.00422
Sm4 0.00014 -0.00249 -0.00111
Sm5 0.00095 0.00237 -0.00069
Sm6 0.00166 -0.00099 0.00161
Sm7 -0.00089 -0.00001 -0.00013
Sm8 0.00039 -0.00142 0.00141

Eu29 moved by 0.00424 0.01439 0.00001
Eu1 0.00057 0.00106 -0.00022
Eu2 -0.00026 -0.00060 -0.00073
Eu3 0.00101 0.00042 -0.00024
Eu4 0.00047 -0.00046 0.00010
Eu5 0.00018 0.00035 -0.00032
Eu6 0.00060 -0.00051 -0.00015
Eu7 -0.00025 -0.00051 0.00006
Eu8 -0.00049 0.00097 0.00091
Eu9 0.00007 0.00062 -0.00069
Eu10 -0.00034 -0.00034 -0.00005
Eu11 -0.00029 -0.00051 0.00032
Eu12 0.00062 -0.00019 -0.00070
Eu13 -0.00053 -0.00004 -0.00014
Eu14 0.00494 0.00318 -0.00529
Eu15 -0.00255 -0.00018 0.00045
Eu16 -0.00133 -0.00031 -0.00015
Eu17 -0.00026 -0.00136 -0.00059
Eu18 -0.00051 0.00266 -0.00230
Eu19 -0.00023 0.00006 0.00193
Eu20 -0.00249 0.00093 -0.00119
Eu21 0.00000 0.00073 0.00025
Eu22 0.00055 0.00086 -0.00044
Eu23 0.00135 -0.00034 -0.00076
Eu24 -0.00013 -0.00055 0.00015
Eu25 0.00073 0.00132 -0.00092
Eu26 0.00279 0.00220 0.00131
Eu27 -0.00004 -0.00101 -0.00018
Eu28 -0.00011 -0.00035 0.00099
Eu29 -0.01174 -0.03628 -0.00021
Eu30 0.00102 0.00115 0.00099
Yb1 -0.00020 -0.00009 -0.00039
Yb2 -0.00028 -0.00152 0.00035
Yb3 -0.00046 -0.00132 0.00099
Yb4 0.00011 -0.00006 0.00009
Yb5 -0.00008 0.00053 -0.00023
Yb6 -0.00079 0.00068 -0.00005
Yb7 0.00035 0.00019 0.00020
Yb8 0.00074 0.00085 -0.00011
Yb9 0.00169 0.01156 0.00189
Yb10 0.00022 0.00015 0.00018
Yb11 0.00476 0.00308 -0.00540
Yb12 -0.00039 0.00054 -0.00021
Yb13 -0.00003 0.00068 0.00010
Yb14 -0.00135 0.00110 0.00099
Yb15 0.00096 -0.00033 0.00041
Yb16 -0.00018 -0.00119 0.00002
Sm1 -0.00120 0.00039 -0.00003
Sm2 0.00015 -0.00190 0.00099
Sm3 0.00000 -0.00012 0.00355
Sm4 0.00122 0.01324 0.00274
Sm5 0.00074 0.00291 -0.00051
Sm6 0.00105 -0.00126 0.00141
Sm7 -0.00054 0.00007 -0.00008
Sm8 -0.00004 -0.00115 0.00084

Eu29 moved by -0.00424 -0.01439 -0.00001
Eu1 -0.00004 0.00150 0.00008
Eu2 -0.00036 -0.00047 -0.00020
Eu3 0.00136 -0.00006 -0.00027
Eu4 0.00027 -0.00018 0.00034
Eu5 -0.00020 0.00084 -0.00018
Eu6 0.00103 -0.00023 -0.00037
Eu7 -0.00024 -0.00035 0.00012
Eu8 0.00058 -0.00055 -0.00041
Eu9 0.00021 0.00057 -0.00044
Eu10 -0.00049 -0.00054 -0.00053
Eu11 -0.00047 -0.00032 0.00029
Eu12 0.00060 -0.00034 -0.00070
Eu13 -0.00012 -0.00039 -0.00002
Eu14 -0.00503 -0.00225 0.00483
Eu15 0.00248 0.00016 0.00084
Eu16 -0.00105 -0.00057 -0.00020
Eu17 0.00066 0.00142 -0.00079
Eu18 0.00032 -0.00237 0.00243
Eu19 -0.00150 0.00142 -0.00279
Eu20 0.00374 -0.00023 0.00049
Eu21 0.00074 0.00047 0.00026
Eu22 0.00049 0.00054 -0.00023
Eu23 0.00044 0.00070 -0.00119
Eu24 -0.00080 0.00034 -0.00011
Eu25 0.00045 0.00109 -0.00080
Eu26 -0.00231 -0.00178 -0.00052
Eu27 0.00026 -0.00043 0.00056
Eu28 0.00039 -0.00018 0.00080
Eu29 0.01153 0.03538 0.00139
Eu30 -0.00321 -0.00128 -0.00104
Yb1 0.00003 -0.00020 -0.00016
Yb2 -0.00042 -0.00186 0.00012
Yb3 -0.00042 -0.00139 0.00083
Yb4 -0.00014 0.00003 -0.00023
Yb5 -0.00043 -0.00104 0.00010
Yb6 -0.00065 0.00025 0.00012
Yb7 0.00087 0.00038 -0.00021
Yb8 0.00030 0.00068 0.00010
Yb9 -0.00045 -0.01023 -0.00207
Yb10 0.00002 0.00006 -0.00001
Yb11 -0.00550 -0.00302 0.00422
Yb12 -0.00056 0.00070 -0.00012
Yb13 -0.00056 -0.00067 0.00003
Yb14 -0.00148 0.00120 0.00118
Yb15 0.00080 -0.00030 -0.00001
Yb16 0.00037 -0.00015 -0.00019
Sm1 -0.00119 0.00087 0.00046
Sm2 0.00005 -0.00145 0.00124
Sm3 -0.00141 -0.00120 -0.00350
Sm4 -0.00234 -0.01468 -0.00368
Sm5 0.00211 0.00282 -0.00158
Sm6 0.00148 -0.00102 0.00096
Sm7 -0.00050 0.00008 -0.00046
Sm8 0.00014 -0.00173 0.00117

Eu29 moved by 0.00121 0.00362 0.01451
Eu1 0.00029 0.00126 -0.00025
Eu2 -0.00050 -0.00090 -0.00079
Eu3 0.00113 0.00026 -0.00020
Eu4 0.00056 -0.00024 0.00022
Eu5 0.00038 0.00089 -0.00017
Eu6 0.00110 -0.00036 -0.00037
Eu7 -0.00024 -0.00073 0.00008
Eu8 -0.00104 0.00163 0.00268
Eu9 -0.00032 0.00069 -0.00099
Eu10 -0.00021 -0.00054 0.00001
Eu11 -0.00037 -0.00045 0.00045
Eu12 0.00054 -0.00042 -0.00089
Eu13 -0.00034 -0.00032 -0.00009
Eu14 -0.00390 -0.00249 0.00242
Eu15 0.00149 -0.00099 -0.00008
Eu16 -0.00183 -0.00024 -0.00021
Eu17 -0.00006 -0.00044 -0.00055
Eu18 0.00007 -0.00117 0.00151
Eu19 0.00302 0.00138 0.01040
Eu20 0.00149 -0.00065 -0.00147
Eu21 0.00056 0.00054 -0.00004
Eu22 0.00072 0.00071 -0.00029
Eu23 0.00124 0.00004 -0.00096
Eu24 -0.00026 -0.00029 0.00005
Eu25 0.00054 0.00137 -0.00090
Eu26 0.00231 0.00150 0.00156
Eu27 -0.00014 -0.00135 -0.00025
Eu28 0.00022 -0.00033 0.00101
Eu29 -0.00538 -0.00973 -0.03570
Eu30 0.00033 0.00068 0.00057
Yb1 -0.00018 -0.00030 -0.00022
Yb2 -0.00058 -0.00153 0.00027
Yb3 -0.00051 -0.00133 0.00102
Yb4 -0.00022 0.00011 -0.00002
Yb5 -0.00011 -0.00012 -0.00016
Yb6 -0.00055 0.00042 0.00001
Yb7 0.00082 0.00044 -0.00012
Yb8 0.00045 0.00075 0.00000
Yb9 0.00104 0.00533 0.00067
Yb10 0.00039 0.00022 0.00013
Yb11 -0.00484 -0.00254 0.00330
Yb12 -0.00054 0.00075 -0.00020
Yb13 -0.00017 -0.00011 0.00047
Yb14 -0.00163 0.00118 0.00144
Yb15 0.00124 -0.00007 -0.00059
Yb16 -0.00008 -0.00061 -0.00013
Sm1 -0.00123 0.00010 0.00078
Sm2 0.00044 -0.00187 0.00062
Sm3 0.00408 0.00165 0.01414
Sm4 0.00052 0.00715 0.00118
Sm5 0.00038 0.00309 -0.00054
Sm6 0.00057 -0.00110 0.00104
Sm7 -0.00058 0.00025 -0.00009
Sm8 -0.00029 -0.00124 0.00024

Eu29 moved by -0.00121 -0.00362 -0.01451
Eu1 0.00025 0.00130 0.00011
Eu2 -0.00012 -0.00017 -0.00016
Eu3 0.00125 0.00010 -0.00031
Eu4 0.00018 -0.00040 0.00022
Eu5 -0.00042 0.00029 -0.00035
Eu6 0.00055 -0.00039 -0.00017
Eu7 -0.00024 -0.00015 0.00010
Eu8 0.00108 -0.00113 -0.00208
Eu9 0.00061 0.00050 -0.00014
Eu10 -0.00061 -0.00035 -0.00062
Eu11 -0.00039 -0.00038 0.00016
Eu12 0.00068 -0.00011 -0.00052
Eu13 -0.00031 -0.00012 -0.00007
Eu14 0.00386 0.00341 -0.00295
Eu15 -0.00156 0.00097 0.00138
Eu16 -0.00054 -0.00065 -0.00013
Eu17 0.00046 0.00052 -0.00083
Eu18 -0.00025 0.00148 -0.00133
Eu19 -0.00465 0.00012 -0.01100
Eu20 -0.00026 0.00135 0.00078
Eu21 0.00020 0.00065 0.00054
Eu22 0.00032 0.00071 -0.00037
Eu23 0.00056 0.00030 -0.00098
Eu24 -0.00068 0.00009 -0.00001
Eu25 0.00064 0.00104 -0.00082
Eu26 -0.00189 -0.00110 -0.00078
Eu27 0.00035 -0.00010 0.00062
Eu28 0.00006 -0.00022 0.00079
Eu29 0.00513 0.00877 0.03696
Eu30 -0.00250 -0.00080 -0.00058
Yb1 0.00002 0.00001 -0.00034
Yb2 -0.00012 -0.00184 0.00019
Yb3 -0.00036 -0.00137 0.00080
Yb4 0.00020 -0.00013 -0.00011
Yb5 -0.00040 -0.00039 0.00002
Yb6 -0.00090 0.00051 0.00006
Yb7 0.00039 0.00013 0.00011
Yb8 0.00060 0.00077 -0.00001
Yb9 0.00019 -0.00427 -0.00095
Yb10 -0.00015 -0.00002 0.00004
Yb11 0.00407 0.00262 -0.00441
Yb12 -0.00040 0.00048 -0.00012
Yb13 -0.00043 0.00016 -0.00036
Yb14 -0.00119 0.00111 0.00073
Yb15 0.00053 -0.00054 0.00097
Yb16 0.00027 -0.00075 -0.00004
Sm1 -0.00116 0.00117 -0.00036
Sm2 -0.00027 -0.00148 0.00162
Sm3 -0.00561 -0.00302 -0.01443
Sm4 -0.00161 -0.00828 -0.00199
Sm5 0.00251 0.00256 -0.00162
Sm6 0.00196 -0.00117 0.00133
Sm7 -0.00045 -0.00010 -0.00044
Sm8 0.00040 -0.00164 0.00179

Eu30 moved by 0.01500 0.00002 0.00006
Eu1 0.00002 0.00144 -0.00038
Eu2 0.00046 -0.00107 -0.00125
Eu3 0.00117 -0.00037 -0.00076
Eu4 0.00117 0.00029 0.00319
Eu5 -0.00043 0.00206 0.00025
Eu6 0.00075 -0.00029 0.00020
Eu7 -0.00032 -0.00046 0.00010
Eu8 0.00030 -0.00013 -0.00029
Eu9 -0.00012 0.00022 -0.00039
Eu10 -0.00039 0.00019 -0.00026
Eu11 0.00411 0.00233 -0.00417
Eu12 0.00041 -0.00024 -0.00079
Eu13 -0.00027 0.00003 -0.00011
Eu14 0.00034 0.00083 0.00255
Eu15 -0.00019 0.00118 0.00113
Eu16 -0.00099 -0.00085 0.00027
Eu17 -0.00030 0.00072 -0.00106
Eu18 -0.00001 -0.00029 0.00035
Eu19 -0.00101 0.00072 -0.00026
Eu20 0.00043 0.00055 -0.00036
Eu21 0.00678 -0.00305 0.00164
Eu22 0.00119 0.00071 -0.00098
Eu23 0.00064 0.00054 -0.00118
Eu24 -0.00026 -0.00053 0.00038
Eu25 0.00035 0.00146 -0.00073
Eu26 0.00062 0.00001 0.00027
Eu27 0.00011 -0.00078 -0.00001
Eu28 -0.00008 -0.00047 0.00106
Eu29 0.00269 0.00094 0.00149
Eu30 -0.03278 -0.00062 -0.00071
Yb1 -0.00036 -0.00034 0.00000
Yb2 0.00046 -0.00166 0.00024
Yb3 -0.00050 -0.00115 0.00114
Yb4 -0.00017 0.00018 -0.00019
Yb5 -0.00006 -0.00051 0.00042
Yb6 -0.00087 0.00035 0.00002
Yb7 0.00066 0.00025 0.00027
Yb8 0.00049 0.00066 0.00003
Yb9 0.00054 0.00069 -0.00012
Yb10 0.00033 0.00012 0.00014
Yb11 -0.00035 0.00001 -0.00060
Yb12 -0.00048 0.00053 -0.00022
Yb13 -0.00048 0.00014 -0.00024
Yb14 -0.00147 0.00097 0.00106
Yb15 0.00105 -0.00040 -0.00019
Yb16 0.00062 -0.00078 0.00004
Sm1 -0.00120 0.00067 0.00063
Sm2 -0.00034 -0.00177 0.00161
Sm3 0.00434 0.00309 -0.00488
Sm4 0.01002 -0.00622 0.00174
Sm5 0.00218 0.00271 -0.00117
Sm6 0.00134 -0.00096 0.00095
Sm7 -0.00043 0.00014 -0.00039
Sm8 0.00010 -0.00179 0.00052

Eu30 moved by -0.01500 -0.00002 -0.00006
Eu1 0.00052 0.00114 0.00023
Eu2 -0.00109 0.00000 0.00030
Eu3 0.00121 0.00074 0.00025
Eu4 -0.00043 -0.00093 -0.00273
Eu5 0.00041 -0.00087 -0.00076
Eu6 0.00090 -0.00046 -0.00075
Eu7 -0.00015 -0.00041 0.00009
Eu8 -0.00023 0.00059 0.00084
Eu9 0.00042 0.00097 -0.00074
Eu10 -0.00045 -0.00107 -0.00034
Eu11 -0.00493 -0.00316 0.00483
Eu12 0.00082 -0.00027 -0.00062
Eu13 -0.00038 -0.00047 -0.00005
Eu14 -0.00038 0.00007 -0.00306
Eu15 0.00001 -0.00122 0.00013
Eu16 -0.00134 -0.00007 -0.00055
Eu17 0.00069 -0.00062 -0.00031
Eu18 -0.00018 0.00056 -0.00017
Eu19 -0.00070 0.00078 -0.00057
Eu20 0.00085 0.00013 -0.00032
Eu21 -0.00615 0.00429 -0.00115
Eu22 -0.00014 0.00071 0.00031
Eu23 0.00118 -0.00020 -0.00076
Eu24 -0.00068 0.00034 -0.00035
Eu25 0.00083 0.00095 -0.00101
Eu26 -0.00021 0.00039 0.00051
Eu27 0.00011 -0.00067 0.00040
Eu28 0.00035 -0.00008 0.00073
Eu29 -0.00283 -0.00185 -0.00027
Eu30 0.03043 0.00050 0.00065
Yb1 0.00021 0.00004 -0.00057
Yb2 -0.00121 -0.00174 0.00021
Yb3 -0.00037 -0.00156 0.00070
Yb4 0.00017 -0.00020 0.00008
Yb5 -0.00045 0.00001 -0.00056
Yb6 -0.00059 0.00058 0.00005
Yb7 0.00057 0.00033 -0.00029
Yb8 0.00056 0.00087 -0.00004
Yb9 0.00069 0.00035 -0.00013
Yb10 -0.00010 0.00009 0.00003
Yb11 -0.00045 0.00005 -0.00052
Yb12 -0.00046 0.00070 -0.00011
Yb13 -0.00013 -0.00008 0.00031
Yb14 -0.00136 0.00134 0.00110
Yb15 0.00071 -0.00023 0.00059
Yb16 -0.00044 -0.00058 -0.00021
Sm1 -0.00120 0.00059 -0.00019
Sm2 0.00052 -0.00158 0.00062
Sm3 -0.00569 -0.00433 0.00476
Sm4 -0.01089 0.00495 -0.00251
Sm5 0.00064 0.00298 -0.00088
Sm6 0.00121 -0.00134 0.00144
Sm7 -0.00061 0.00001 -0.00016
Sm8 0.00000 -0.00108 0.00150

Eu30 moved by 0.00424 0.01439 0.00001
Eu1 0.00051 0.00193 -0.00019
Eu2 -0.00084 -0.00003 0.00032
Eu3 0.00086 0.00023 -0.00055
Eu4 0.00116 -0.00044 0.00221
Eu5 0.00135 0.01174 0.00194
Eu6 0.00069 -0.00034 -0.00035
Eu7 -0.00038 0.00005 0.00030
Eu8 -0.00015 -0.00058 -0.00004
Eu9 -0.00031 0.00067 -0.00031
Eu10 -0.00014 -0.00012 -0.00035
Eu11 0.00352 0.00184 -0.00359
Eu12 0.00064 -0.00061 -0.00101
Eu13 -0.00006 0.00010 -0.00015
Eu14 0.00016 0.00084 0.00164
Eu15 0.00117 0.01104 0.00312
Eu16 -0.00121 0.00131 -0.00111
Eu17 0.00035 -0.00073 -0.00069
Eu18 -0.00062 -0.00097 -0.00003
Eu19 -0.00082 0.00075 -0.00025
Eu20 0.00060 0.00014 -0.00015
Eu21 -0.00120 0.00095 -0.00010
Eu22 0.00100 0.00101 -0.00012
Eu23 0.00131 0.00058 -0.00083
Eu24 -0.00072 -0.00074 0.00021
Eu25 0.00073 0.00139 -0.00073
Eu26 0.00006 0.00036 0.00029
Eu27 0.00015 -0.00082 0.00017
Eu28 -0.00006 -0.00007 0.00118
Eu29 0.00193 0.00075 0.00127
Eu30 -0.01050 -0.03173 -0.00024
Yb1 -0.00028 -0.00054 -0.00046
Yb2 -0.00046 -0.00108 0.00003
Yb3 -0.00046 -0.00143 0.00101
Yb4 -0.00012 -0.00052 -0.00004
Yb5 -0.00037 -0.00021 -0.00012
Yb6 -0.00102 0.00037 0.00010
Yb7 0.00073 0.00023 0.00033
Yb8 0.00050 0.00065 -0.00021
Yb9 0.00082 0.00107 -0.00025
Yb10 0.00023 0.00007 0.00000
Yb11 0.00008 0.00024 -0.00057
Yb12 -0.00053 0.00063 -0.00008
Yb13 -0.00032 0.00009 -0.00003
Yb14 -0.00139 0.00107 0.00125
Yb15 0.00088 -0.00022 0.00016
Yb16 -0.00018 0.00060 -0.00055
Sm1 -0.00100 0.00097 0.00021
Sm2 -0.00034 -0.00137 0.00129
Sm3 0.00448 0.00124 -0.00399
Sm4 -0.00290 -0.00010 -0.00085
Sm5 0.00150 0.00269 -0.00093
Sm6 0.00116 -0.00135 0.00124
Sm7 -0.00052 0.00008 -0.00003
Sm8 0.00019 -0.00167 0.00059

Eu30 moved by -0.00424 -0.01439 -0.00001
Eu1 0.00000 0.00063 0.00002
Eu2 0.00020 -0.00103 -0.00124
Eu3 0.00152 0.00014 0.00004
Eu4 -0.00039 -0.00021 -0.00175
Eu5 -0.00141 -0.01079 -0.00251
Eu6 0.00095 -0.00039 -0.00018
Eu7 -0.00011 -0.00091 -0.00011
Eu8 0.00023 0.00102 0.00058
Eu9 0.00059 0.00053 -0.00082
Eu10 -0.00069 -0.00077 -0.00026
Eu11 -0.00432 -0.00268 0.00424
Eu12 0.00059 0.00010 -0.00040
Eu13 -0.00058 -0.00053 0.00000
Eu14 -0.00021 0.00009 -0.00219
Eu15 -0.00129 -0.01082 -0.00178
Eu16 -0.00117 -0.00217 0.00076
Eu17 0.00005 0.00084 -0.00067
Eu18 0.00042 0.00121 0.00021
Eu19 -0.00089 0.00075 -0.00060
Eu20 0.00068 0.00053 -0.00052
Eu21 0.00199 0.00022 0.00063
Eu22 0.00006 0.00039 -0.00057
Eu23 0.00049 -0.00025 -0.00110
Eu24 -0.00021 0.00055 -0.00017
Eu25 0.00046 0.00102 -0.00099
Eu26 0.00034 0.00004 0.00049
Eu27 0.00008 -0.00062 0.00022
Eu28 0.00033 -0.00048 0.00060
Eu29 -0.00211 -0.00173 -0.00007
Eu30 0.00834 0.03167 0.00018
Yb1 0.00012 0.00026 -0.00009
Yb2 -0.00026 -0.00230 0.00042
Yb3 -0.00042 -0.00128 0.00081
Yb4 0.00012 0.00050 -0.00009
Yb5 -0.00014 -0.00029 -0.00003
Yb6 -0.00043 0.00055 -0.00003
Yb7 0.00049 0.00033 -0.00034
Yb8 0.00054 0.00089 0.00020
Yb9 0.00040 -0.00003 -0.00001
Yb10 0.00000 0.00013 0.00017
Yb11 -0.00088 -0.00018 -0.00055
Yb12 -0.00041 0.00060 -0.00024
Yb13 -0.00028 -0.00003 0.00011
Yb14 -0.00144 0.00123 0.00091
Yb15 0.00088 -0.00039 0.00025
Yb16 0.00039 -0.00202 0.00043
Sm1 -0.00139 0.00029 0.00022
Sm2 0.00054 -0.00198 0.00093
Sm3 -0.00584 -0.00258 0.00393
Sm4 0.00179 -0.00098 0.00000
Sm5 0.00132 0.00302 -0.00113
Sm6 0.00139 -0.00094 0.00114
Sm7 -0.00053 0.00006 -0.00051
Sm8 -0.00009 -0.00121 0.00143

Eu30 moved by 0.00121 0.00362 0.01451
Eu1 0.00041 0.00158 -0.00045
Eu2 -0.00142 0.00073 0.00106
Eu3 0.00102 0.00030 -0.00075
Eu4 0.00432 0.00091 0.01047
Eu5 0.00077 0.00515 -0.00014
Eu6 0.00100 -0.00041 -0.00040
Eu7 -0.00003 -0.00008 0.00017
Eu8 -0.00038 -0.00011 -0.00022
Eu9 0.00013 0.00061 -0.00144
Eu10 -0.00037 -0.00035 -0.00006
Eu11 -0.00359 -0.00263 0.00304
Eu12 0.00078 -0.00078 -0.00044
Eu13 -0.00018 -0.00014 -0.00008
Eu14 0.00277 0.00133 0.00948
Eu15 0.00051 0.00512 0.00149
Eu16 -0.00104 -0.00143 0.00105
Eu17 -0.00006 -0.00024 -0.00028
Eu18 0.00018 0.00007 0.00004
Eu19 -0.00047 0.00084 -0.00031
Eu20 0.00097 0.00054 -0.00038
Eu21 0.00060 0.00018 0.00008
Eu22 0.00088 0.00083 0.00018
Eu23 0.00060 0.00032 -0.00071
Eu24 -0.00023 -0.00020 0.00031
Eu25 0.00054 0.00160 -0.00036
Eu26 -0.00001 0.00015 0.00017
Eu27 -0.00002 -0.00070 0.00026
Eu28 0.00010 -0.00020 0.00091
Eu29 0.00145 0.00056 0.00107
Eu30 -0.00427 -0.00810 -0.03017
Yb1 -0.00033 -0.00051 -0.00055
Yb2 -0.00050 -0.00168 0.00073
Yb3 -0.00030 -0.00130 0.00091
Yb4 -0.00011 -0.00019 0.00005
Yb5 0.00003 -0.00049 -0.00011
Yb6 -0.00059 0.00059 0.00003
Yb7 0.00086 0.00040 -0.00036
Yb8 0.00063 0.00069 0.00020
Yb9 0.00058 0.00072 -0.00018
Yb10 0.00032 0.00001 0.00023
Yb11 -0.00061 -0.00003 -0.00039
Yb12 -0.00050 0.00068 -0.00009
Yb13 -0.00067 0.00028 -0.00008
Yb14 -0.00160 0.00102 0.00108
Yb15 0.00066 -0.00024 0.00018
Yb16 0.00041 -0.00070 0.00081
Sm1 -0.00124 0.00067 0.00037
Sm2 0.00019 -0.00132 0.00086
Sm3 -0.00461 -0.00266 0.00235
Sm4 0.00059 -0.00147 -0.00106
Sm5 0.00174 0.00239 -0.00068
Sm6 0.00095 -0.00122 0.00113
Sm7 -0.00076 0.00030 -0.00020
Sm8 -0.00027 -0.00145 0.00117

Eu30 moved by -0.00121 -0.00362 -0.01451
Eu1 0.00011 0.00097 0.00029
Eu2 0.00083 -0.00183 -0.00202
Eu3 0.00135 0.00006 0.00023
Eu4 -0.00368 -0.00158 -0.01024
Eu5 -0.00082 -0.00397 -0.00039
Eu6 0.00063 -0.00033 -0.00012
Eu7 -0.00043 -0.00078 0.00000
Eu8 0.00045 0.00056 0.00075
Eu9 0.00017 0.00058 0.00032
Eu10 -0.00045 -0.00054 -0.00055
Eu11 0.00280 0.00179 -0.00243
Eu12 0.00044 0.00026 -0.00097
Eu13 -0.00047 -0.00029 -0.00008
Eu14 -0.00273 -0.00039 -0.00981
Eu15 -0.00063 -0.00511 -0.00021
Eu16 -0.00135 0.00054 -0.00137
Eu17 0.00046 0.00032 -0.00111
Eu18 -0.00036 0.00020 0.00013
Eu19 -0.00124 0.00065 -0.00052
Eu20 0.00032 0.00014 -0.00030
Eu21 0.00019 0.00099 0.00042
Eu22 0.00015 0.00061 -0.00084
Eu23 0.00121 0.00002 -0.00123
Eu24 -0.00070 0.00001 -0.00026
Eu25 0.00064 0.00081 -0.00136
Eu26 0.00042 0.00025 0.00061
Eu27 0.00024 -0.00074 0.00014
Eu28 0.00017 -0.00035 0.00089
Eu29 -0.00168 -0.00153 0.00010
Eu30 0.00216 0.00796 0.03024
Yb1 0.00018 0.00024 0.00000
Yb2 -0.00020 -0.00169 -0.00027
Yb3 -0.00058 -0.00141 0.00091
Yb4 0.00010 0.00017 -0.00017
Yb5 -0.00054 -0.00002 -0.00003
Yb6 -0.00085 0.00033 0.00003
Yb7 0.00036 0.00017 0.00034
Yb8 0.00041 0.00084 -0.00021
Yb9 0.00064 0.00031 -0.00007
Yb10 -0.00008 0.00018 -0.00006
Yb11 -0.00019 0.00009 -0.00073
Yb12 -0.00045 0.00054 -0.00024
Yb13 0.00006 -0.00021 0.00016
Yb14 -0.00122 0.00127 0.00110
Yb15 0.00110 -0.00039 0.00024
Yb16 -0.00022 -0.00068 -0.00098
Sm1 -0.00114 0.00059 0.00008
Sm2 0.00001 -0.00202 0.00137
Sm3 0.00321 0.00136 -0.00235
Sm4 -0.00170 0.00036 0.00023
Sm5 0.00108 0.00332 -0.00141
Sm6 0.00159 -0.00107 0.00124
Sm7 -0.00029 -0.00016 -0.00033
Sm8 0.00036 -0.00144 0.00084

Yb1 moved by 0.01500 0.00002 0.00006
Eu1 0.00630 0.00480 -0.00550
Eu2 -0.00020 -0.00088 -0.00109
Eu3 0.00050 0.00017 0.00014
Eu4 0.00046 0.00130 0.00060
Eu5 0.00107 0.00080 0.00250
Eu6 0.00106 0.00002 -0.00041
Eu7 -0.00032 -0.00033 0.00012
Eu8 0.00006 0.00037 0.00031
Eu9 -0.00012 0.00001 -0.00044
Eu10 -0.00045 0.00040 -0.00019
Eu11 -0.00045 -0.00034 0.00015
Eu12 0.00057 0.00003 -0.00087
Eu13 -0.00042 -0.00037 -0.00027
Eu14 -0.00009 0.00043 0.00001
Eu15 -0.00009 0.00045 0.00055
Eu16 -0.00120 -0.00070 0.00011
Eu17 0.00012 0.00021 -0.00074
Eu18 0.00040 0.00010 0.00007
Eu19 -0.00094 0.00045 -0.00043
Eu20 0.00074 0.00041 -0.00027
Eu21 0.00041 0.00044 0.00025
Eu22 0.00041 0.00048 -0.00022
Eu23 0.00097 0.00007 -0.00117
Eu24 -0.00054 -0.00023 0.00019
Eu25 0.00141 0.00092 -0.00075
Eu26 0.00016 0.00019 0.00037
Eu27 0.00009 -0.00089 0.00036
Eu28 0.00748 -0.00447 0.00160
Eu29 -0.00010 -0.00061 0.00052
Eu30 -0.00137 -0.00018 -0.00022
Yb1 -0.03470 -0.00111 -0.00061
Yb2 0.00010 -0.00111 0.00106
Yb3 0.00959 -0.00620 0.00234
Yb4 -0.00019 -0.00016 0.00012
Yb5 -0.00014 -0.00030 -0.00023
Yb6 -0.00065 0.00054 0.00036
Yb7 0.00286 0.00079 0.00401
Yb8 0.00067 0.00160 0.00100
Yb9 0.00057 0.00047 -0.00003
Yb10 0.00020 -0.00012 0.00045
Yb11 -0.00019 -0.00010 -0.00039
Yb12 -0.00021 0.00000 -0.00037
Yb13 -0.00013 0.00009 -0.00026
Yb14 -0.00176 0.00150 0.00116
Yb15 0.00786 0.00293 -0.00490
Yb16 0.00004 -0.00063 -0.00021
Sm1 -0.00104 0.00065 0.00049
Sm2 0.00012 -0.00160 0.00111
Sm3 -0.00109 -0.00049 -0.00024
Sm4 -0.00053 -0.00046 -0.00004
Sm5 0.00226 0.00290 -0.00113
Sm6 0.00058 -0.00113 0.00079
Sm7 -0.00001 -0.00022 -0.00037
Sm8 -0.00031 -0.00091 0.00057

Yb1 moved by -0.01500 -0.00002 -0.00006
Eu1 -0.00582 -0.00233 0.00545
Eu2 -0.00036 -0.00019 0.00015
Eu3 0.00190 0.00019 -0.00067
Eu4 0.00024 -0.00199 -0.00019
Eu5 -0.00111 0.00034 -0.00301
Eu6 0.00059 -0.00076 -0.00013
Eu7 -0.00015 -0.00053 0.00007
Eu8 0.00002 0.00009 0.00024
Eu9 0.00040 0.00118 -0.00070
Eu10 -0.00036 -0.00124 -0.00038
Eu11 -0.00031 -0.00049 0.00045
Eu12 0.00065 -0.00054 -0.00056
Eu13 -0.00023 -0.00008 0.00010
Eu14 0.00007 0.00049 -0.00054
Eu15 -0.00004 -0.00045 0.00073
Eu16 -0.00117 -0.00016 -0.00044
Eu17 0.00027 -0.00012 -0.00064
Eu18 -0.00058 0.00018 0.00009
Eu19 -0.00076 0.00105 -0.00042
Eu20 0.00054 0.00026 -0.00041
Eu21 0.00036 0.00072 0.00026
Eu22 0.00062 0.00093 -0.00045
Eu23 0.00083 0.00029 -0.00075
Eu24 -0.00039 0.00002 -0.00015
Eu25 -0.00022 0.00147 -0.00095
Eu26 0.00024 0.00022 0.00042
Eu27 0.00012 -0.00055 0.00004
Eu28 -0.00702 0.00380 0.00023
Eu29 -0.00013 -0.00036 0.00067
Eu30 -0.00079 0.00007 0.00021
Yb1 0.03457 0.00079 0.00010
Yb2 -0.00084 -0.00227 -0.00057
Yb3 -0.01075 0.00367 -0.00055
Yb4 0.00018 0.00015 -0.00024
Yb5 -0.00036 -0.00021 0.00008
Yb6 -0.00080 0.00038 -0.00029
Yb7 -0.00161 -0.00021 -0.00403
Yb8 0.00040 -0.00007 -0.00103
Yb9 0.00065 0.00057 -0.00023
Yb10 0.00002 0.00032 -0.00027
Yb11 -0.00061 0.00015 -0.00073
Yb12 -0.00084 0.00119 0.00001
Yb13 -0.00046 -0.00002 0.00035
Yb14 -0.00108 0.00080 0.00099
Yb15 -0.00597 -0.00346 0.00514
Yb16 0.00016 -0.00074 0.00005
Sm1 -0.00139 0.00060 -0.00006
Sm2 0.00006 -0.00174 0.00111
Sm3 -0.00036 -0.00085 0.00027
Sm4 -0.00056 -0.00064 -0.00080
Sm5 0.00058 0.00281 -0.00098
Sm6 0.00199 -0.00117 0.00162
Sm7 -0.00104 0.00037 -0.00017
Sm8 0.00043 -0.00196 0.00146

Yb1 moved by 0.00424 0.01439 0.00001
Eu1 0.00583 0.00428 -0.00509
Eu2 -0.00048 -0.00008 -0.00096
Eu3 0.00094 -0.00003 -0.00022
Eu4 0.00175 0.01259 0.00359
Eu5 0.00040 0.00072 0.00101
Eu6 0.00119 -0.00013 -0.00028
Eu7 -0.00022 -0.00035 0.00002
Eu8 0.00022 0.00053 0.00034
Eu9 -0.00036 -0.00073 -0.00050
Eu10 -0.00032 0.01091 0.00198
Eu11 -0.00042 -0.00038 0.00038
Eu12 0.00089 0.00054 -0.00079
Eu13 -0.00060 -0.00082 -0.00044
Eu14 -0.00018 0.00039 0.00002
Eu15 0.00010 0.00038 0.00056
Eu16 -0.00151 -0.00155 0.00013
Eu17 0.00034 0.00008 -0.00063
Eu18 0.00006 0.00063 0.00028
Eu19 -0.00097 0.00063 -0.00033
Eu20 0.00078 0.00046 -0.00044
Eu21 0.00020 0.00091 0.00044
Eu22 0.00033 0.00055 -0.00044
Eu23 0.00088 0.00010 -0.00097
Eu24 -0.00066 0.00000 0.00032
Eu25 0.00038 0.00318 -0.00219
Eu26 0.00023 0.00020 0.00047
Eu27 -0.00004 -0.00030 0.00044
Eu28 -0.00159 0.00087 0.00088
Eu29 -0.00002 -0.00050 0.00041
Eu30 -0.00135 -0.00045 -0.00036
Yb1 -0.01074 -0.03717 0.00017
Yb2 0.00022 -0.00090 -0.00026
Yb3 -0.00214 0.00027 0.00082
Yb4 -0.00022 -0.00015 0.00011
Yb5 -0.00020 -0.00020 -0.00009
Yb6 -0.00061 0.00046 0.00020
Yb7 0.00185 0.00091 0.00308
Yb8 0.00122 0.00123 -0.00051
Yb9 0.00061 0.00040 -0.00024
Yb10 0.00013 0.00002 0.00002
Yb11 -0.00043 -0.00007 -0.00049
Yb12 -0.00053 0.00104 -0.00041
Yb13 -0.00030 -0.00009 -0.00012
Yb14 -0.00092 0.00047 0.00109
Yb15 0.00612 0.00291 -0.00356
Yb16 0.00027 -0.00064 -0.00007
Sm1 -0.00120 0.00044 0.00026
Sm2 -0.00005 -0.00173 0.00152
Sm3 -0.00067 0.00001 -0.00007
Sm4 -0.00050 -0.00064 -0.00035
Sm5 0.00136 0.00297 -0.00063
Sm6 0.00110 -0.00118 0.00134
Sm7 -0.00083 0.00017 -0.00025
Sm8 0.00044 -0.00119 0.00077

Yb1 moved by -0.00424 -0.01439 -0.00001
Eu1 -0.00535 -0.00174 0.00502
Eu2 -0.00011 -0.00099 0.00003
Eu3 0.00143 0.00039 -0.00029
Eu4 -0.00101 -0.01293 -0.00304
Eu5 -0.00046 0.00043 -0.00155
Eu6 0.00047 -0.00062 -0.00026
Eu7 -0.00025 -0.00051 0.00017
Eu8 -0.00013 -0.00007 0.00020
Eu9 0.00063 0.00191 -0.00063
Eu10 -0.00050 -0.01208 -0.00264
Eu11 -0.00034 -0.00047 0.00023
Eu12 0.00032 -0.00106 -0.00062
Eu13 -0.00005 0.00040 0.00030
Eu14 0.00016 0.00053 -0.00055
Eu15 -0.00022 -0.00037 0.00072
Eu16 -0.00085 0.00069 -0.00047
Eu17 0.00007 -0.00001 -0.00075
Eu18 -0.00023 -0.00039 -0.00008
Eu19 -0.00074 0.00086 -0.00051
Eu20 0.00050 0.00020 -0.00025
Eu21 0.00056 0.00026 0.00006
Eu22 0.00070 0.00086 -0.00022
Eu23 0.00093 0.00025 -0.00095
Eu24 -0.00028 -0.00021 -0.00027
Eu25 0.00078 -0.00070 0.00041
Eu26 0.00018 0.00021 0.00031
Eu27 0.00026 -0.00114 -0.00005
Eu28 0.00184 -0.00140 0.00092
Eu29 -0.00021 -0.00047 0.00078
Eu30 -0.00080 0.00033 0.00032
Yb1 0.01056 0.03685 -0.00074
Yb2 -0.00094 -0.00248 0.00073
Yb3 0.00130 -0.00300 0.00102
Yb4 0.00021 0.00014 -0.00024
Yb5 -0.00031 -0.00031 -0.00005
Yb6 -0.00084 0.00046 -0.00014
Yb7 -0.00061 -0.00032 -0.00306
Yb8 -0.00017 0.00030 0.00049
Yb9 0.00061 0.00064 -0.00001
Yb10 0.00010 0.00019 0.00015
Yb11 -0.00036 0.00013 -0.00063
Yb12 -0.00047 0.00016 0.00007
Yb13 -0.00030 0.00016 0.00021
Yb14 -0.00191 0.00182 0.00107
Yb15 -0.00429 -0.00352 0.00389
Yb16 -0.00008 -0.00073 -0.00008
Sm1 -0.00119 0.00082 0.00016
Sm2 0.00023 -0.00160 0.00070
Sm3 -0.00077 -0.00136 0.00009
Sm4 -0.00060 -0.00046 -0.00049
Sm5 0.00149 0.00273 -0.00147
Sm6 0.00145 -0.00111 0.00103
Sm7 -0.00021 -0.00001 -0.00029
Sm8 -0.00035 -0.00168 0.00125

Yb1 moved by 0.00121 0.00362 0.01451
Eu1 -0.00369 -0.00121 0.00325
Eu2 -0.00049 -0.00046 0.00019
Eu3 0.00144 0.00001 -0.00035
Eu4 0.00087 0.00606 0.00174
Eu5 0.00298 0.00200 0.00933
Eu6 0.00076 -0.00033 -0.00012
Eu7 -0.00024 -0.00036 0.00020
Eu8 0.00009 0.00015 0.00032
Eu9 0.00006 0.00025 -0.00057
Eu10 -0.00037 0.00477 0.00074
Eu11 -0.00048 -0.00031 0.00014
Eu12 0.00072 0.00013 -0.00092
Eu13 -0.00059 -0.00089 -0.00080
Eu14 0.00032 0.00047 -0.00113
Eu15 0.00009 0.00007 0.00075
Eu16 -0.00116 -0.00058 -0.00008
Eu17 0.00002 0.00021 -0.00120
Eu18 -0.00018 0.00037 0.00051
Eu19 -0.00077 0.00080 -0.00048
Eu20 0.00079 0.00030 -0.00036
Eu21 0.00008 0.00091 0.00045
Eu22 0.00067 0.00039 -0.00015
Eu23 0.00066 0.00011 -0.00098
Eu24 -0.00031 -0.00004 -0.00047
Eu25 0.00083 0.00046 0.00055
Eu26 0.00013 0.00016 0.00041
Eu27 0.00018 -0.00041 0.00037
Eu28 0.00093 -0.00060 0.00121
Eu29 -0.00027 -0.00055 0.00063
Eu30 -0.00086 -0.00043 -0.00033
Yb1 -0.00328 -0.00894 -0.03522
Yb2 0.00020 -0.00200 0.00013
Yb3 0.00034 -0.00128 0.00180
Yb4 0.00010 0.00001 -0.00020
Yb5 -0.00032 -0.00014 0.00013
Yb6 -0.00029 0.00059 0.00013
Yb7 0.00471 0.00222 0.01404
Yb8 0.00188 -0.00029 -0.00062
Yb9 0.00070 0.00045 0.00010
Yb10 0.00023 0.00002 0.00007
Yb11 -0.00031 -0.00008 -0.00054
Yb12 -0.00092 0.00042 0.00062
Yb13 -0.00063 0.00002 0.00025
Yb14 -0.00130 0.00096 0.00097
Yb15 -0.00238 -0.00166 0.00377
Yb16 -0.00004 -0.00068 -0.00012
Sm1 -0.00109 0.00058 0.00017
Sm2 0.00001 -0.00150 0.00117
Sm3 -0.00065 -0.00035 -0.00003
Sm4 -0.00035 -0.00056 -0.00004
Sm5 0.00124 0.00316 -0.00114
Sm6 0.00079 -0.00110 0.00095
Sm7 -0.00090 0.00019 -0.00022
Sm8 -0.00014 -0.00148 0.00095

Yb1 moved by -0.00121 -0.00362 -0.01451
Eu1 0.00419 0.00374 -0.00340
Eu2 -0.00012 -0.00061 -0.00113
Eu3 0.00093 0.00035 -0.00016
Eu4 -0.00013 -0.00665 -0.00131
Eu5 -0.00292 -0.00080 -0.00959
Eu6 0.00088 -0.00042 -0.00042
Eu7 -0.00024 -0.00050 -0.00002
Eu8 0.00000 0.00031 0.00022
Eu9 0.00022 0.00095 -0.00056
Eu10 -0.00047 -0.00569 -0.00131
Eu11 -0.00027 -0.00052 0.00048
Eu12 0.00050 -0.00065 -0.00047
Eu13 -0.00005 0.00048 0.00065
Eu14 -0.00035 0.00045 0.00063
Eu15 -0.00021 -0.00008 0.00053
Eu16 -0.00122 -0.00030 -0.00027
Eu17 0.00036 -0.00013 -0.00018
Eu18 0.00001 -0.00009 -0.00032
Eu19 -0.00095 0.00069 -0.00035
Eu20 0.00048 0.00037 -0.00032
Eu21 0.00069 0.00027 0.00005
Eu22 0.00038 0.00102 -0.00053
Eu23 0.00114 0.00023 -0.00095
Eu24 -0.00062 -0.00016 0.00050
Eu25 0.00035 0.00196 -0.00227
Eu26 0.00028 0.00025 0.00037
Eu27 0.00003 -0.00103 0.00002
Eu28 -0.00068 0.00007 0.00059
Eu29 0.00003 -0.00042 0.00055
Eu30 -0.00128 0.00030 0.00030
Yb1 0.00316 0.00865 0.03478
Yb2 -0.00094 -0.00134 0.00040
Yb3 -0.00117 -0.00145 0.00002
Yb4 -0.00012 -0.00003 0.00007
Yb5 -0.00019 -0.00037 -0.00026
Yb6 -0.00115 0.00033 -0.00007
Yb7 -0.00365 -0.00170 -0.01448
Yb8 -0.00081 0.00179 0.00055
Yb9 0.00053 0.00060 -0.00035
Yb10 0.00002 0.00019 0.00010
Yb11 -0.00049 0.00013 -0.00059
Yb12 -0.00005 0.00080 -0.00096
Yb13 0.00003 0.00005 -0.00017
Yb14 -0.00153 0.00134 0.00120
Yb15 0.00418 0.00106 -0.00337
Yb16 0.00023 -0.00069 -0.00004
Sm1 -0.00129 0.00068 0.00026
Sm2 0.00018 -0.00185 0.00106
Sm3 -0.00076 -0.00099 0.00006
Sm4 -0.00075 -0.00056 -0.00081
Sm5 0.00159 0.00254 -0.00095
Sm6 0.00176 -0.00120 0.00144
Sm7 -0.00015 -0.00003 -0.00031
Sm8 0.00022 -0.00139 0.00106

Yb2 moved by 0.01500 0.00002 0.00006
Eu1 -0.00020 0.00213 -0.00011
Eu2 0.00003 -0.00020 -0.00023
Eu3 0.00345 0.00103 0.00052
Eu4 0.00706 0.00337 -0.00506
Eu5 0.00740 -0.00303 0.00114
Eu6 0.00082 -0.00020 -0.00017
Eu7 -0.00023 -0.00023 0.00004
Eu8 0.00005 0.00014 0.00015
Eu9 0.00019 0.00041 -0.00032
Eu10 -0.00049 -0.00043 -0.00015
Eu11 0.00067 -0.00018 0.00280
Eu12 0.00058 -0.00008 -0.00073
Eu13 -0.00028 -0.00024 0.00001
Eu14 -0.00016 0.00053 0.00009
Eu15 -0.00015 0.00002 0.00061
Eu16 -0.00136 -0.00092 0.00003
Eu17 0.00038 0.00047 -0.00079
Eu18 -0.00018 -0.00014 -0.00003
Eu19 -0.00071 0.00079 -0.00044
Eu20 0.00135 0.00061 -0.00059
Eu21 0.00022 0.00236 0.00058
Eu22 0.00073 0.00060 -0.00061
Eu23 0.00595 0.00313 -0.00594
Eu24 0.00021 0.00012 0.00000
Eu25 0.00043 0.00108 -0.00055
Eu26 0.00008 0.00005 0.00037
Eu27 0.00011 -0.00067 0.00005
Eu28 0.00040 -0.00050 0.00077
Eu29 0.00034 -0.00055 0.00034
Eu30 -0.00021 -0.00040 -0.00014
Yb1 0.00040 0.00032 0.00014
Yb2 -0.03514 -0.00293 0.00037
Yb3 0.00098 -0.00097 0.00446
Yb4 -0.00022 -0.00038 -0.00002
Yb5 -0.00053 -0.00050 0.00014
Yb6 -0.00078 0.00046 -0.00001
Yb7 0.00049 0.00016 -0.00002
Yb8 0.00052 0.00077 -0.00004
Yb9 0.00067 0.00038 0.00002
Yb10 0.00015 -0.00001 0.00018
Yb11 -0.00055 0.00016 -0.00055
Yb12 -0.00073 0.00046 -0.00026
Yb13 -0.00021 0.00000 -0.00022
Yb14 -0.00054 0.00123 0.00103
Yb15 0.00094 -0.00021 0.00009
Yb16 0.00004 -0.00056 -0.00028
Sm1 -0.00118 0.00074 0.00066
Sm2 0.00040 -0.00223 0.00192
Sm3 -0.00112 0.00014 -0.00051
Sm4 -0.00106 -0.00080 -0.00024
Sm5 0.01071 -0.00310 0.00080
Sm6 0.00123 -0.00120 0.00078
Sm7 -0.00049 0.00004 -0.00052
Sm8 -0.00061 -0.00106 0.00042

Yb2 moved by -0.01500 -0.00002 -0.00006
Eu1 0.00074 0.00048 -0.00002
Eu2 -0.00066 -0.00088 -0.00072
Eu3 -0.00119 -0.00075 -0.00108
Eu4 -0.00624 -0.00394 0.00540
Eu5 -0.00724 0.00410 -0.00161
Eu6 0.00082 -0.00055 -0.00036
Eu7 -0.00024 -0.00064 0.00014
Eu8 0.00002 0.00032 0.00039
Eu9 0.00010 0.00079 -0.00082
Eu10 -0.00034 -0.00045 -0.00044
Eu11 -0.00144 -0.00067 -0.00219
Eu12 0.00064 -0.00043 -0.00067
Eu13 -0.00038 -0.00019 -0.00017
Eu14 0.00014 0.00039 -0.00060
Eu15 0.00003 -0.00003 0.00067
Eu16 -0.00101 0.00004 -0.00037
Eu17 0.00002 -0.00039 -0.00059
Eu18 -0.00001 0.00042 0.00020
Eu19 -0.00100 0.00070 -0.00040
Eu20 -0.00008 0.00006 -0.00008
Eu21 0.00053 -0.00122 -0.00009
Eu22 0.00031 0.00081 -0.00006
Eu23 -0.00419 -0.00284 0.00410
Eu24 -0.00115 -0.00030 0.00002
Eu25 0.00076 0.00133 -0.00117
Eu26 0.00033 0.00036 0.00043
Eu27 0.00011 -0.00077 0.00034
Eu28 -0.00012 -0.00004 0.00102
Eu29 -0.00058 -0.00043 0.00085
Eu30 -0.00188 0.00031 0.00013
Yb1 -0.00054 -0.00061 -0.00073
Yb2 0.03442 -0.00049 0.00013
Yb3 -0.00183 -0.00173 -0.00263
Yb4 0.00021 0.00038 -0.00010
Yb5 0.00003 -0.00001 -0.00027
Yb6 -0.00066 0.00046 0.00007
Yb7 0.00072 0.00040 0.00002
Yb8 0.00053 0.00076 0.00003
Yb9 0.00056 0.00066 -0.00027
Yb10 0.00009 0.00022 -0.00001
Yb11 -0.00024 -0.00012 -0.00057
Yb12 -0.00021 0.00077 -0.00007
Yb13 -0.00039 0.00007 0.00030
Yb14 -0.00229 0.00106 0.00114
Yb15 0.00083 -0.00042 0.00031
Yb16 0.00014 -0.00081 0.00011
Sm1 -0.00120 0.00052 -0.00022
Sm2 -0.00020 -0.00111 0.00031
Sm3 -0.00030 -0.00149 0.00054
Sm4 0.00000 -0.00031 -0.00062
Sm5 -0.00811 0.00900 -0.00295
Sm6 0.00130 -0.00108 0.00160
Sm7 -0.00055 0.00011 -0.00002
Sm8 0.00072 -0.00183 0.00162

Yb2 moved by 0.00424 0.01439 0.00001
Eu1 0.00097 0.01246 0.00224
Eu2 -0.00047 -0.00061 -0.00041
Eu3 0.00266 0.00112 0.00025
Eu4 0.00588 0.00255 -0.00416
Eu5 -0.00171 0.00165 -0.00047
Eu6 0.00108 0.00045 -0.00030
Eu7 0.00001 -0.00019 -0.00007
Eu8 0.00007 0.00021 0.00025
Eu9 -0.00002 0.00060 -0.00042
Eu10 -0.00047 -0.00011 0.00014
Eu11 0.00018 -0.00001 0.00176
Eu12 0.00082 0.00003 -0.00090
Eu13 -0.00046 -0.00026 -0.00032
Eu14 -0.00019 0.00054 -0.00021
Eu15 0.00001 0.00049 0.00067
Eu16 -0.00132 -0.00126 -0.00001
Eu17 0.00058 0.00038 -0.00070
Eu18 -0.00017 -0.00035 -0.00002
Eu19 -0.00075 0.00078 -0.00051
Eu20 0.00083 0.00117 -0.00004
Eu21 0.00183 0.01263 0.00281
Eu22 0.00057 0.00032 -0.00070
Eu23 0.00539 0.00260 -0.00535
Eu24 -0.00030 0.00072 0.00022
Eu25 0.00053 0.00101 -0.00061
Eu26 0.00004 0.00036 0.00057
Eu27 0.00011 -0.00092 0.00029
Eu28 0.00001 -0.00015 0.00087
Eu29 -0.00014 -0.00029 0.00064
Eu30 -0.00080 0.00045 -0.00020
Yb1 0.00061 0.00061 -0.00069
Yb2 -0.01132 -0.03707 0.00059
Yb3 0.00031 -0.00047 0.00329
Yb4 -0.00064 -0.00123 -0.00002
Yb5 -0.00057 -0.00026 0.00008
Yb6 -0.00081 0.00046 0.00008
Yb7 0.00048 0.00033 0.00019
Yb8 0.00055 0.00078 -0.00002
Yb9 0.00057 0.00051 -0.00015
Yb10 0.00010 -0.00007 0.00002
Yb11 -0.00019 -0.00032 -0.00030
Yb12 -0.00065 0.00006 -0.00052
Yb13 -0.00030 0.00000 -0.00018
Yb14 -0.00125 0.00178 0.00116
Yb15 0.00081 -0.00029 0.00020
Yb16 0.00018 -0.00072 -0.00009
Sm1 -0.00100 0.00073 0.00031
Sm2 -0.00026 -0.00134 0.00086
Sm3 0.00010 -0.00014 -0.00041
Sm4 -0.00088 -0.00084 -0.00029
Sm5 -0.00139 0.00365 -0.00131
Sm6 0.00121 -0.00111 0.00126
Sm7 -0.00061 -0.00004 -0.00016
Sm8 0.00001 -0.00139 0.00079

Yb2 moved by -0.00424 -0.01439 -0.00001
Eu1 -0.00043 -0.01019 -0.00247
Eu2 -0.00014 -0.00047 -0.00054
Eu3 -0.00034 -0.00078 -0.00079
Eu4 -0.00509 -0.00320 0.00455
Eu5 0.00163 -0.00047 -0.00006
Eu6 0.00057 -0.00120 -0.00024
Eu7 -0.00049 -0.00068 0.00026
Eu8 0.00002 0.00025 0.00029
Eu9 0.00031 0.00060 -0.00071
Eu10 -0.00036 -0.00078 -0.00075
Eu11 -0.00097 -0.00082 -0.00118
Eu12 0.00041 -0.00055 -0.00051
Eu13 -0.00019 -0.00018 0.00016
Eu14 0.00016 0.00038 -0.00031
Eu15 -0.00013 -0.00050 0.00061
Eu16 -0.00106 0.00037 -0.00032
Eu17 -0.00018 -0.00030 -0.00068
Eu18 -0.00002 0.00063 0.00019
Eu19 -0.00096 0.00071 -0.00033
Eu20 0.00045 -0.00051 -0.00065
Eu21 -0.00101 -0.01115 -0.00221
Eu22 0.00046 0.00110 0.00002
Eu23 -0.00363 -0.00225 0.00348
Eu24 -0.00063 -0.00094 -0.00015
Eu25 0.00066 0.00140 -0.00111
Eu26 0.00036 0.00005 0.00021
Eu27 0.00011 -0.00052 0.00011
Eu28 0.00027 -0.00040 0.00094
Eu29 -0.00011 -0.00068 0.00056
Eu30 -0.00134 -0.00055 0.00018
Yb1 -0.00077 -0.00090 0.00012
Yb2 0.01058 0.03367 -0.00012
Yb3 -0.00117 -0.00223 -0.00142
Yb4 0.00064 0.00124 -0.00011
Yb5 0.00007 -0.00025 -0.00023
Yb6 -0.00063 0.00047 -0.00001
Yb7 0.00074 0.00024 -0.00020
Yb8 0.00049 0.00075 0.00001
Yb9 0.00065 0.00053 -0.00011
Yb10 0.00012 0.00028 0.00015
Yb11 -0.00059 0.00036 -0.00082
Yb12 -0.00028 0.00118 0.00021
Yb13 -0.00030 0.00007 0.00027
Yb14 -0.00160 0.00059 0.00095
Yb15 0.00095 -0.00033 0.00021
Yb16 0.00002 -0.00064 -0.00007
Sm1 -0.00138 0.00053 0.00011
Sm2 0.00046 -0.00200 0.00136
Sm3 -0.00154 -0.00120 0.00043
Sm4 -0.00020 -0.00027 -0.00056
Sm5 0.00422 0.00201 -0.00075
Sm6 0.00133 -0.00119 0.00112
Sm7 -0.00043 0.00019 -0.00037
Sm8 0.00009 -0.00149 0.00123

Yb2 moved by 0.00121 0.00362 0.01451
Eu1 0.00031 0.00607 0.00091
Eu2 -0.00022 -0.00051 -0.00050
Eu3 0.00203 0.00060 0.00073
Eu4 -0.00352 -0.00247 0.00313
Eu5 0.00107 0.00005 0.00013
Eu6 0.00103 -0.00021 -0.00039
Eu7 -0.00028 -0.00046 0.00013
Eu8 0.00006 0.00038 0.00045
Eu9 0.00031 0.00072 -0.00064
Eu10 -0.00046 -0.00006 -0.00014
Eu11 0.00230 0.00051 0.00842
Eu12 0.00065 -0.00039 -0.00061
Eu13 -0.00022 -0.00046 0.00011
Eu14 0.00020 0.00046 -0.00016
Eu15 -0.00017 0.00015 0.00056
Eu16 -0.00123 -0.00046 -0.00025
Eu17 0.00011 0.00004 -0.00053
Eu18 -0.00023 0.00013 0.00012
Eu19 -0.00070 0.00067 -0.00038
Eu20 0.00031 0.00077 0.00048
Eu21 0.00138 0.00662 0.00152
Eu22 0.00029 0.00066 -0.00084
Eu23 -0.00290 -0.00227 0.00251
Eu24 -0.00026 -0.00008 0.00057
Eu25 0.00090 0.00127 -0.00163
Eu26 0.00021 0.00048 0.00048
Eu27 -0.00004 -0.00076 0.00017
Eu28 -0.00010 -0.00020 0.00085
Eu29 0.00004 -0.00037 0.00061
Eu30 -0.00098 -0.00014 0.00050
Yb1 0.00090 -0.00069 -0.00043
Yb2 -0.00319 -0.01030 -0.03161
Yb3 0.00311 0.00028 0.01361
Yb4 -0.00003 -0.00018 -0.00002
Yb5 -0.00010 -0.00016 -0.00024
Yb6 -0.00060 0.00041 -0.00020
Yb7 0.00034 0.00035 0.00020
Yb8 0.00048 0.00084 0.00011
Yb9 0.00068 0.00056 -0.00011
Yb10 0.00035 -0.00019 0.00041
Yb11 -0.00019 -0.00021 -0.00059
Yb12 -0.00064 0.00008 -0.00080
Yb13 -0.00053 0.00004 0.00020
Yb14 -0.00137 0.00172 0.00192
Yb15 0.00054 -0.00037 0.00027
Yb16 0.00004 -0.00069 -0.00019
Sm1 -0.00056 0.00070 0.00037
Sm2 0.00040 -0.00200 0.00107
Sm3 -0.00110 -0.00052 0.00006
Sm4 -0.00013 -0.00076 -0.00049
Sm5 0.00180 0.00245 -0.00108
Sm6 0.00105 -0.00111 0.00080
Sm7 -0.00063 0.00015 -0.00022
Sm8 -0.00069 -0.00118 0.00060

Yb2 moved by -0.00121 -0.00362 -0.01451
Eu1 0.00021 -0.00355 -0.00104
Eu2 -0.00040 -0.00057 -0.00044
Eu3 0.00034 -0.00024 -0.00125
Eu4 0.00426 0.00185 -0.00268
Eu5 -0.00113 0.00114 -0.00063
Eu6 0.00062 -0.00054 -0.00015
Eu7 -0.00020 -0.00041 0.00005
Eu8 0.00003 0.00008 0.00010
Eu9 -0.00002 0.00048 -0.00049
Eu10 -0.00036 -0.00082 -0.00044
Eu11 -0.00296 -0.00133 -0.00757
Eu12 0.00057 -0.00012 -0.00080
Eu13 -0.00043 0.00002 -0.00027
Eu14 -0.00022 0.00046 -0.00035
Eu15 0.00006 -0.00015 0.00072
Eu16 -0.00115 -0.00042 -0.00009
Eu17 0.00029 0.00004 -0.00085
Eu18 0.00005 0.00013 0.00006
Eu19 -0.00101 0.00083 -0.00046
Eu20 0.00094 -0.00007 -0.00110
Eu21 -0.00062 -0.00540 -0.00103
Eu22 0.00074 0.00074 0.00017
Eu23 0.00468 0.00259 -0.00445
Eu24 -0.00068 -0.00012 -0.00053
Eu25 0.00027 0.00114 -0.00007
Eu26 0.00019 -0.00007 0.00031
Eu27 0.00027 -0.00069 0.00022
Eu28 0.00037 -0.00035 0.00094
Eu29 -0.00027 -0.00061 0.00058
Eu30 -0.00116 0.00002 -0.00052
Yb1 -0.00103 0.00037 -0.00019
Yb2 0.00251 0.00693 0.03218
Yb3 -0.00412 -0.00302 -0.01220
Yb4 0.00001 0.00016 -0.00011
Yb5 -0.00040 -0.00035 0.00011
Yb6 -0.00085 0.00052 0.00025
Yb7 0.00088 0.00022 -0.00022
Yb8 0.00057 0.00070 -0.00012
Yb9 0.00055 0.00048 -0.00015
Yb10 -0.00012 0.00039 -0.00024
Yb11 -0.00061 0.00026 -0.00054
Yb12 -0.00029 0.00117 0.00049
Yb13 -0.00007 0.00003 -0.00011
Yb14 -0.00147 0.00059 0.00022
Yb15 0.00123 -0.00026 0.00013
Yb16 0.00015 -0.00068 0.00003
Sm1 -0.00184 0.00055 0.00005
Sm2 -0.00021 -0.00134 0.00115
Sm3 -0.00033 -0.00083 -0.00003
Sm4 -0.00096 -0.00033 -0.00035
Sm5 0.00108 0.00321 -0.00101
Sm6 0.00150 -0.00117 0.00159
Sm7 -0.00041 -0.00001 -0.00032
Sm8 0.00081 -0.00170 0.00144

Yb3 moved by 0.01500 0.00002 0.00006
Eu1 0.00145 0.00123 -0.00003
Eu2 -0.00077 -0.00053 -0.00026
Eu3 0.00763 0.00426 -0.00665
Eu4 0.00104 -0.00055 0.00034
Eu5 -0.00057 0.00024 -0.00081
Eu6 0.00059 -0.00070 -0.00008
Eu7 -0.00023 -0.00021 -0.00006
Eu8 -0.00001 0.00019 0.00051
Eu9 0.00007 0.00117 -0.00084
Eu10 -0.00068 -0.00021 -0.00027
Eu11 -0.00042 -0.00046 0.00039
Eu12 0.00045 -0.00048 -0.00077
Eu13 -0.00031 -0.00039 -0.00013
Eu14 0.00021 0.00036 -0.00069
Eu15 -0.00008 0.00002 0.00057
Eu16 -0.00110 -0.00028 -0.00014
Eu17 0.00014 -0.00028 -0.00065
Eu18 -0.00004 0.00030 0.00026
Eu19 -0.00086 0.00064 -0.00052
Eu20 0.00056 0.00022 -0.00066
Eu21 0.00024 0.00057 0.00017
Eu22 0.00048 0.00061 -0.00003
Eu23 0.00076 0.00027 -0.00067
Eu24 -0.00061 -0.00026 0.00013
Eu25 0.00747 0.00509 -0.00692
Eu26 0.00019 0.00019 0.00051
Eu27 0.00011 -0.00092 0.00044
Eu28 0.00010 -0.00012 0.00052
Eu29 0.00013 -0.00058 0.00053
Eu30 -0.00114 -0.00006 0.00014
Yb1 0.01023 -0.00502 0.00087
Yb2 0.00104 -0.00133 0.00382
Yb3 -0.04334 -0.00122 0.00080
Yb4 0.00001 0.00010 -0.00014
Yb5 -0.00013 -0.00022 -0.00011
Yb6 -0.00090 0.00043 -0.00003
Yb7 0.00086 0.00097 0.00074
Yb8 0.00128 0.00066 -0.00011
Yb9 0.00054 0.00058 -0.00018
Yb10 0.00055 0.00038 -0.00010
Yb11 -0.00040 -0.00014 -0.00059
Yb12 0.00046 0.00196 0.00008
Yb13 -0.00038 0.00002 0.00050
Yb14 -0.00118 0.00247 0.00157
Yb15 0.00116 -0.00045 0.00038
Yb16 0.00016 -0.00068 -0.00015
Sm1 -0.00274 0.00047 -0.00080
Sm2 -0.00001 -0.00180 0.00118
Sm3 -0.00026 -0.00110 -0.00026
Sm4 -0.00037 -0.00038 -0.00071
Sm5 0.00169 0.00409 -0.00062
Sm6 0.00325 -0.00057 0.00610
Sm7 -0.00051 0.00056 -0.00020
Sm8 0.01401 -0.00910 0.00360

Yb3 moved by -0.01500 -0.00002 -0.00006
Eu1 -0.00093 0.00134 -0.00014
Eu2 0.00018 -0.00055 -0.00070
Eu3 -0.00533 -0.00398 0.00625
Eu4 -0.00023 -0.00005 0.00011
Eu5 0.00053 0.00094 0.00031
Eu6 0.00105 -0.00003 -0.00047
Eu7 -0.00024 -0.00064 0.00026
Eu8 0.00009 0.00027 0.00003
Eu9 0.00022 0.00002 -0.00029
Eu10 -0.00015 -0.00067 -0.00032
Eu11 -0.00035 -0.00038 0.00024
Eu12 0.00077 -0.00004 -0.00065
Eu13 -0.00035 -0.00004 -0.00004
Eu14 -0.00023 0.00056 0.00016
Eu15 -0.00003 -0.00003 0.00070
Eu16 -0.00126 -0.00059 -0.00019
Eu17 0.00026 0.00037 -0.00073
Eu18 -0.00013 -0.00005 -0.00009
Eu19 -0.00084 0.00084 -0.00031
Eu20 0.00072 0.00045 -0.00003
Eu21 0.00053 0.00060 0.00034
Eu22 0.00054 0.00079 -0.00064
Eu23 0.00105 0.00009 -0.00125
Eu24 -0.00032 0.00007 -0.00008
Eu25 -0.00620 -0.00261 0.00509
Eu26 0.00022 0.00022 0.00028
Eu27 0.00012 -0.00051 -0.00004
Eu28 0.00017 -0.00044 0.00127
Eu29 -0.00036 -0.00040 0.00066
Eu30 -0.00100 -0.00005 -0.00016
Yb1 -0.01011 0.00456 -0.00139
Yb2 -0.00177 -0.00206 -0.00335
Yb3 0.04240 -0.00152 0.00103
Yb4 -0.00002 -0.00010 0.00000
Yb5 -0.00038 -0.00029 -0.00003
Yb6 -0.00055 0.00049 0.00010
Yb7 0.00039 -0.00042 -0.00076
Yb8 -0.00024 0.00087 0.00010
Yb9 0.00068 0.00047 -0.00008
Yb10 -0.00032 -0.00017 0.00027
Yb11 -0.00039 0.00019 -0.00053
Yb12 -0.00138 -0.00068 -0.00039
Yb13 -0.00022 0.00004 -0.00041
Yb14 -0.00167 -0.00022 0.00058
Yb15 0.00057 -0.00017 0.00002
Yb16 0.00003 -0.00069 -0.00001
Sm1 0.00029 0.00075 0.00118
Sm2 0.00020 -0.00157 0.00103
Sm3 -0.00119 -0.00024 0.00028
Sm4 -0.00071 -0.00072 -0.00012
Sm5 0.00113 0.00165 -0.00146
Sm6 -0.00067 -0.00172 -0.00372
Sm7 -0.00054 -0.00042 -0.00034
Sm8 -0.01420 0.00644 -0.00163

Yb3 moved by 0.00424 0.01439 0.00001
Eu1 0.00026 0.00203 0.00015
Eu2 -0.00079 -0.00078 -0.00033
Eu3 0.00706 0.00363 -0.00567
Eu4 0.00016 0.00036 0.00033
Eu5 0.00004 0.00044 -0.00023
Eu6 0.00029 -0.00139 -0.00006
Eu7 -0.00002 -0.00012 -0.00017
Eu8 -0.00007 0.00024 0.00040
Eu9 0.00072 0.00101 -0.00087
Eu10 -0.00016 -0.00101 -0.00050
Eu11 -0.00025 -0.00036 0.00042
Eu12 0.00030 -0.00089 -0.00049
Eu13 -0.00041 0.00009 0.00010
Eu14 0.00004 0.00032 -0.00044
Eu15 -0.00011 0.00001 0.00052
Eu16 -0.00111 0.00021 -0.00021
Eu17 0.00012 0.00002 -0.00072
Eu18 -0.00007 0.00010 0.00001
Eu19 -0.00080 0.00079 -0.00049
Eu20 0.00064 0.00044 -0.00031
Eu21 0.00021 0.00006 -0.00007
Eu22 0.00043 0.00068 0.00002
Eu23 0.00084 -0.00002 -0.00086
Eu24 -0.00062 -0.00028 -0.00012
Eu25 0.00649 0.00447 -0.00593
Eu26 0.00010 0.00004 0.00018
Eu27 -0.00012 -0.00063 0.00015
Eu28 0.00033 -0.00013 0.00077
Eu29 -0.00023 -0.00042 0.00058
Eu30 -0.00090 -0.00019 0.00010
Yb1 -0.00195 0.00154 -0.00024
Yb2 0.00039 -0.00082 0.00264
Yb3 -0.01237 -0.04149 0.00183
Yb4 0.00023 0.00017 -0.00019
Yb5 -0.00028 -0.00025 -0.00018
Yb6 -0.00081 0.00039 -0.00016
Yb7 0.00143 0.00081 -0.00086
Yb8 0.00074 0.00093 0.00006
Yb9 0.00064 0.00056 -0.00010
Yb10 0.00056 0.00012 0.00073
Yb11 -0.00063 0.00042 -0.00049
Yb12 0.00073 0.01392 0.00304
Yb13 -0.00024 0.00003 0.00038
Yb14 -0.00029 0.01476 0.00385
Yb15 0.00098 -0.00049 0.00012
Yb16 0.00006 -0.00066 -0.00002
Sm1 -0.00288 0.00060 -0.00096
Sm2 0.00069 -0.00259 0.00130
Sm3 -0.00071 -0.00082 0.00027
Sm4 -0.00065 -0.00043 -0.00046
Sm5 0.00268 0.00374 -0.00185
Sm6 0.00235 -0.00035 0.00481
Sm7 -0.00028 0.00152 -0.00029
Sm8 -0.00294 -0.00035 0.00050

Yb3 moved by -0.00424 -0.01439 -0.00001
Eu1 0.00029 0.00049 -0.00027
Eu2 0.00017 -0.00031 -0.00062
Eu3 -0.00476 -0.00327 0.00524
Eu4 0.00061 -0.00099 0.00013
Eu5 -0.00007 0.00074 -0.00028
Eu6 0.00137 0.00067 -0.00049
Eu7 -0.00046 -0.00073 0.00035
Eu8 0.00015 0.00022 0.00014
Eu9 -0.00043 0.00019 -0.00025
Eu10 -0.00068 0.00014 -0.00010
Eu11 -0.00052 -0.00048 0.00020
Eu12 0.00091 0.00036 -0.00093
Eu13 -0.00025 -0.00052 -0.00026
Eu14 -0.00007 0.00059 -0.00009
Eu15 -0.00001 -0.00002 0.00075
Eu16 -0.00125 -0.00109 -0.00012
Eu17 0.00027 0.00007 -0.00065
Eu18 -0.00011 0.00017 0.00016
Eu19 -0.00091 0.00071 -0.00035
Eu20 0.00064 0.00022 -0.00037
Eu21 0.00056 0.00109 0.00057
Eu22 0.00060 0.00072 -0.00069
Eu23 0.00097 0.00037 -0.00106
Eu24 -0.00032 0.00009 0.00016
Eu25 -0.00523 -0.00207 0.00414
Eu26 0.00030 0.00038 0.00061
Eu27 0.00034 -0.00081 0.00024
Eu28 -0.00005 -0.00042 0.00102
Eu29 0.00000 -0.00055 0.00061
Eu30 -0.00125 0.00007 -0.00013
Yb1 0.00177 -0.00181 -0.00033
Yb2 -0.00111 -0.00257 -0.00219
Yb3 0.01147 0.03876 0.00000
Yb4 -0.00024 -0.00018 0.00006
Yb5 -0.00022 -0.00026 0.00004
Yb6 -0.00063 0.00054 0.00024
Yb7 -0.00021 -0.00025 0.00085
Yb8 0.00030 0.00060 -0.00007
Yb9 0.00059 0.00048 -0.00016
Yb10 -0.00035 0.00014 -0.00060
Yb11 -0.00016 -0.00036 -0.00064
Yb12 -0.00169 -0.01309 -0.00348
Yb13 -0.00036 0.00004 -0.00029
Yb14 -0.00253 -0.01204 -0.00158
Yb15 0.00077 -0.00013 0.00029
Yb16 0.00013 -0.00070 -0.00014
Sm1 0.00048 0.00065 0.00136
Sm2 -0.00049 -0.00078 0.00092
Sm3 -0.00075 -0.00053 -0.00025
Sm4 -0.00044 -0.00068 -0.00039
Sm5 0.00017 0.00198 -0.00024
Sm6 0.00021 -0.00192 -0.00240
Sm7 -0.00078 -0.00137 -0.00025
Sm8 0.00307 -0.00255 0.00154

Yb3 moved by 0.00121 0.00362 0.01451
Eu1 0.00061 0.00162 0.00078
Eu2 -0.00020 -0.00053 -0.00058
Eu3 -0.00302 -0.00240 0.00350
Eu4 0.00039 -0.00028 0.00123
Eu5 -0.00072 0.00024 -0.00072
Eu6 0.00079 -0.00044 -0.00028
Eu7 -0.00030 -0.00045 0.00026
Eu8 0.00017 0.00039 0.00024
Eu9 -0.00003 0.00057 -0.00038
Eu10 -0.00034 -0.00063 -0.00050
Eu11 -0.00038 -0.00020 0.00070
Eu12 0.00062 -0.00056 -0.00094
Eu13 -0.00047 0.00008 0.00007
Eu14 -0.00028 0.00037 -0.00007
Eu15 -0.00023 0.00008 0.00077
Eu16 -0.00096 -0.00022 -0.00018
Eu17 0.00035 0.00014 -0.00070
Eu18 -0.00016 0.00020 0.00014
Eu19 -0.00090 0.00066 -0.00054
Eu20 0.00045 0.00037 -0.00034
Eu21 0.00025 -0.00008 -0.00020
Eu22 0.00072 0.00062 -0.00077
Eu23 0.00090 0.00045 -0.00134
Eu24 -0.00048 -0.00054 0.00011
Eu25 -0.00356 -0.00111 0.00270
Eu26 0.00020 0.00005 0.00068
Eu27 0.00034 -0.00077 0.00032
Eu28 0.00022 -0.00030 0.00063
Eu29 -0.00016 -0.00039 0.00068
Eu30 -0.00083 -0.00005 0.00000
Yb1 0.00093 -0.00027 0.00064
Yb2 0.00329 -0.00007 0.01336
Yb3 -0.00379 -0.01052 -0.04133
Yb4 0.00004 0.00001 0.00003
Yb5 -0.00028 -0.00026 -0.00015
Yb6 -0.00084 0.00055 0.00002
Yb7 0.00161 -0.00019 -0.00070
Yb8 0.00058 0.00099 0.00010
Yb9 0.00056 0.00052 -0.00023
Yb10 0.00011 0.00052 0.00047
Yb11 -0.00039 0.00041 -0.00047
Yb12 -0.00008 0.00682 0.00183
Yb13 0.00011 0.00014 0.00040
Yb14 -0.00086 0.00738 0.00305
Yb15 0.00097 -0.00050 0.00010
Yb16 0.00007 -0.00067 -0.00001
Sm1 -0.00225 0.00058 -0.00032
Sm2 0.00023 -0.00179 0.00081
Sm3 -0.00111 -0.00067 0.00016
Sm4 -0.00133 -0.00079 -0.00011
Sm5 0.00269 0.00248 -0.00170
Sm6 0.00593 0.00069 0.01693
Sm7 -0.00057 0.00013 -0.00013
Sm8 0.00123 -0.00240 0.00196

Yb3 moved by -0.00121 -0.00362 -0.01451
Eu1 -0.00008 0.00093 -0.00094
Eu2 -0.00042 -0.00056 -0.00037
Eu3 0.00535 0.00271 -0.00402
Eu4 0.00034 -0.00035 -0.00079
Eu5 0.00068 0.00093 0.00021
Eu6 0.00085 -0.00030 -0.00026
Eu7 -0.00017 -0.00041 -0.00007
Eu8 -0.00009 0.00007 0.00031
Eu9 0.00031 0.00063 -0.00075
Eu10 -0.00049 -0.00026 -0.00009
Eu11 -0.00038 -0.00064 -0.00009
Eu12 0.00060 0.00004 -0.00048
Eu13 -0.00018 -0.00052 -0.00023
Eu14 0.00026 0.00054 -0.00045
Eu15 0.00012 -0.00007 0.00051
Eu16 -0.00140 -0.00065 -0.00016
Eu17 0.00004 -0.00006 -0.00067
Eu18 -0.00002 0.00007 0.00003
Eu19 -0.00080 0.00082 -0.00030
Eu20 0.00083 0.00030 -0.00033
Eu21 0.00052 0.00123 0.00069
Eu22 0.00030 0.00078 0.00011
Eu23 0.00091 -0.00009 -0.00060
Eu24 -0.00045 0.00035 -0.00006
Eu25 0.00478 0.00355 -0.00440
Eu26 0.00020 0.00036 0.00010
Eu27 -0.00011 -0.00067 0.00007
Eu28 0.00005 -0.00026 0.00117
Eu29 -0.00007 -0.00059 0.00051
Eu30 -0.00133 -0.00006 -0.00002
Yb1 -0.00112 0.00001 -0.00121
Yb2 -0.00386 -0.00326 -0.01248
Yb3 0.00293 0.00783 0.04315
Yb4 -0.00005 -0.00002 -0.00016
Yb5 -0.00023 -0.00025 0.00000
Yb6 -0.00060 0.00039 0.00005
Yb7 -0.00035 0.00071 0.00062
Yb8 0.00047 0.00054 -0.00012
Yb9 0.00066 0.00053 -0.00003
Yb10 0.00011 -0.00030 -0.00032
Yb11 -0.00040 -0.00034 -0.00065
Yb12 -0.00086 -0.00566 -0.00213
Yb13 -0.00071 -0.00007 -0.00031
Yb14 -0.00196 -0.00502 -0.00090
Yb15 0.00078 -0.00012 0.00030
Yb16 0.00012 -0.00070 -0.00016
Sm1 -0.00015 0.00068 0.00073
Sm2 -0.00004 -0.00156 0.00142
Sm3 -0.00034 -0.00068 -0.00013
Sm4 0.00024 -0.00031 -0.00073
Sm5 0.00011 0.00329 -0.00034
Sm6 -0.00353 -0.00302 -0.01497
Sm7 -0.00048 0.00002 -0.00040
Sm8 -0.00107 -0.00050 0.00009

Yb4 moved by 0.01500 0.00002 0.00006
Eu1 0.00542 0.00430 -0.00493
Eu2 -0.00027 -0.00081 -0.00011
Eu3 0.00184 0.00012 -0.00019
Eu4 0.00020 -0.00046 0.00024
Eu5 -0.00009 0.00086 -0.00049
Eu6 0.00172 0.00036 0.00250
Eu7 0.00071 -0.00019 0.00310
Eu8 -0.00020 0.00051 -0.00011
Eu9 0.00036 0.00066 -0.00049
Eu10 -0.00038 -0.00055 -0.00064
Eu11 -0.00046 -0.00006 0.00027
Eu12 0.00052 -0.00019 -0.00077
Eu13 -0.00038 -0.00028 0.00038
Eu14 0.00024 0.00031 -0.00002
Eu15 0.00902 -0.00444 0.00237
Eu16 -0.00024 -0.00025 -0.00039
Eu17 0.00973 -0.00536 0.00043
Eu18 0.00009 0.00020 0.00044
Eu19 -0.00115 0.00061 -0.00014
Eu20 0.00058 -0.00004 -0.00013
Eu21 0.00032 0.00170 0.00085
Eu22 0.00100 0.00075 -0.00020
Eu23 0.00080 0.00138 -0.00090
Eu24 0.00122 0.00005 0.00047
Eu25 0.00059 0.00120 -0.00085
Eu26 0.00575 0.00322 -0.00514
Eu27 0.00019 -0.00085 -0.00023
Eu28 -0.00021 -0.00010 0.00049
Eu29 -0.00029 -0.00030 0.00035
Eu30 -0.00125 -0.00013 -0.00009
Yb1 -0.00027 -0.00031 -0.00011
Yb2 -0.00057 -0.00230 0.00038
Yb3 -0.00042 -0.00112 0.00089
Yb4 -0.03369 0.00027 -0.00015
Yb5 -0.00022 0.00056 0.00089
Yb6 -0.00078 0.00040 0.00008
Yb7 0.00057 0.00031 -0.00024
Yb8 0.00065 0.00063 -0.00003
Yb9 0.00026 0.00048 0.00011
Yb10 0.00014 0.00013 0.00029
Yb11 -0.00075 -0.00052 -0.00109
Yb12 -0.00036 0.00056 0.00000
Yb13 -0.00031 -0.00008 0.00002
Yb14 -0.00149 0.00116 0.00108
Yb15 0.00085 -0.00031 0.00011
Yb16 0.00042 -0.00082 -0.00011
Sm1 -0.00131 0.00059 0.00039
Sm2 0.00028 -0.00162 0.00177
Sm3 -0.00079 -0.00069 0.00003
Sm4 -0.00050 -0.00040 -0.00022
Sm5 0.00169 0.00328 -0.00114
Sm6 0.00138 -0.00107 0.00104
Sm7 -0.00055 0.00009 -0.00087
Sm8 0.00020 -0.00142 0.00081

Yb4 moved by -0.01500 -0.00002 -0.00006
Eu1 -0.00482 -0.00168 0.00469
Eu2 -0.00035 -0.00028 -0.00084
Eu3 0.00054 0.00022 -0.00031
Eu4 0.00053 -0.00018 0.00019
Eu5 0.00006 0.00031 -0.00004
Eu6 -0.00006 -0.00109 -0.00303
Eu7 -0.00121 -0.00069 -0.00294
Eu8 0.00028 -0.00005 0.00065
Eu9 -0.00008 0.00054 -0.00063
Eu10 -0.00045 -0.00033 0.00004
Eu11 -0.00030 -0.00077 0.00034
Eu12 0.00070 -0.00033 -0.00063
Eu13 -0.00028 -0.00015 -0.00053
Eu14 -0.00026 0.00061 -0.00050
Eu15 -0.00895 0.00433 -0.00105
Eu16 -0.00213 -0.00062 0.00004
Eu17 -0.00954 0.00560 -0.00185
Eu18 -0.00029 0.00008 -0.00025
Eu19 -0.00056 0.00088 -0.00069
Eu20 0.00070 0.00072 -0.00055
Eu21 0.00046 -0.00047 -0.00032
Eu22 0.00003 0.00068 -0.00049
Eu23 0.00099 -0.00107 -0.00106
Eu24 -0.00208 -0.00022 -0.00041
Eu25 0.00060 0.00121 -0.00086
Eu26 -0.00540 -0.00288 0.00604
Eu27 0.00002 -0.00059 0.00062
Eu28 0.00050 -0.00045 0.00132
Eu29 0.00007 -0.00067 0.00084
Eu30 -0.00091 0.00002 0.00007
Yb1 0.00010 0.00003 -0.00045
Yb2 -0.00013 -0.00108 0.00009
Yb3 -0.00045 -0.00159 0.00093
Yb4 0.03368 -0.00032 0.00001
Yb5 -0.00031 -0.00105 -0.00101
Yb6 -0.00067 0.00052 -0.00002
Yb7 0.00065 0.00027 0.00022
Yb8 0.00040 0.00090 0.00001
Yb9 0.00099 0.00056 -0.00038
Yb10 0.00009 0.00007 -0.00012
Yb11 -0.00014 0.00053 -0.00006
Yb12 -0.00059 0.00067 -0.00032
Yb13 -0.00029 0.00015 0.00006
Yb14 -0.00134 0.00114 0.00108
Yb15 0.00091 -0.00031 0.00029
Yb16 -0.00023 -0.00054 -0.00005
Sm1 -0.00108 0.00067 0.00003
Sm2 -0.00009 -0.00172 0.00045
Sm3 -0.00064 -0.00065 0.00001
Sm4 -0.00060 -0.00071 -0.00062
Sm5 0.00115 0.00243 -0.00096
Sm6 0.00117 -0.00123 0.00135
Sm7 -0.00049 0.00006 0.00033
Sm8 -0.00010 -0.00146 0.00122

Yb4 moved by 0.00424 0.01439 0.00001
Eu1 0.00490 0.00337 -0.00439
Eu2 -0.00043 -0.00068 -0.00047
Eu3 0.00123 0.00091 -0.00026
Eu4 0.00012 -0.00017 0.00032
Eu5 0.00022 0.00084 -0.00032
Eu6 0.00145 0.00001 0.00165
Eu7 0.00035 0.00009 0.00232
Eu8 0.00025 0.00051 0.00025
Eu9 0.00016 0.00072 -0.00053
Eu10 -0.00047 -0.00059 -0.00044
Eu11 -0.00016 0.00024 0.00036
Eu12 0.00057 -0.00020 -0.00073
Eu13 -0.00027 -0.00032 0.00002
Eu14 -0.00014 0.00048 -0.00025
Eu15 -0.00203 0.00098 0.00021
Eu16 -0.00095 0.00035 -0.00024
Eu17 -0.00260 0.00097 -0.00109
Eu18 0.00005 -0.00006 0.00029
Eu19 -0.00095 0.00088 -0.00040
Eu20 0.00005 -0.00075 -0.00030
Eu21 0.00166 0.01127 0.00286
Eu22 0.00092 0.00129 -0.00049
Eu23 0.00164 0.01124 0.00208
Eu24 0.00051 0.00081 0.00061
Eu25 0.00039 0.00100 -0.00094
Eu26 0.00488 0.00289 -0.00408
Eu27 0.00007 -0.00092 0.00006
Eu28 0.00038 -0.00019 0.00087
Eu29 -0.00006 -0.00051 0.00066
Eu30 -0.00094 -0.00064 -0.00009
Yb1 -0.00028 -0.00029 -0.00017
Yb2 -0.00079 -0.00300 0.00042
Yb3 -0.00034 -0.00114 0.00087
Yb4 -0.00920 -0.03154 0.00011
Yb5 0.00061 -0.00002 -0.00086
Yb6 -0.00082 0.00023 0.00005
Yb7 0.00053 0.00030 -0.00023
Yb8 0.00047 0.00093 0.00006
Yb9 0.00050 0.00056 -0.00014
Yb10 0.00009 0.00006 0.00010
Yb11 -0.00097 0.00045 -0.00101
Yb12 -0.00041 0.00053 0.00002
Yb13 -0.00030 0.00039 0.00019
Yb14 -0.00163 0.00093 0.00087
Yb15 0.00088 -0.00034 0.00027
Yb16 0.00017 -0.00065 -0.00013
Sm1 -0.00136 0.00042 0.00013
Sm2 0.00045 -0.00170 0.00135
Sm3 -0.00098 -0.00062 0.00012
Sm4 -0.00014 -0.00087 -0.00035
Sm5 0.00167 0.00377 -0.00100
Sm6 0.00138 -0.00105 0.00116
Sm7 -0.00065 0.00014 -0.00030
Sm8 0.00012 -0.00135 0.00093

Yb4 moved by -0.00424 -0.01439 -0.00001
Eu1 -0.00433 -0.00081 0.00418
Eu2 -0.00019 -0.00040 -0.00048
Eu3 0.00113 -0.00052 -0.00028
Eu4 0.00060 -0.00048 0.00010
Eu5 -0.00025 0.00033 -0.00019
Eu6 0.00022 -0.00073 -0.00216
Eu7 -0.00083 -0.00098 -0.00216
Eu8 -0.00017 -0.00005 0.00030
Eu9 0.00012 0.00048 -0.00059
Eu10 -0.00035 -0.00030 -0.00016
Eu11 -0.00060 -0.00107 0.00026
Eu12 0.00065 -0.00032 -0.00069
Eu13 -0.00038 -0.00012 -0.00016
Eu14 0.00012 0.00044 -0.00027
Eu15 0.00187 -0.00095 0.00105
Eu16 -0.00144 -0.00121 -0.00008
Eu17 0.00302 -0.00091 -0.00028
Eu18 -0.00023 0.00033 -0.00011
Eu19 -0.00076 0.00061 -0.00045
Eu20 0.00124 0.00143 -0.00039
Eu21 -0.00093 -0.01037 -0.00242
Eu22 0.00012 0.00010 -0.00016
Eu23 0.00017 -0.01059 -0.00394
Eu24 -0.00140 -0.00102 -0.00056
Eu25 0.00080 0.00141 -0.00077
Eu26 -0.00452 -0.00249 0.00492
Eu27 0.00014 -0.00053 0.00033
Eu28 -0.00010 -0.00037 0.00093
Eu29 -0.00016 -0.00046 0.00053
Eu30 -0.00121 0.00053 0.00007
Yb1 0.00012 0.00001 -0.00039
Yb2 0.00006 -0.00040 0.00006
Yb3 -0.00053 -0.00157 0.00095
Yb4 0.00918 0.03150 -0.00026
Yb5 -0.00111 -0.00047 0.00072
Yb6 -0.00063 0.00070 0.00000
Yb7 0.00069 0.00028 0.00022
Yb8 0.00058 0.00060 -0.00007
Yb9 0.00073 0.00047 -0.00013
Yb10 0.00013 0.00014 0.00008
Yb11 0.00013 -0.00043 -0.00013
Yb12 -0.00053 0.00071 -0.00034
Yb13 -0.00030 -0.00032 -0.00010
Yb14 -0.00120 0.00137 0.00130
Yb15 0.00088 -0.00028 0.00012
Yb16 0.00002 -0.00072 -0.00003
Sm1 -0.00103 0.00083 0.00029
Sm2 -0.00027 -0.00165 0.00086
Sm3 -0.00045 -0.00073 -0.00008
Sm4 -0.00093 -0.00023 -0.00048
Sm5 0.00117 0.00193 -0.00110
Sm6 0.00117 -0.00124 0.00123
Sm7 -0.00039 0.00001 -0.00024
Sm8 -0.00001 -0.00153 0.00111

Yb4 moved by 0.00121 0.00362 0.01451
Eu1 -0.00295 -0.00089 0.00286
Eu2 -0.00003 -0.00070 -0.00057
Eu3 0.00127 0.00028 0.00034
Eu4 0.00034 -0.00019 0.00029
Eu5 -0.00017 0.00037 -0.00025
Eu6 0.00380 0.00084 0.00883
Eu7 0.00244 0.00139 0.01076
Eu8 -0.00017 0.00033 0.00015
Eu9 0.00027 0.00055 -0.00052
Eu10 -0.00062 -0.00048 -0.00026
Eu11 -0.00039 -0.00012 0.00013
Eu12 0.00040 -0.00005 -0.00053
Eu13 0.00004 -0.00019 0.00006
Eu14 0.00024 0.00036 -0.00024
Eu15 0.00103 -0.00075 0.00028
Eu16 -0.00148 -0.00015 0.00032
Eu17 0.00120 -0.00053 -0.00062
Eu18 0.00006 0.00033 0.00005
Eu19 -0.00068 0.00083 -0.00065
Eu20 0.00062 0.00017 -0.00028
Eu21 0.00121 0.00547 0.00123
Eu22 0.00023 0.00081 0.00038
Eu23 0.00123 0.00496 0.00049
Eu24 0.00007 0.00047 0.00101
Eu25 0.00068 0.00085 -0.00073
Eu26 -0.00372 -0.00186 0.00382
Eu27 -0.00030 -0.00063 0.00052
Eu28 -0.00014 -0.00020 0.00067
Eu29 -0.00018 -0.00030 0.00062
Eu30 -0.00117 -0.00014 0.00008
Yb1 0.00005 -0.00006 -0.00043
Yb2 -0.00043 -0.00199 0.00031
Yb3 -0.00048 -0.00140 0.00103
Yb4 -0.00260 -0.00776 -0.03061
Yb5 0.00099 -0.00122 -0.00084
Yb6 -0.00073 0.00037 -0.00004
Yb7 0.00066 0.00011 -0.00004
Yb8 0.00043 0.00093 0.00013
Yb9 0.00086 0.00046 -0.00019
Yb10 0.00021 0.00016 -0.00013
Yb11 -0.00079 -0.00012 -0.00006
Yb12 -0.00032 0.00069 -0.00069
Yb13 -0.00030 0.00036 0.00008
Yb14 -0.00164 0.00097 0.00080
Yb15 0.00071 -0.00027 0.00018
Yb16 0.00001 -0.00055 -0.00007
Sm1 -0.00114 0.00022 0.00035
Sm2 0.00058 -0.00152 0.00109
Sm3 -0.00102 -0.00065 0.00025
Sm4 -0.00041 -0.00063 -0.00049
Sm5 0.00154 0.00330 -0.00109
Sm6 0.00129 -0.00122 0.00125
Sm7 -0.00084 0.00013 -0.00018
Sm8 0.00006 -0.00117 0.00115

Yb4 moved by -0.00121 -0.00362 -0.01451
Eu1 0.00348 0.00345 -0.00302
Eu2 -0.00059 -0.00039 -0.00038
Eu3 0.00110 0.00008 -0.00086
Eu4 0.00038 -0.00045 0.00015
Eu5 0.00014 0.00080 -0.00026
Eu6 -0.00226 -0.00159 -0.00962
Eu7 -0.00283 -0.00222 -0.01028
Eu8 0.00024 0.00013 0.00038
Eu9 0.00002 0.00064 -0.00060
Eu10 -0.00020 -0.00039 -0.00032
Eu11 -0.00037 -0.00069 0.00048
Eu12 0.00081 -0.00047 -0.00089
Eu13 -0.00069 -0.00024 -0.00021
Eu14 -0.00026 0.00056 -0.00027
Eu15 -0.00119 0.00077 0.00098
Eu16 -0.00085 -0.00073 -0.00068
Eu17 -0.00075 0.00058 -0.00078
Eu18 -0.00024 -0.00007 0.00013
Eu19 -0.00103 0.00066 -0.00019
Eu20 0.00067 0.00050 -0.00039
Eu21 -0.00048 -0.00431 -0.00068
Eu22 0.00079 0.00060 -0.00104
Eu23 0.00058 -0.00458 -0.00246
Eu24 -0.00100 -0.00069 -0.00098
Eu25 0.00051 0.00156 -0.00099
Eu26 0.00411 0.00222 -0.00304
Eu27 0.00053 -0.00081 -0.00014
Eu28 0.00042 -0.00035 0.00114
Eu29 -0.00004 -0.00067 0.00058
Eu30 -0.00098 0.00003 -0.00010
Yb1 -0.00021 -0.00023 -0.00012
Yb2 -0.00028 -0.00138 0.00015
Yb3 -0.00039 -0.00130 0.00079
Yb4 0.00259 0.00772 0.03043
Yb5 -0.00152 0.00076 0.00074
Yb6 -0.00072 0.00055 0.00009
Yb7 0.00056 0.00047 0.00002
Yb8 0.00062 0.00060 -0.00014
Yb9 0.00037 0.00058 -0.00006
Yb10 0.00002 0.00004 0.00030
Yb11 -0.00003 0.00016 -0.00107
Yb12 -0.00062 0.00054 0.00038
Yb13 -0.00030 -0.00030 0.00001
Yb14 -0.00119 0.00134 0.00137
Yb15 0.00104 -0.00035 0.00021
Yb16 0.00017 -0.00082 -0.00009
Sm1 -0.00126 0.00104 0.00007
Sm2 -0.00039 -0.00182 0.00112
Sm3 -0.00040 -0.00069 -0.00020
Sm4 -0.00069 -0.00046 -0.00034
Sm5 0.00129 0.00239 -0.00101
Sm6 0.00127 -0.00109 0.00114
Sm7 -0.00020 0.00001 -0.00035
Sm8 0.00005 -0.00171 0.00088

Yb5 moved by 0.01500 0.00002 0.00006
Eu1 0.00047 0.00125 -0.00039
Eu2 -0.00038 -0.00058 -0.00027
Eu3 0.00106 0.00026 0.00003
Eu4 0.00022 -0.00032 0.00016
Eu5 -0.00023 0.00066 -0.00046
Eu6 0.00084 -0.00032 -0.00047
Eu7 0.01001 -0.00608 0.00172
Eu8 0.00028 0.00049 0.00014
Eu9 -0.00017 0.00051 -0.00039
Eu10 -0.00020 -0.00050 -0.00061
Eu11 -0.00019 -0.00019 0.00013
Eu12 0.00035 -0.00025 -0.00124
Eu13 -0.00081 -0.00018 0.00018
Eu14 -0.00017 0.00071 -0.00017
Eu15 0.00034 -0.00022 0.00049
Eu16 -0.00114 -0.00035 0.00002
Eu17 0.00150 0.00041 0.00234
Eu18 -0.00014 0.00027 0.00048
Eu19 -0.00097 0.00060 -0.00048
Eu20 0.00026 -0.00011 -0.00045
Eu21 0.00032 0.00055 0.00008
Eu22 0.00045 0.00075 -0.00047
Eu23 0.00716 0.00382 -0.00685
Eu24 -0.00063 -0.00008 0.00036
Eu25 0.00070 0.00101 -0.00064
Eu26 0.00048 0.00153 0.00055
Eu27 0.00575 0.00263 -0.00496
Eu28 0.00023 -0.00025 0.00071
Eu29 -0.00027 -0.00026 0.00070
Eu30 -0.00088 -0.00024 0.00032
Yb1 0.00003 -0.00012 -0.00036
Yb2 -0.00063 -0.00194 0.00047
Yb3 -0.00032 -0.00142 0.00089
Yb4 0.00005 0.00087 0.00100
Yb5 -0.04070 0.00086 0.00065
Yb6 -0.00101 -0.00022 -0.00025
Yb7 0.00098 0.00016 -0.00004
Yb8 0.00129 0.00082 0.00010
Yb9 0.00026 -0.00071 -0.00061
Yb10 0.00069 0.00051 -0.00038
Yb11 -0.00045 -0.00009 -0.00042
Yb12 -0.00049 0.00061 0.00007
Yb13 0.00084 0.00184 0.00068
Yb14 -0.00135 0.00102 0.00127
Yb15 0.00094 -0.00041 0.00016
Yb16 0.01249 -0.00683 0.00202
Sm1 -0.00115 0.00055 0.00013
Sm2 0.00002 -0.00163 0.00121
Sm3 -0.00059 -0.00076 -0.00020
Sm4 0.00058 -0.00031 -0.00093
Sm5 0.00161 0.00301 -0.00112
Sm6 0.00138 -0.00059 0.00121
Sm7 0.00118 0.00056 0.00304
Sm8 -0.00007 -0.00138 0.00084

Yb5 moved by -0.01500 -0.00002 -0.00006
Eu1 0.00006 0.00130 0.00023
Eu2 -0.00023 -0.00051 -0.00068
Eu3 0.00131 0.00010 -0.00055
Eu4 0.00051 -0.00032 0.00027
Eu5 0.00020 0.00051 -0.00005
Eu6 0.00081 -0.00043 -0.00006
Eu7 -0.01029 0.00504 -0.00149
Eu8 -0.00019 -0.00004 0.00041
Eu9 0.00046 0.00068 -0.00075
Eu10 -0.00062 -0.00038 0.00001
Eu11 -0.00057 -0.00064 0.00048
Eu12 0.00086 -0.00027 -0.00018
Eu13 0.00020 -0.00026 -0.00035
Eu14 0.00015 0.00021 -0.00035
Eu15 -0.00046 0.00022 0.00079
Eu16 -0.00124 -0.00052 -0.00036
Eu17 -0.00109 -0.00032 -0.00373
Eu18 -0.00004 0.00000 -0.00030
Eu19 -0.00074 0.00090 -0.00035
Eu20 0.00101 0.00077 -0.00024
Eu21 0.00043 0.00063 0.00042
Eu22 0.00058 0.00067 -0.00019
Eu23 -0.00528 -0.00340 0.00479
Eu24 -0.00032 -0.00013 -0.00031
Eu25 0.00048 0.00140 -0.00108
Eu26 -0.00005 -0.00110 0.00025
Eu27 -0.00559 -0.00415 0.00545
Eu28 0.00005 -0.00030 0.00108
Eu29 0.00004 -0.00071 0.00050
Eu30 -0.00127 0.00012 -0.00033
Yb1 -0.00019 -0.00017 -0.00020
Yb2 -0.00008 -0.00144 -0.00001
Yb3 -0.00056 -0.00128 0.00093
Yb4 -0.00004 -0.00089 -0.00114
Yb5 0.04025 -0.00140 -0.00075
Yb6 -0.00035 0.00120 0.00036
Yb7 0.00024 0.00041 0.00002
Yb8 -0.00027 0.00073 -0.00008
Yb9 0.00086 0.00172 0.00033
Yb10 -0.00045 -0.00030 0.00056
Yb11 -0.00035 0.00014 -0.00071
Yb12 -0.00044 0.00063 -0.00039
Yb13 -0.00146 -0.00182 -0.00061
Yb14 -0.00149 0.00128 0.00089
Yb15 0.00082 -0.00022 0.00024
Yb16 -0.01261 0.00566 -0.00225
Sm1 -0.00123 0.00070 0.00030
Sm2 0.00017 -0.00172 0.00100
Sm3 -0.00084 -0.00059 0.00023
Sm4 -0.00168 -0.00080 0.00010
Sm5 0.00122 0.00269 -0.00097
Sm6 0.00117 -0.00170 0.00117
Sm7 -0.00224 -0.00043 -0.00358
Sm8 0.00017 -0.00150 0.00119

Yb5 moved by 0.00424 0.01439 0.00001
Eu1 0.00023 0.00121 -0.00008
Eu2 -0.00051 -0.00064 -0.00067
Eu3 0.00118 0.00024 -0.00004
Eu4 0.00039 -0.00033 0.00039
Eu5 -0.00005 0.00061 -0.00026
Eu6 0.00072 -0.00005 -0.00027
Eu7 -0.00267 0.00068 -0.00028
Eu8 0.00052 0.00053 0.00016
Eu9 0.00006 0.00059 -0.00037
Eu10 -0.00042 -0.00053 -0.00024
Eu11 0.00003 -0.00023 0.00020
Eu12 0.00072 -0.00020 -0.00068
Eu13 -0.00056 -0.00029 0.00000
Eu14 0.00040 -0.00026 -0.00034
Eu15 0.00000 0.00021 0.00055
Eu16 -0.00091 -0.00036 -0.00009
Eu17 0.00081 0.00027 0.00096
Eu18 0.00004 0.00015 0.00034
Eu19 -0.00120 0.00024 -0.00036
Eu20 0.00011 -0.00097 -0.00016
Eu21 0.00002 0.00104 0.00051
Eu22 0.00066 0.00039 -0.00029
Eu23 0.00628 0.00298 -0.00598
Eu24 -0.00059 -0.00035 -0.00004
Eu25 0.00037 0.00136 -0.00086
Eu26 0.00146 0.01035 0.00258
Eu27 0.00492 0.00219 -0.00451
Eu28 0.00013 -0.00003 0.00086
Eu29 -0.00004 0.00033 0.00056
Eu30 -0.00126 0.00001 -0.00015
Yb1 -0.00010 -0.00007 -0.00020
Yb2 -0.00067 -0.00170 0.00040
Yb3 -0.00037 -0.00138 0.00090
Yb4 0.00078 0.00023 -0.00081
Yb5 -0.01056 -0.03565 -0.00036
Yb6 -0.00168 0.00068 -0.00028
Yb7 0.00049 0.00044 0.00001
Yb8 0.00096 0.00147 -0.00033
Yb9 -0.00007 0.00051 -0.00048
Yb10 0.00044 -0.00115 0.00130
Yb11 -0.00052 -0.00023 -0.00070
Yb12 -0.00038 0.00057 0.00004
Yb13 0.00140 0.01462 0.00349
Yb14 -0.00143 0.00093 0.00095
Yb15 0.00091 -0.00007 0.00041
Yb16 -0.00235 0.00145 -0.00029
Sm1 -0.00126 0.00020 -0.00032
Sm2 0.00000 -0.00155 0.00130
Sm3 -0.00058 -0.00044 -0.00024
Sm4 -0.00005 -0.00093 0.00123
Sm5 0.00197 0.00297 -0.00125
Sm6 0.00150 -0.00010 0.00123
Sm7 0.00034 0.00126 0.00174
Sm8 0.00021 -0.00121 0.00081

Yb5 moved by -0.00424 -0.01439 -0.00001
Eu1 0.00030 0.00134 -0.00008
Eu2 -0.00010 -0.00045 -0.00028
Eu3 0.00119 0.00012 -0.00047
Eu4 0.00033 -0.00031 0.00005
Eu5 0.00001 0.00055 -0.00025
Eu6 0.00093 -0.00068 -0.00026
Eu7 0.00216 -0.00153 0.00045
Eu8 -0.00044 -0.00007 0.00038
Eu9 0.00022 0.00060 -0.00077
Eu10 -0.00040 -0.00035 -0.00036
Eu11 -0.00079 -0.00059 0.00041
Eu12 0.00051 -0.00032 -0.00073
Eu13 -0.00008 -0.00015 -0.00015
Eu14 -0.00041 0.00117 -0.00018
Eu15 -0.00011 -0.00020 0.00074
Eu16 -0.00148 -0.00051 -0.00025
Eu17 -0.00041 -0.00018 -0.00232
Eu18 -0.00022 0.00012 -0.00016
Eu19 -0.00051 0.00127 -0.00049
Eu20 0.00115 0.00162 -0.00051
Eu21 0.00074 0.00013 0.00000
Eu22 0.00037 0.00104 -0.00039
Eu23 -0.00443 -0.00263 0.00398
Eu24 -0.00033 0.00013 0.00008
Eu25 0.00081 0.00106 -0.00086
Eu26 -0.00107 -0.01023 -0.00186
Eu27 -0.00478 -0.00364 0.00497
Eu28 0.00015 -0.00052 0.00094
Eu29 -0.00020 -0.00130 0.00063
Eu30 -0.00089 -0.00013 0.00014
Yb1 -0.00006 -0.00022 -0.00035
Yb2 -0.00004 -0.00168 0.00007
Yb3 -0.00050 -0.00132 0.00093
Yb4 -0.00079 -0.00026 0.00068
Yb5 0.01005 0.03505 0.00019
Yb6 0.00028 0.00028 0.00037
Yb7 0.00074 0.00013 -0.00002
Yb8 0.00008 0.00006 0.00033
Yb9 0.00124 0.00049 0.00021
Yb10 -0.00021 0.00132 -0.00111
Yb11 -0.00027 0.00029 -0.00041
Yb12 -0.00056 0.00066 -0.00036
Yb13 -0.00196 -0.01411 -0.00327
Yb14 -0.00141 0.00137 0.00121
Yb15 0.00085 -0.00056 -0.00001
Yb16 0.00258 -0.00284 0.00014
Sm1 -0.00114 0.00104 0.00073
Sm2 0.00019 -0.00180 0.00091
Sm3 -0.00085 -0.00090 0.00027
Sm4 -0.00104 -0.00012 -0.00211
Sm5 0.00087 0.00274 -0.00085
Sm6 0.00105 -0.00220 0.00116
Sm7 -0.00139 -0.00112 -0.00230
Sm8 -0.00011 -0.00167 0.00122

Yb5 moved by 0.00121 0.00362 0.01451
Eu1 0.00002 0.00125 0.00036
Eu2 -0.00016 -0.00071 0.00001
Eu3 0.00127 0.00025 -0.00044
Eu4 0.00023 -0.00013 0.00034
Eu5 -0.00039 0.00080 -0.00059
Eu6 0.00034 -0.00013 -0.00037
Eu7 0.00081 -0.00115 0.00038
Eu8 -0.00003 0.00015 0.00019
Eu9 0.00034 0.00068 -0.00075
Eu10 -0.00066 -0.00042 0.00002
Eu11 -0.00034 -0.00042 0.00008
Eu12 0.00025 -0.00029 -0.00090
Eu13 -0.00004 -0.00026 -0.00016
Eu14 0.00028 0.00030 -0.00035
Eu15 -0.00030 0.00005 0.00062
Eu16 -0.00103 -0.00058 -0.00007
Eu17 0.00341 0.00150 0.00947
Eu18 0.00046 0.00018 0.00021
Eu19 -0.00109 0.00057 -0.00034
Eu20 0.00058 0.00005 -0.00024
Eu21 0.00012 0.00100 0.00040
Eu22 0.00058 0.00074 -0.00038
Eu23 -0.00326 -0.00217 0.00272
Eu24 -0.00023 -0.00018 -0.00002
Eu25 0.00073 0.00125 -0.00080
Eu26 0.00067 0.00455 0.00154
Eu27 -0.00355 -0.00308 0.00373
Eu28 -0.00006 0.00006 0.00113
Eu29 -0.00011 -0.00044 0.00054
Eu30 -0.00065 -0.00023 -0.00008
Yb1 -0.00024 -0.00009 -0.00006
Yb2 -0.00023 -0.00159 0.00007
Yb3 -0.00045 -0.00147 0.00086
Yb4 0.00113 -0.00102 -0.00086
Yb5 -0.00242 -0.00968 -0.03672
Yb6 -0.00122 0.00029 0.00027
Yb7 0.00032 0.00052 0.00011
Yb8 0.00061 0.00096 0.00055
Yb9 -0.00004 0.00020 0.00057
Yb10 0.00014 0.00111 -0.00044
Yb11 -0.00057 -0.00015 -0.00061
Yb12 0.00001 0.00073 0.00009
Yb13 0.00048 0.00642 0.00212
Yb14 -0.00121 0.00073 0.00140
Yb15 0.00092 -0.00009 0.00036
Yb16 0.00194 -0.00133 0.00080
Sm1 -0.00126 0.00062 0.00014
Sm2 0.00008 -0.00139 0.00138
Sm3 -0.00084 -0.00066 0.00008
Sm4 -0.00083 0.00046 0.00007
Sm5 0.00121 0.00273 -0.00088
Sm6 0.00121 -0.00069 0.00113
Sm7 0.00294 0.00183 0.01225
Sm8 -0.00006 -0.00164 0.00103

Yb5 moved by -0.00121 -0.00362 -0.01451
Eu1 0.00051 0.00132 -0.00051
Eu2 -0.00046 -0.00037 -0.00097
Eu3 0.00110 0.00011 -0.00006
Eu4 0.00051 -0.00051 0.00011
Eu5 0.00036 0.00038 0.00008
Eu6 0.00130 -0.00062 -0.00018
Eu7 -0.00133 0.00031 -0.00022
Eu8 0.00011 0.00031 0.00035
Eu9 -0.00006 0.00051 -0.00038
Eu10 -0.00017 -0.00045 -0.00062
Eu11 -0.00042 -0.00041 0.00053
Eu12 0.00096 -0.00023 -0.00051
Eu13 -0.00062 -0.00017 0.00000
Eu14 -0.00030 0.00062 -0.00016
Eu15 0.00018 -0.00005 0.00066
Eu16 -0.00136 -0.00031 -0.00027
Eu17 -0.00311 -0.00147 -0.01116
Eu18 -0.00065 0.00010 -0.00004
Eu19 -0.00063 0.00093 -0.00049
Eu20 0.00071 0.00062 -0.00045
Eu21 0.00064 0.00018 0.00011
Eu22 0.00047 0.00068 -0.00030
Eu23 0.00510 0.00253 -0.00466
Eu24 -0.00071 -0.00002 0.00006
Eu25 0.00046 0.00115 -0.00091
Eu26 -0.00026 -0.00418 -0.00075
Eu27 0.00373 0.00161 -0.00335
Eu28 0.00033 -0.00060 0.00068
Eu29 -0.00013 -0.00053 0.00065
Eu30 -0.00150 0.00011 0.00006
Yb1 0.00008 -0.00019 -0.00050
Yb2 -0.00047 -0.00178 0.00040
Yb3 -0.00042 -0.00124 0.00096
Yb4 -0.00112 0.00098 0.00069
Yb5 0.00191 0.00912 0.03650
Yb6 -0.00020 0.00064 -0.00021
Yb7 0.00090 0.00005 -0.00012
Yb8 0.00037 0.00064 -0.00047
Yb9 0.00124 0.00083 -0.00084
Yb10 0.00010 -0.00091 0.00062
Yb11 -0.00023 0.00022 -0.00050
Yb12 -0.00095 0.00050 -0.00041
Yb13 -0.00107 -0.00629 -0.00205
Yb14 -0.00161 0.00158 0.00077
Yb15 0.00084 -0.00053 0.00005
Yb16 -0.00171 -0.00006 -0.00095
Sm1 -0.00112 0.00062 0.00027
Sm2 0.00012 -0.00196 0.00083
Sm3 -0.00060 -0.00068 -0.00006
Sm4 -0.00026 -0.00156 -0.00094
Sm5 0.00163 0.00298 -0.00120
Sm6 0.00132 -0.00160 0.00125
Sm7 -0.00385 -0.00165 -0.01238
Sm8 0.00015 -0.00124 0.00098

Yb6 moved by 0.01500 0.00002 0.00006
Eu1 0.00023 0.00130 -0.00013
Eu2 -0.00027 -0.00056 -0.00045
Eu3 0.00120 0.00022 -0.00057
Eu4 0.00052 -0.00018 0.00011
Eu5 0.00011 0.00036 -0.00035
Eu6 0.00068 -0.00053 -0.00016
Eu7 0.00005 0.00081 0.00024
Eu8 -0.00038 0.00028 0.00015
Eu9 0.00003 0.00039 -0.00033
Eu10 -0.00087 -0.00035 -0.00059
Eu11 0.00466 0.00222 -0.00398
Eu12 0.00103 -0.00057 -0.00004
Eu13 0.00722 -0.00341 0.00078
Eu14 0.00001 0.00091 -0.00052
Eu15 -0.00001 0.00006 0.00063
Eu16 -0.00131 -0.00052 -0.00012
Eu17 0.00017 0.00011 -0.00020
Eu18 -0.00010 0.00031 0.00024
Eu19 -0.00109 0.00103 -0.00038
Eu20 0.00124 0.00025 -0.00020
Eu21 0.00039 0.00094 0.00021
Eu22 0.00058 0.00042 -0.00023
Eu23 0.00188 0.00061 0.00168
Eu24 0.00013 -0.00014 -0.00001
Eu25 0.00065 0.00128 -0.00086
Eu26 0.00024 0.00025 0.00046
Eu27 0.00048 -0.00015 -0.00017
Eu28 0.00040 -0.00024 0.00036
Eu29 0.00006 -0.00062 0.00079
Eu30 -0.00121 -0.00033 0.00021
Yb1 -0.00001 -0.00004 0.00014
Yb2 -0.00041 -0.00176 0.00039
Yb3 -0.00061 -0.00139 0.00082
Yb4 -0.00006 -0.00009 -0.00004
Yb5 -0.00063 -0.00120 -0.00035
Yb6 -0.03646 0.00204 -0.00067
Yb7 -0.00095 -0.00068 -0.00058
Yb8 0.00048 0.00041 0.00035
Yb9 0.00078 0.00061 -0.00018
Yb10 0.00020 0.00016 0.00006
Yb11 -0.00038 -0.00003 -0.00073
Yb12 0.00178 0.00155 0.00443
Yb13 0.01100 -0.00555 0.00213
Yb14 -0.00154 0.00155 0.00082
Yb15 0.00148 -0.00050 0.00018
Yb16 0.00050 -0.00078 0.00001
Sm1 0.00045 -0.00056 -0.00074
Sm2 0.00000 -0.00216 0.00150
Sm3 -0.00071 -0.00058 -0.00022
Sm4 -0.00102 -0.00052 -0.00093
Sm5 0.00154 0.00293 -0.00084
Sm6 0.00205 0.00034 0.00187
Sm7 0.00582 0.00375 -0.00487
Sm8 -0.00022 -0.00165 0.00085

Yb6 moved by -0.01500 -0.00002 -0.00006
Eu1 0.00031 0.00126 -0.00002
Eu2 -0.00034 -0.00053 -0.00051
Eu3 0.00117 0.00015 0.00005
Eu4 0.00021 -0.00046 0.00033
Eu5 -0.00015 0.00083 -0.00017
Eu6 0.00097 -0.00022 -0.00037
Eu7 -0.00049 -0.00163 -0.00004
Eu8 0.00046 0.00018 0.00039
Eu9 0.00025 0.00080 -0.00081
Eu10 0.00003 -0.00052 -0.00001
Eu11 -0.00535 -0.00302 0.00449
Eu12 0.00019 0.00007 -0.00138
Eu13 -0.00768 0.00286 -0.00093
Eu14 -0.00002 0.00001 0.00000
Eu15 -0.00010 -0.00007 0.00066
Eu16 -0.00108 -0.00036 -0.00023
Eu17 0.00023 -0.00003 -0.00118
Eu18 -0.00009 -0.00003 -0.00006
Eu19 -0.00063 0.00046 -0.00046
Eu20 0.00005 0.00039 -0.00045
Eu21 0.00036 0.00024 0.00029
Eu22 0.00046 0.00099 -0.00043
Eu23 -0.00003 -0.00025 -0.00360
Eu24 -0.00107 -0.00006 0.00005
Eu25 0.00053 0.00113 -0.00086
Eu26 0.00017 0.00016 0.00032
Eu27 -0.00027 -0.00130 0.00055
Eu28 -0.00012 -0.00030 0.00144
Eu29 -0.00030 -0.00036 0.00040
Eu30 -0.00094 0.00021 -0.00023
Yb1 -0.00015 -0.00024 -0.00069
Yb2 -0.00029 -0.00161 0.00008
Yb3 -0.00026 -0.00132 0.00100
Yb4 0.00005 0.00007 -0.00009
Yb5 0.00003 0.00065 0.00019
Yb6 0.03510 -0.00115 0.00074
Yb7 0.00225 0.00128 0.00059
Yb8 0.00060 0.00112 -0.00037
Yb9 0.00044 0.00043 -0.00008
Yb10 0.00003 0.00005 0.00011
Yb11 -0.00043 0.00009 -0.00039
Yb12 -0.00275 -0.00033 -0.00475
Yb13 -0.01190 0.00581 -0.00211
Yb14 -0.00128 0.00075 0.00135
Yb15 0.00027 -0.00012 0.00023
Yb16 -0.00032 -0.00059 -0.00016
Sm1 -0.00284 0.00185 0.00120
Sm2 0.00020 -0.00118 0.00070
Sm3 -0.00071 -0.00076 0.00025
Sm4 -0.00008 -0.00059 0.00010
Sm5 0.00131 0.00279 -0.00126
Sm6 0.00047 -0.00267 0.00049
Sm7 -0.00696 -0.00369 0.00447
Sm8 0.00031 -0.00124 0.00117

Yb6 moved by 0.00424 0.01439 0.00001
Eu1 0.00022 0.00132 -0.00018
Eu2 -0.00024 -0.00054 -0.00049
Eu3 0.00124 0.00040 -0.00027
Eu4 0.00047 -0.00023 0.00020
Eu5 -0.00001 0.00044 -0.00030
Eu6 0.00068 -0.00045 -0.00002
Eu7 0.00151 0.00970 0.00259
Eu8 -0.00009 -0.00010 0.00016
Eu9 -0.00001 0.00049 -0.00050
Eu10 -0.00021 -0.00048 -0.00015
Eu11 0.00371 0.00201 -0.00317
Eu12 0.00051 0.00121 -0.00134
Eu13 -0.00202 0.00047 -0.00015
Eu14 0.00021 0.00065 -0.00034
Eu15 -0.00012 0.00021 0.00069
Eu16 -0.00138 -0.00057 -0.00035
Eu17 0.00025 -0.00001 -0.00044
Eu18 0.00000 0.00030 0.00010
Eu19 -0.00067 0.00014 -0.00049
Eu20 0.00054 0.00167 -0.00127
Eu21 0.00049 0.00080 0.00010
Eu22 0.00007 -0.00008 -0.00015
Eu23 0.00156 0.00073 0.00077
Eu24 -0.00016 0.00033 0.00004
Eu25 0.00074 0.00187 -0.00083
Eu26 0.00065 0.00086 0.00032
Eu27 0.00071 -0.00045 0.00008
Eu28 0.00002 -0.00039 0.00075
Eu29 -0.00012 -0.00029 0.00055
Eu30 -0.00123 -0.00019 0.00020
Yb1 0.00001 -0.00014 -0.00004
Yb2 -0.00037 -0.00172 0.00023
Yb3 -0.00052 -0.00144 0.00097
Yb4 -0.00008 -0.00025 -0.00008
Yb5 -0.00105 -0.00013 -0.00037
Yb6 -0.00923 -0.03506 -0.00118
Yb7 -0.00051 0.00017 -0.00053
Yb8 0.00070 0.00055 -0.00004
Yb9 0.00067 0.00057 -0.00016
Yb10 -0.00008 -0.00025 0.00024
Yb11 -0.00041 0.00018 -0.00073
Yb12 0.00093 0.00149 0.00279
Yb13 -0.00276 0.00173 -0.00051
Yb14 -0.00148 0.00146 0.00081
Yb15 0.00088 -0.00009 0.00028
Yb16 0.00022 -0.00082 -0.00019
Sm1 -0.00146 0.00108 0.00092
Sm2 -0.00013 -0.00190 0.00131
Sm3 -0.00060 -0.00083 0.00020
Sm4 -0.00069 -0.00052 -0.00026
Sm5 0.00129 0.00245 -0.00130
Sm6 0.00268 0.01106 0.00416
Sm7 0.00451 0.00316 -0.00424
Sm8 0.00000 -0.00059 0.00160

Yb6 moved by -0.00424 -0.01439 -0.00001
Eu1 0.00031 0.00124 0.00002
Eu2 -0.00038 -0.00054 -0.00046
Eu3 0.00113 -0.00004 -0.00024
Eu4 0.00027 -0.00041 0.00023
Eu5 -0.00002 0.00075 -0.00021
Eu6 0.00096 -0.00030 -0.00051
Eu7 -0.00200 -0.01083 -0.00249
Eu8 0.00017 0.00057 0.00037
Eu9 0.00029 0.00070 -0.00062
Eu10 -0.00062 -0.00039 -0.00044
Eu11 -0.00443 -0.00286 0.00374
Eu12 0.00072 -0.00179 -0.00003
Eu13 0.00134 -0.00089 -0.00002
Eu14 -0.00024 0.00028 -0.00019
Eu15 0.00001 -0.00023 0.00058
Eu16 -0.00099 -0.00032 0.00002
Eu17 0.00015 0.00010 -0.00092
Eu18 -0.00018 -0.00004 0.00008
Eu19 -0.00103 0.00133 -0.00034
Eu20 0.00072 -0.00096 0.00054
Eu21 0.00029 0.00037 0.00039
Eu22 0.00095 0.00147 -0.00051
Eu23 0.00027 -0.00037 -0.00268
Eu24 -0.00077 -0.00052 0.00001
Eu25 0.00044 0.00053 -0.00088
Eu26 -0.00024 -0.00045 0.00047
Eu27 -0.00050 -0.00099 0.00030
Eu28 0.00026 -0.00015 0.00104
Eu29 -0.00012 -0.00068 0.00064
Eu30 -0.00092 0.00007 -0.00022
Yb1 -0.00018 -0.00015 -0.00053
Yb2 -0.00034 -0.00166 0.00025
Yb3 -0.00036 -0.00128 0.00084
Yb4 0.00007 0.00024 -0.00004
Yb5 0.00049 -0.00041 0.00021
Yb6 0.00782 0.03600 0.00123
Yb7 0.00177 0.00042 0.00054
Yb8 0.00034 0.00098 0.00003
Yb9 0.00055 0.00047 -0.00009
Yb10 0.00033 0.00047 -0.00008
Yb11 -0.00038 -0.00013 -0.00039
Yb12 -0.00190 -0.00028 -0.00315
Yb13 0.00220 -0.00169 0.00060
Yb14 -0.00135 0.00084 0.00136
Yb15 0.00088 -0.00053 0.00013
Yb16 -0.00003 -0.00054 0.00002
Sm1 -0.00092 0.00015 -0.00050
Sm2 0.00032 -0.00146 0.00091
Sm3 -0.00084 -0.00051 -0.00018
Sm4 -0.00040 -0.00060 -0.00060
Sm5 0.00155 0.00326 -0.00078
Sm6 -0.00010 -0.01294 -0.00168
Sm7 -0.00564 -0.00304 0.00381
Sm8 0.00009 -0.00228 0.00042

Yb6 moved by 0.00121 0.00362 0.01451
Eu1 0.00014 0.00127 -0.00025
Eu2 -0.00001 -0.00062 -0.00042
Eu3 0.00105 0.00055 0.00000
Eu4 0.00047 -0.00027 0.00029
Eu5 -0.00043 0.00050 -0.00024
Eu6 0.00110 -0.00015 -0.00138
Eu7 0.00048 0.00455 0.00155
Eu8 0.00005 0.00018 0.00041
Eu9 0.00036 0.00040 -0.00065
Eu10 -0.00085 -0.00030 -0.00063
Eu11 -0.00346 -0.00211 0.00301
Eu12 0.00087 -0.00061 0.00040
Eu13 0.00022 -0.00050 0.00027
Eu14 -0.00017 0.00043 -0.00022
Eu15 -0.00013 0.00012 0.00061
Eu16 -0.00119 -0.00064 -0.00015
Eu17 0.00068 0.00009 -0.00067
Eu18 -0.00001 0.00011 0.00000
Eu19 -0.00087 0.00074 -0.00045
Eu20 0.00086 -0.00034 0.00078
Eu21 0.00042 0.00051 0.00023
Eu22 0.00049 0.00069 -0.00024
Eu23 0.00371 0.00160 0.00776
Eu24 -0.00023 0.00023 0.00041
Eu25 0.00070 0.00160 -0.00094
Eu26 0.00035 0.00053 0.00013
Eu27 -0.00013 -0.00067 0.00027
Eu28 -0.00035 -0.00034 0.00114
Eu29 -0.00005 -0.00053 0.00059
Eu30 -0.00113 -0.00002 0.00003
Yb1 0.00026 -0.00006 -0.00016
Yb2 -0.00040 -0.00164 0.00001
Yb3 -0.00052 -0.00156 0.00095
Yb4 0.00003 -0.00005 -0.00014
Yb5 -0.00076 -0.00047 0.00017
Yb6 -0.00377 -0.00953 -0.03744
Yb7 -0.00046 -0.00026 0.00055
Yb8 0.00058 0.00080 -0.00019
Yb9 0.00062 0.00043 -0.00014
Yb10 -0.00005 -0.00009 0.00024
Yb11 -0.00046 0.00003 -0.00041
Yb12 0.00463 0.00308 0.01386
Yb13 0.00132 -0.00065 0.00059
Yb14 -0.00145 0.00074 0.00123
Yb15 0.00046 -0.00005 0.00022
Yb16 0.00027 -0.00084 -0.00006
Sm1 -0.00168 0.00205 0.00226
Sm2 0.00061 -0.00151 0.00093
Sm3 -0.00086 -0.00058 0.00005
Sm4 -0.00108 -0.00016 -0.00086
Sm5 0.00141 0.00242 -0.00085
Sm6 0.00197 0.00358 0.00270
Sm7 -0.00390 -0.00226 0.00348
Sm8 0.00013 -0.00042 0.00136

Yb6 moved by -0.00121 -0.00362 -0.01451
Eu1 0.00040 0.00129 0.00009
Eu2 -0.00060 -0.00047 -0.00054
Eu3 0.00132 -0.00019 -0.00051
Eu4 0.00026 -0.00037 0.00015
Eu5 0.00039 0.00067 -0.00027
Eu6 0.00055 -0.00059 0.00083
Eu7 -0.00096 -0.00546 -0.00137
Eu8 0.00004 0.00028 0.00013
Eu9 -0.00007 0.00080 -0.00049
Eu10 0.00001 -0.00058 0.00002
Eu11 0.00274 0.00129 -0.00240
Eu12 0.00035 0.00007 -0.00181
Eu13 -0.00091 0.00009 -0.00043
Eu14 0.00014 0.00049 -0.00030
Eu15 0.00001 -0.00012 0.00067
Eu16 -0.00120 -0.00024 -0.00019
Eu17 -0.00028 -0.00002 -0.00070
Eu18 -0.00017 0.00017 0.00018
Eu19 -0.00084 0.00076 -0.00038
Eu20 0.00041 0.00101 -0.00147
Eu21 0.00034 0.00069 0.00025
Eu22 0.00055 0.00072 -0.00043
Eu23 -0.00200 -0.00129 -0.00998
Eu24 -0.00069 -0.00047 -0.00041
Eu25 0.00048 0.00080 -0.00078
Eu26 0.00006 -0.00010 0.00066
Eu27 0.00035 -0.00077 0.00012
Eu28 0.00063 -0.00020 0.00066
Eu29 -0.00018 -0.00043 0.00061
Eu30 -0.00101 -0.00009 -0.00005
Yb1 -0.00043 -0.00022 -0.00040
Yb2 -0.00031 -0.00174 0.00048
Yb3 -0.00035 -0.00117 0.00086
Yb4 -0.00004 0.00005 0.00002
Yb5 0.00023 -0.00005 -0.00032
Yb6 0.00229 0.01041 0.03737
Yb7 0.00169 0.00083 -0.00055
Yb8 0.00045 0.00073 0.00018
Yb9 0.00061 0.00061 -0.00011
Yb10 0.00029 0.00030 -0.00008
Yb11 -0.00034 0.00003 -0.00071
Yb12 -0.00539 -0.00179 -0.01378
Yb13 -0.00187 0.00069 -0.00049
Yb14 -0.00138 0.00156 0.00094
Yb15 0.00130 -0.00058 0.00019
Yb16 -0.00008 -0.00054 -0.00010
Sm1 -0.00079 -0.00070 -0.00173
Sm2 -0.00041 -0.00184 0.00129
Sm3 -0.00057 -0.00076 -0.00002
Sm4 0.00000 -0.00095 0.00001
Sm5 0.00143 0.00329 -0.00125
Sm6 0.00057 -0.00583 -0.00035
Sm7 0.00285 0.00239 -0.00401
Sm8 -0.00005 -0.00245 0.00066

Yb7 moved by 0.01500 0.00002 0.00006
Eu1 0.00024 0.00132 0.00027
Eu2 -0.00023 -0.00051 -0.00016
Eu3 0.00139 0.00017 -0.00038
Eu4 0.00016 -0.00050 0.00019
Eu5 -0.00013 0.00060 -0.00039
Eu6 0.00070 -0.00050 -0.00021
Eu7 -0.00021 0.00004 0.00022
Eu8 -0.00004 -0.00026 0.00030
Eu9 0.00006 0.00084 -0.00068
Eu10 0.00019 -0.00065 -0.00024
Eu11 0.00104 0.00031 0.00396
Eu12 0.00041 -0.00058 -0.00069
Eu13 -0.00015 0.00111 0.00005
Eu14 0.00641 0.00397 -0.00583
Eu15 0.00023 0.00018 0.00039
Eu16 -0.00112 -0.00030 -0.00015
Eu17 0.00031 0.00005 -0.00076
Eu18 -0.00021 -0.00001 0.00018
Eu19 -0.00096 0.00134 -0.00068
Eu20 0.00032 0.00039 -0.00050
Eu21 0.00042 0.00032 0.00016
Eu22 0.00078 0.00018 0.00021
Eu23 0.00094 0.00030 -0.00070
Eu24 -0.00064 -0.00036 0.00000
Eu25 0.00068 0.00243 -0.00067
Eu26 0.00030 -0.00008 0.00069
Eu27 -0.00003 -0.00058 0.00036
Eu28 -0.00028 -0.00010 0.00047
Eu29 -0.00030 -0.00070 0.00089
Eu30 -0.00104 0.00006 0.00021
Yb1 0.00214 0.00049 0.00375
Yb2 -0.00047 -0.00179 -0.00001
Yb3 -0.00021 -0.00056 0.00171
Yb4 -0.00005 -0.00007 0.00001
Yb5 0.00012 -0.00049 -0.00034
Yb6 -0.00236 -0.00027 -0.00077
Yb7 -0.03417 -0.00070 0.00035
Yb8 0.00925 -0.00333 0.00110
Yb9 0.00065 0.00048 -0.00012
Yb10 -0.00002 -0.00008 0.00013
Yb11 -0.00041 0.00008 -0.00067
Yb12 0.00682 0.00440 -0.00578
Yb13 -0.00019 0.00032 0.00026
Yb14 -0.00144 0.00121 0.00105
Yb15 0.00014 -0.00140 -0.00037
Yb16 -0.00006 0.00021 0.00128
Sm1 -0.00085 0.00064 0.00022
Sm2 0.00010 -0.00180 0.00141
Sm3 -0.00086 -0.00099 -0.00001
Sm4 -0.00042 -0.00052 -0.00082
Sm5 0.00147 0.00287 -0.00105
Sm6 0.01082 -0.00604 0.00211
Sm7 -0.00033 0.00055 -0.00052
Sm8 0.00090 -0.00172 0.00051

Yb7 moved by -0.01500 -0.00002 -0.00006
Eu1 0.00030 0.00124 -0.00042
Eu2 -0.00039 -0.00058 -0.00080
Eu3 0.00099 0.00019 -0.00014
Eu4 0.00057 -0.00015 0.00024
Eu5 0.00009 0.00056 -0.00011
Eu6 0.00095 -0.00025 -0.00033
Eu7 -0.00026 -0.00091 -0.00004
Eu8 0.00013 0.00071 0.00025
Eu9 0.00022 0.00034 -0.00046
Eu10 -0.00103 -0.00021 -0.00037
Eu11 -0.00177 -0.00112 -0.00335
Eu12 0.00081 0.00007 -0.00072
Eu13 -0.00047 -0.00150 -0.00019
Eu14 -0.00636 -0.00298 0.00520
Eu15 -0.00035 -0.00018 0.00090
Eu16 -0.00126 -0.00059 -0.00020
Eu17 0.00008 0.00003 -0.00062
Eu18 0.00002 0.00028 0.00000
Eu19 -0.00074 0.00015 -0.00015
Eu20 0.00097 0.00027 -0.00017
Eu21 0.00035 0.00084 0.00035
Eu22 0.00027 0.00120 -0.00087
Eu23 0.00085 0.00006 -0.00123
Eu24 -0.00028 0.00015 0.00004
Eu25 0.00049 -0.00007 -0.00107
Eu26 0.00010 0.00050 0.00009
Eu27 0.00024 -0.00085 0.00003
Eu28 0.00054 -0.00044 0.00132
Eu29 0.00006 -0.00027 0.00031
Eu30 -0.00112 -0.00017 -0.00024
Yb1 -0.00232 -0.00079 -0.00431
Yb2 -0.00024 -0.00159 0.00048
Yb3 -0.00068 -0.00213 0.00014
Yb4 0.00004 0.00006 -0.00014
Yb5 -0.00063 -0.00002 0.00020
Yb6 0.00083 0.00117 0.00082
Yb7 0.03542 0.00127 -0.00041
Yb8 -0.00793 0.00471 -0.00109
Yb9 0.00057 0.00056 -0.00014
Yb10 0.00025 0.00028 0.00004
Yb11 -0.00039 -0.00003 -0.00045
Yb12 -0.00788 -0.00326 0.00560
Yb13 -0.00044 -0.00025 -0.00017
Yb14 -0.00139 0.00109 0.00112
Yb15 0.00171 0.00081 0.00080
Yb16 0.00027 -0.00159 -0.00145
Sm1 -0.00151 0.00061 0.00018
Sm2 0.00009 -0.00155 0.00081
Sm3 -0.00058 -0.00035 0.00004
Sm4 -0.00067 -0.00058 -0.00003
Sm5 0.00137 0.00284 -0.00105
Sm6 -0.00855 0.00393 0.00023
Sm7 -0.00073 -0.00040 -0.00002
Sm8 -0.00081 -0.00116 0.00152

Yb7 moved by 0.00424 0.01439 0.00001
Eu1 0.00022 0.00136 0.00034
Eu2 -0.00024 -0.00055 -0.00026
Eu3 0.00129 0.00013 -0.00025
Eu4 0.00018 -0.00077 -0.00005
Eu5 -0.00006 0.00049 -0.00020
Eu6 0.00070 -0.00034 -0.00020
Eu7 0.00001 0.00025 0.00015
Eu8 -0.00036 -0.00073 0.00031
Eu9 0.00028 0.00121 -0.00061
Eu10 -0.00047 0.00051 -0.00038
Eu11 0.00048 0.00005 0.00274
Eu12 -0.00006 -0.00123 -0.00066
Eu13 0.00100 0.01232 0.00307
Eu14 0.00517 0.00356 -0.00454
Eu15 0.00000 0.00024 0.00066
Eu16 -0.00096 -0.00012 -0.00016
Eu17 0.00028 0.00006 -0.00082
Eu18 -0.00018 -0.00004 0.00003
Eu19 -0.00045 0.00111 -0.00046
Eu20 0.00068 0.00036 -0.00044
Eu21 0.00029 0.00028 0.00035
Eu22 0.00042 0.00215 -0.00108
Eu23 0.00105 0.00022 -0.00075
Eu24 -0.00076 -0.00046 -0.00021
Eu25 0.00158 0.01442 0.00250
Eu26 0.00012 0.00009 0.00045
Eu27 0.00039 -0.00125 0.00016
Eu28 0.00008 -0.00033 0.00098
Eu29 -0.00031 -0.00059 0.00086
Eu30 -0.00110 -0.00006 0.00018
Yb1 0.00100 0.00050 0.00262
Yb2 -0.00050 -0.00165 0.00022
Yb3 0.00030 -0.00079 0.00055
Yb4 0.00000 -0.00003 -0.00022
Yb5 -0.00027 -0.00013 0.00006
Yb6 -0.00213 0.00039 -0.00070
Yb7 -0.01010 -0.03848 -0.00044
Yb8 -0.00094 0.00255 -0.00006
Yb9 0.00064 0.00068 -0.00003
Yb10 0.00034 -0.00018 0.00005
Yb11 -0.00045 0.00007 -0.00053
Yb12 0.00549 0.00422 -0.00477
Yb13 -0.00045 -0.00007 0.00001
Yb14 -0.00140 0.00153 0.00117
Yb15 0.00021 -0.00016 -0.00021
Yb16 0.00072 -0.00034 -0.00069
Sm1 -0.00154 0.00076 0.00013
Sm2 0.00021 -0.00162 0.00107
Sm3 -0.00088 -0.00076 -0.00013
Sm4 -0.00071 -0.00069 -0.00041
Sm5 0.00170 0.00292 -0.00121
Sm6 -0.00028 0.00022 0.00112
Sm7 0.00002 0.00025 -0.00060
Sm8 -0.00043 -0.00154 0.00127

Yb7 moved by -0.00424 -0.01439 -0.00001
Eu1 0.00032 0.00120 -0.00049
Eu2 -0.00039 -0.00053 -0.00070
Eu3 0.00108 0.00023 -0.00026
Eu4 0.00055 0.00012 0.00048
Eu5 0.00003 0.00069 -0.00030
Eu6 0.00093 -0.00040 -0.00033
Eu7 -0.00049 -0.00111 0.00004
Eu8 0.00042 0.00117 0.00023
Eu9 0.00000 -0.00001 -0.00052
Eu10 -0.00034 -0.00144 -0.00020
Eu11 -0.00123 -0.00088 -0.00210
Eu12 0.00130 0.00073 -0.00075
Eu13 -0.00166 -0.01305 -0.00333
Eu14 -0.00515 -0.00264 0.00396
Eu15 -0.00011 -0.00025 0.00061
Eu16 -0.00141 -0.00077 -0.00018
Eu17 0.00012 0.00002 -0.00055
Eu18 -0.00001 0.00032 0.00014
Eu19 -0.00127 0.00038 -0.00038
Eu20 0.00059 0.00031 -0.00025
Eu21 0.00047 0.00090 0.00015
Eu22 0.00061 -0.00071 0.00038
Eu23 0.00075 0.00014 -0.00117
Eu24 -0.00017 0.00026 0.00025
Eu25 -0.00038 -0.01168 -0.00412
Eu26 0.00029 0.00032 0.00035
Eu27 -0.00019 -0.00017 0.00023
Eu28 0.00020 -0.00021 0.00081
Eu29 0.00008 -0.00037 0.00033
Eu30 -0.00104 -0.00005 -0.00020
Yb1 -0.00118 -0.00080 -0.00322
Yb2 -0.00021 -0.00173 0.00024
Yb3 -0.00117 -0.00191 0.00128
Yb4 -0.00002 0.00001 0.00009
Yb5 -0.00024 -0.00038 -0.00018
Yb6 0.00065 0.00050 0.00075
Yb7 0.01135 0.03905 0.00043
Yb8 0.00197 -0.00100 0.00004
Yb9 0.00058 0.00036 -0.00022
Yb10 -0.00009 0.00037 0.00012
Yb11 -0.00035 -0.00001 -0.00059
Yb12 -0.00653 -0.00301 0.00453
Yb13 -0.00016 0.00014 0.00008
Yb14 -0.00143 0.00078 0.00100
Yb15 0.00160 -0.00044 0.00063
Yb16 -0.00052 -0.00104 0.00052
Sm1 -0.00084 0.00049 0.00030
Sm2 -0.00002 -0.00173 0.00116
Sm3 -0.00056 -0.00058 0.00014
Sm4 -0.00038 -0.00042 -0.00044
Sm5 0.00114 0.00279 -0.00088
Sm6 0.00282 -0.00252 0.00125
Sm7 -0.00105 -0.00009 0.00008
Sm8 0.00052 -0.00134 0.00074

Yb7 moved by 0.00121 0.00362 0.01451
Eu1 0.00055 0.00147 -0.00103
Eu2 0.00003 -0.00031 -0.00035
Eu3 0.00087 0.00011 -0.00009
Eu4 0.00028 -0.00076 -0.00011
Eu5 -0.00001 0.00072 -0.00024
Eu6 0.00077 -0.00034 -0.00028
Eu7 -0.00017 -0.00001 0.00000
Eu8 0.00001 0.00016 0.00037
Eu9 0.00024 0.00099 -0.00048
Eu10 -0.00032 -0.00056 0.00067
Eu11 0.00304 0.00149 0.01148
Eu12 0.00051 -0.00061 -0.00092
Eu13 0.00012 0.00573 0.00128
Eu14 -0.00389 -0.00139 0.00333
Eu15 0.00000 -0.00009 0.00063
Eu16 -0.00092 -0.00040 -0.00026
Eu17 0.00006 0.00004 -0.00057
Eu18 0.00009 -0.00016 0.00013
Eu19 -0.00085 0.00073 -0.00028
Eu20 0.00022 0.00053 -0.00077
Eu21 0.00043 0.00032 0.00032
Eu22 0.00070 0.00021 0.00054
Eu23 0.00122 0.00016 -0.00071
Eu24 -0.00049 -0.00031 -0.00016
Eu25 0.00113 0.00765 0.00051
Eu26 0.00021 0.00022 0.00046
Eu27 0.00008 -0.00092 0.00006
Eu28 -0.00042 -0.00015 0.00069
Eu29 0.00002 -0.00037 0.00050
Eu30 -0.00081 0.00020 -0.00039
Yb1 0.00412 0.00202 0.01415
Yb2 -0.00041 -0.00147 0.00039
Yb3 0.00046 -0.00226 0.00041
Yb4 -0.00023 -0.00017 -0.00008
Yb5 -0.00029 -0.00020 0.00007
Yb6 -0.00166 0.00007 0.00053
Yb7 -0.00192 -0.01007 -0.03836
Yb8 0.00100 0.00106 0.00123
Yb9 0.00063 0.00079 -0.00005
Yb10 0.00019 0.00006 -0.00006
Yb11 -0.00047 0.00013 -0.00058
Yb12 -0.00452 -0.00137 0.00416
Yb13 -0.00008 -0.00009 0.00001
Yb14 -0.00126 0.00148 0.00114
Yb15 0.00002 -0.00077 0.00081
Yb16 0.00130 -0.00155 -0.00098
Sm1 -0.00086 0.00048 0.00007
Sm2 0.00023 -0.00186 0.00114
Sm3 -0.00098 -0.00089 0.00015
Sm4 -0.00097 -0.00069 -0.00016
Sm5 0.00169 0.00298 -0.00082
Sm6 0.00215 -0.00095 0.00187
Sm7 -0.00066 0.00019 -0.00027
Sm8 -0.00038 -0.00128 0.00088

Yb7 moved by -0.00121 -0.00362 -0.01451
Eu1 -0.00002 0.00110 0.00085
Eu2 -0.00065 -0.00078 -0.00060
Eu3 0.00149 0.00025 -0.00043
Eu4 0.00044 0.00010 0.00053
Eu5 -0.00002 0.00046 -0.00027
Eu6 0.00087 -0.00040 -0.00025
Eu7 -0.00030 -0.00085 0.00018
Eu8 0.00008 0.00029 0.00017
Eu9 0.00005 0.00021 -0.00065
Eu10 -0.00050 -0.00034 -0.00125
Eu11 -0.00390 -0.00236 -0.01118
Eu12 0.00071 0.00009 -0.00050
Eu13 -0.00078 -0.00621 -0.00142
Eu14 0.00388 0.00234 -0.00385
Eu15 -0.00012 0.00008 0.00065
Eu16 -0.00146 -0.00049 -0.00008
Eu17 0.00033 0.00005 -0.00081
Eu18 -0.00028 0.00042 0.00004
Eu19 -0.00086 0.00076 -0.00055
Eu20 0.00108 0.00014 0.00009
Eu21 0.00034 0.00085 0.00018
Eu22 0.00034 0.00120 -0.00123
Eu23 0.00057 0.00019 -0.00121
Eu24 -0.00043 0.00013 0.00023
Eu25 0.00007 -0.00519 -0.00226
Eu26 0.00019 0.00020 0.00033
Eu27 0.00014 -0.00053 0.00033
Eu28 0.00069 -0.00040 0.00111
Eu29 -0.00026 -0.00060 0.00069
Eu30 -0.00134 -0.00031 0.00039
Yb1 -0.00414 -0.00226 -0.01429
Yb2 -0.00029 -0.00190 0.00008
Yb3 -0.00138 -0.00040 0.00147
Yb4 0.00022 0.00016 -0.00005
Yb5 -0.00022 -0.00031 -0.00021
Yb6 0.00019 0.00085 -0.00048
Yb7 0.00311 0.01063 0.03825
Yb8 0.00001 0.00049 -0.00125
Yb9 0.00059 0.00025 -0.00020
Yb10 0.00005 0.00014 0.00022
Yb11 -0.00032 -0.00007 -0.00054
Yb12 0.00354 0.00257 -0.00448
Yb13 -0.00052 0.00016 0.00008
Yb14 -0.00157 0.00082 0.00103
Yb15 0.00175 0.00015 -0.00039
Yb16 -0.00108 0.00015 0.00077
Sm1 -0.00153 0.00078 0.00036
Sm2 -0.00004 -0.00149 0.00109
Sm3 -0.00046 -0.00045 -0.00013
Sm4 -0.00012 -0.00043 -0.00068
Sm5 0.00115 0.00273 -0.00127
Sm6 0.00042 -0.00136 0.00050
Sm7 -0.00038 -0.00004 -0.00026
Sm8 0.00048 -0.00160 0.00114

Yb8 moved by 0.01500 0.00002 0.00006
Eu1 0.00049 0.00116 -0.00046
Eu2 -0.00043 -0.00078 -0.00057
Eu3 0.00134 0.00021 0.00004
Eu4 0.00041 -0.00032 0.00018
Eu5 -0.00015 0.00045 -0.00037
Eu6 0.00069 -0.00017 -0.00002
Eu7 0.00023 -0.00073 -0.00005
Eu8 0.00002 0.00045 0.00031
Eu9 0.00004 0.00038 -0.00063
Eu10 0.00494 0.00295 -0.00536
Eu11 -0.00094 -0.00039 -0.00009
Eu12 0.00054 0.00038 -0.00106
Eu13 0.00073 -0.00001 0.00020
Eu14 0.00077 -0.00012 0.00009
Eu15 -0.00003 0.00003 0.00055
Eu16 -0.00119 -0.00049 0.00008
Eu17 0.00028 0.00000 -0.00097
Eu18 -0.00019 0.00023 0.00031
Eu19 -0.00105 0.00034 -0.00032
Eu20 0.00054 0.00011 -0.00018
Eu21 0.00026 0.00061 0.00028
Eu22 0.00067 0.00040 0.00002
Eu23 0.00102 0.00021 -0.00131
Eu24 -0.00060 -0.00014 0.00031
Eu25 0.00025 0.00144 -0.00076
Eu26 0.00028 0.00023 0.00043
Eu27 0.00032 0.00026 0.00048
Eu28 0.00109 0.00009 0.00475
Eu29 0.00001 -0.00030 0.00046
Eu30 -0.00111 -0.00007 0.00011
Yb1 0.00004 0.00054 0.00093
Yb2 -0.00036 -0.00166 0.00018
Yb3 0.00032 -0.00135 0.00090
Yb4 0.00012 -0.00010 -0.00015
Yb5 0.00054 -0.00003 -0.00007
Yb6 -0.00080 0.00067 0.00005
Yb7 0.00906 -0.00369 0.00079
Yb8 -0.03739 -0.00042 0.00098
Yb9 0.00042 0.00032 -0.00034
Yb10 0.00000 -0.00025 0.00005
Yb11 -0.00038 -0.00002 -0.00050
Yb12 -0.00033 0.00049 0.00016
Yb13 0.00737 0.00432 -0.00645
Yb14 -0.00126 0.00087 0.00133
Yb15 0.00181 0.00107 0.00018
Yb16 0.00189 -0.00041 0.00339
Sm1 -0.00238 0.00017 -0.00067
Sm2 -0.00023 -0.00099 0.00056
Sm3 -0.00074 -0.00054 -0.00020
Sm4 -0.00069 -0.00043 -0.00002
Sm5 0.00147 0.00249 -0.00093
Sm6 0.00124 -0.00067 0.00105
Sm7 0.01075 -0.00611 0.00114
Sm8 0.00008 -0.00070 0.00117

Yb8 moved by -0.01500 -0.00002 -0.00006
Eu1 0.00004 0.00138 0.00030
Eu2 -0.00018 -0.00030 -0.00038
Eu3 0.00103 0.00016 -0.00057
Eu4 0.00031 -0.00032 0.00026
Eu5 0.00012 0.00072 -0.00015
Eu6 0.00095 -0.00056 -0.00053
Eu7 -0.00070 -0.00014 0.00024
Eu8 0.00007 0.00001 0.00023
Eu9 0.00024 0.00082 -0.00050
Eu10 -0.00582 -0.00390 0.00486
Eu11 0.00019 -0.00045 0.00071
Eu12 0.00067 -0.00090 -0.00035
Eu13 -0.00147 -0.00049 -0.00039
Eu14 -0.00079 0.00102 -0.00060
Eu15 -0.00008 -0.00003 0.00072
Eu16 -0.00119 -0.00039 -0.00042
Eu17 0.00011 0.00009 -0.00040
Eu18 0.00001 0.00003 -0.00013
Eu19 -0.00066 0.00115 -0.00053
Eu20 0.00073 0.00055 -0.00050
Eu21 0.00050 0.00056 0.00023
Eu22 0.00036 0.00101 -0.00069
Eu23 0.00078 0.00015 -0.00061
Eu24 -0.00033 -0.00006 -0.00026
Eu25 0.00094 0.00096 -0.00096
Eu26 0.00012 0.00018 0.00036
Eu27 -0.00011 -0.00165 -0.00008
Eu28 -0.00084 -0.00065 -0.00296
Eu29 -0.00025 -0.00067 0.00074
Eu30 -0.00104 -0.00005 -0.00013
Yb1 -0.00022 -0.00082 -0.00148
Yb2 -0.00035 -0.00172 0.00029
Yb3 -0.00119 -0.00136 0.00093
Yb4 -0.00013 0.00009 0.00003
Yb5 -0.00103 -0.00050 -0.00009
Yb6 -0.00068 0.00027 0.00002
Yb7 -0.00812 0.00441 -0.00083
Yb8 0.03839 0.00199 -0.00096
Yb9 0.00080 0.00072 0.00008
Yb10 0.00022 0.00047 0.00012
Yb11 -0.00041 0.00007 -0.00062
Yb12 -0.00057 0.00073 -0.00049
Yb13 -0.00785 -0.00415 0.00638
Yb14 -0.00157 0.00143 0.00083
Yb15 -0.00007 -0.00175 0.00020
Yb16 -0.00168 -0.00095 -0.00355
Sm1 0.00009 0.00113 0.00112
Sm2 0.00042 -0.00238 0.00167
Sm3 -0.00070 -0.00080 0.00022
Sm4 -0.00040 -0.00067 -0.00082
Sm5 0.00137 0.00321 -0.00117
Sm6 0.00132 -0.00162 0.00133
Sm7 -0.01155 0.00608 -0.00162
Sm8 0.00002 -0.00217 0.00086

Yb8 moved by 0.00424 0.01439 0.00001
Eu1 0.00031 0.00111 -0.00037
Eu2 -0.00051 -0.00097 -0.00071
Eu3 0.00135 0.00019 -0.00005
Eu4 0.00039 0.00001 0.00023
Eu5 0.00005 0.00057 -0.00007
Eu6 0.00092 -0.00042 -0.00019
Eu7 -0.00038 -0.00033 0.00016
Eu8 0.00024 0.00096 0.00041
Eu9 0.00007 -0.00005 -0.00061
Eu10 0.00442 0.00254 -0.00443
Eu11 -0.00035 -0.00042 0.00026
Eu12 0.00110 0.00003 -0.00083
Eu13 0.00028 0.00064 0.00004
Eu14 -0.00006 0.00248 -0.00140
Eu15 -0.00013 0.00005 0.00047
Eu16 -0.00138 -0.00040 -0.00003
Eu17 0.00016 0.00018 -0.00047
Eu18 -0.00016 0.00001 0.00020
Eu19 -0.00138 -0.00035 -0.00032
Eu20 0.00044 0.00039 -0.00022
Eu21 0.00038 0.00046 0.00021
Eu22 0.00039 0.00068 -0.00037
Eu23 0.00085 0.00003 -0.00094
Eu24 -0.00033 -0.00005 0.00031
Eu25 0.00084 0.00051 -0.00105
Eu26 0.00010 0.00052 0.00061
Eu27 0.00118 0.01068 0.00240
Eu28 0.00074 -0.00016 0.00308
Eu29 -0.00027 -0.00029 0.00053
Eu30 -0.00118 -0.00015 -0.00002
Yb1 0.00076 0.00028 -0.00110
Yb2 -0.00035 -0.00166 0.00028
Yb3 -0.00033 -0.00116 0.00108
Yb4 -0.00010 0.00017 0.00003
Yb5 0.00001 0.00050 -0.00008
Yb6 -0.00108 0.00040 0.00013
Yb7 -0.00081 0.00204 0.00010
Yb8 -0.01130 -0.03842 0.00010
Yb9 0.00058 0.00009 -0.00060
Yb10 -0.00007 0.00001 0.00018
Yb11 -0.00042 -0.00009 -0.00063
Yb12 -0.00053 0.00035 -0.00011
Yb13 0.00584 0.00418 -0.00516
Yb14 -0.00168 0.00107 0.00111
Yb15 0.00268 0.01363 0.00366
Yb16 0.00092 0.00015 0.00241
Sm1 -0.00274 0.00056 -0.00079
Sm2 0.00038 -0.00324 0.00223
Sm3 -0.00021 -0.00049 -0.00009
Sm4 -0.00047 -0.00058 -0.00026
Sm5 0.00139 0.00298 -0.00133
Sm6 0.00183 -0.00091 0.00117
Sm7 -0.00303 0.00182 -0.00058
Sm8 0.00042 -0.00017 0.00140

Yb8 moved by -0.00424 -0.01439 -0.00001
Eu1 0.00021 0.00145 0.00021
Eu2 -0.00011 -0.00011 -0.00024
Eu3 0.00101 0.00016 -0.00046
Eu4 0.00035 -0.00067 0.00021
Eu5 -0.00008 0.00062 -0.00043
Eu6 0.00072 -0.00033 -0.00033
Eu7 -0.00009 -0.00053 0.00001
Eu8 -0.00016 -0.00051 0.00012
Eu9 0.00022 0.00126 -0.00052
Eu10 -0.00531 -0.00342 0.00389
Eu11 -0.00041 -0.00042 0.00035
Eu12 0.00012 -0.00056 -0.00058
Eu13 -0.00097 -0.00110 -0.00022
Eu14 0.00001 -0.00149 0.00081
Eu15 0.00001 -0.00007 0.00081
Eu16 -0.00100 -0.00049 -0.00031
Eu17 0.00023 -0.00009 -0.00089
Eu18 -0.00001 0.00025 -0.00001
Eu19 -0.00036 0.00182 -0.00051
Eu20 0.00084 0.00028 -0.00046
Eu21 0.00038 0.00073 0.00029
Eu22 0.00066 0.00073 -0.00031
Eu23 0.00095 0.00031 -0.00099
Eu24 -0.00059 -0.00014 -0.00027
Eu25 0.00035 0.00188 -0.00067
Eu26 0.00030 -0.00011 0.00018
Eu27 -0.00099 -0.01244 -0.00207
Eu28 -0.00047 -0.00040 -0.00132
Eu29 0.00003 -0.00068 0.00066
Eu30 -0.00095 0.00004 0.00001
Yb1 -0.00093 -0.00055 0.00053
Yb2 -0.00035 -0.00171 0.00019
Yb3 -0.00055 -0.00156 0.00073
Yb4 0.00008 -0.00018 -0.00016
Yb5 -0.00052 -0.00101 -0.00005
Yb6 -0.00037 0.00052 -0.00007
Yb7 0.00204 -0.00149 -0.00010
Yb8 0.01232 0.03982 -0.00009
Yb9 0.00064 0.00097 0.00036
Yb10 0.00031 0.00021 -0.00001
Yb11 -0.00038 0.00015 -0.00048
Yb12 -0.00041 0.00087 -0.00022
Yb13 -0.00636 -0.00410 0.00516
Yb14 -0.00114 0.00123 0.00106
Yb15 -0.00089 -0.01385 -0.00312
Yb16 -0.00072 -0.00151 -0.00255
Sm1 0.00041 0.00072 0.00123
Sm2 -0.00018 -0.00015 0.00000
Sm3 -0.00123 -0.00083 0.00011
Sm4 -0.00062 -0.00055 -0.00060
Sm5 0.00145 0.00273 -0.00076
Sm6 0.00069 -0.00137 0.00121
Sm7 0.00197 -0.00164 0.00005
Sm8 -0.00034 -0.00271 0.00060

Yb8 moved by 0.00121 0.00362 0.01451
Eu1 -0.00010 0.00121 0.00001
Eu2 -0.00040 -0.00085 -0.00087
Eu3 0.00162 0.00018 -0.00013
Eu4 0.00034 -0.00004 0.00023
Eu5 -0.00007 0.00065 -0.00002
Eu6 0.00067 -0.00041 -0.00050
Eu7 -0.00039 -0.00025 0.00019
Eu8 0.00017 0.00048 0.00031
Eu9 0.00009 0.00047 -0.00067
Eu10 -0.00409 -0.00254 0.00322
Eu11 -0.00080 -0.00036 -0.00001
Eu12 0.00048 -0.00030 -0.00064
Eu13 -0.00003 0.00004 0.00058
Eu14 0.00012 -0.00010 0.00131
Eu15 -0.00015 -0.00019 0.00072
Eu16 -0.00103 -0.00025 -0.00022
Eu17 -0.00011 0.00019 -0.00033
Eu18 0.00001 0.00011 -0.00020
Eu19 -0.00081 0.00055 -0.00039
Eu20 0.00072 0.00048 -0.00036
Eu21 0.00040 0.00055 0.00002
Eu22 0.00060 0.00056 -0.00042
Eu23 0.00064 0.00029 -0.00062
Eu24 -0.00009 0.00002 0.00016
Eu25 0.00069 0.00109 -0.00096
Eu26 0.00019 0.00044 0.00049
Eu27 0.00052 0.00422 0.00125
Eu28 0.00373 0.00113 0.01337
Eu29 -0.00016 -0.00054 0.00061
Eu30 -0.00107 -0.00030 0.00024
Yb1 0.00110 -0.00081 -0.00091
Yb2 -0.00038 -0.00168 0.00036
Yb3 -0.00051 -0.00122 0.00104
Yb4 -0.00005 0.00011 0.00008
Yb5 -0.00006 -0.00045 0.00048
Yb6 -0.00046 0.00031 -0.00013
Yb7 0.00140 0.00032 0.00127
Yb8 -0.00173 -0.00933 -0.03855
Yb9 0.00052 0.00014 -0.00061
Yb10 0.00011 0.00016 -0.00004
Yb11 -0.00025 0.00001 -0.00018
Yb12 -0.00034 0.00048 -0.00023
Yb13 -0.00451 -0.00216 0.00456
Yb14 -0.00122 0.00121 0.00107
Yb15 0.00146 0.00642 0.00242
Yb16 0.00302 0.00082 0.01145
Sm1 -0.00223 0.00053 0.00079
Sm2 -0.00010 -0.00033 0.00024
Sm3 -0.00106 -0.00062 0.00005
Sm4 -0.00017 -0.00066 -0.00113
Sm5 0.00137 0.00278 -0.00073
Sm6 0.00141 -0.00108 0.00119
Sm7 0.00062 -0.00057 0.00024
Sm8 0.00017 -0.00091 0.00089

Yb8 moved by -0.00121 -0.00362 -0.01451
Eu1 0.00062 0.00135 -0.00016
Eu2 -0.00022 -0.00024 -0.00009
Eu3 0.00075 0.00018 -0.00038
Eu4 0.00040 -0.00060 0.00022
Eu5 0.00004 0.00056 -0.00048
Eu6 0.00095 -0.00033 -0.00004
Eu7 -0.00008 -0.00061 -0.00001
Eu8 -0.00009 -0.00002 0.00023
Eu9 0.00020 0.00073 -0.00046
Eu10 0.00323 0.00164 -0.00381
Eu11 0.00004 -0.00049 0.00063
Eu12 0.00074 -0.00023 -0.00075
Eu13 -0.00064 -0.00047 -0.00075
Eu14 -0.00015 0.00104 -0.00184
Eu15 0.00004 0.00017 0.00056
Eu16 -0.00135 -0.00063 -0.00012
Eu17 0.00050 -0.00010 -0.00105
Eu18 -0.00018 0.00015 0.00036
Eu19 -0.00091 0.00094 -0.00044
Eu20 0.00056 0.00019 -0.00032
Eu21 0.00036 0.00064 0.00047
Eu22 0.00045 0.00084 -0.00024
Eu23 0.00118 0.00005 -0.00131
Eu24 -0.00084 -0.00021 -0.00012
Eu25 0.00049 0.00132 -0.00076
Eu26 0.00022 -0.00003 0.00031
Eu27 -0.00031 -0.00568 -0.00084
Eu28 -0.00334 -0.00165 -0.01126
Eu29 -0.00007 -0.00043 0.00059
Eu30 -0.00107 0.00018 -0.00026
Yb1 -0.00130 0.00056 0.00041
Yb2 -0.00032 -0.00169 0.00011
Yb3 -0.00037 -0.00150 0.00076
Yb4 0.00003 -0.00012 -0.00021
Yb5 -0.00038 -0.00012 -0.00069
Yb6 -0.00098 0.00061 0.00019
Yb7 -0.00016 0.00023 -0.00127
Yb8 0.00276 0.01082 0.03859
Yb9 0.00070 0.00092 0.00037
Yb10 0.00014 0.00005 0.00021
Yb11 -0.00055 0.00005 -0.00094
Yb12 -0.00061 0.00075 -0.00009
Yb13 0.00395 0.00225 -0.00448
Yb14 -0.00160 0.00108 0.00110
Yb15 0.00031 -0.00698 -0.00202
Yb16 -0.00295 -0.00223 -0.01201
Sm1 -0.00013 0.00073 -0.00034
Sm2 0.00031 -0.00303 0.00201
Sm3 -0.00037 -0.00072 -0.00003
Sm4 -0.00094 -0.00047 0.00030
Sm5 0.00148 0.00295 -0.00136
Sm6 0.00111 -0.00120 0.00118
Sm7 -0.00171 0.00075 -0.00078
Sm8 -0.00008 -0.00196 0.00111

Yb9 moved by 0.01500 0.00002 0.00006
Eu1 0.00022 0.00160 -0.00018
Eu2 -0.00037 -0.00033 -0.00061
Eu3 0.00124 0.00002 -0.00013
Eu4 0.00048 -0.00036 0.00011
Eu5 0.00060 0.00017 -0.00007
Eu6 0.00096 -0.00050 -0.00065
Eu7 0.00005 -0.00054 0.00035
Eu8 0.00497 0.00299 -0.00399
Eu9 0.00010 0.00056 -0.00041
Eu10 -0.00043 -0.00037 -0.00043
Eu11 -0.00084 0.00005 0.00035
Eu12 0.00073 -0.00042 -0.00115
Eu13 0.00073 -0.00094 -0.00062
Eu14 -0.00027 -0.00015 -0.00012
Eu15 0.00081 0.00011 0.00070
Eu16 -0.00136 -0.00045 0.00025
Eu17 0.00581 0.00346 -0.00570
Eu18 0.00079 0.00058 0.00294
Eu19 -0.00022 0.00104 -0.00068
Eu20 0.00054 0.00059 -0.00039
Eu21 0.00079 0.00021 0.00002
Eu22 0.00033 0.00098 -0.00033
Eu23 0.00140 0.00054 -0.00119
Eu24 0.00825 -0.00390 0.00128
Eu25 0.00059 0.00111 -0.00079
Eu26 0.01000 -0.00451 0.00232
Eu27 0.00111 -0.00024 0.00304
Eu28 0.00010 -0.00031 0.00095
Eu29 0.00017 0.00059 0.00076
Eu30 -0.00115 0.00018 -0.00009
Yb1 -0.00013 -0.00013 -0.00019
Yb2 -0.00030 -0.00175 0.00031
Yb3 -0.00050 -0.00131 0.00085
Yb4 -0.00039 -0.00002 0.00023
Yb5 -0.00051 -0.00082 -0.00053
Yb6 -0.00055 0.00048 0.00002
Yb7 0.00064 0.00031 0.00001
Yb8 0.00033 0.00079 -0.00009
Yb9 -0.03439 0.00069 0.00035
Yb10 -0.00006 0.00013 -0.00016
Yb11 -0.00006 0.00068 0.00031
Yb12 -0.00049 0.00064 -0.00011
Yb13 -0.00026 0.00029 0.00000
Yb14 -0.00138 0.00113 0.00124
Yb15 0.00085 -0.00025 0.00029
Yb16 0.00126 0.00046 0.00030
Sm1 -0.00112 0.00056 0.00008
Sm2 0.00008 -0.00174 0.00053
Sm3 -0.00068 -0.00097 -0.00007
Sm4 -0.00076 -0.00080 -0.00055
Sm5 0.00122 0.00251 -0.00115
Sm6 0.00141 -0.00150 0.00126
Sm7 -0.00058 0.00018 0.00034
Sm8 0.00004 -0.00131 0.00117

Yb9 moved by -0.01500 -0.00002 -0.00006
Eu1 0.00032 0.00095 0.00004
Eu2 -0.00024 -0.00075 -0.00035
Eu3 0.00112 0.00034 -0.00039
Eu4 0.00025 -0.00028 0.00033
Eu5 -0.00062 0.00099 -0.00042
Eu6 0.00068 -0.00023 0.00011
Eu7 -0.00051 -0.00033 -0.00017
Eu8 -0.00495 -0.00257 0.00463
Eu9 0.00019 0.00063 -0.00073
Eu10 -0.00040 -0.00051 -0.00015
Eu11 0.00008 -0.00089 0.00026
Eu12 0.00048 -0.00010 -0.00026
Eu13 -0.00139 0.00050 0.00047
Eu14 0.00025 0.00108 -0.00040
Eu15 -0.00101 -0.00014 0.00054
Eu16 -0.00100 -0.00042 -0.00059
Eu17 -0.00536 -0.00332 0.00420
Eu18 -0.00096 -0.00030 -0.00275
Eu19 -0.00149 0.00046 -0.00016
Eu20 0.00074 0.00009 -0.00029
Eu21 -0.00004 0.00097 0.00050
Eu22 0.00070 0.00044 -0.00034
Eu23 0.00041 -0.00019 -0.00075
Eu24 -0.00941 0.00381 -0.00128
Eu25 0.00060 0.00131 -0.00093
Eu26 -0.00936 0.00477 -0.00148
Eu27 -0.00092 -0.00121 -0.00265
Eu28 0.00017 -0.00023 0.00086
Eu29 -0.00040 -0.00153 0.00044
Eu30 -0.00100 -0.00030 0.00008
Yb1 -0.00004 -0.00015 -0.00037
Yb2 -0.00041 -0.00163 0.00016
Yb3 -0.00037 -0.00140 0.00097
Yb4 0.00035 0.00001 -0.00035
Yb5 0.00009 0.00037 0.00043
Yb6 -0.00090 0.00045 0.00004
Yb7 0.00057 0.00026 -0.00002
Yb8 0.00072 0.00074 0.00008
Yb9 0.03561 0.00036 -0.00064
Yb10 0.00028 0.00008 0.00032
Yb11 -0.00072 -0.00064 -0.00145
Yb12 -0.00045 0.00059 -0.00022
Yb13 -0.00034 -0.00022 0.00009
Yb14 -0.00145 0.00117 0.00093
Yb15 0.00091 -0.00037 0.00011
Yb16 -0.00109 -0.00186 -0.00047
Sm1 -0.00127 0.00070 0.00035
Sm2 0.00011 -0.00162 0.00170
Sm3 -0.00075 -0.00038 0.00009
Sm4 -0.00034 -0.00031 -0.00029
Sm5 0.00162 0.00320 -0.00094
Sm6 0.00114 -0.00079 0.00111
Sm7 -0.00047 -0.00004 -0.00088
Sm8 0.00005 -0.00157 0.00085

Yb9 moved by 0.00424 0.01439 0.00001
Eu1 0.00030 0.00125 -0.00003
Eu2 -0.00021 -0.00035 -0.00074
Eu3 0.00108 0.00020 -0.00012
Eu4 0.00037 -0.00033 0.00005
Eu5 0.00023 0.00157 -0.00037
Eu6 0.00090 -0.00055 -0.00044
Eu7 -0.00010 -0.00061 -0.00001
Eu8 0.00430 0.00274 -0.00331
Eu9 0.00008 0.00053 -0.00053
Eu10 -0.00052 -0.00038 -0.00030
Eu11 0.00005 -0.00123 0.00017
Eu12 0.00081 -0.00035 -0.00074
Eu13 -0.00026 0.00047 0.00015
Eu14 -0.00039 -0.00069 -0.00004
Eu15 0.00024 0.00068 0.00061
Eu16 -0.00120 -0.00037 -0.00026
Eu17 0.00515 0.00301 -0.00489
Eu18 0.00052 0.00050 0.00248
Eu19 -0.00071 0.00112 -0.00019
Eu20 0.00108 -0.00026 -0.00028
Eu21 0.00030 0.00069 0.00022
Eu22 0.00061 0.00089 -0.00030
Eu23 0.00111 0.00042 -0.00099
Eu24 -0.00217 0.00074 -0.00009
Eu25 0.00064 0.00116 -0.00080
Eu26 -0.00220 0.00141 0.00025
Eu27 0.00087 -0.00004 0.00201
Eu28 0.00009 -0.00033 0.00092
Eu29 0.00078 0.01031 0.00263
Eu30 -0.00093 0.00051 0.00003
Yb1 -0.00014 -0.00024 -0.00030
Yb2 -0.00047 -0.00167 0.00031
Yb3 -0.00040 -0.00131 0.00088
Yb4 -0.00015 0.00004 -0.00006
Yb5 -0.00148 -0.00005 -0.00050
Yb6 -0.00059 0.00049 -0.00007
Yb7 0.00058 0.00046 0.00023
Yb8 0.00028 0.00038 -0.00031
Yb9 -0.00910 -0.03174 0.00068
Yb10 0.00010 0.00004 0.00007
Yb11 0.00020 0.00034 -0.00136
Yb12 -0.00050 0.00065 -0.00011
Yb13 -0.00005 0.00077 0.00015
Yb14 -0.00146 0.00124 0.00114
Yb15 0.00094 -0.00017 0.00012
Yb16 0.00210 0.01113 0.00209
Sm1 -0.00115 0.00081 0.00019
Sm2 0.00022 -0.00159 0.00119
Sm3 -0.00093 -0.00118 -0.00018
Sm4 -0.00100 -0.00167 -0.00061
Sm5 0.00142 0.00327 -0.00082
Sm6 0.00103 -0.00114 0.00130
Sm7 -0.00053 0.00004 -0.00003
Sm8 0.00008 -0.00163 0.00085

Yb9 moved by -0.00424 -0.01439 -0.00001
Eu1 0.00024 0.00131 -0.00012
Eu2 -0.00042 -0.00073 -0.00022
Eu3 0.00129 0.00016 -0.00039
Eu4 0.00037 -0.00032 0.00040
Eu5 -0.00028 -0.00037 -0.00018
Eu6 0.00075 -0.00020 -0.00009
Eu7 -0.00037 -0.00027 0.00018
Eu8 -0.00428 -0.00229 0.00391
Eu9 0.00020 0.00067 -0.00061
Eu10 -0.00031 -0.00049 -0.00030
Eu11 -0.00079 0.00037 0.00045
Eu12 0.00040 -0.00017 -0.00065
Eu13 -0.00038 -0.00091 -0.00031
Eu14 0.00038 0.00162 -0.00050
Eu15 -0.00041 -0.00070 0.00066
Eu16 -0.00121 -0.00051 -0.00009
Eu17 -0.00470 -0.00294 0.00346
Eu18 -0.00070 -0.00020 -0.00229
Eu19 -0.00100 0.00033 -0.00061
Eu20 0.00019 0.00094 -0.00040
Eu21 0.00045 0.00051 0.00027
Eu22 0.00044 0.00053 -0.00036
Eu23 0.00070 -0.00008 -0.00094
Eu24 0.00128 -0.00097 0.00013
Eu25 0.00055 0.00124 -0.00092
Eu26 0.00259 -0.00098 0.00053
Eu27 -0.00068 -0.00141 -0.00165
Eu28 0.00018 -0.00020 0.00086
Eu29 -0.00102 -0.01158 -0.00152
Eu30 -0.00121 -0.00062 -0.00005
Yb1 -0.00002 -0.00004 -0.00026
Yb2 -0.00023 -0.00170 0.00016
Yb3 -0.00048 -0.00140 0.00094
Yb4 0.00013 -0.00006 -0.00007
Yb5 0.00102 -0.00042 0.00038
Yb6 -0.00085 0.00043 0.00014
Yb7 0.00064 0.00011 -0.00023
Yb8 0.00076 0.00114 0.00029
Yb9 0.01029 0.03269 -0.00093
Yb10 0.00014 0.00017 0.00010
Yb11 -0.00100 -0.00029 0.00023
Yb12 -0.00045 0.00058 -0.00022
Yb13 -0.00055 -0.00070 -0.00007
Yb14 -0.00137 0.00107 0.00103
Yb15 0.00082 -0.00046 0.00029
Yb16 -0.00187 -0.01211 -0.00216
Sm1 -0.00123 0.00045 0.00024
Sm2 -0.00003 -0.00176 0.00104
Sm3 -0.00049 -0.00015 0.00022
Sm4 -0.00011 0.00055 -0.00023
Sm5 0.00143 0.00244 -0.00128
Sm6 0.00150 -0.00115 0.00107
Sm7 -0.00051 0.00011 -0.00051
Sm8 0.00000 -0.00125 0.00115

Yb9 moved by 0.00121 0.00362 0.01451
Eu1 0.00006 0.00140 -0.00030
Eu2 -0.00038 -0.00057 -0.00045
Eu3 0.00125 0.00025 -0.00021
Eu4 0.00036 -0.00043 0.00022
Eu5 -0.00005 0.00013 0.00070
Eu6 0.00051 -0.00043 -0.00011
Eu7 -0.00008 -0.00044 -0.00009
Eu8 -0.00336 -0.00152 0.00321
Eu9 0.00037 0.00065 -0.00084
Eu10 -0.00060 -0.00023 -0.00006
Eu11 -0.00029 -0.00068 0.00024
Eu12 0.00035 -0.00040 -0.00054
Eu13 -0.00061 0.00082 0.00118
Eu14 -0.00006 0.00023 -0.00029
Eu15 0.00006 0.00017 0.00135
Eu16 -0.00077 -0.00035 -0.00022
Eu17 -0.00347 -0.00193 0.00258
Eu18 0.00246 0.00183 0.00963
Eu19 -0.00075 0.00119 -0.00023
Eu20 0.00077 0.00017 -0.00035
Eu21 0.00015 0.00069 0.00021
Eu22 0.00035 0.00064 -0.00021
Eu23 0.00074 0.00016 -0.00108
Eu24 0.00080 -0.00042 0.00008
Eu25 0.00052 0.00118 -0.00092
Eu26 0.00143 -0.00028 0.00077
Eu27 0.00333 0.00049 0.01011
Eu28 0.00022 -0.00025 0.00055
Eu29 0.00020 0.00423 0.00144
Eu30 -0.00103 -0.00004 -0.00002
Yb1 0.00000 -0.00031 -0.00004
Yb2 -0.00024 -0.00175 0.00028
Yb3 -0.00048 -0.00130 0.00079
Yb4 0.00019 -0.00007 -0.00012
Yb5 -0.00102 -0.00042 0.00062
Yb6 -0.00074 0.00045 0.00000
Yb7 0.00061 0.00043 0.00011
Yb8 0.00026 0.00024 -0.00046
Yb9 -0.00156 -0.00695 -0.03157
Yb10 -0.00002 0.00019 0.00000
Yb11 0.00046 -0.00064 -0.00099
Yb12 -0.00049 0.00064 -0.00011
Yb13 -0.00023 0.00030 -0.00007
Yb14 -0.00136 0.00122 0.00119
Yb15 0.00077 -0.00040 0.00028
Yb16 0.00104 0.00429 0.00158
Sm1 -0.00128 0.00060 0.00033
Sm2 -0.00019 -0.00157 0.00103
Sm3 -0.00085 -0.00118 -0.00026
Sm4 -0.00066 -0.00085 -0.00059
Sm5 0.00139 0.00333 -0.00079
Sm6 0.00144 -0.00113 0.00120
Sm7 0.00002 0.00025 0.00009
Sm8 0.00026 -0.00170 0.00115

Yb9 moved by -0.00121 -0.00362 -0.01451
Eu1 0.00048 0.00115 0.00015
Eu2 -0.00024 -0.00051 -0.00050
Eu3 0.00112 0.00011 -0.00031
Eu4 0.00036 -0.00022 0.00022
Eu5 0.00002 0.00106 -0.00122
Eu6 0.00113 -0.00031 -0.00042
Eu7 -0.00039 -0.00042 0.00027
Eu8 0.00342 0.00196 -0.00267
Eu9 -0.00007 0.00055 -0.00030
Eu10 -0.00023 -0.00065 -0.00052
Eu11 -0.00047 -0.00015 0.00037
Eu12 0.00086 -0.00013 -0.00086
Eu13 -0.00007 -0.00123 -0.00129
Eu14 0.00003 0.00068 -0.00023
Eu15 -0.00018 -0.00018 -0.00008
Eu16 -0.00160 -0.00054 -0.00012
Eu17 0.00389 0.00203 -0.00394
Eu18 -0.00274 -0.00159 -0.00974
Eu19 -0.00096 0.00028 -0.00060
Eu20 0.00051 0.00049 -0.00033
Eu21 0.00061 0.00050 0.00030
Eu22 0.00068 0.00076 -0.00047
Eu23 0.00106 0.00019 -0.00085
Eu24 -0.00169 0.00021 -0.00003
Eu25 0.00067 0.00123 -0.00080
Eu26 -0.00107 0.00070 0.00000
Eu27 -0.00301 -0.00191 -0.00946
Eu28 0.00005 -0.00030 0.00126
Eu29 -0.00043 -0.00524 -0.00023
Eu30 -0.00111 -0.00008 0.00001
Yb1 -0.00017 0.00003 -0.00053
Yb2 -0.00047 -0.00163 0.00019
Yb3 -0.00040 -0.00142 0.00102
Yb4 -0.00021 0.00006 -0.00001
Yb5 0.00053 -0.00007 -0.00075
Yb6 -0.00071 0.00048 0.00006
Yb7 0.00061 0.00014 -0.00011
Yb8 0.00078 0.00127 0.00043
Yb9 0.00279 0.00798 0.03133
Yb10 0.00024 0.00002 0.00017
Yb11 -0.00123 0.00066 -0.00019
Yb12 -0.00046 0.00059 -0.00021
Yb13 -0.00037 -0.00023 0.00016
Yb14 -0.00147 0.00108 0.00098
Yb15 0.00098 -0.00023 0.00013
Yb16 -0.00085 -0.00562 -0.00176
Sm1 -0.00111 0.00066 0.00010
Sm2 0.00037 -0.00178 0.00117
Sm3 -0.00058 -0.00014 0.00030
Sm4 -0.00043 -0.00026 -0.00026
Sm5 0.00145 0.00237 -0.00129
Sm6 0.00110 -0.00116 0.00118
Sm7 -0.00107 -0.00010 -0.00062
Sm8 -0.00017 -0.00118 0.00087

Yb10 moved by 0.01500 0.00002 0.00006
Eu1 0.00024 0.00127 -0.00007
Eu2 -0.00047 -0.00085 -0.00021
Eu3 0.00119 0.00023 -0.00030
Eu4 -0.00008 -0.00023 -0.00022
Eu5 0.00001 0.00052 -0.00040
Eu6 0.00091 -0.00076 -0.00063
Eu7 0.00463 0.00264 -0.00474
Eu8 0.00000 0.00034 0.00046
Eu9 -0.00061 0.00082 -0.00046
Eu10 0.00000 -0.00075 -0.00048
Eu11 -0.00029 -0.00043 0.00036
Eu12 0.00207 0.00054 -0.00007
Eu13 -0.00052 -0.00003 -0.00018
Eu14 0.00031 0.00038 -0.00058
Eu15 0.00004 -0.00018 0.00039
Eu16 -0.00156 -0.00044 0.00012
Eu17 0.00014 -0.00006 -0.00061
Eu18 0.00003 0.00017 0.00027
Eu19 0.00070 0.00140 0.00012
Eu20 0.00063 0.00030 -0.00057
Eu21 0.00040 0.00065 0.00014
Eu22 0.00126 0.00043 -0.00078
Eu23 0.00088 0.00017 -0.00109
Eu24 -0.00051 -0.00028 0.00018
Eu25 0.00952 -0.00386 0.00083
Eu26 0.00104 0.00032 0.00352
Eu27 0.00986 -0.00646 0.00204
Eu28 0.00004 -0.00040 0.00087
Eu29 -0.00011 -0.00038 0.00085
Eu30 -0.00085 0.00000 0.00017
Yb1 0.00000 -0.00016 -0.00018
Yb2 -0.00032 -0.00171 0.00048
Yb3 0.00000 -0.00100 0.00079
Yb4 0.00001 -0.00003 0.00004
Yb5 0.00031 -0.00008 -0.00014
Yb6 -0.00063 0.00022 -0.00008
Yb7 0.00047 0.00055 0.00002
Yb8 0.00040 0.00060 0.00003
Yb9 0.00044 0.00055 -0.00025
Yb10 -0.03847 -0.00051 0.00000
Yb11 -0.00050 -0.00003 -0.00074
Yb12 -0.00052 0.00065 -0.00014
Yb13 -0.00049 0.00021 -0.00003
Yb14 0.00004 0.00157 0.00569
Yb15 0.00087 0.00010 0.00012
Yb16 0.00013 -0.00077 0.00005
Sm1 -0.00085 0.00062 0.00021
Sm2 0.00136 -0.00222 0.00125
Sm3 -0.00035 -0.00053 -0.00065
Sm4 -0.00046 -0.00058 -0.00054
Sm5 0.00147 0.00317 -0.00106
Sm6 0.00172 -0.00007 0.00154
Sm7 -0.00030 0.00098 -0.00001
Sm8 0.00658 0.00337 -0.00537

Yb10 moved by -0.01500 -0.00002 -0.00006
Eu1 0.00029 0.00130 -0.00008
Eu2 -0.00014 -0.00023 -0.00074
Eu3 0.00119 0.00013 -0.00022
Eu4 0.00080 -0.00041 0.00066
Eu5 -0.00004 0.00066 -0.00011
Eu6 0.00073 0.00002 0.00010
Eu7 -0.00505 -0.00348 0.00484
Eu8 0.00005 0.00012 0.00008
Eu9 0.00094 0.00037 -0.00069
Eu10 -0.00082 -0.00013 -0.00012
Eu11 -0.00047 -0.00041 0.00026
Eu12 -0.00077 -0.00101 -0.00130
Eu13 -0.00012 -0.00040 0.00002
Eu14 -0.00032 0.00054 0.00005
Eu15 -0.00015 0.00018 0.00089
Eu16 -0.00083 -0.00044 -0.00047
Eu17 0.00026 0.00014 -0.00076
Eu18 -0.00020 0.00011 -0.00009
Eu19 -0.00250 0.00003 -0.00099
Eu20 0.00064 0.00037 -0.00012
Eu21 0.00035 0.00053 0.00035
Eu22 -0.00022 0.00098 0.00011
Eu23 0.00092 0.00018 -0.00085
Eu24 -0.00042 0.00007 -0.00014
Eu25 -0.00813 0.00614 -0.00251
Eu26 -0.00062 0.00009 -0.00271
Eu27 -0.00984 0.00518 -0.00172
Eu28 0.00024 -0.00015 0.00093
Eu29 -0.00013 -0.00059 0.00034
Eu30 -0.00129 -0.00011 -0.00019
Yb1 -0.00017 -0.00013 -0.00039
Yb2 -0.00038 -0.00167 -0.00002
Yb3 -0.00088 -0.00170 0.00101
Yb4 -0.00003 0.00002 -0.00017
Yb5 -0.00082 -0.00043 0.00001
Yb6 -0.00082 0.00070 0.00015
Yb7 0.00074 0.00003 -0.00002
Yb8 0.00064 0.00092 -0.00004
Yb9 0.00079 0.00049 0.00000
Yb10 0.03872 0.00074 0.00015
Yb11 -0.00031 0.00009 -0.00039
Yb12 -0.00044 0.00059 -0.00019
Yb13 -0.00011 -0.00015 0.00012
Yb14 -0.00290 0.00072 -0.00353
Yb15 0.00088 -0.00073 0.00029
Yb16 0.00006 -0.00060 -0.00020
Sm1 -0.00153 0.00066 0.00021
Sm2 -0.00116 -0.00112 0.00101
Sm3 -0.00107 -0.00081 0.00069
Sm4 -0.00063 -0.00053 -0.00030
Sm5 0.00136 0.00253 -0.00105
Sm6 0.00084 -0.00221 0.00083
Sm7 -0.00077 -0.00087 -0.00054
Sm8 -0.00656 -0.00633 0.00753

Yb10 moved by 0.00424 0.01439 0.00001
Eu1 0.00025 0.00138 -0.00015
Eu2 -0.00061 -0.00059 -0.00025
Eu3 0.00149 0.00044 -0.00043
Eu4 0.00032 -0.00044 0.00019
Eu5 0.00008 0.00062 -0.00009
Eu6 0.00071 -0.00105 -0.00062
Eu7 0.00390 0.00259 -0.00435
Eu8 0.00009 -0.00005 0.00043
Eu9 -0.00014 0.00042 -0.00061
Eu10 -0.00056 -0.00010 -0.00029
Eu11 -0.00048 -0.00013 0.00059
Eu12 0.00162 0.00073 -0.00037
Eu13 -0.00011 -0.00001 -0.00015
Eu14 0.00004 0.00061 -0.00024
Eu15 0.00002 -0.00031 0.00052
Eu16 -0.00136 -0.00048 -0.00007
Eu17 0.00002 -0.00008 -0.00087
Eu18 -0.00011 0.00021 0.00015
Eu19 0.00027 0.00154 0.00003
Eu20 0.00047 0.00010 -0.00050
Eu21 0.00041 0.00060 0.00029
Eu22 0.00049 0.00114 -0.00024
Eu23 0.00106 0.00029 -0.00115
Eu24 -0.00058 -0.00009 0.00018
Eu25 -0.00163 0.00225 -0.00130
Eu26 0.00057 0.00059 0.00237
Eu27 -0.00227 0.00036 -0.00036
Eu28 -0.00010 0.00022 0.00116
Eu29 -0.00006 -0.00043 0.00078
Eu30 -0.00100 -0.00008 -0.00003
Yb1 -0.00027 -0.00017 -0.00031
Yb2 -0.00045 -0.00184 0.00007
Yb3 -0.00005 -0.00137 0.00131
Yb4 0.00003 -0.00006 0.00004
Yb5 0.00029 -0.00154 0.00121
Yb6 -0.00065 0.00002 -0.00009
Yb7 0.00039 0.00014 0.00003
Yb8 0.00015 0.00072 0.00009
Yb9 0.00059 0.00046 -0.00007
Yb10 -0.01132 -0.03329 0.00138
Yb11 -0.00031 0.00016 -0.00040
Yb12 -0.00010 0.00159 -0.00020
Yb13 0.00001 0.00109 -0.00018
Yb14 -0.00078 0.00186 0.00387
Yb15 0.00120 -0.00009 0.00018
Yb16 -0.00006 -0.00075 -0.00014
Sm1 -0.00072 0.00046 -0.00004
Sm2 -0.00010 -0.00139 0.00164
Sm3 -0.00075 -0.00084 -0.00033
Sm4 -0.00059 -0.00056 -0.00051
Sm5 0.00171 0.00301 -0.00116
Sm6 0.00251 0.00795 0.00245
Sm7 0.00037 0.01058 0.00155
Sm8 0.00593 0.00362 -0.00501

Yb10 moved by -0.00424 -0.01439 -0.00001
Eu1 0.00028 0.00117 -0.00001
Eu2 0.00000 -0.00050 -0.00071
Eu3 0.00088 -0.00008 -0.00008
Eu4 0.00041 -0.00021 0.00026
Eu5 -0.00011 0.00055 -0.00041
Eu6 0.00093 0.00030 0.00006
Eu7 -0.00432 -0.00345 0.00447
Eu8 0.00000 0.00052 0.00011
Eu9 0.00043 0.00078 -0.00052
Eu10 -0.00028 -0.00077 -0.00030
Eu11 -0.00028 -0.00071 0.00002
Eu12 -0.00035 -0.00121 -0.00103
Eu13 -0.00053 -0.00042 -0.00001
Eu14 -0.00007 0.00031 -0.00028
Eu15 -0.00013 0.00030 0.00075
Eu16 -0.00101 -0.00040 -0.00026
Eu17 0.00037 0.00017 -0.00049
Eu18 -0.00007 0.00005 0.00003
Eu19 -0.00204 -0.00007 -0.00089
Eu20 0.00081 0.00057 -0.00018
Eu21 0.00036 0.00057 0.00022
Eu22 0.00054 0.00028 -0.00041
Eu23 0.00074 0.00006 -0.00078
Eu24 -0.00034 -0.00011 -0.00014
Eu25 0.00279 0.00019 -0.00044
Eu26 -0.00014 -0.00018 -0.00156
Eu27 0.00251 -0.00183 0.00075
Eu28 0.00037 -0.00077 0.00064
Eu29 -0.00018 -0.00054 0.00041
Eu30 -0.00115 -0.00003 0.00002
Yb1 0.00011 -0.00011 -0.00026
Yb2 -0.00025 -0.00154 0.00041
Yb3 -0.00082 -0.00140 0.00055
Yb4 -0.00004 0.00005 -0.00016
Yb5 -0.00080 0.00106 -0.00137
Yb6 -0.00081 0.00090 0.00018
Yb7 0.00082 0.00044 -0.00004
Yb8 0.00091 0.00080 -0.00010
Yb9 0.00063 0.00059 -0.00019
Yb10 0.01161 0.03356 -0.00126
Yb11 -0.00049 -0.00011 -0.00073
Yb12 -0.00083 -0.00035 -0.00012
Yb13 -0.00062 -0.00102 0.00027
Yb14 -0.00208 0.00042 -0.00174
Yb15 0.00055 -0.00053 0.00023
Yb16 0.00025 -0.00062 -0.00002
Sm1 -0.00165 0.00080 0.00044
Sm2 0.00030 -0.00199 0.00058
Sm3 -0.00069 -0.00049 0.00035
Sm4 -0.00050 -0.00054 -0.00034
Sm5 0.00111 0.00270 -0.00094
Sm6 0.00001 -0.01061 -0.00016
Sm7 -0.00139 -0.01005 -0.00200
Sm8 -0.00595 -0.00651 0.00717

Yb10 moved by 0.00121 0.00362 0.01451
Eu1 0.00004 0.00130 0.00005
Eu2 0.00002 -0.00049 -0.00050
Eu3 0.00109 0.00009 -0.00004
Eu4 -0.00010 -0.00010 -0.00005
Eu5 -0.00012 0.00073 -0.00034
Eu6 0.00075 -0.00101 -0.00096
Eu7 -0.00344 -0.00260 0.00351
Eu8 0.00019 0.00035 0.00022
Eu9 0.00047 0.00060 -0.00080
Eu10 -0.00073 -0.00028 -0.00024
Eu11 -0.00034 -0.00012 0.00041
Eu12 0.00087 0.00003 0.00012
Eu13 -0.00041 -0.00019 0.00001
Eu14 0.00000 0.00042 -0.00014
Eu15 -0.00022 0.00009 0.00074
Eu16 -0.00107 -0.00024 -0.00026
Eu17 0.00032 -0.00026 -0.00056
Eu18 0.00012 0.00010 0.00015
Eu19 0.00009 0.00133 -0.00004
Eu20 0.00049 0.00011 -0.00048
Eu21 -0.00013 0.00092 0.00018
Eu22 0.00037 0.00118 0.00079
Eu23 0.00081 -0.00015 -0.00096
Eu24 -0.00042 -0.00024 -0.00025
Eu25 0.00128 0.00074 -0.00100
Eu26 0.00300 0.00073 0.01008
Eu27 0.00131 -0.00163 0.00013
Eu28 -0.00012 0.00020 0.00095
Eu29 0.00007 -0.00043 0.00066
Eu30 -0.00101 -0.00016 0.00015
Yb1 0.00022 -0.00032 -0.00028
Yb2 -0.00029 -0.00182 0.00053
Yb3 -0.00052 -0.00063 0.00124
Yb4 0.00020 -0.00008 -0.00025
Yb5 -0.00057 0.00078 -0.00058
Yb6 -0.00072 0.00052 0.00011
Yb7 0.00060 0.00021 -0.00013
Yb8 0.00039 0.00086 -0.00013
Yb9 0.00038 0.00055 -0.00018
Yb10 -0.00308 -0.00699 -0.03657
Yb11 -0.00069 0.00008 -0.00031
Yb12 -0.00040 0.00111 -0.00038
Yb13 -0.00018 0.00027 -0.00006
Yb14 0.00289 0.00237 0.01549
Yb15 0.00061 -0.00038 0.00013
Yb16 0.00022 -0.00080 -0.00003
Sm1 -0.00111 0.00018 0.00044
Sm2 -0.00005 -0.00164 0.00287
Sm3 -0.00093 -0.00093 0.00058
Sm4 -0.00060 -0.00033 -0.00051
Sm5 0.00182 0.00299 -0.00162
Sm6 0.00205 0.00261 0.00243
Sm7 0.00014 0.00439 0.00092
Sm8 -0.00372 -0.00402 0.00477

Yb10 moved by -0.00121 -0.00362 -0.01451
Eu1 0.00050 0.00126 -0.00018
Eu2 -0.00064 -0.00059 -0.00045
Eu3 0.00129 0.00028 -0.00048
Eu4 0.00083 -0.00054 0.00049
Eu5 0.00008 0.00046 -0.00018
Eu6 0.00089 0.00025 0.00042
Eu7 0.00299 0.00174 -0.00334
Eu8 -0.00012 0.00010 0.00031
Eu9 -0.00018 0.00059 -0.00033
Eu10 -0.00009 -0.00059 -0.00036
Eu11 -0.00041 -0.00073 0.00020
Eu12 0.00035 -0.00055 -0.00151
Eu13 -0.00023 -0.00024 -0.00017
Eu14 -0.00002 0.00049 -0.00038
Eu15 0.00012 -0.00009 0.00054
Eu16 -0.00133 -0.00065 -0.00009
Eu17 0.00008 0.00034 -0.00081
Eu18 -0.00030 0.00018 0.00003
Eu19 -0.00181 0.00015 -0.00080
Eu20 0.00079 0.00057 -0.00019
Eu21 0.00087 0.00027 0.00030
Eu22 0.00071 0.00021 -0.00149
Eu23 0.00100 0.00049 -0.00098
Eu24 -0.00052 0.00002 0.00028
Eu25 -0.00014 0.00170 -0.00073
Eu26 -0.00267 -0.00033 -0.00959
Eu27 -0.00104 0.00017 0.00025
Eu28 0.00039 -0.00074 0.00083
Eu29 -0.00030 -0.00055 0.00053
Eu30 -0.00114 0.00004 -0.00016
Yb1 -0.00038 0.00003 -0.00027
Yb2 -0.00042 -0.00155 -0.00006
Yb3 -0.00036 -0.00209 0.00060
Yb4 -0.00022 0.00005 0.00013
Yb5 0.00005 -0.00127 0.00043
Yb6 -0.00071 0.00041 -0.00005
Yb7 0.00062 0.00037 0.00012
Yb8 0.00065 0.00068 0.00012
Yb9 0.00085 0.00049 -0.00006
Yb10 0.00328 0.00720 0.03662
Yb11 -0.00013 -0.00002 -0.00080
Yb12 -0.00055 0.00013 0.00004
Yb13 -0.00042 -0.00021 0.00015
Yb14 -0.00557 -0.00005 -0.01289
Yb15 0.00115 -0.00025 0.00028
Yb16 -0.00003 -0.00057 -0.00012
Sm1 -0.00126 0.00108 -0.00002
Sm2 0.00017 -0.00167 -0.00053
Sm3 -0.00048 -0.00040 -0.00054
Sm4 -0.00050 -0.00078 -0.00034
Sm5 0.00104 0.00272 -0.00051
Sm6 0.00049 -0.00495 -0.00005
Sm7 -0.00117 -0.00422 -0.00147
Sm8 0.00378 0.00113 -0.00276

Yb11 moved by 0.01500 0.00002 0.00006
Eu1 0.00037 0.00170 -0.00028
Eu2 -0.00037 -0.00029 -0.00050
Eu3 0.00098 -0.00023 -0.00011
Eu4 0.00086 -0.00059 -0.00002
Eu5 -0.00004 0.00069 -0.00016
Eu6 0.00636 0.00257 -0.00543
Eu7 -0.00013 -0.00034 0.00044
Eu8 0.00019 0.00020 0.00004
Eu9 0.00013 0.00078 -0.00008
Eu10 -0.00081 -0.00029 -0.00069
Eu11 -0.00016 -0.00068 0.00047
Eu12 0.00073 -0.00038 -0.00132
Eu13 -0.00018 -0.00016 -0.00003
Eu14 -0.00029 0.00021 -0.00015
Eu15 -0.00066 -0.00010 0.00098
Eu16 -0.00091 -0.00066 0.00032
Eu17 0.00053 0.00105 -0.00041
Eu18 0.01062 -0.00532 0.00184
Eu19 -0.00074 0.00068 -0.00029
Eu20 0.00119 0.00067 -0.00054
Eu21 0.01090 -0.00520 0.00161
Eu22 0.00012 0.00092 -0.00085
Eu23 0.00098 0.00037 -0.00088
Eu24 -0.00028 -0.00013 -0.00007
Eu25 0.00067 0.00131 -0.00070
Eu26 0.00143 0.00074 0.00291
Eu27 0.00000 -0.00072 0.00013
Eu28 0.00092 -0.00038 0.00101
Eu29 0.00571 0.00310 -0.00534
Eu30 -0.00102 0.00043 -0.00035
Yb1 0.00013 -0.00024 -0.00018
Yb2 -0.00051 -0.00142 0.00040
Yb3 -0.00045 -0.00160 0.00097
Yb4 -0.00027 -0.00047 -0.00030
Yb5 -0.00030 -0.00037 -0.00021
Yb6 -0.00070 0.00044 -0.00002
Yb7 0.00060 0.00024 -0.00007
Yb8 0.00054 0.00074 0.00016
Yb9 0.00093 0.00106 0.00059
Yb10 0.00002 0.00023 -0.00022
Yb11 -0.03768 0.00048 -0.00019
Yb12 -0.00078 0.00027 0.00000
Yb13 -0.00026 0.00034 -0.00011
Yb14 -0.00106 0.00173 0.00168
Yb15 0.00091 -0.00038 0.00009
Yb16 0.00004 -0.00063 -0.00012
Sm1 -0.00119 0.00063 0.00019
Sm2 0.00136 -0.00148 0.00435
Sm3 -0.00087 -0.00117 -0.00023
Sm4 -0.00053 -0.00109 -0.00055
Sm5 0.00214 0.00484 -0.00062
Sm6 0.00121 -0.00113 0.00135
Sm7 -0.00044 0.00027 0.00042
Sm8 -0.00012 -0.00124 0.00109

Yb11 moved by -0.01500 -0.00002 -0.00006
Eu1 0.00017 0.00086 0.00013
Eu2 -0.00026 -0.00079 -0.00045
Eu3 0.00139 0.00058 -0.00040
Eu4 -0.00012 -0.00005 0.00046
Eu5 0.00001 0.00046 -0.00036
Eu6 -0.00464 -0.00325 0.00482
Eu7 -0.00035 -0.00054 -0.00027
Eu8 -0.00010 0.00026 0.00050
Eu9 0.00015 0.00041 -0.00107
Eu10 -0.00001 -0.00060 0.00009
Eu11 -0.00059 -0.00014 0.00015
Eu12 0.00050 -0.00014 -0.00007
Eu13 -0.00046 -0.00028 -0.00012
Eu14 0.00027 0.00071 -0.00037
Eu15 0.00057 0.00010 0.00030
Eu16 -0.00149 -0.00023 -0.00066
Eu17 -0.00013 -0.00101 -0.00097
Eu18 -0.01103 0.00577 -0.00171
Eu19 -0.00098 0.00081 -0.00054
Eu20 0.00009 0.00001 -0.00015
Eu21 -0.00993 0.00624 -0.00106
Eu22 0.00091 0.00051 0.00017
Eu23 0.00081 -0.00002 -0.00105
Eu24 -0.00065 -0.00009 0.00011
Eu25 0.00052 0.00110 -0.00102
Eu26 -0.00102 -0.00034 -0.00214
Eu27 0.00022 -0.00072 0.00026
Eu28 -0.00066 -0.00018 0.00081
Eu29 -0.00599 -0.00413 0.00664
Eu30 -0.00114 -0.00055 0.00034
Yb1 -0.00029 -0.00005 -0.00038
Yb2 -0.00020 -0.00194 0.00007
Yb3 -0.00043 -0.00111 0.00085
Yb4 0.00035 0.00049 0.00020
Yb5 -0.00020 -0.00014 0.00007
Yb6 -0.00074 0.00049 0.00008
Yb7 0.00062 0.00033 0.00006
Yb8 0.00051 0.00079 -0.00017
Yb9 0.00027 0.00000 -0.00083
Yb10 0.00021 -0.00002 0.00040
Yb11 0.03686 -0.00042 -0.00093
Yb12 -0.00017 0.00096 -0.00033
Yb13 -0.00034 -0.00027 0.00020
Yb14 -0.00175 0.00054 0.00046
Yb15 0.00086 -0.00024 0.00032
Yb16 0.00016 -0.00074 -0.00004
Sm1 -0.00120 0.00063 0.00024
Sm2 -0.00116 -0.00186 -0.00210
Sm3 -0.00067 -0.00025 0.00020
Sm4 -0.00056 0.00000 -0.00029
Sm5 0.00072 0.00092 -0.00146
Sm6 0.00133 -0.00116 0.00103
Sm7 -0.00061 -0.00012 -0.00095
Sm8 0.00023 -0.00163 0.00094

Yb11 moved by 0.00424 0.01439 0.00001
Eu1 0.00020 0.00173 -0.00010
Eu2 -0.00010 0.00016 -0.00036
Eu3 0.00106 -0.00080 -0.00038
Eu4 0.00042 -0.00024 0.00033
Eu5 0.00011 0.00037 -0.00021
Eu6 0.00545 0.00234 -0.00458
Eu7 -0.00001 -0.00043 0.00026
Eu8 0.00003 0.00018 0.00032
Eu9 -0.00001 0.00073 -0.00043
Eu10 -0.00029 -0.00049 -0.00035
Eu11 -0.00039 -0.00053 0.00031
Eu12 0.00057 -0.00054 -0.00080
Eu13 -0.00011 -0.00029 -0.00018
Eu14 -0.00034 0.00030 -0.00001
Eu15 -0.00030 -0.00010 0.00078
Eu16 -0.00113 -0.00073 0.00001
Eu17 0.00110 0.00935 0.00180
Eu18 -0.00244 0.00084 -0.00020
Eu19 -0.00078 0.00084 -0.00033
Eu20 0.00075 0.00083 -0.00065
Eu21 -0.00171 0.00141 -0.00021
Eu22 0.00048 0.00070 -0.00034
Eu23 0.00134 0.00088 -0.00092
Eu24 -0.00060 -0.00003 0.00005
Eu25 0.00067 0.00125 -0.00084
Eu26 0.00064 0.00098 0.00205
Eu27 0.00001 -0.00063 0.00024
Eu28 0.00039 0.00020 0.00050
Eu29 0.00520 0.00251 -0.00442
Eu30 -0.00108 0.00030 -0.00022
Yb1 -0.00014 -0.00024 -0.00033
Yb2 -0.00027 -0.00199 0.00013
Yb3 -0.00060 -0.00099 0.00120
Yb4 -0.00057 0.00046 -0.00037
Yb5 -0.00038 -0.00052 -0.00022
Yb6 -0.00077 0.00063 -0.00003
Yb7 0.00066 0.00030 0.00007
Yb8 0.00048 0.00065 0.00005
Yb9 0.00134 0.00081 -0.00065
Yb10 0.00004 0.00029 0.00001
Yb11 -0.01044 -0.03358 -0.00007
Yb12 -0.00067 0.00056 0.00005
Yb13 -0.00006 0.00033 0.00005
Yb14 -0.00098 0.00149 0.00081
Yb15 0.00081 -0.00023 0.00014
Yb16 0.00004 -0.00052 0.00006
Sm1 -0.00109 0.00057 0.00023
Sm2 0.00112 -0.00081 0.00408
Sm3 -0.00111 -0.00045 -0.00005
Sm4 -0.00073 -0.00127 -0.00070
Sm5 0.00308 0.01570 0.00167
Sm6 0.00122 -0.00147 0.00096
Sm7 -0.00049 0.00020 0.00027
Sm8 0.00019 -0.00101 0.00145

Yb11 moved by -0.00424 -0.01439 -0.00001
Eu1 0.00035 0.00082 -0.00005
Eu2 -0.00052 -0.00125 -0.00060
Eu3 0.00130 0.00116 -0.00013
Eu4 0.00032 -0.00040 0.00012
Eu5 -0.00015 0.00080 -0.00032
Eu6 -0.00374 -0.00308 0.00400
Eu7 -0.00047 -0.00046 -0.00009
Eu8 0.00005 0.00028 0.00021
Eu9 0.00030 0.00047 -0.00071
Eu10 -0.00053 -0.00038 -0.00025
Eu11 -0.00036 -0.00030 0.00031
Eu12 0.00065 0.00001 -0.00059
Eu13 -0.00054 -0.00015 0.00003
Eu14 0.00032 0.00062 -0.00051
Eu15 0.00018 0.00011 0.00052
Eu16 -0.00128 -0.00015 -0.00037
Eu17 -0.00068 -0.00903 -0.00311
Eu18 0.00230 -0.00057 0.00039
Eu19 -0.00094 0.00065 -0.00050
Eu20 0.00054 -0.00021 0.00001
Eu21 0.00242 -0.00016 0.00070
Eu22 0.00056 0.00072 -0.00031
Eu23 0.00046 -0.00054 -0.00102
Eu24 -0.00033 -0.00021 -0.00003
Eu25 0.00051 0.00116 -0.00089
Eu26 -0.00023 -0.00058 -0.00127
Eu27 0.00021 -0.00082 0.00014
Eu28 -0.00013 -0.00071 0.00127
Eu29 -0.00550 -0.00346 0.00568
Eu30 -0.00108 -0.00041 0.00019
Yb1 -0.00003 -0.00005 -0.00023
Yb2 -0.00046 -0.00137 0.00034
Yb3 -0.00027 -0.00173 0.00061
Yb4 0.00060 -0.00044 0.00026
Yb5 -0.00013 0.00001 0.00009
Yb6 -0.00067 0.00030 0.00008
Yb7 0.00056 0.00028 -0.00008
Yb8 0.00056 0.00088 -0.00007
Yb9 -0.00012 0.00025 0.00040
Yb10 0.00020 -0.00008 0.00016
Yb11 0.00967 0.03373 -0.00103
Yb12 -0.00027 0.00067 -0.00038
Yb13 -0.00054 -0.00026 0.00004
Yb14 -0.00185 0.00081 0.00134
Yb15 0.00096 -0.00040 0.00027
Yb16 0.00015 -0.00085 -0.00022
Sm1 -0.00129 0.00069 0.00020
Sm2 -0.00092 -0.00251 -0.00185
Sm3 -0.00037 -0.00093 0.00006
Sm4 -0.00035 0.00018 -0.00017
Sm5 -0.00025 -0.01040 -0.00387
Sm6 0.00131 -0.00081 0.00142
Sm7 -0.00055 -0.00005 -0.00081
Sm8 -0.00010 -0.00187 0.00058

Yb11 moved by 0.00121 0.00362 0.01451
Eu1 0.00019 0.00145 -0.00012
Eu2 -0.00037 -0.00028 -0.00042
Eu3 0.00113 -0.00008 -0.00029
Eu4 0.00030 -0.00025 0.00006
Eu5 0.00010 0.00051 -0.00035
Eu6 -0.00288 -0.00234 0.00341
Eu7 0.00013 -0.00037 0.00015
Eu8 -0.00006 0.00015 0.00054
Eu9 0.00034 0.00085 -0.00036
Eu10 -0.00067 -0.00039 -0.00065
Eu11 -0.00029 -0.00058 0.00028
Eu12 0.00042 -0.00042 -0.00053
Eu13 -0.00017 -0.00029 -0.00005
Eu14 0.00012 0.00049 -0.00047
Eu15 0.00012 -0.00013 0.00076
Eu16 -0.00099 -0.00074 -0.00011
Eu17 0.00051 0.00403 0.00063
Eu18 0.00143 -0.00064 0.00021
Eu19 -0.00083 0.00092 -0.00087
Eu20 0.00070 0.00039 0.00007
Eu21 0.00158 -0.00009 0.00029
Eu22 0.00010 0.00076 -0.00077
Eu23 0.00112 0.00052 -0.00099
Eu24 -0.00080 0.00007 0.00005
Eu25 0.00064 0.00114 -0.00068
Eu26 0.00292 0.00215 0.00944
Eu27 -0.00028 -0.00056 0.00038
Eu28 0.00005 -0.00028 0.00127
Eu29 -0.00448 -0.00287 0.00439
Eu30 -0.00112 0.00003 0.00011
Yb1 0.00007 -0.00014 -0.00028
Yb2 -0.00032 -0.00150 0.00012
Yb3 -0.00051 -0.00118 0.00106
Yb4 -0.00065 -0.00019 0.00048
Yb5 -0.00014 -0.00051 -0.00013
Yb6 -0.00089 0.00038 0.00021
Yb7 0.00052 0.00034 -0.00002
Yb8 0.00057 0.00064 0.00041
Yb9 0.00164 -0.00044 -0.00044
Yb10 -0.00008 0.00037 0.00026
Yb11 -0.00278 -0.00806 -0.03526
Yb12 -0.00035 0.00067 -0.00025
Yb13 -0.00035 0.00002 0.00011
Yb14 -0.00046 0.00049 0.00077
Yb15 0.00077 -0.00041 0.00026
Yb16 0.00018 -0.00043 0.00010
Sm1 -0.00122 0.00059 0.00024
Sm2 0.00303 0.00090 0.01377
Sm3 -0.00085 -0.00070 0.00016
Sm4 -0.00048 -0.00075 -0.00055
Sm5 0.00175 0.00852 0.00087
Sm6 0.00142 -0.00123 0.00132
Sm7 -0.00038 0.00024 -0.00026
Sm8 0.00038 -0.00081 0.00168

Yb11 moved by -0.00121 -0.00362 -0.01451
Eu1 0.00035 0.00111 -0.00003
Eu2 -0.00025 -0.00080 -0.00053
Eu3 0.00124 0.00045 -0.00024
Eu4 0.00043 -0.00040 0.00038
Eu5 -0.00014 0.00066 -0.00016
Eu6 0.00456 0.00163 -0.00393
Eu7 -0.00061 -0.00049 0.00003
Eu8 0.00014 0.00031 0.00000
Eu9 -0.00005 0.00034 -0.00077
Eu10 -0.00015 -0.00049 0.00007
Eu11 -0.00047 -0.00026 0.00033
Eu12 0.00079 -0.00011 -0.00087
Eu13 -0.00049 -0.00015 -0.00011
Eu14 -0.00014 0.00043 -0.00005
Eu15 -0.00024 0.00013 0.00052
Eu16 -0.00138 -0.00014 -0.00022
Eu17 -0.00011 -0.00391 -0.00201
Eu18 -0.00156 0.00089 -0.00002
Eu19 -0.00088 0.00057 0.00002
Eu20 0.00058 0.00028 -0.00074
Eu21 -0.00085 0.00130 0.00023
Eu22 0.00093 0.00066 0.00009
Eu23 0.00068 -0.00018 -0.00095
Eu24 -0.00014 -0.00028 0.00000
Eu25 0.00055 0.00127 -0.00103
Eu26 -0.00240 -0.00170 -0.00838
Eu27 0.00052 -0.00088 0.00002
Eu28 0.00023 -0.00027 0.00053
Eu29 0.00420 0.00187 -0.00320
Eu30 -0.00102 -0.00015 -0.00013
Yb1 -0.00023 -0.00014 -0.00027
Yb2 -0.00039 -0.00187 0.00035
Yb3 -0.00037 -0.00153 0.00076
Yb4 0.00066 0.00018 -0.00060
Yb5 -0.00037 -0.00001 -0.00001
Yb6 -0.00055 0.00054 -0.00015
Yb7 0.00070 0.00023 0.00001
Yb8 0.00048 0.00089 -0.00043
Yb9 -0.00044 0.00151 0.00023
Yb10 0.00031 -0.00016 -0.00011
Yb11 0.00202 0.00817 0.03425
Yb12 -0.00059 0.00056 -0.00008
Yb13 -0.00025 0.00005 -0.00002
Yb14 -0.00234 0.00176 0.00133
Yb15 0.00099 -0.00022 0.00014
Yb16 0.00002 -0.00094 -0.00026
Sm1 -0.00116 0.00067 0.00019
Sm2 -0.00298 -0.00431 -0.01198
Sm3 -0.00060 -0.00067 -0.00014
Sm4 -0.00062 -0.00036 -0.00030
Sm5 0.00109 -0.00287 -0.00293
Sm6 0.00112 -0.00105 0.00106
Sm7 -0.00068 -0.00010 -0.00025
Sm8 -0.00029 -0.00205 0.00035

Yb12 moved by 0.01500 0.00002 0.00006
Eu1 0.00140 0.00130 0.00343
Eu2 -0.00007 -0.00065 -0.00075
Eu3 0.00213 -0.00022 -0.00113
Eu4 0.00020 -0.00006 0.00011
Eu5 0.00000 0.00042 0.00007
Eu6 0.00578 0.00280 -0.00440
Eu7 -0.00042 -0.00059 0.00001
Eu8 -0.00002 0.00018 0.00035
Eu9 0.00021 0.00053 -0.00065
Eu10 0.00583 -0.00386 0.00094
Eu11 -0.00061 -0.00056 0.00064
Eu12 0.00069 0.00125 -0.00017
Eu13 0.00077 -0.00033 -0.00051
Eu14 -0.00026 0.00033 0.00003
Eu15 -0.00011 0.00007 0.00068
Eu16 -0.00040 -0.00004 -0.00023
Eu17 0.00024 -0.00013 -0.00086
Eu18 -0.00017 0.00022 -0.00003
Eu19 -0.00059 0.00059 -0.00016
Eu20 0.00058 0.00017 -0.00021
Eu21 0.00026 0.00078 0.00031
Eu22 0.00045 0.00083 -0.00038
Eu23 0.00077 0.00028 -0.00102
Eu24 -0.00055 0.00001 -0.00014
Eu25 0.00017 0.00063 -0.00081
Eu26 0.00033 0.00014 0.00035
Eu27 0.00045 -0.00076 0.00019
Eu28 0.00007 -0.00046 0.00079
Eu29 -0.00002 -0.00043 0.00050
Eu30 -0.00109 -0.00012 -0.00002
Yb1 0.00030 -0.00024 -0.00071
Yb2 -0.00062 -0.00181 0.00010
Yb3 0.00047 -0.00035 0.00099
Yb4 0.00011 0.00002 0.00007
Yb5 -0.00028 -0.00015 0.00040
Yb6 0.00155 0.00129 0.00487
Yb7 0.00803 0.00442 -0.00587
Yb8 0.00063 0.00067 0.00015
Yb9 0.00060 0.00050 -0.00014
Yb10 0.00007 0.00049 0.00007
Yb11 -0.00070 -0.00009 -0.00038
Yb12 -0.03518 0.00092 -0.00057
Yb13 -0.00050 -0.00002 0.00016
Yb14 -0.00147 0.00105 0.00103
Yb15 0.00098 0.00009 0.00007
Yb16 0.00028 -0.00075 -0.00038
Sm1 0.00969 -0.00475 0.00224
Sm2 0.00003 -0.00113 0.00049
Sm3 -0.00046 -0.00065 0.00018
Sm4 -0.00047 -0.00048 -0.00056
Sm5 0.00129 0.00271 -0.00077
Sm6 0.00234 -0.00131 0.00171
Sm7 -0.00256 -0.00094 -0.00105
Sm8 -0.00033 -0.00187 0.00096

Yb12 moved by -0.01500 -0.00002 -0.00006
Eu1 -0.00090 0.00124 -0.00360
Eu2 -0.00055 -0.00044 -0.00019
Eu3 0.00023 0.00059 0.00063
Eu4 0.00052 -0.00058 0.00033
Eu5 -0.00002 0.00076 -0.00057
Eu6 -0.00420 -0.00359 0.00395
Eu7 -0.00004 -0.00026 0.00018
Eu8 0.00009 0.00028 0.00019
Eu9 0.00007 0.00067 -0.00047
Eu10 -0.00649 0.00286 -0.00148
Eu11 -0.00015 -0.00028 -0.00004
Eu12 0.00056 -0.00172 -0.00124
Eu13 -0.00142 -0.00011 0.00033
Eu14 0.00022 0.00059 -0.00056
Eu15 0.00000 -0.00007 0.00059
Eu16 -0.00194 -0.00083 -0.00010
Eu17 0.00015 0.00023 -0.00051
Eu18 -0.00002 0.00003 0.00020
Eu19 -0.00112 0.00090 -0.00069
Eu20 0.00070 0.00050 -0.00047
Eu21 0.00051 0.00037 0.00020
Eu22 0.00058 0.00056 -0.00029
Eu23 0.00103 0.00008 -0.00090
Eu24 -0.00039 -0.00021 0.00019
Eu25 0.00102 0.00177 -0.00091
Eu26 0.00008 0.00027 0.00044
Eu27 -0.00021 -0.00068 0.00020
Eu28 0.00023 -0.00009 0.00100
Eu29 -0.00021 -0.00055 0.00069
Eu30 -0.00105 0.00001 0.00000
Yb1 -0.00034 0.00001 0.00017
Yb2 -0.00009 -0.00157 0.00037
Yb3 -0.00136 -0.00241 0.00082
Yb4 -0.00012 -0.00003 -0.00020
Yb5 -0.00023 -0.00036 -0.00054
Yb6 -0.00297 -0.00036 -0.00482
Yb7 -0.00668 -0.00376 0.00572
Yb8 0.00038 0.00087 -0.00016
Yb9 0.00062 0.00055 -0.00012
Yb10 0.00015 -0.00029 0.00009
Yb11 -0.00009 0.00014 -0.00075
Yb12 0.03422 0.00024 0.00031
Yb13 -0.00009 0.00008 -0.00006
Yb14 -0.00137 0.00126 0.00114
Yb15 0.00078 -0.00072 0.00033
Yb16 -0.00009 -0.00062 0.00022
Sm1 -0.01238 0.00619 -0.00186
Sm2 0.00015 -0.00222 0.00172
Sm3 -0.00099 -0.00069 -0.00017
Sm4 -0.00062 -0.00063 -0.00028
Sm5 0.00155 0.00300 -0.00132
Sm6 0.00023 -0.00101 0.00069
Sm7 0.00147 0.00106 0.00050
Sm8 0.00043 -0.00102 0.00106

Yb12 moved by 0.00424 0.01439 0.00001
Eu1 0.00080 0.00117 0.00145
Eu2 -0.00028 -0.00061 -0.00037
Eu3 0.00147 0.00115 -0.00015
Eu4 0.00032 0.00034 0.00004
Eu5 0.00012 0.00070 -0.00003
Eu6 0.00522 0.00266 -0.00373
Eu7 -0.00053 -0.00097 0.00003
Eu8 -0.00006 0.00058 0.00049
Eu9 0.00032 0.00034 -0.00060
Eu10 -0.00224 0.00041 -0.00030
Eu11 -0.00059 -0.00045 0.00028
Eu12 0.00204 0.01000 0.00159
Eu13 -0.00032 0.00054 0.00023
Eu14 -0.00019 0.00037 0.00001
Eu15 -0.00010 -0.00021 0.00047
Eu16 -0.00129 -0.00012 0.00017
Eu17 0.00024 -0.00013 -0.00096
Eu18 0.00013 -0.00007 0.00008
Eu19 -0.00093 0.00090 -0.00061
Eu20 0.00054 0.00025 -0.00057
Eu21 0.00057 0.00080 0.00004
Eu22 0.00068 0.00110 -0.00064
Eu23 0.00085 0.00026 -0.00097
Eu24 -0.00035 -0.00010 0.00003
Eu25 0.00003 0.00001 -0.00079
Eu26 0.00029 0.00001 0.00031
Eu27 -0.00002 -0.00067 0.00013
Eu28 0.00014 -0.00047 0.00097
Eu29 -0.00017 -0.00052 0.00072
Eu30 -0.00116 -0.00004 0.00005
Yb1 -0.00053 0.00045 -0.00069
Yb2 -0.00057 -0.00224 -0.00020
Yb3 0.00106 0.01227 0.00379
Yb4 -0.00003 -0.00007 0.00007
Yb5 -0.00027 -0.00027 0.00019
Yb6 0.00081 0.00132 0.00359
Yb7 0.00641 0.00398 -0.00457
Yb8 0.00044 0.00051 -0.00003
Yb9 0.00063 0.00054 -0.00011
Yb10 0.00013 0.00118 0.00032
Yb11 -0.00082 0.00004 -0.00044
Yb12 -0.00991 -0.03515 -0.00046
Yb13 -0.00048 -0.00006 -0.00004
Yb14 -0.00180 0.00058 0.00097
Yb15 0.00120 -0.00006 0.00017
Yb16 0.00023 -0.00077 -0.00028
Sm1 -0.00294 0.00174 0.00006
Sm2 0.00074 -0.00159 0.00082
Sm3 -0.00028 -0.00070 0.00015
Sm4 -0.00042 -0.00026 -0.00042
Sm5 0.00124 0.00314 -0.00095
Sm6 0.00143 0.00078 0.00037
Sm7 -0.00254 -0.00034 -0.00101
Sm8 0.00055 -0.00225 0.00128

Yb12 moved by -0.00424 -0.01439 -0.00001
Eu1 -0.00029 0.00137 -0.00165
Eu2 -0.00035 -0.00048 -0.00058
Eu3 0.00091 -0.00080 -0.00038
Eu4 0.00041 -0.00099 0.00040
Eu5 -0.00016 0.00048 -0.00049
Eu6 -0.00364 -0.00344 0.00327
Eu7 0.00006 0.00011 0.00016
Eu8 0.00014 -0.00013 0.00004
Eu9 -0.00003 0.00087 -0.00054
Eu10 0.00139 -0.00129 -0.00030
Eu11 -0.00017 -0.00038 0.00032
Eu12 -0.00083 -0.01081 -0.00304
Eu13 -0.00033 -0.00097 -0.00038
Eu14 0.00017 0.00055 -0.00053
Eu15 -0.00002 0.00021 0.00082
Eu16 -0.00110 -0.00079 -0.00050
Eu17 0.00015 0.00022 -0.00042
Eu18 -0.00031 0.00034 0.00011
Eu19 -0.00079 0.00059 -0.00023
Eu20 0.00074 0.00042 -0.00011
Eu21 0.00020 0.00037 0.00046
Eu22 0.00036 0.00031 -0.00004
Eu23 0.00095 0.00009 -0.00096
Eu24 -0.00058 -0.00011 0.00002
Eu25 0.00113 0.00237 -0.00093
Eu26 0.00012 0.00039 0.00049
Eu27 0.00024 -0.00077 0.00026
Eu28 0.00013 -0.00008 0.00083
Eu29 -0.00007 -0.00044 0.00046
Eu30 -0.00099 -0.00008 -0.00007
Yb1 0.00042 -0.00070 0.00015
Yb2 -0.00013 -0.00114 0.00066
Yb3 -0.00192 -0.01457 -0.00185
Yb4 0.00002 0.00006 -0.00020
Yb5 -0.00024 -0.00025 -0.00033
Yb6 -0.00223 -0.00038 -0.00350
Yb7 -0.00511 -0.00340 0.00449
Yb8 0.00060 0.00102 0.00002
Yb9 0.00059 0.00050 -0.00014
Yb10 0.00011 -0.00097 -0.00015
Yb11 0.00002 0.00001 -0.00069
Yb12 0.00894 0.03630 0.00014
Yb13 -0.00012 0.00013 0.00013
Yb14 -0.00103 0.00173 0.00119
Yb15 0.00056 -0.00056 0.00024
Yb16 -0.00004 -0.00060 0.00012
Sm1 0.00061 -0.00051 0.00039
Sm2 -0.00055 -0.00177 0.00141
Sm3 -0.00115 -0.00063 -0.00013
Sm4 -0.00067 -0.00086 -0.00044
Sm5 0.00161 0.00258 -0.00114
Sm6 0.00108 -0.00299 0.00193
Sm7 0.00145 0.00047 0.00046
Sm8 -0.00044 -0.00065 0.00074

Yb12 moved by 0.00121 0.00362 0.01451
Eu1 0.00373 0.00245 0.01082
Eu2 -0.00050 -0.00062 -0.00048
Eu3 0.00053 0.00118 0.00114
Eu4 0.00055 -0.00005 0.00006
Eu5 0.00051 0.00076 0.00015
Eu6 -0.00203 -0.00217 0.00233
Eu7 -0.00040 -0.00076 -0.00021
Eu8 -0.00004 0.00030 0.00028
Eu9 0.00004 0.00050 -0.00053
Eu10 0.00035 -0.00062 0.00012
Eu11 -0.00021 -0.00035 -0.00064
Eu12 0.00112 0.00436 0.00001
Eu13 -0.00056 0.00014 0.00100
Eu14 0.00000 0.00060 -0.00027
Eu15 0.00011 -0.00045 0.00063
Eu16 -0.00093 -0.00010 0.00006
Eu17 0.00004 -0.00006 -0.00064
Eu18 -0.00009 0.00001 0.00005
Eu19 -0.00068 0.00062 -0.00034
Eu20 0.00070 0.00009 -0.00008
Eu21 0.00043 0.00038 0.00033
Eu22 0.00060 0.00040 -0.00009
Eu23 0.00089 0.00021 -0.00097
Eu24 -0.00048 0.00014 0.00018
Eu25 0.00042 0.00101 -0.00090
Eu26 0.00012 0.00020 0.00045
Eu27 0.00013 -0.00067 0.00010
Eu28 0.00044 -0.00038 0.00097
Eu29 -0.00029 -0.00049 0.00059
Eu30 -0.00114 0.00004 0.00006
Yb1 -0.00038 -0.00018 0.00047
Yb2 -0.00050 -0.00218 -0.00044
Yb3 0.00017 0.00529 0.00277
Yb4 0.00015 0.00012 -0.00062
Yb5 -0.00004 -0.00012 0.00020
Yb6 0.00397 0.00236 0.01379
Yb7 -0.00337 -0.00179 0.00435
Yb8 0.00082 0.00067 -0.00010
Yb9 0.00067 0.00057 -0.00009
Yb10 0.00014 0.00034 -0.00006
Yb11 -0.00034 0.00020 -0.00067
Yb12 -0.00344 -0.00860 -0.03922
Yb13 -0.00038 0.00012 -0.00003
Yb14 -0.00158 0.00095 0.00102
Yb15 0.00089 -0.00031 0.00016
Yb16 -0.00010 -0.00079 0.00003
Sm1 -0.00045 0.00044 0.00069
Sm2 0.00009 -0.00153 0.00091
Sm3 -0.00057 -0.00073 0.00007
Sm4 -0.00066 -0.00050 -0.00026
Sm5 0.00129 0.00302 -0.00107
Sm6 0.00178 -0.00142 0.00275
Sm7 -0.00185 -0.00051 0.00005
Sm8 0.00015 -0.00207 0.00106

Yb12 moved by -0.00121 -0.00362 -0.01451
Eu1 -0.00309 0.00012 -0.01071
Eu2 -0.00013 -0.00046 -0.00047
Eu3 0.00180 -0.00078 -0.00160
Eu4 0.00018 -0.00060 0.00038
Eu5 -0.00053 0.00042 -0.00066
Eu6 0.00364 0.00142 -0.00286
Eu7 -0.00006 -0.00008 0.00040
Eu8 0.00012 0.00015 0.00026
Eu9 0.00024 0.00069 -0.00060
Eu10 -0.00121 -0.00024 -0.00070
Eu11 -0.00055 -0.00049 0.00128
Eu12 0.00010 -0.00489 -0.00141
Eu13 -0.00005 -0.00062 -0.00122
Eu14 -0.00003 0.00033 -0.00025
Eu15 -0.00022 0.00044 0.00065
Eu16 -0.00142 -0.00079 -0.00040
Eu17 0.00035 0.00015 -0.00074
Eu18 -0.00010 0.00026 0.00012
Eu19 -0.00103 0.00087 -0.00049
Eu20 0.00058 0.00058 -0.00061
Eu21 0.00033 0.00078 0.00019
Eu22 0.00044 0.00101 -0.00059
Eu23 0.00091 0.00015 -0.00095
Eu24 -0.00046 -0.00033 -0.00013
Eu25 0.00077 0.00141 -0.00083
Eu26 0.00029 0.00020 0.00034
Eu27 0.00009 -0.00077 0.00029
Eu28 -0.00016 -0.00017 0.00084
Eu29 0.00006 -0.00048 0.00060
Eu30 -0.00100 -0.00015 -0.00008
Yb1 0.00024 -0.00010 -0.00101
Yb2 -0.00021 -0.00122 0.00089
Yb3 -0.00104 -0.00793 -0.00097
Yb4 -0.00015 -0.00012 0.00047
Yb5 -0.00047 -0.00039 -0.00034
Yb6 -0.00560 -0.00149 -0.01415
Yb7 0.00462 0.00239 -0.00436
Yb8 0.00023 0.00086 0.00009
Yb9 0.00055 0.00047 -0.00017
Yb10 0.00009 -0.00013 0.00022
Yb11 -0.00045 -0.00014 -0.00045
Yb12 0.00251 0.00980 0.03899
Yb13 -0.00020 -0.00006 0.00013
Yb14 -0.00125 0.00136 0.00114
Yb15 0.00087 -0.00031 0.00023
Yb16 0.00029 -0.00058 -0.00020
Sm1 -0.00189 0.00080 -0.00025
Sm2 0.00010 -0.00182 0.00131
Sm3 -0.00087 -0.00061 -0.00005
Sm4 -0.00044 -0.00062 -0.00058
Sm5 0.00155 0.00269 -0.00102
Sm6 0.00075 -0.00084 -0.00038
Sm7 0.00081 0.00066 -0.00059
Sm8 -0.00005 -0.00081 0.00096

Yb13 moved by 0.01500 0.00002 0.00006
Eu1 0.00019 0.00137 0.00000
Eu2 -0.00024 -0.00056 -0.00060
Eu3 0.00131 0.00017 -0.00034
Eu4 0.00041 -0.00027 0.00028
Eu5 0.00007 0.00082 0.00009
Eu6 0.00081 -0.00048 0.00001
Eu7 -0.00063 -0.00012 0.00008
Eu8 -0.00013 0.00043 0.00040
Eu9 0.00011 0.00044 -0.00062
Eu10 -0.00068 -0.00061 -0.00013
Eu11 -0.00048 -0.00053 0.00058
Eu12 0.00067 -0.00045 -0.00048
Eu13 -0.00009 0.00016 -0.00017
Eu14 0.00984 -0.00444 0.00123
Eu15 -0.00003 -0.00027 0.00091
Eu16 -0.00132 -0.00045 -0.00026
Eu17 0.00019 -0.00006 -0.00074
Eu18 0.00000 0.00007 0.00002
Eu19 -0.00058 0.00236 -0.00005
Eu20 0.00654 0.00389 -0.00586
Eu21 0.00020 0.00034 0.00031
Eu22 0.00054 0.00130 -0.00075
Eu23 0.00168 -0.00013 -0.00161
Eu24 -0.00018 -0.00013 -0.00008
Eu25 0.00120 0.00116 -0.00103
Eu26 -0.00003 -0.00001 0.00036
Eu27 0.00004 -0.00115 0.00013
Eu28 0.00003 -0.00026 0.00122
Eu29 0.00070 -0.00046 0.00065
Eu30 -0.00124 -0.00003 -0.00037
Yb1 0.00008 -0.00019 -0.00062
Yb2 -0.00026 -0.00171 -0.00001
Yb3 -0.00052 -0.00127 0.00131
Yb4 -0.00002 -0.00001 -0.00007
Yb5 0.00091 0.00122 0.00031
Yb6 0.01088 -0.00560 0.00224
Yb7 0.00075 0.00010 0.00026
Yb8 0.00807 0.00482 -0.00595
Yb9 0.00065 0.00077 -0.00012
Yb10 -0.00007 0.00049 0.00013
Yb11 -0.00036 0.00026 -0.00067
Yb12 -0.00069 0.00049 -0.00021
Yb13 -0.04105 0.00070 0.00143
Yb14 -0.00143 0.00110 0.00103
Yb15 0.00135 0.00015 0.00059
Yb16 -0.00029 -0.00123 -0.00068
Sm1 0.00030 0.00083 0.00471
Sm2 0.00026 -0.00151 0.00101
Sm3 -0.00097 -0.00100 0.00042
Sm4 0.00086 -0.00014 0.00208
Sm5 0.00132 0.00278 -0.00091
Sm6 0.00047 -0.00228 0.00014
Sm7 0.00061 0.00040 -0.00077
Sm8 0.00005 -0.00127 0.00115

Yb13 moved by -0.01500 -0.00002 -0.00006
Eu1 0.00034 0.00119 -0.00015
Eu2 -0.00038 -0.00053 -0.00035
Eu3 0.00107 0.00019 -0.00018
Eu4 0.00032 -0.00038 0.00016
Eu5 -0.00011 0.00035 -0.00061
Eu6 0.00083 -0.00027 -0.00054
Eu7 0.00015 -0.00074 0.00011
Eu8 0.00021 0.00002 0.00014
Eu9 0.00017 0.00076 -0.00051
Eu10 -0.00015 -0.00026 -0.00047
Eu11 -0.00030 -0.00030 0.00005
Eu12 0.00054 -0.00007 -0.00092
Eu13 -0.00057 -0.00059 0.00002
Eu14 -0.01008 0.00551 -0.00179
Eu15 -0.00009 0.00028 0.00037
Eu16 -0.00108 -0.00043 -0.00008
Eu17 0.00021 0.00014 -0.00064
Eu18 -0.00018 0.00021 0.00016
Eu19 -0.00115 -0.00090 -0.00081
Eu20 -0.00520 -0.00316 0.00508
Eu21 0.00054 0.00085 0.00019
Eu22 0.00050 0.00011 0.00009
Eu23 0.00012 0.00048 -0.00034
Eu24 -0.00076 -0.00009 0.00012
Eu25 -0.00002 0.00125 -0.00069
Eu26 0.00045 0.00040 0.00043
Eu27 0.00018 -0.00029 0.00025
Eu28 0.00025 -0.00029 0.00057
Eu29 -0.00093 -0.00054 0.00055
Eu30 -0.00090 -0.00010 0.00037
Yb1 -0.00024 -0.00010 0.00006
Yb2 -0.00045 -0.00166 0.00048
Yb3 -0.00035 -0.00143 0.00051
Yb4 0.00000 -0.00001 -0.00006
Yb5 -0.00140 -0.00167 -0.00043
Yb6 -0.01202 0.00633 -0.00211
Yb7 0.00050 0.00048 -0.00028
Yb8 -0.00715 -0.00338 0.00609
Yb9 0.00057 0.00027 -0.00014
Yb10 0.00030 -0.00028 0.00004
Yb11 -0.00044 -0.00021 -0.00045
Yb12 -0.00027 0.00075 -0.00012
Yb13 0.04049 -0.00058 -0.00140
Yb14 -0.00140 0.00121 0.00113
Yb15 0.00039 -0.00077 -0.00017
Yb16 0.00038 -0.00018 0.00049
Sm1 -0.00272 0.00042 -0.00429
Sm2 -0.00007 -0.00184 0.00122
Sm3 -0.00046 -0.00034 -0.00038
Sm4 -0.00195 -0.00095 -0.00293
Sm5 0.00152 0.00293 -0.00118
Sm6 0.00215 0.00002 0.00227
Sm7 -0.00165 -0.00023 0.00021
Sm8 0.00006 -0.00161 0.00087

Yb13 moved by 0.00424 0.01439 0.00001
Eu1 0.00025 0.00134 -0.00021
Eu2 -0.00032 -0.00040 -0.00047
Eu3 0.00117 0.00030 -0.00024
Eu4 0.00044 -0.00032 0.00013
Eu5 0.00012 0.00065 -0.00001
Eu6 0.00077 -0.00043 -0.00054
Eu7 0.00001 -0.00130 0.00003
Eu8 0.00016 -0.00023 0.00033
Eu9 -0.00005 0.00082 -0.00042
Eu10 -0.00053 -0.00046 -0.00026
Eu11 -0.00051 -0.00068 0.00034
Eu12 0.00040 -0.00018 -0.00091
Eu13 0.00000 -0.00005 -0.00018
Eu14 -0.00237 0.00156 -0.00060
Eu15 -0.00013 -0.00018 0.00056
Eu16 -0.00114 -0.00051 0.00006
Eu17 0.00005 -0.00034 -0.00091
Eu18 -0.00012 0.00020 0.00003
Eu19 0.00035 0.01147 0.00226
Eu20 0.00563 0.00330 -0.00515
Eu21 0.00030 0.00049 0.00036
Eu22 0.00103 0.00093 -0.00062
Eu23 0.00087 0.00108 -0.00077
Eu24 -0.00044 0.00002 0.00018
Eu25 0.00057 0.00134 -0.00078
Eu26 -0.00012 -0.00055 0.00042
Eu27 -0.00032 -0.00174 0.00047
Eu28 0.00013 -0.00042 0.00115
Eu29 -0.00007 0.00028 0.00029
Eu30 -0.00103 -0.00002 0.00011
Yb1 0.00002 -0.00030 -0.00036
Yb2 -0.00036 -0.00172 0.00018
Yb3 -0.00047 -0.00133 0.00113
Yb4 -0.00012 0.00038 0.00017
Yb5 0.00177 0.01379 0.00268
Yb6 -0.00295 0.00211 -0.00040
Yb7 0.00092 0.00005 -0.00003
Yb8 0.00671 0.00485 -0.00493
Yb9 0.00087 0.00126 -0.00005
Yb10 0.00023 0.00122 0.00008
Yb11 -0.00010 0.00031 -0.00068
Yb12 -0.00058 0.00050 -0.00006
Yb13 -0.01112 -0.03802 0.00069
Yb14 -0.00164 0.00131 0.00087
Yb15 0.00132 0.00034 -0.00004
Yb16 -0.00078 -0.00029 -0.00069
Sm1 -0.00066 0.00063 0.00293
Sm2 0.00046 -0.00133 0.00086
Sm3 -0.00095 -0.00114 -0.00008
Sm4 0.00038 0.00107 0.00154
Sm5 0.00143 0.00275 -0.00104
Sm6 0.00009 -0.00116 0.00052
Sm7 0.00021 0.00003 0.00106
Sm8 0.00002 -0.00130 0.00100

Yb13 moved by -0.00424 -0.01439 -0.00001
Eu1 0.00029 0.00122 0.00007
Eu2 -0.00030 -0.00069 -0.00049
Eu3 0.00121 0.00006 -0.00027
Eu4 0.00030 -0.00033 0.00032
Eu5 -0.00017 0.00053 -0.00052
Eu6 0.00088 -0.00033 0.00001
Eu7 -0.00049 0.00043 0.00015
Eu8 -0.00007 0.00067 0.00020
Eu9 0.00034 0.00038 -0.00072
Eu10 -0.00030 -0.00042 -0.00035
Eu11 -0.00024 -0.00015 0.00027
Eu12 0.00082 -0.00034 -0.00049
Eu13 -0.00065 -0.00038 0.00002
Eu14 0.00237 -0.00066 0.00010
Eu15 0.00001 0.00018 0.00074
Eu16 -0.00127 -0.00038 -0.00041
Eu17 0.00035 0.00042 -0.00046
Eu18 -0.00006 0.00009 0.00015
Eu19 -0.00205 -0.00967 -0.00302
Eu20 -0.00429 -0.00262 0.00440
Eu21 0.00045 0.00070 0.00014
Eu22 0.00001 0.00050 -0.00004
Eu23 0.00093 -0.00073 -0.00116
Eu24 -0.00051 -0.00024 -0.00014
Eu25 0.00061 0.00107 -0.00094
Eu26 0.00053 0.00094 0.00037
Eu27 0.00055 0.00031 -0.00010
Eu28 0.00014 -0.00012 0.00065
Eu29 -0.00017 -0.00120 0.00086
Eu30 -0.00114 -0.00010 -0.00014
Yb1 -0.00018 0.00001 -0.00020
Yb2 -0.00035 -0.00166 0.00029
Yb3 -0.00040 -0.00137 0.00069
Yb4 0.00011 -0.00040 -0.00030
Yb5 -0.00232 -0.01473 -0.00293
Yb6 0.00148 -0.00115 0.00044
Yb7 0.00030 0.00052 0.00002
Yb8 -0.00575 -0.00334 0.00500
Yb9 0.00036 -0.00022 -0.00021
Yb10 0.00000 -0.00101 0.00009
Yb11 -0.00070 -0.00025 -0.00044
Yb12 -0.00037 0.00074 -0.00026
Yb13 0.01058 0.03820 -0.00059
Yb14 -0.00119 0.00100 0.00129
Yb15 0.00044 -0.00096 0.00045
Yb16 0.00092 -0.00112 0.00052
Sm1 -0.00174 0.00061 -0.00251
Sm2 -0.00027 -0.00202 0.00137
Sm3 -0.00047 -0.00020 0.00012
Sm4 -0.00148 -0.00217 -0.00237
Sm5 0.00142 0.00297 -0.00104
Sm6 0.00248 -0.00110 0.00188
Sm7 -0.00125 0.00007 -0.00155
Sm8 0.00007 -0.00158 0.00100

Yb13 moved by 0.00121 0.00362 0.01451
Eu1 0.00043 0.00115 0.00001
Eu2 -0.00065 -0.00038 -0.00037
Eu3 0.00094 0.00028 -0.00027
Eu4 0.00035 -0.00024 0.00033
Eu5 0.00049 0.00067 0.00003
Eu6 0.00094 -0.00045 -0.00003
Eu7 -0.00008 -0.00063 0.00004
Eu8 -0.00001 0.00026 0.00022
Eu9 0.00008 0.00081 -0.00053
Eu10 -0.00026 -0.00036 -0.00031
Eu11 -0.00006 -0.00048 0.00011
Eu12 0.00087 -0.00042 -0.00073
Eu13 -0.00046 -0.00020 -0.00024
Eu14 0.00143 -0.00020 -0.00011
Eu15 0.00025 -0.00003 0.00059
Eu16 -0.00126 -0.00026 -0.00027
Eu17 -0.00003 -0.00037 -0.00094
Eu18 -0.00026 0.00012 0.00024
Eu19 -0.00041 0.00594 0.00079
Eu20 -0.00291 -0.00187 0.00287
Eu21 0.00045 0.00079 0.00033
Eu22 0.00036 0.00078 -0.00044
Eu23 0.00011 0.00108 0.00040
Eu24 -0.00040 -0.00026 0.00005
Eu25 0.00057 0.00150 -0.00083
Eu26 0.00014 -0.00015 0.00030
Eu27 0.00008 -0.00091 0.00027
Eu28 0.00025 -0.00034 0.00043
Eu29 -0.00016 -0.00024 0.00093
Eu30 -0.00132 -0.00004 -0.00008
Yb1 -0.00035 -0.00026 -0.00005
Yb2 -0.00060 -0.00185 0.00044
Yb3 -0.00001 -0.00114 0.00124
Yb4 -0.00005 0.00024 0.00000
Yb5 0.00088 0.00654 0.00188
Yb6 0.00085 -0.00035 0.00059
Yb7 0.00090 0.00013 -0.00004
Yb8 -0.00407 -0.00155 0.00457
Yb9 0.00063 0.00083 -0.00025
Yb10 0.00007 0.00018 0.00003
Yb11 -0.00047 0.00015 -0.00053
Yb12 -0.00040 0.00047 -0.00020
Yb13 -0.00191 -0.00934 -0.03945
Yb14 -0.00153 0.00089 0.00118
Yb15 0.00143 -0.00067 0.00013
Yb16 -0.00028 -0.00062 0.00014
Sm1 0.00261 0.00208 0.01495
Sm2 -0.00006 -0.00166 0.00114
Sm3 -0.00050 -0.00148 0.00058
Sm4 0.00218 0.00121 0.00969
Sm5 0.00142 0.00267 -0.00099
Sm6 0.00050 -0.00135 0.00080
Sm7 -0.00073 0.00038 0.00013
Sm8 -0.00021 -0.00105 0.00121

Yb13 moved by -0.00121 -0.00362 -0.01451
Eu1 0.00011 0.00141 -0.00017
Eu2 0.00004 -0.00070 -0.00057
Eu3 0.00141 0.00008 -0.00026
Eu4 0.00037 -0.00041 0.00011
Eu5 -0.00052 0.00051 -0.00055
Eu6 0.00070 -0.00029 -0.00051
Eu7 -0.00039 -0.00023 0.00014
Eu8 0.00009 0.00019 0.00033
Eu9 0.00020 0.00039 -0.00060
Eu10 -0.00057 -0.00052 -0.00027
Eu11 -0.00070 -0.00037 0.00050
Eu12 0.00035 -0.00010 -0.00068
Eu13 -0.00019 -0.00024 0.00007
Eu14 -0.00142 0.00111 -0.00040
Eu15 -0.00037 0.00002 0.00070
Eu16 -0.00110 -0.00062 -0.00007
Eu17 0.00044 0.00048 -0.00042
Eu18 0.00007 0.00014 -0.00007
Eu19 -0.00130 -0.00440 -0.00165
Eu20 0.00423 0.00256 -0.00355
Eu21 0.00032 0.00038 0.00017
Eu22 0.00067 0.00064 -0.00024
Eu23 0.00174 -0.00077 -0.00239
Eu24 -0.00054 0.00006 0.00000
Eu25 0.00062 0.00091 -0.00089
Eu26 0.00026 0.00056 0.00049
Eu27 0.00014 -0.00053 0.00012
Eu28 0.00004 -0.00020 0.00135
Eu29 -0.00007 -0.00072 0.00025
Eu30 -0.00081 -0.00008 0.00007
Yb1 0.00019 -0.00002 -0.00051
Yb2 -0.00009 -0.00153 0.00004
Yb3 -0.00087 -0.00157 0.00059
Yb4 0.00004 -0.00025 -0.00013
Yb5 -0.00140 -0.00712 -0.00200
Yb6 -0.00235 0.00128 -0.00055
Yb7 0.00032 0.00044 0.00003
Yb8 0.00508 0.00305 -0.00458
Yb9 0.00059 0.00021 0.00000
Yb10 0.00016 0.00003 0.00013
Yb11 -0.00033 -0.00010 -0.00059
Yb12 -0.00056 0.00076 -0.00013
Yb13 0.00129 0.00943 0.03949
Yb14 -0.00130 0.00141 0.00098
Yb15 0.00028 0.00009 0.00035
Yb16 0.00045 -0.00076 -0.00031
Sm1 -0.00485 -0.00077 -0.01410
Sm2 0.00025 -0.00168 0.00108
Sm3 -0.00095 0.00014 -0.00056
Sm4 -0.00339 -0.00235 -0.01091
Sm5 0.00141 0.00303 -0.00107
Sm6 0.00206 -0.00092 0.00158
Sm7 -0.00031 -0.00024 -0.00066
Sm8 0.00029 -0.00186 0.00080

Yb14 moved by 0.01500 0.00002 0.00006
Eu1 0.00034 0.00166 0.00011
Eu2 -0.00017 -0.00008 -0.00071
Eu3 0.00085 -0.00027 -0.00024
Eu4 0.00981 -0.00520 0.00167
Eu5 0.00016 0.00065 0.00006
Eu6 0.00087 0.00116 0.00000
Eu7 -0.00037 -0.00064 0.00025
Eu8 0.00018 0.00037 -0.00016
Eu9 0.00018 0.00040 -0.00039
Eu10 -0.00056 -0.00002 -0.00022
Eu11 -0.00030 -0.00046 0.00043
Eu12 0.00499 0.00256 -0.00496
Eu13 -0.00025 -0.00041 0.00010
Eu14 -0.00002 0.00045 -0.00035
Eu15 -0.00004 -0.00005 0.00101
Eu16 -0.00024 -0.00064 0.00002
Eu17 0.00005 -0.00004 -0.00065
Eu18 0.00025 0.00001 -0.00002
Eu19 -0.00073 0.00083 0.00013
Eu20 0.00068 0.00045 -0.00030
Eu21 0.00138 0.00091 0.00371
Eu22 0.00047 0.00082 -0.00044
Eu23 0.00091 0.00041 -0.00117
Eu24 -0.00045 -0.00006 -0.00020
Eu25 0.00192 0.00053 -0.00155
Eu26 0.00013 0.00028 0.00013
Eu27 -0.00036 -0.00056 -0.00018
Eu28 0.00020 -0.00017 0.00064
Eu29 0.00013 -0.00049 0.00035
Eu30 -0.00113 -0.00002 -0.00022
Yb1 -0.00042 0.00047 -0.00029
Yb2 0.00052 -0.00176 0.00023
Yb3 -0.00018 -0.00020 0.00120
Yb4 -0.00009 -0.00021 -0.00024
Yb5 -0.00019 -0.00029 0.00015
Yb6 -0.00084 0.00043 0.00002
Yb7 0.00057 0.00030 0.00015
Yb8 0.00067 0.00043 0.00026
Yb9 0.00065 0.00046 -0.00006
Yb10 0.00162 0.00037 0.00433
Yb11 -0.00007 0.00040 0.00030
Yb12 -0.00053 0.00023 -0.00024
Yb13 -0.00032 -0.00020 -0.00002
Yb14 -0.04323 0.00212 0.00081
Yb15 0.00137 -0.00042 0.00012
Yb16 0.00004 -0.00066 -0.00017
Sm1 -0.00147 0.00136 0.00034
Sm2 0.01377 -0.00818 0.00274
Sm3 -0.00040 -0.00023 -0.00038
Sm4 -0.00070 -0.00091 0.00005
Sm5 0.00890 0.00637 -0.00757
Sm6 0.00088 -0.00124 0.00095
Sm7 0.00011 0.00062 -0.00067
Sm8 0.00025 -0.00166 0.00112

Yb14 moved by -0.01500 -0.00002 -0.00006
Eu1 0.00019 0.00091 -0.00024
Eu2 -0.00045 -0.00101 -0.00024
Eu3 0.00153 0.00064 -0.00026
Eu4 -0.00885 0.00444 -0.00117
Eu5 -0.00020 0.00055 -0.00058
Eu6 0.00080 -0.00197 -0.00054
Eu7 -0.00011 -0.00023 -0.00007
Eu8 -0.00010 0.00008 0.00070
Eu9 0.00010 0.00079 -0.00075
Eu10 -0.00026 -0.00086 -0.00039
Eu11 -0.00046 -0.00038 0.00018
Eu12 -0.00368 -0.00302 0.00352
Eu13 -0.00040 -0.00002 -0.00026
Eu14 0.00000 0.00047 -0.00017
Eu15 -0.00008 0.00005 0.00027
Eu16 -0.00215 -0.00022 -0.00036
Eu17 0.00035 0.00011 -0.00071
Eu18 -0.00044 0.00028 0.00021
Eu19 -0.00099 0.00066 -0.00096
Eu20 0.00060 0.00021 -0.00039
Eu21 -0.00062 0.00030 -0.00323
Eu22 0.00058 0.00060 -0.00023
Eu23 0.00090 -0.00008 -0.00078
Eu24 -0.00048 -0.00015 0.00023
Eu25 -0.00073 0.00185 -0.00017
Eu26 0.00028 0.00013 0.00065
Eu27 0.00058 -0.00088 0.00057
Eu28 0.00007 -0.00038 0.00116
Eu29 -0.00037 -0.00048 0.00084
Eu30 -0.00104 -0.00010 0.00019
Yb1 0.00026 -0.00076 -0.00027
Yb2 -0.00122 -0.00161 0.00023
Yb3 -0.00068 -0.00244 0.00063
Yb4 0.00007 0.00019 0.00011
Yb5 -0.00032 -0.00022 -0.00028
Yb6 -0.00059 0.00050 0.00005
Yb7 0.00064 0.00027 -0.00017
Yb8 0.00037 0.00109 -0.00027
Yb9 0.00057 0.00058 -0.00020
Yb10 -0.00133 -0.00015 -0.00415
Yb11 -0.00076 -0.00030 -0.00140
Yb12 -0.00043 0.00101 -0.00010
Yb13 -0.00028 0.00026 0.00011
Yb14 0.04048 0.00014 0.00133
Yb15 0.00038 -0.00020 0.00030
Yb16 0.00015 -0.00072 0.00002
Sm1 -0.00090 -0.00012 0.00009
Sm2 -0.01387 0.00506 -0.00057
Sm3 -0.00099 -0.00113 0.00041
Sm4 -0.00040 -0.00021 -0.00092
Sm5 -0.00611 -0.00076 0.00563
Sm6 0.00166 -0.00104 0.00142
Sm7 -0.00115 -0.00046 0.00012
Sm8 -0.00029 -0.00129 0.00083

Yb14 moved by 0.00424 0.01439 0.00001
Eu1 0.00055 0.00212 -0.00002
Eu2 0.00027 -0.00035 -0.00071
Eu3 0.00073 -0.00096 -0.00012
Eu4 -0.00144 0.00060 0.00006
Eu5 -0.00009 0.00066 -0.00024
Eu6 0.00186 0.01085 0.00173
Eu7 -0.00036 -0.00066 0.00026
Eu8 -0.00002 0.00007 -0.00002
Eu9 0.00013 0.00041 -0.00049
Eu10 0.00016 -0.00023 -0.00033
Eu11 -0.00039 -0.00049 0.00026
Eu12 0.00462 0.00243 -0.00461
Eu13 -0.00047 -0.00025 0.00012
Eu14 -0.00001 0.00049 -0.00025
Eu15 0.00007 -0.00007 0.00084
Eu16 -0.00109 -0.00015 -0.00017
Eu17 0.00008 0.00030 -0.00040
Eu18 -0.00044 0.00039 0.00012
Eu19 -0.00062 0.00080 -0.00009
Eu20 0.00061 0.00030 -0.00027
Eu21 0.00124 0.00060 0.00275
Eu22 0.00063 0.00086 -0.00029
Eu23 0.00096 0.00053 -0.00110
Eu24 -0.00050 -0.00029 -0.00009
Eu25 0.00080 0.00206 -0.00065
Eu26 0.00019 0.00033 0.00050
Eu27 -0.00005 -0.00082 0.00022
Eu28 0.00025 -0.00073 0.00089
Eu29 -0.00003 -0.00055 0.00058
Eu30 -0.00128 -0.00007 -0.00017
Yb1 0.00016 -0.00075 -0.00030
Yb2 -0.00003 -0.00117 0.00066
Yb3 0.00089 0.01178 0.00373
Yb4 -0.00002 -0.00029 -0.00024
Yb5 -0.00035 -0.00044 -0.00038
Yb6 -0.00037 0.00066 -0.00046
Yb7 0.00066 0.00065 0.00026
Yb8 0.00030 0.00067 0.00015
Yb9 0.00060 0.00060 -0.00006
Yb10 0.00094 0.00078 0.00232
Yb11 0.00027 0.00031 -0.00104
Yb12 -0.00059 -0.00004 -0.00024
Yb13 -0.00035 0.00014 -0.00027
Yb14 -0.01227 -0.03350 -0.00075
Yb15 0.00104 -0.00028 0.00027
Yb16 0.00008 -0.00067 -0.00009
Sm1 -0.00088 0.00203 0.00063
Sm2 -0.00265 -0.00052 0.00115
Sm3 -0.00109 -0.00075 -0.00039
Sm4 -0.00110 -0.00050 -0.00007
Sm5 0.00730 0.00648 -0.00666
Sm6 0.00089 -0.00161 0.00094
Sm7 0.00033 -0.00080 0.00127
Sm8 -0.00032 -0.00095 0.00121

Yb14 moved by -0.00424 -0.01439 -0.00001
Eu1 -0.00001 0.00045 -0.00014
Eu2 -0.00089 -0.00074 -0.00026
Eu3 0.00167 0.00135 -0.00041
Eu4 0.00216 -0.00122 0.00037
Eu5 0.00004 0.00050 -0.00029
Eu6 -0.00017 -0.01130 -0.00220
Eu7 -0.00012 -0.00022 -0.00008
Eu8 0.00011 0.00037 0.00056
Eu9 0.00016 0.00078 -0.00065
Eu10 -0.00097 -0.00065 -0.00028
Eu11 -0.00037 -0.00033 0.00035
Eu12 -0.00332 -0.00291 0.00316
Eu13 -0.00017 -0.00018 -0.00026
Eu14 -0.00001 0.00043 -0.00026
Eu15 -0.00019 0.00008 0.00045
Eu16 -0.00130 -0.00071 -0.00018
Eu17 0.00031 -0.00022 -0.00098
Eu18 0.00026 -0.00011 0.00006
Eu19 -0.00110 0.00070 -0.00075
Eu20 0.00066 0.00037 -0.00042
Eu21 -0.00050 0.00058 -0.00227
Eu22 0.00041 0.00057 -0.00038
Eu23 0.00084 -0.00017 -0.00084
Eu24 -0.00043 0.00008 0.00013
Eu25 0.00037 0.00036 -0.00106
Eu26 0.00022 0.00007 0.00028
Eu27 0.00027 -0.00062 0.00017
Eu28 0.00004 0.00016 0.00092
Eu29 -0.00021 -0.00043 0.00061
Eu30 -0.00088 -0.00004 0.00015
Yb1 -0.00033 0.00047 -0.00026
Yb2 -0.00067 -0.00226 -0.00015
Yb3 -0.00178 -0.01490 -0.00202
Yb4 0.00000 0.00027 0.00011
Yb5 -0.00016 -0.00006 0.00024
Yb6 -0.00107 0.00028 0.00053
Yb7 0.00056 -0.00008 -0.00028
Yb8 0.00074 0.00086 -0.00017
Yb9 0.00062 0.00044 -0.00020
Yb10 -0.00069 -0.00056 -0.00210
Yb11 -0.00107 -0.00023 -0.00008
Yb12 -0.00036 0.00127 -0.00009
Yb13 -0.00024 -0.00007 0.00036
Yb14 0.00940 0.03584 0.00291
Yb15 0.00072 -0.00034 0.00014
Yb16 0.00011 -0.00069 -0.00006
Sm1 -0.00151 -0.00076 -0.00021
Sm2 0.00289 -0.00286 0.00107
Sm3 -0.00032 -0.00060 0.00043
Sm4 0.00001 -0.00060 -0.00078
Sm5 -0.00452 -0.00077 0.00465
Sm6 0.00166 -0.00068 0.00146
Sm7 -0.00140 0.00098 -0.00183
Sm8 0.00035 -0.00195 0.00078

Yb14 moved by 0.00121 0.00362 0.01451
Eu1 0.00047 0.00143 -0.00016
Eu2 -0.00033 -0.00045 -0.00039
Eu3 0.00098 -0.00015 -0.00008
Eu4 0.00097 -0.00071 0.00048
Eu5 0.00021 0.00045 -0.00021
Eu6 0.00104 0.00440 0.00065
Eu7 -0.00009 -0.00013 -0.00055
Eu8 -0.00023 0.00033 0.00036
Eu9 0.00037 0.00058 -0.00054
Eu10 -0.00043 -0.00042 -0.00023
Eu11 -0.00038 -0.00069 0.00059
Eu12 -0.00221 -0.00238 0.00194
Eu13 -0.00026 -0.00020 -0.00023
Eu14 0.00003 0.00046 -0.00026
Eu15 0.00034 -0.00006 0.00064
Eu16 -0.00122 -0.00051 0.00050
Eu17 0.00012 0.00041 -0.00061
Eu18 -0.00043 0.00049 0.00011
Eu19 -0.00039 0.00075 -0.00011
Eu20 0.00062 0.00026 -0.00054
Eu21 0.00389 0.00194 0.01159
Eu22 0.00045 0.00072 -0.00033
Eu23 0.00074 0.00024 -0.00067
Eu24 -0.00051 -0.00019 0.00013
Eu25 0.00011 0.00208 0.00065
Eu26 0.00014 0.00043 0.00064
Eu27 -0.00043 -0.00062 -0.00021
Eu28 0.00029 -0.00050 0.00087
Eu29 -0.00048 -0.00048 0.00097
Eu30 -0.00114 0.00012 -0.00011
Yb1 0.00006 -0.00030 -0.00041
Yb2 -0.00031 -0.00143 0.00118
Yb3 0.00037 0.00459 0.00293
Yb4 -0.00002 -0.00030 -0.00035
Yb5 -0.00010 -0.00049 0.00021
Yb6 -0.00089 0.00030 0.00012
Yb7 0.00058 0.00046 0.00011
Yb8 0.00070 0.00070 0.00001
Yb9 0.00076 0.00056 -0.00002
Yb10 0.00467 0.00178 0.01390
Yb11 0.00035 -0.00032 -0.00085
Yb12 -0.00056 0.00034 -0.00022
Yb13 -0.00037 -0.00015 0.00012
Yb14 -0.00462 -0.00934 -0.03756
Yb15 0.00089 -0.00023 0.00024
Yb16 0.00007 -0.00066 -0.00026
Sm1 -0.00103 0.00098 0.00021
Sm2 0.00165 -0.00263 0.00174
Sm3 -0.00092 -0.00089 -0.00001
Sm4 -0.00025 -0.00057 -0.00029
Sm5 -0.00312 0.00087 0.00280
Sm6 0.00083 -0.00152 0.00075
Sm7 -0.00075 0.00180 -0.00043
Sm8 -0.00042 -0.00115 0.00117

Yb14 moved by -0.00121 -0.00362 -0.01451
Eu1 0.00007 0.00113 0.00001
Eu2 -0.00028 -0.00064 -0.00056
Eu3 0.00139 0.00050 -0.00043
Eu4 -0.00028 0.00009 -0.00003
Eu5 -0.00026 0.00073 -0.00031
Eu6 0.00062 -0.00511 -0.00119
Eu7 -0.00038 -0.00073 0.00075
Eu8 0.00031 0.00014 0.00019
Eu9 -0.00008 0.00062 -0.00060
Eu10 -0.00039 -0.00046 -0.00036
Eu11 -0.00038 -0.00015 0.00003
Eu12 0.00346 0.00186 -0.00333
Eu13 -0.00040 -0.00024 0.00007
Eu14 -0.00005 0.00046 -0.00026
Eu15 -0.00046 0.00007 0.00064
Eu16 -0.00117 -0.00037 -0.00085
Eu17 0.00027 -0.00033 -0.00076
Eu18 0.00025 -0.00020 0.00006
Eu19 -0.00132 0.00074 -0.00072
Eu20 0.00066 0.00041 -0.00016
Eu21 -0.00301 -0.00072 -0.01079
Eu22 0.00059 0.00069 -0.00034
Eu23 0.00107 0.00010 -0.00126
Eu24 -0.00043 0.00000 -0.00008
Eu25 0.00112 0.00029 -0.00242
Eu26 0.00027 -0.00001 0.00015
Eu27 0.00066 -0.00082 0.00061
Eu28 -0.00002 -0.00004 0.00093
Eu29 0.00024 -0.00049 0.00022
Eu30 -0.00103 -0.00023 0.00008
Yb1 -0.00022 0.00001 -0.00015
Yb2 -0.00039 -0.00196 -0.00069
Yb3 -0.00124 -0.00734 -0.00109
Yb4 0.00000 0.00027 0.00021
Yb5 -0.00041 -0.00002 -0.00034
Yb6 -0.00056 0.00062 -0.00006
Yb7 0.00063 0.00010 -0.00012
Yb8 0.00034 0.00083 -0.00003
Yb9 0.00047 0.00049 -0.00023
Yb10 -0.00459 -0.00161 -0.01416
Yb11 -0.00119 0.00042 -0.00020
Yb12 -0.00039 0.00088 -0.00012
Yb13 -0.00023 0.00020 -0.00003
Yb14 0.00182 0.01170 0.03977
Yb15 0.00087 -0.00040 0.00017
Yb16 0.00012 -0.00071 0.00010
Sm1 -0.00135 0.00028 0.00022
Sm2 -0.00139 -0.00074 0.00048
Sm3 -0.00049 -0.00045 0.00004
Sm4 -0.00085 -0.00054 -0.00056
Sm5 0.00590 0.00478 -0.00487
Sm6 0.00172 -0.00074 0.00165
Sm7 -0.00030 -0.00165 -0.00012
Sm8 0.00050 -0.00174 0.00083

Yb15 moved by 0.01500 0.00002 0.00006
Eu1 0.00010 0.00122 0.00006
Eu2 0.00059 0.00041 0.00342
Eu3 0.00079 0.00002 -0.00078
Eu4 0.00142 -0.00017 0.00010
Eu5 -0.00018 0.00055 0.00007
Eu6 0.00089 -0.00051 0.00001
Eu7 -0.00020 -0.00060 0.00026
Eu8 0.00055 0.00019 0.00032
Eu9 0.00032 0.00180 -0.00056
Eu10 -0.00061 -0.00098 -0.00013
Eu11 -0.00034 -0.00024 0.00071
Eu12 0.00043 -0.00026 -0.00081
Eu13 -0.00037 0.00005 -0.00010
Eu14 0.00108 0.00104 0.00327
Eu15 -0.00008 0.00000 0.00069
Eu16 -0.00115 -0.00038 -0.00009
Eu17 0.00014 -0.00011 -0.00070
Eu18 -0.00018 0.00028 0.00005
Eu19 0.00497 0.00449 -0.00591
Eu20 0.00086 0.00032 -0.00072
Eu21 0.00032 0.00058 0.00032
Eu22 0.00040 0.00073 -0.00058
Eu23 0.00110 0.00018 -0.00107
Eu24 -0.00041 -0.00022 -0.00003
Eu25 0.00797 -0.00253 0.00017
Eu26 -0.00002 0.00005 0.00068
Eu27 0.00009 -0.00083 0.00024
Eu28 0.00061 -0.00083 0.00121
Eu29 0.00001 -0.00044 0.00094
Eu30 -0.00089 -0.00010 -0.00023
Yb1 0.00676 0.00320 -0.00501
Yb2 -0.00030 -0.00178 -0.00010
Yb3 -0.00013 -0.00134 0.00098
Yb4 -0.00004 0.00001 -0.00024
Yb5 -0.00019 -0.00024 -0.00003
Yb6 -0.00011 0.00029 -0.00041
Yb7 -0.00023 -0.00023 -0.00072
Yb8 0.00147 0.00241 0.00014
Yb9 0.00058 0.00059 -0.00025
Yb10 0.00012 0.00044 -0.00028
Yb11 -0.00037 -0.00006 -0.00066
Yb12 -0.00038 0.00092 -0.00023
Yb13 0.00019 0.00034 0.00051
Yb14 -0.00092 0.00117 0.00104
Yb15 -0.03213 -0.00032 0.00161
Yb16 0.00000 -0.00086 -0.00009
Sm1 0.00833 -0.00534 0.00109
Sm2 0.00004 -0.00093 0.00138
Sm3 -0.00069 -0.00092 -0.00011
Sm4 -0.00074 -0.00054 -0.00068
Sm5 0.00140 0.00294 -0.00032
Sm6 0.00153 -0.00112 0.00136
Sm7 -0.00094 -0.00009 -0.00014
Sm8 -0.00165 -0.00225 0.00033

Yb15 moved by -0.01500 -0.00002 -0.00006
Eu1 0.00044 0.00133 -0.00023
Eu2 -0.00124 -0.00150 -0.00437
Eu3 0.00156 0.00034 0.00024
Eu4 -0.00071 -0.00047 0.00033
Eu5 0.00015 0.00063 -0.00057
Eu6 0.00075 -0.00023 -0.00054
Eu7 -0.00027 -0.00025 -0.00008
Eu8 -0.00046 0.00025 0.00025
Eu9 -0.00006 -0.00063 -0.00059
Eu10 -0.00022 0.00011 -0.00045
Eu11 -0.00043 -0.00061 -0.00009
Eu12 0.00078 -0.00026 -0.00061
Eu13 -0.00028 -0.00048 -0.00006
Eu14 -0.00110 -0.00010 -0.00379
Eu15 -0.00003 -0.00002 0.00058
Eu16 -0.00120 -0.00049 -0.00024
Eu17 0.00025 0.00020 -0.00068
Eu18 0.00000 -0.00002 0.00012
Eu19 -0.00661 -0.00293 0.00496
Eu20 0.00042 0.00034 0.00004
Eu21 0.00044 0.00059 0.00018
Eu22 0.00065 0.00067 -0.00008
Eu23 0.00070 0.00018 -0.00086
Eu24 -0.00052 0.00002 0.00008
Eu25 -0.00698 0.00506 -0.00192
Eu26 0.00043 0.00036 0.00012
Eu27 0.00013 -0.00062 0.00015
Eu28 -0.00035 0.00030 0.00056
Eu29 -0.00024 -0.00053 0.00025
Eu30 -0.00124 -0.00001 0.00022
Yb1 -0.00706 -0.00357 0.00460
Yb2 -0.00041 -0.00159 0.00057
Yb3 -0.00072 -0.00137 0.00084
Yb4 0.00003 -0.00002 0.00011
Yb5 -0.00032 -0.00027 -0.00010
Yb6 -0.00133 0.00064 0.00047
Yb7 0.00135 0.00076 0.00069
Yb8 -0.00040 -0.00083 -0.00013
Yb9 0.00064 0.00045 0.00000
Yb10 0.00012 -0.00024 0.00045
Yb11 -0.00042 0.00011 -0.00046
Yb12 -0.00057 0.00031 -0.00009
Yb13 -0.00076 -0.00029 -0.00045
Yb14 -0.00191 0.00113 0.00112
Yb15 0.03394 -0.00028 -0.00124
Yb16 0.00019 -0.00051 -0.00007
Sm1 -0.01045 0.00642 -0.00063
Sm2 0.00014 -0.00241 0.00084
Sm3 -0.00075 -0.00042 0.00012
Sm4 -0.00035 -0.00057 -0.00016
Sm5 0.00144 0.00277 -0.00177
Sm6 0.00098 -0.00116 0.00104
Sm7 -0.00010 0.00026 -0.00039
Sm8 0.00181 -0.00060 0.00171

Yb15 moved by 0.00424 0.01439 0.00001
Eu1 0.00008 0.00118 -0.00012
Eu2 0.00061 -0.00018 0.00223
Eu3 0.00126 0.00007 -0.00039
Eu4 0.00058 0.00050 0.00038
Eu5 -0.00017 0.00059 -0.00007
Eu6 0.00097 -0.00047 -0.00032
Eu7 -0.00044 -0.00040 0.00005
Eu8 0.00020 0.00074 0.00028
Eu9 0.00155 0.01012 0.00203
Eu10 -0.00098 -0.00169 -0.00017
Eu11 -0.00029 -0.00042 0.00055
Eu12 0.00073 -0.00052 -0.00076
Eu13 -0.00017 0.00034 -0.00014
Eu14 0.00069 0.00072 0.00168
Eu15 -0.00020 -0.00017 0.00055
Eu16 -0.00150 -0.00030 -0.00003
Eu17 0.00018 -0.00003 -0.00073
Eu18 0.00000 0.00024 -0.00013
Eu19 0.00427 0.00371 -0.00495
Eu20 0.00069 0.00025 -0.00044
Eu21 0.00043 0.00066 0.00024
Eu22 0.00067 0.00078 -0.00034
Eu23 0.00096 0.00030 -0.00100
Eu24 -0.00053 -0.00001 0.00011
Eu25 -0.00141 0.00220 -0.00089
Eu26 -0.00003 0.00025 0.00048
Eu27 -0.00016 -0.00145 0.00026
Eu28 0.00001 0.00210 -0.00038
Eu29 0.00009 -0.00053 0.00093
Eu30 -0.00111 0.00004 -0.00002
Yb1 0.00490 0.00312 -0.00380
Yb2 -0.00023 -0.00173 0.00008
Yb3 -0.00049 -0.00150 0.00079
Yb4 -0.00002 -0.00004 -0.00007
Yb5 -0.00033 0.00002 0.00010
Yb6 -0.00074 0.00069 0.00012
Yb7 -0.00069 0.00058 -0.00068
Yb8 0.00209 0.01436 0.00317
Yb9 0.00066 0.00067 -0.00028
Yb10 0.00052 0.00030 -0.00014
Yb11 -0.00046 0.00011 -0.00070
Yb12 -0.00006 0.00084 -0.00025
Yb13 0.00027 0.00064 -0.00037
Yb14 -0.00138 0.00121 0.00115
Yb15 -0.00842 -0.03609 0.00041
Yb16 0.00007 -0.00099 -0.00023
Sm1 -0.00290 0.00184 0.00035
Sm2 0.00009 -0.00075 0.00115
Sm3 -0.00078 -0.00090 -0.00009
Sm4 -0.00052 -0.00036 -0.00036
Sm5 0.00133 0.00288 -0.00077
Sm6 0.00141 -0.00116 0.00114
Sm7 -0.00017 -0.00052 -0.00030
Sm8 -0.00134 -0.00182 0.00069

Yb15 moved by -0.00424 -0.01439 -0.00001
Eu1 0.00045 0.00138 -0.00002
Eu2 -0.00124 -0.00092 -0.00320
Eu3 0.00111 0.00028 -0.00011
Eu4 0.00016 -0.00115 0.00006
Eu5 0.00013 0.00060 -0.00044
Eu6 0.00067 -0.00028 -0.00020
Eu7 -0.00004 -0.00048 0.00012
Eu8 -0.00014 -0.00025 0.00023
Eu9 -0.00124 -0.00865 -0.00311
Eu10 0.00017 0.00085 -0.00045
Eu11 -0.00045 -0.00041 0.00007
Eu12 0.00049 -0.00002 -0.00063
Eu13 -0.00048 -0.00076 -0.00002
Eu14 -0.00070 0.00022 -0.00217
Eu15 0.00008 0.00017 0.00073
Eu16 -0.00090 -0.00059 -0.00031
Eu17 0.00022 0.00010 -0.00064
Eu18 -0.00019 0.00005 0.00031
Eu19 -0.00593 -0.00220 0.00406
Eu20 0.00059 0.00042 -0.00024
Eu21 0.00033 0.00054 0.00025
Eu22 0.00037 0.00065 -0.00032
Eu23 0.00084 0.00004 -0.00095
Eu24 -0.00040 -0.00021 -0.00008
Eu25 0.00262 0.00021 -0.00082
Eu26 0.00044 0.00017 0.00031
Eu27 0.00036 0.00000 0.00013
Eu28 0.00029 -0.00269 0.00222
Eu29 -0.00033 -0.00043 0.00026
Eu30 -0.00103 -0.00016 0.00000
Yb1 -0.00515 -0.00342 0.00330
Yb2 -0.00047 -0.00165 0.00039
Yb3 -0.00038 -0.00122 0.00103
Yb4 0.00000 0.00002 -0.00006
Yb5 -0.00018 -0.00053 -0.00023
Yb6 -0.00070 0.00024 -0.00006
Yb7 0.00186 -0.00004 0.00067
Yb8 -0.00108 -0.01324 -0.00331
Yb9 0.00056 0.00037 0.00003
Yb10 -0.00027 -0.00009 0.00030
Yb11 -0.00034 -0.00006 -0.00042
Yb12 -0.00089 0.00039 -0.00008
Yb13 -0.00088 -0.00058 0.00045
Yb14 -0.00145 0.00109 0.00102
Yb15 0.01019 0.03559 0.00001
Yb16 0.00012 -0.00037 0.00008
Sm1 0.00051 -0.00055 0.00009
Sm2 0.00011 -0.00261 0.00109
Sm3 -0.00064 -0.00044 0.00011
Sm4 -0.00058 -0.00075 -0.00049
Sm5 0.00152 0.00283 -0.00133
Sm6 0.00112 -0.00112 0.00124
Sm7 -0.00088 0.00069 -0.00023
Sm8 0.00147 -0.00105 0.00133

Yb15 moved by 0.00121 0.00362 0.01451
Eu1 0.00015 0.00137 -0.00012
Eu2 0.00338 0.00145 0.01126
Eu3 0.00078 0.00026 -0.00072
Eu4 0.00034 -0.00022 0.00104
Eu5 0.00017 0.00075 -0.00137
Eu6 0.00099 -0.00041 -0.00022
Eu7 -0.00017 -0.00044 0.00007
Eu8 -0.00002 0.00066 0.00068
Eu9 0.00070 0.00521 0.00063
Eu10 -0.00035 -0.00072 -0.00031
Eu11 -0.00003 -0.00033 0.00066
Eu12 0.00060 -0.00040 -0.00061
Eu13 -0.00024 -0.00009 -0.00022
Eu14 0.00271 0.00191 0.01065
Eu15 -0.00013 -0.00026 0.00074
Eu16 -0.00152 -0.00043 -0.00014
Eu17 0.00027 -0.00014 -0.00028
Eu18 -0.00008 0.00016 0.00012
Eu19 -0.00438 -0.00115 0.00265
Eu20 0.00042 0.00025 -0.00013
Eu21 0.00051 0.00066 0.00022
Eu22 0.00045 0.00067 -0.00055
Eu23 0.00104 0.00013 -0.00090
Eu24 -0.00046 -0.00005 0.00005
Eu25 0.00136 0.00073 -0.00053
Eu26 0.00016 0.00039 0.00032
Eu27 0.00005 -0.00099 0.00007
Eu28 0.00039 -0.00140 0.00229
Eu29 0.00020 -0.00036 -0.00014
Eu30 -0.00145 0.00003 -0.00003
Yb1 -0.00364 -0.00162 0.00335
Yb2 -0.00043 -0.00167 0.00026
Yb3 -0.00028 -0.00153 0.00080
Yb4 -0.00010 0.00008 -0.00010
Yb5 -0.00031 0.00004 0.00009
Yb6 -0.00074 0.00060 0.00004
Yb7 -0.00030 0.00010 0.00053
Yb8 0.00090 0.00764 0.00218
Yb9 0.00071 0.00045 -0.00007
Yb10 0.00014 0.00016 -0.00005
Yb11 -0.00053 0.00002 -0.00052
Yb12 -0.00050 0.00068 -0.00021
Yb13 0.00023 -0.00020 -0.00014
Yb14 -0.00149 0.00126 0.00112
Yb15 -0.00025 -0.00956 -0.03540
Yb16 0.00012 -0.00104 -0.00028
Sm1 0.00002 0.00020 0.00081
Sm2 0.00022 -0.00121 0.00125
Sm3 -0.00080 -0.00078 -0.00016
Sm4 -0.00062 -0.00045 -0.00051
Sm5 0.00171 0.00292 -0.00063
Sm6 0.00139 -0.00123 0.00116
Sm7 -0.00040 -0.00018 -0.00023
Sm8 -0.00107 -0.00193 0.00150

Yb15 moved by -0.00121 -0.00362 -0.01451
Eu1 0.00038 0.00120 -0.00002
Eu2 -0.00388 -0.00248 -0.01191
Eu3 0.00158 0.00011 0.00021
Eu4 0.00037 -0.00039 -0.00055
Eu5 -0.00021 0.00045 0.00083
Eu6 0.00066 -0.00035 -0.00031
Eu7 -0.00031 -0.00043 0.00010
Eu8 0.00010 -0.00021 -0.00014
Eu9 -0.00041 -0.00397 -0.00178
Eu10 -0.00049 -0.00015 -0.00028
Eu11 -0.00073 -0.00051 -0.00005
Eu12 0.00062 -0.00013 -0.00078
Eu13 -0.00041 -0.00033 0.00006
Eu14 -0.00284 -0.00101 -0.01145
Eu15 0.00001 0.00025 0.00054
Eu16 -0.00088 -0.00046 -0.00022
Eu17 0.00012 0.00021 -0.00109
Eu18 -0.00011 0.00012 0.00005
Eu19 0.00269 0.00267 -0.00346
Eu20 0.00086 0.00042 -0.00055
Eu21 0.00025 0.00052 0.00027
Eu22 0.00060 0.00074 -0.00010
Eu23 0.00078 0.00021 -0.00104
Eu24 -0.00048 -0.00015 -0.00001
Eu25 -0.00014 0.00167 -0.00119
Eu26 0.00026 0.00002 0.00048
Eu27 0.00016 -0.00046 0.00031
Eu28 -0.00011 0.00085 -0.00050
Eu29 -0.00044 -0.00061 0.00135
Eu30 -0.00069 -0.00015 0.00001
Yb1 0.00343 0.00131 -0.00389
Yb2 -0.00027 -0.00171 0.00020
Yb3 -0.00060 -0.00119 0.00101
Yb4 0.00008 -0.00010 -0.00003
Yb5 -0.00020 -0.00055 -0.00021
Yb6 -0.00070 0.00032 0.00002
Yb7 0.00149 0.00047 -0.00054
Yb8 0.00013 -0.00619 -0.00217
Yb9 0.00052 0.00060 -0.00018
Yb10 0.00010 0.00005 0.00021
Yb11 -0.00027 0.00004 -0.00060
Yb12 -0.00045 0.00055 -0.00011
Yb13 -0.00079 0.00020 0.00015
Yb14 -0.00133 0.00104 0.00105
Yb15 0.00203 0.00895 0.03579
Yb16 0.00007 -0.00032 0.00013
Sm1 -0.00244 0.00109 -0.00037
Sm2 -0.00002 -0.00213 0.00097
Sm3 -0.00062 -0.00058 0.00018
Sm4 -0.00049 -0.00067 -0.00036
Sm5 0.00113 0.00279 -0.00146
Sm6 0.00115 -0.00106 0.00121
Sm7 -0.00064 0.00034 -0.00031
Sm8 0.00117 -0.00095 0.00052

Yb16 moved by 0.01500 0.00002 0.00006
Eu1 0.00025 0.00112 0.00000
Eu2 -0.00031 -0.00065 -0.00050
Eu3 0.00124 -0.00002 -0.00060
Eu4 0.00037 -0.00034 0.00027
Eu5 0.00133 0.00097 0.00309
Eu6 0.00103 -0.00033 -0.00023
Eu7 -0.00037 0.00011 -0.00001
Eu8 0.00002 0.00001 0.00042
Eu9 0.00016 0.00071 -0.00064
Eu10 -0.00051 -0.00055 -0.00008
Eu11 0.00755 -0.00417 0.00126
Eu12 0.00064 -0.00043 -0.00054
Eu13 0.00542 0.00234 -0.00481
Eu14 0.00007 0.00169 0.00004
Eu15 -0.00013 0.00030 0.00064
Eu16 -0.00110 -0.00047 -0.00031
Eu17 0.00137 -0.00050 -0.00131
Eu18 -0.00022 0.00009 -0.00011
Eu19 -0.00080 0.00088 -0.00044
Eu20 0.00075 0.00083 -0.00061
Eu21 0.00053 0.00032 0.00042
Eu22 0.00022 0.00061 -0.00038
Eu23 -0.00010 0.00023 -0.00043
Eu24 -0.00031 -0.00043 -0.00016
Eu25 0.00052 0.00104 -0.00077
Eu26 -0.00011 0.00067 0.00046
Eu27 0.00056 -0.00026 -0.00005
Eu28 0.00011 -0.00031 0.00079
Eu29 -0.00027 -0.00073 0.00050
Eu30 -0.00054 -0.00053 0.00040
Yb1 -0.00014 0.00006 -0.00047
Yb2 -0.00040 -0.00160 0.00016
Yb3 -0.00037 -0.00141 0.00089
Yb4 0.00032 -0.00002 -0.00017
Yb5 0.01245 -0.00662 0.00238
Yb6 -0.00031 0.00047 0.00017
Yb7 0.00044 0.00098 0.00107
Yb8 0.00229 0.00110 0.00289
Yb9 0.00179 0.00228 0.00033
Yb10 0.00015 -0.00007 0.00026
Yb11 -0.00046 0.00000 -0.00046
Yb12 -0.00029 0.00070 -0.00040
Yb13 -0.00058 -0.00073 -0.00008
Yb14 -0.00147 0.00115 0.00106
Yb15 0.00078 -0.00031 0.00023
Yb16 -0.03796 0.00041 -0.00150
Sm1 -0.00101 0.00092 0.00062
Sm2 0.00005 -0.00173 0.00139
Sm3 -0.00041 -0.00017 -0.00041
Sm4 0.00549 0.00274 -0.00489
Sm5 0.00112 0.00240 -0.00060
Sm6 0.00188 -0.00140 0.00108
Sm7 -0.00095 0.00007 -0.00081
Sm8 0.00002 -0.00145 0.00093

Yb16 moved by -0.01500 -0.00002 -0.00006
Eu1 0.00028 0.00142 -0.00016
Eu2 -0.00031 -0.00044 -0.00045
Eu3 0.00113 0.00038 0.00007
Eu4 0.00035 -0.00031 0.00017
Eu5 -0.00136 0.00020 -0.00362
Eu6 0.00062 -0.00040 -0.00030
Eu7 -0.00012 -0.00098 0.00021
Eu8 0.00006 0.00047 0.00012
Eu9 0.00013 0.00049 -0.00050
Eu10 -0.00031 -0.00033 -0.00051
Eu11 -0.00852 0.00345 -0.00067
Eu12 0.00058 -0.00009 -0.00088
Eu13 -0.00616 -0.00284 0.00475
Eu14 -0.00013 -0.00082 -0.00056
Eu15 0.00002 -0.00029 0.00063
Eu16 -0.00128 -0.00040 -0.00003
Eu17 -0.00096 0.00055 -0.00009
Eu18 0.00005 0.00017 0.00029
Eu19 -0.00091 0.00062 -0.00040
Eu20 0.00053 -0.00016 -0.00007
Eu21 0.00021 0.00087 0.00008
Eu22 0.00081 0.00080 -0.00028
Eu23 0.00187 0.00012 -0.00149
Eu24 -0.00070 0.00019 0.00019
Eu25 0.00067 0.00137 -0.00096
Eu26 0.00052 -0.00027 0.00033
Eu27 -0.00034 -0.00117 0.00042
Eu28 0.00016 -0.00024 0.00100
Eu29 0.00005 -0.00026 0.00070
Eu30 -0.00160 0.00038 -0.00040
Yb1 -0.00002 -0.00034 -0.00009
Yb2 -0.00030 -0.00178 0.00031
Yb3 -0.00050 -0.00129 0.00093
Yb4 -0.00033 0.00001 0.00004
Yb5 -0.01265 0.00592 -0.00244
Yb6 -0.00113 0.00046 -0.00011
Yb7 0.00076 -0.00040 -0.00107
Yb8 -0.00127 0.00042 -0.00291
Yb9 -0.00056 -0.00121 -0.00058
Yb10 0.00007 0.00027 -0.00008
Yb11 -0.00034 0.00007 -0.00066
Yb12 -0.00065 0.00053 0.00007
Yb13 0.00010 0.00084 0.00021
Yb14 -0.00137 0.00115 0.00110
Yb15 0.00097 -0.00031 0.00017
Yb16 0.03809 -0.00171 0.00131
Sm1 -0.00139 0.00034 -0.00020
Sm2 0.00013 -0.00161 0.00082
Sm3 -0.00103 -0.00119 0.00045
Sm4 -0.00650 -0.00375 0.00391
Sm5 0.00171 0.00330 -0.00149
Sm6 0.00067 -0.00089 0.00129
Sm7 -0.00010 0.00007 0.00026
Sm8 0.00009 -0.00142 0.00110

Yb16 moved by 0.00424 0.01439 0.00001
Eu1 0.00038 0.00117 0.00007
Eu2 -0.00041 -0.00049 -0.00041
Eu3 0.00126 -0.00004 -0.00058
Eu4 0.00034 -0.00044 0.00000
Eu5 0.00086 0.00092 0.00192
Eu6 0.00094 -0.00031 -0.00023
Eu7 -0.00019 -0.00013 -0.00002
Eu8 -0.00012 -0.00080 0.00030
Eu9 0.00029 0.00072 -0.00058
Eu10 -0.00049 -0.00063 -0.00014
Eu11 -0.00204 0.00053 0.00029
Eu12 0.00042 -0.00024 -0.00062
Eu13 0.00449 0.00245 -0.00397
Eu14 0.00142 0.01340 0.00264
Eu15 0.00008 0.00063 0.00058
Eu16 -0.00117 -0.00050 -0.00019
Eu17 0.00001 0.00090 -0.00013
Eu18 -0.00017 -0.00024 -0.00035
Eu19 -0.00057 0.00141 -0.00045
Eu20 0.00113 0.00062 -0.00044
Eu21 0.00037 0.00059 0.00042
Eu22 0.00051 0.00030 -0.00036
Eu23 0.00072 0.00023 -0.00094
Eu24 -0.00097 0.00034 -0.00020
Eu25 0.00048 0.00155 -0.00050
Eu26 0.00065 -0.00052 0.00034
Eu27 0.00025 -0.00044 0.00060
Eu28 0.00012 -0.00030 0.00095
Eu29 -0.00057 -0.00095 0.00078
Eu30 -0.00102 0.00118 -0.00024
Yb1 -0.00005 -0.00005 -0.00035
Yb2 -0.00025 -0.00174 0.00022
Yb3 -0.00042 -0.00135 0.00091
Yb4 -0.00005 0.00007 0.00003
Yb5 -0.00272 0.00190 -0.00051
Yb6 -0.00070 0.00035 -0.00004
Yb7 0.00143 0.00058 -0.00064
Yb8 0.00127 0.00162 0.00209
Yb9 0.00201 0.01211 0.00196
Yb10 0.00004 0.00002 0.00003
Yb11 -0.00036 0.00017 -0.00032
Yb12 -0.00048 0.00057 -0.00031
Yb13 -0.00087 0.00040 -0.00001
Yb14 -0.00140 0.00115 0.00109
Yb15 0.00068 -0.00058 -0.00008
Yb16 -0.00957 -0.03814 -0.00077
Sm1 -0.00102 0.00081 0.00051
Sm2 0.00002 -0.00165 0.00109
Sm3 -0.00054 -0.00022 -0.00051
Sm4 0.00426 0.00280 -0.00422
Sm5 0.00083 0.00258 -0.00051
Sm6 0.00118 -0.00112 0.00122
Sm7 -0.00047 0.00000 -0.00023
Sm8 -0.00003 -0.00118 0.00078

Yb16 moved by -0.00424 -0.01439 -0.00001
Eu1 0.00014 0.00137 -0.00022
Eu2 -0.00021 -0.00059 -0.00054
Eu3 0.00111 0.00040 0.00005
Eu4 0.00038 -0.00020 0.00043
Eu5 -0.00088 0.00025 -0.00241
Eu6 0.00069 -0.00042 -0.00030
Eu7 -0.00029 -0.00073 0.00021
Eu8 0.00022 0.00127 0.00024
Eu9 -0.00001 0.00048 -0.00054
Eu10 -0.00034 -0.00025 -0.00045
Eu11 0.00129 -0.00138 0.00033
Eu12 0.00080 -0.00028 -0.00079
Eu13 -0.00519 -0.00290 0.00386
Eu14 -0.00144 -0.01216 -0.00306
Eu15 -0.00018 -0.00063 0.00069
Eu16 -0.00120 -0.00037 -0.00015
Eu17 0.00037 -0.00082 -0.00125
Eu18 0.00000 0.00050 0.00054
Eu19 -0.00114 0.00008 -0.00040
Eu20 0.00015 0.00004 -0.00024
Eu21 0.00037 0.00059 0.00009
Eu22 0.00052 0.00111 -0.00031
Eu23 0.00107 0.00013 -0.00099
Eu24 0.00003 -0.00057 0.00023
Eu25 0.00070 0.00086 -0.00121
Eu26 -0.00025 0.00093 0.00043
Eu27 -0.00002 -0.00103 -0.00018
Eu28 0.00016 -0.00025 0.00085
Eu29 0.00033 -0.00003 0.00043
Eu30 -0.00114 -0.00125 0.00020
Yb1 -0.00011 -0.00023 -0.00022
Yb2 -0.00046 -0.00164 0.00025
Yb3 -0.00046 -0.00135 0.00090
Yb4 0.00004 -0.00009 -0.00016
Yb5 0.00217 -0.00238 0.00035
Yb6 -0.00075 0.00058 0.00010
Yb7 -0.00021 0.00000 0.00063
Yb8 -0.00023 -0.00010 -0.00213
Yb9 -0.00083 -0.01146 -0.00231
Yb10 0.00019 0.00019 0.00014
Yb11 -0.00044 -0.00011 -0.00080
Yb12 -0.00046 0.00066 -0.00001
Yb13 0.00033 -0.00029 0.00013
Yb14 -0.00143 0.00115 0.00107
Yb15 0.00107 -0.00005 0.00047
Yb16 0.00977 0.03678 0.00063
Sm1 -0.00138 0.00044 -0.00009
Sm2 0.00017 -0.00169 0.00112
Sm3 -0.00090 -0.00113 0.00053
Sm4 -0.00526 -0.00388 0.00329
Sm5 0.00200 0.00313 -0.00157
Sm6 0.00137 -0.00117 0.00116
Sm7 -0.00057 0.00015 -0.00030
Sm8 0.00013 -0.00170 0.00124

Yb16 moved by 0.00121 0.00362 0.01451
Eu1 0.00049 0.00126 0.00010
Eu2 0.00001 -0.00040 -0.00126
Eu3 0.00088 0.00018 -0.00019
Eu4 0.00044 -0.00049 0.00038
Eu5 0.00339 0.00203 0.00991
Eu6 0.00090 -0.00042 -0.00019
Eu7 -0.00036 -0.00039 0.00004
Eu8 0.00015 -0.00002 0.00026
Eu9 0.00019 0.00055 -0.00056
Eu10 -0.00027 -0.00037 -0.00091
Eu11 0.00050 -0.00064 0.00085
Eu12 0.00074 -0.00003 -0.00077
Eu13 -0.00388 -0.00177 0.00327
Eu14 0.00047 0.00642 0.00137
Eu15 -0.00002 0.00027 0.00062
Eu16 -0.00130 -0.00046 -0.00007
Eu17 -0.00060 0.00115 0.00094
Eu18 -0.00018 -0.00029 -0.00035
Eu19 -0.00069 0.00103 -0.00047
Eu20 0.00066 0.00034 -0.00031
Eu21 0.00063 0.00053 0.00030
Eu22 0.00037 0.00054 -0.00027
Eu23 0.00126 0.00016 -0.00102
Eu24 -0.00103 0.00001 0.00043
Eu25 0.00058 0.00144 -0.00070
Eu26 0.00035 0.00001 0.00030
Eu27 0.00029 -0.00035 0.00093
Eu28 -0.00004 -0.00010 0.00089
Eu29 -0.00031 -0.00048 0.00057
Eu30 -0.00094 -0.00028 0.00096
Yb1 -0.00019 -0.00008 -0.00033
Yb2 -0.00051 -0.00166 0.00013
Yb3 -0.00050 -0.00127 0.00097
Yb4 -0.00004 -0.00002 -0.00002
Yb5 0.00129 -0.00058 0.00074
Yb6 -0.00064 0.00031 0.00006
Yb7 0.00213 -0.00062 -0.00087
Yb8 0.00411 0.00254 0.01183
Yb9 0.00134 0.00552 0.00155
Yb10 0.00020 -0.00002 0.00014
Yb11 -0.00043 0.00021 -0.00036
Yb12 -0.00075 0.00049 -0.00003
Yb13 -0.00101 -0.00032 0.00042
Yb14 -0.00151 0.00116 0.00091
Yb15 0.00081 -0.00054 -0.00004
Yb16 -0.00394 -0.01044 -0.03594
Sm1 -0.00072 0.00087 0.00029
Sm2 0.00035 -0.00179 0.00128
Sm3 -0.00087 -0.00095 0.00015
Sm4 -0.00373 -0.00257 0.00303
Sm5 0.00167 0.00298 -0.00087
Sm6 0.00108 -0.00108 0.00130
Sm7 -0.00101 0.00009 -0.00054
Sm8 -0.00001 -0.00166 0.00113

Yb16 moved by -0.00121 -0.00362 -0.01451
Eu1 0.00003 0.00128 -0.00027
Eu2 -0.00063 -0.00069 0.00033
Eu3 0.00149 0.00018 -0.00034
Eu4 0.00028 -0.00015 0.00005
Eu5 -0.00354 -0.00090 -0.01069
Eu6 0.00073 -0.00030 -0.00036
Eu7 -0.00011 -0.00047 0.00016
Eu8 -0.00007 0.00049 0.00029
Eu9 0.00009 0.00064 -0.00057
Eu10 -0.00055 -0.00051 0.00031
Eu11 -0.00123 -0.00021 -0.00025
Eu12 0.00048 -0.00049 -0.00066
Eu13 0.00320 0.00130 -0.00342
Eu14 -0.00049 -0.00545 -0.00190
Eu15 -0.00009 -0.00026 0.00065
Eu16 -0.00105 -0.00041 -0.00026
Eu17 0.00105 -0.00112 -0.00239
Eu18 0.00001 0.00055 0.00054
Eu19 -0.00102 0.00046 -0.00038
Eu20 0.00061 0.00032 -0.00037
Eu21 0.00012 0.00065 0.00021
Eu22 0.00066 0.00087 -0.00040
Eu23 0.00054 0.00020 -0.00091
Eu24 0.00011 -0.00021 -0.00039
Eu25 0.00061 0.00097 -0.00103
Eu26 0.00006 0.00039 0.00048
Eu27 -0.00007 -0.00111 -0.00052
Eu28 0.00031 -0.00046 0.00091
Eu29 0.00007 -0.00049 0.00062
Eu30 -0.00121 0.00017 -0.00098
Yb1 0.00004 -0.00021 -0.00022
Yb2 -0.00019 -0.00172 0.00035
Yb3 -0.00038 -0.00144 0.00085
Yb4 0.00003 0.00001 -0.00011
Yb5 -0.00185 0.00010 -0.00090
Yb6 -0.00082 0.00062 0.00000
Yb7 -0.00093 0.00121 0.00091
Yb8 -0.00292 -0.00095 -0.01144
Yb9 -0.00013 -0.00452 -0.00180
Yb10 0.00001 0.00022 0.00004
Yb11 -0.00037 -0.00016 -0.00077
Yb12 -0.00018 0.00074 -0.00029
Yb13 0.00044 0.00040 -0.00031
Yb14 -0.00133 0.00114 0.00125
Yb15 0.00093 -0.00009 0.00043
Yb16 0.00410 0.00906 0.03571
Sm1 -0.00169 0.00038 0.00013
Sm2 -0.00016 -0.00155 0.00093
Sm3 -0.00058 -0.00039 -0.00012
Sm4 0.00268 0.00151 -0.00388
Sm5 0.00116 0.00273 -0.00122
Sm6 0.00148 -0.00121 0.00108
Sm7 -0.00005 0.00006 -0.00001
Sm8 0.00012 -0.00121 0.00091

Sm1 moved by 0.01500 0.00002 0.00006
Eu1 -0.00027 0.00145 -0.00045
Eu2 0.00061 -0.00069 0.00000
Eu3 0.00135 0.00058 0.00303
Eu4 0.00075 -0.00073 0.00032
Eu5 -0.00005 0.00046 -0.00061
Eu6 0.00113 -0.00062 -0.00073
Eu7 -0.00032 -0.00040 0.00013
Eu8 0.00014 -0.00016 0.00075
Eu9 -0.00051 0.00101 -0.00067
Eu10 -0.00005 0.00036 -0.00084
Eu11 0.00000 -0.00073 -0.00004
Eu12 0.00010 0.00014 -0.00084
Eu13 0.00009 -0.00034 -0.00043
Eu14 -0.00060 0.00059 -0.00082
Eu15 -0.00023 -0.00022 0.00062
Eu16 -0.00125 -0.00085 0.00025
Eu17 -0.00003 -0.00004 -0.00074
Eu18 -0.00026 0.00017 0.00011
Eu19 -0.00041 0.00003 0.00009
Eu20 0.00049 0.00015 -0.00041
Eu21 0.00076 0.00056 0.00026
Eu22 0.00034 0.00041 0.00018
Eu23 0.00098 0.00018 -0.00124
Eu24 -0.00028 0.00026 0.00000
Eu25 0.00080 0.00195 -0.00114
Eu26 0.00026 0.00079 0.00007
Eu27 0.00024 -0.00021 0.00031
Eu28 0.00483 0.00355 -0.00354
Eu29 -0.00022 -0.00046 0.00056
Eu30 -0.00107 0.00013 -0.00012
Yb1 0.00010 -0.00021 -0.00017
Yb2 -0.00033 -0.00149 0.00085
Yb3 -0.00191 -0.00265 0.00030
Yb4 -0.00012 -0.00015 0.00005
Yb5 -0.00022 -0.00032 -0.00012
Yb6 0.00093 -0.00031 -0.00038
Yb7 0.00092 -0.00018 0.00043
Yb8 -0.00077 -0.00054 -0.00068
Yb9 0.00068 0.00054 -0.00023
Yb10 0.00047 0.00049 0.00003
Yb11 -0.00040 0.00013 -0.00063
Yb12 0.01070 -0.00457 0.00096
Yb13 0.00121 0.00016 0.00380
Yb14 -0.00170 0.00158 0.00117
Yb15 0.01011 -0.00477 0.00181
Yb16 0.00028 -0.00055 0.00038
Sm1 -0.03709 0.00034 0.00352
Sm2 0.00110 -0.00160 0.00094
Sm3 -0.00093 -0.00062 0.00002
Sm4 -0.00027 -0.00039 -0.00082
Sm5 0.00124 0.00297 -0.00111
Sm6 0.00937 0.00440 -0.00544
Sm7 -0.00076 0.00073 0.00051
Sm8 -0.00010 -0.00034 0.00074

Sm1 moved by -0.01500 -0.00002 -0.00006
Eu1 0.00079 0.00112 0.00030
Eu2 -0.00122 -0.00041 -0.00095
Eu3 0.00099 -0.00025 -0.00357
Eu4 -0.00002 0.00009 0.00014
Eu5 0.00000 0.00072 0.00010
Eu6 0.00050 -0.00008 0.00018
Eu7 -0.00016 -0.00045 0.00005
Eu8 -0.00006 0.00063 -0.00021
Eu9 0.00081 0.00018 -0.00047
Eu10 -0.00077 -0.00122 0.00024
Eu11 -0.00077 -0.00011 0.00065
Eu12 0.00111 -0.00066 -0.00057
Eu13 -0.00075 -0.00010 0.00027
Eu14 0.00058 0.00033 0.00032
Eu15 0.00011 0.00023 0.00066
Eu16 -0.00113 -0.00004 -0.00058
Eu17 0.00043 0.00011 -0.00064
Eu18 0.00008 0.00010 0.00008
Eu19 -0.00131 0.00141 -0.00090
Eu20 0.00079 0.00051 -0.00024
Eu21 0.00000 0.00063 0.00023
Eu22 0.00071 0.00100 -0.00083
Eu23 0.00083 0.00016 -0.00069
Eu24 -0.00066 -0.00047 0.00006
Eu25 0.00040 0.00047 -0.00060
Eu26 0.00015 -0.00038 0.00072
Eu27 -0.00002 -0.00124 0.00006
Eu28 -0.00464 -0.00415 0.00541
Eu29 -0.00001 -0.00051 0.00063
Eu30 -0.00109 -0.00026 0.00008
Yb1 -0.00024 -0.00009 -0.00038
Yb2 -0.00036 -0.00188 -0.00038
Yb3 0.00111 -0.00002 0.00155
Yb4 0.00011 0.00013 -0.00018
Yb5 -0.00029 -0.00017 -0.00002
Yb6 -0.00237 0.00122 0.00040
Yb7 0.00027 0.00076 -0.00044
Yb8 0.00172 0.00203 0.00064
Yb9 0.00054 0.00049 -0.00003
Yb10 -0.00022 -0.00028 0.00014
Yb11 -0.00040 -0.00007 -0.00050
Yb12 -0.01138 0.00563 -0.00123
Yb13 -0.00179 -0.00009 -0.00372
Yb14 -0.00113 0.00073 0.00101
Yb15 -0.00866 0.00432 -0.00144
Yb16 -0.00009 -0.00082 -0.00054
Sm1 0.03474 0.00091 -0.00302
Sm2 -0.00089 -0.00174 0.00128
Sm3 -0.00049 -0.00073 0.00003
Sm4 -0.00083 -0.00070 -0.00003
Sm5 0.00161 0.00274 -0.00098
Sm6 -0.00671 -0.00661 0.00771
Sm7 -0.00024 -0.00052 -0.00104
Sm8 0.00014 -0.00260 0.00124

Sm1 moved by 0.00424 0.01439 0.00001
Eu1 0.00078 0.00142 0.00010
Eu2 0.00012 -0.00001 -0.00028
Eu3 0.00152 -0.00034 0.00187
Eu4 0.00030 -0.00040 0.00019
Eu5 -0.00012 0.00029 -0.00050
Eu6 0.00045 0.00028 -0.00073
Eu7 -0.00051 0.00032 0.00053
Eu8 0.00002 0.00015 0.00010
Eu9 0.00014 -0.00046 -0.00087
Eu10 0.00002 0.00017 -0.00052
Eu11 -0.00029 -0.00088 0.00034
Eu12 0.00056 -0.00154 -0.00100
Eu13 -0.00054 -0.00013 -0.00013
Eu14 0.00003 0.00053 -0.00017
Eu15 0.00019 -0.00006 0.00092
Eu16 -0.00113 -0.00038 -0.00011
Eu17 -0.00009 -0.00024 -0.00063
Eu18 -0.00026 0.00030 0.00021
Eu19 -0.00133 0.00331 -0.00250
Eu20 0.00045 0.00030 -0.00037
Eu21 0.00016 0.00063 0.00033
Eu22 0.00018 0.00101 0.00013
Eu23 0.00076 0.00059 -0.00095
Eu24 -0.00035 -0.00010 -0.00005
Eu25 0.00123 0.00163 -0.00098
Eu26 0.00047 0.00048 0.00023
Eu27 0.00033 0.00051 0.00030
Eu28 0.00506 0.00183 -0.00282
Eu29 -0.00014 -0.00071 0.00011
Eu30 -0.00102 0.00033 -0.00009
Yb1 0.00000 -0.00036 -0.00025
Yb2 -0.00024 -0.00157 0.00046
Yb3 -0.00096 -0.00171 0.00071
Yb4 -0.00008 -0.00024 -0.00039
Yb5 -0.00031 -0.00067 0.00003
Yb6 -0.00142 0.00105 0.00118
Yb7 0.00071 0.00028 -0.00006
Yb8 -0.00032 0.00045 -0.00029
Yb9 0.00056 0.00073 -0.00022
Yb10 0.00020 0.00005 -0.00034
Yb11 -0.00040 0.00000 -0.00060
Yb12 -0.00263 0.00185 -0.00027
Yb13 0.00032 0.00002 0.00252
Yb14 -0.00078 0.00245 0.00111
Yb15 -0.00210 0.00125 -0.00002
Yb16 0.00042 -0.00054 0.00024
Sm1 -0.01156 -0.03326 0.00326
Sm2 0.00046 -0.00263 0.00066
Sm3 -0.00060 0.00022 0.00042
Sm4 -0.00048 -0.00011 -0.00068
Sm5 0.00098 0.00253 -0.00085
Sm6 0.00892 0.00292 -0.00457
Sm7 0.00075 0.01097 0.00184
Sm8 0.00137 0.00748 0.00343

Sm1 moved by -0.00424 -0.01439 -0.00001
Eu1 -0.00023 0.00117 -0.00025
Eu2 -0.00073 -0.00110 -0.00069
Eu3 0.00082 0.00069 -0.00242
Eu4 0.00044 -0.00025 0.00025
Eu5 0.00009 0.00090 -0.00001
Eu6 0.00118 -0.00105 0.00025
Eu7 0.00003 -0.00117 -0.00035
Eu8 0.00006 0.00030 0.00043
Eu9 0.00016 0.00163 -0.00027
Eu10 -0.00085 -0.00104 -0.00009
Eu11 -0.00047 0.00004 0.00029
Eu12 0.00065 0.00103 -0.00040
Eu13 -0.00011 -0.00030 -0.00004
Eu14 -0.00006 0.00039 -0.00035
Eu15 -0.00030 0.00005 0.00036
Eu16 -0.00125 -0.00052 -0.00023
Eu17 0.00048 0.00034 -0.00074
Eu18 0.00007 -0.00002 -0.00003
Eu19 -0.00042 -0.00176 0.00159
Eu20 0.00081 0.00037 -0.00030
Eu21 0.00060 0.00056 0.00017
Eu22 0.00086 0.00042 -0.00080
Eu23 0.00104 -0.00024 -0.00098
Eu24 -0.00057 -0.00010 0.00009
Eu25 -0.00004 0.00077 -0.00074
Eu26 -0.00006 -0.00008 0.00055
Eu27 -0.00013 -0.00194 0.00008
Eu28 -0.00482 -0.00242 0.00465
Eu29 -0.00010 -0.00025 0.00107
Eu30 -0.00112 -0.00044 0.00005
Yb1 -0.00015 0.00007 -0.00031
Yb2 -0.00046 -0.00181 0.00000
Yb3 0.00016 -0.00099 0.00114
Yb4 0.00007 0.00022 0.00026
Yb5 -0.00019 0.00018 -0.00014
Yb6 -0.00004 -0.00012 -0.00111
Yb7 0.00050 0.00030 0.00005
Yb8 0.00130 0.00106 0.00024
Yb9 0.00066 0.00031 -0.00002
Yb10 0.00003 0.00016 0.00050
Yb11 -0.00041 0.00005 -0.00052
Yb12 0.00161 -0.00061 -0.00007
Yb13 -0.00090 0.00005 -0.00239
Yb14 -0.00204 -0.00016 0.00108
Yb15 0.00388 -0.00190 0.00044
Yb16 -0.00023 -0.00083 -0.00041
Sm1 0.00922 0.03458 -0.00282
Sm2 -0.00026 -0.00073 0.00153
Sm3 -0.00083 -0.00155 -0.00037
Sm4 -0.00061 -0.00103 -0.00016
Sm5 0.00186 0.00319 -0.00124
Sm6 -0.00627 -0.00517 0.00685
Sm7 -0.00185 -0.01118 -0.00242
Sm8 -0.00127 -0.01008 -0.00131

Sm1 moved by 0.00121 0.00362 0.01451
Eu1 -0.00002 0.00140 -0.00085
Eu2 -0.00011 0.00046 0.00076
Eu3 0.00431 0.00176 0.00943
Eu4 0.00017 -0.00031 0.00004
Eu5 0.00004 0.00063 0.00008
Eu6 0.00105 -0.00168 0.00021
Eu7 -0.00045 0.00007 0.00025
Eu8 0.00028 -0.00017 -0.00001
Eu9 0.00011 0.00030 -0.00048
Eu10 -0.00059 -0.00033 -0.00048
Eu11 -0.00081 -0.00054 0.00071
Eu12 0.00036 -0.00037 -0.00031
Eu13 -0.00028 0.00006 -0.00002
Eu14 -0.00091 0.00070 -0.00090
Eu15 -0.00003 0.00013 0.00081
Eu16 -0.00093 -0.00050 -0.00005
Eu17 -0.00003 0.00003 -0.00112
Eu18 0.00017 0.00025 0.00011
Eu19 -0.00074 0.00011 0.00040
Eu20 0.00088 0.00092 -0.00162
Eu21 -0.00029 0.00050 0.00038
Eu22 0.00091 0.00099 -0.00040
Eu23 0.00051 0.00055 -0.00066
Eu24 -0.00037 -0.00023 -0.00001
Eu25 0.00048 0.00111 -0.00067
Eu26 0.00012 -0.00022 0.00046
Eu27 0.00037 -0.00015 0.00004
Eu28 -0.00417 -0.00298 0.00355
Eu29 0.00005 -0.00084 0.00110
Eu30 -0.00067 -0.00008 0.00011
Yb1 0.00021 -0.00022 -0.00033
Yb2 0.00011 -0.00167 0.00044
Yb3 -0.00153 -0.00234 0.00064
Yb4 0.00015 -0.00020 0.00002
Yb5 -0.00035 -0.00086 0.00003
Yb6 -0.00178 0.00155 0.00209
Yb7 0.00066 0.00019 -0.00014
Yb8 -0.00057 -0.00009 0.00075
Yb9 0.00047 0.00059 -0.00004
Yb10 0.00013 -0.00014 0.00026
Yb11 -0.00042 0.00004 -0.00055
Yb12 0.00105 0.00013 0.00031
Yb13 0.00408 0.00147 0.01429
Yb14 -0.00113 0.00188 0.00097
Yb15 0.00107 -0.00009 0.00071
Yb16 0.00057 -0.00046 0.00001
Sm1 -0.00085 -0.00578 -0.03499
Sm2 -0.00003 -0.00222 0.00173
Sm3 -0.00082 -0.00040 0.00000
Sm4 -0.00075 -0.00060 -0.00080
Sm5 0.00147 0.00267 -0.00121
Sm6 -0.00283 -0.00401 0.00473
Sm7 0.00068 0.00543 -0.00064
Sm8 0.00079 0.00354 0.00082

Sm1 moved by -0.00121 -0.00362 -0.01451
Eu1 0.00054 0.00115 0.00068
Eu2 -0.00053 -0.00149 -0.00165
Eu3 -0.00187 -0.00138 -0.00968
Eu4 0.00056 -0.00033 0.00038
Eu5 -0.00007 0.00053 -0.00058
Eu6 0.00059 0.00094 -0.00076
Eu7 -0.00002 -0.00093 -0.00006
Eu8 -0.00020 0.00063 0.00056
Eu9 0.00017 0.00088 -0.00065
Eu10 -0.00025 -0.00055 -0.00010
Eu11 0.00005 -0.00030 -0.00009
Eu12 0.00086 -0.00015 -0.00108
Eu13 -0.00037 -0.00050 -0.00014
Eu14 0.00091 0.00022 0.00039
Eu15 -0.00009 -0.00013 0.00047
Eu16 -0.00143 -0.00038 -0.00030
Eu17 0.00043 0.00006 -0.00025
Eu18 -0.00036 0.00002 0.00008
Eu19 -0.00099 0.00137 -0.00121
Eu20 0.00039 -0.00025 0.00097
Eu21 0.00106 0.00070 0.00012
Eu22 0.00013 0.00041 -0.00029
Eu23 0.00130 -0.00020 -0.00127
Eu24 -0.00055 0.00003 0.00004
Eu25 0.00072 0.00129 -0.00105
Eu26 0.00029 0.00063 0.00033
Eu27 -0.00017 -0.00129 0.00036
Eu28 0.00443 0.00242 -0.00181
Eu29 -0.00029 -0.00012 0.00008
Eu30 -0.00147 -0.00004 -0.00014
Yb1 -0.00037 -0.00006 -0.00023
Yb2 -0.00080 -0.00169 0.00004
Yb3 0.00067 -0.00036 0.00119
Yb4 -0.00017 0.00018 -0.00014
Yb5 -0.00015 0.00037 -0.00014
Yb6 0.00043 -0.00071 -0.00214
Yb7 0.00056 0.00039 0.00013
Yb8 0.00159 0.00161 -0.00076
Yb9 0.00075 0.00045 -0.00022
Yb10 0.00011 0.00035 -0.00010
Yb11 -0.00038 0.00001 -0.00057
Yb12 -0.00207 0.00112 -0.00065
Yb13 -0.00484 -0.00147 -0.01462
Yb14 -0.00168 0.00043 0.00120
Yb15 0.00075 -0.00058 -0.00031
Yb16 -0.00039 -0.00091 -0.00017
Sm1 -0.00151 0.00711 0.03554
Sm2 0.00023 -0.00112 0.00049
Sm3 -0.00063 -0.00093 0.00002
Sm4 -0.00033 -0.00052 -0.00001
Sm5 0.00134 0.00300 -0.00088
Sm6 0.00538 0.00171 -0.00227
Sm7 -0.00175 -0.00525 0.00005
Sm8 -0.00071 -0.00640 0.00116

Sm2 moved by 0.01500 0.00002 0.00006
Eu1 0.00013 0.00100 -0.00012
Eu2 -0.00053 -0.00117 -0.00035
Eu3 0.00094 0.00049 -0.00007
Eu4 0.00010 -0.00002 0.00018
Eu5 0.00002 0.00100 -0.00009
Eu6 0.00352 -0.00035 0.00038
Eu7 0.00006 -0.00051 -0.00036
Eu8 -0.00016 0.00032 0.00026
Eu9 0.00290 0.00164 0.00075
Eu10 0.00591 -0.00424 0.00006
Eu11 -0.00034 -0.00038 0.00013
Eu12 -0.00086 0.00011 -0.00017
Eu13 -0.00053 -0.00006 -0.00023
Eu14 -0.00003 0.00046 -0.00028
Eu15 -0.00008 -0.00022 0.00036
Eu16 -0.00169 -0.00016 0.00000
Eu17 0.00012 -0.00021 -0.00089
Eu18 0.00108 -0.00063 -0.00017
Eu19 -0.00069 0.00068 -0.00082
Eu20 0.00056 0.00016 0.00020
Eu21 -0.00065 0.00073 -0.00102
Eu22 0.00065 0.00110 0.00009
Eu23 0.00105 0.00005 -0.00096
Eu24 -0.00037 -0.00018 0.00019
Eu25 0.00119 0.00101 -0.00142
Eu26 0.00019 -0.00004 0.00021
Eu27 0.00011 -0.00068 0.00429
Eu28 -0.00096 0.00049 0.00166
Eu29 -0.00005 -0.00046 0.00093
Eu30 -0.00149 -0.00039 0.00021
Yb1 -0.00006 -0.00030 -0.00033
Yb2 -0.00005 -0.00215 0.00063
Yb3 -0.00054 -0.00070 0.00090
Yb4 0.00018 0.00032 0.00035
Yb5 -0.00033 -0.00033 -0.00006
Yb6 -0.00083 0.00026 0.00062
Yb7 0.00061 0.00040 0.00011
Yb8 0.00019 0.00116 -0.00029
Yb9 0.00059 0.00066 -0.00046
Yb10 0.00138 -0.00048 -0.00001
Yb11 0.00086 0.00071 0.00230
Yb12 -0.00053 0.00131 -0.00033
Yb13 -0.00014 0.00036 -0.00021
Yb14 0.01256 -0.00594 0.00327
Yb15 0.00083 -0.00030 0.00032
Yb16 0.00006 -0.00075 0.00021
Sm1 -0.00020 0.00071 -0.00003
Sm2 -0.03719 -0.00231 0.00155
Sm3 0.00618 0.00332 -0.00653
Sm4 -0.00087 -0.00033 -0.00123
Sm5 0.00215 0.00306 -0.00181
Sm6 0.00076 -0.00195 0.00109
Sm7 0.00425 0.00244 -0.00423
Sm8 -0.00018 0.00130 0.00115

Sm2 moved by -0.01500 -0.00002 -0.00006
Eu1 0.00038 0.00157 -0.00005
Eu2 -0.00009 0.00012 -0.00060
Eu3 0.00142 -0.00014 -0.00045
Eu4 0.00062 -0.00063 0.00025
Eu5 -0.00006 0.00018 -0.00040
Eu6 -0.00178 -0.00031 -0.00087
Eu7 -0.00055 -0.00035 0.00056
Eu8 0.00025 0.00014 0.00027
Eu9 -0.00270 -0.00052 -0.00194
Eu10 -0.00686 0.00345 -0.00071
Eu11 -0.00042 -0.00046 0.00048
Eu12 0.00204 -0.00062 -0.00124
Eu13 -0.00012 -0.00038 0.00006
Eu14 0.00000 0.00047 -0.00024
Eu15 -0.00003 0.00021 0.00091
Eu16 -0.00066 -0.00075 -0.00032
Eu17 0.00027 0.00031 -0.00049
Eu18 -0.00125 0.00092 0.00035
Eu19 -0.00103 0.00081 -0.00002
Eu20 0.00071 0.00051 -0.00088
Eu21 0.00139 0.00046 0.00151
Eu22 0.00040 0.00030 -0.00078
Eu23 0.00074 0.00031 -0.00097
Eu24 -0.00054 -0.00001 -0.00016
Eu25 -0.00001 0.00142 -0.00028
Eu26 0.00022 0.00044 0.00058
Eu27 0.00010 -0.00075 -0.00388
Eu28 0.00124 -0.00113 0.00014
Eu29 -0.00021 -0.00051 0.00022
Eu30 -0.00064 0.00027 -0.00022
Yb1 -0.00011 0.00001 -0.00023
Yb2 -0.00065 -0.00121 -0.00018
Yb3 -0.00034 -0.00200 0.00092
Yb4 -0.00019 -0.00033 -0.00047
Yb5 -0.00018 -0.00017 -0.00007
Yb6 -0.00063 0.00067 -0.00056
Yb7 0.00060 0.00017 -0.00012
Yb8 0.00084 0.00038 0.00026
Yb9 0.00063 0.00038 0.00020
Yb10 -0.00113 0.00067 0.00013
Yb11 -0.00166 -0.00069 -0.00345
Yb12 -0.00041 -0.00008 0.00001
Yb13 -0.00047 -0.00030 0.00030
Yb14 -0.01507 0.00799 -0.00104
Yb15 0.00093 -0.00032 0.00008
Yb16 0.00014 -0.00062 -0.00037
Sm1 -0.00218 0.00055 0.00043
Sm2 0.03717 -0.00093 0.00064
Sm3 -0.00763 -0.00471 0.00666
Sm4 -0.00021 -0.00079 0.00039
Sm5 0.00069 0.00267 -0.00028
Sm6 0.00177 -0.00034 0.00129
Sm7 -0.00525 -0.00226 0.00368
Sm8 0.00033 -0.00409 0.00092

Sm2 moved by 0.00424 0.01439 0.00001
Eu1 0.00042 0.00102 0.00016
Eu2 -0.00032 -0.00107 -0.00041
Eu3 0.00146 0.00096 -0.00027
Eu4 0.00094 -0.00002 0.00040
Eu5 -0.00047 0.00067 -0.00042
Eu6 0.00307 0.00145 0.00045
Eu7 -0.00036 -0.00054 0.00010
Eu8 0.00017 0.00009 0.00060
Eu9 0.00194 0.00103 0.00036
Eu10 -0.00266 0.00060 -0.00075
Eu11 -0.00031 -0.00045 0.00034
Eu12 0.00054 -0.00039 -0.00062
Eu13 -0.00021 -0.00008 -0.00009
Eu14 -0.00003 0.00046 -0.00026
Eu15 -0.00013 0.00001 0.00018
Eu16 -0.00129 -0.00052 0.00014
Eu17 0.00022 -0.00082 -0.00093
Eu18 -0.00023 0.00053 0.00065
Eu19 -0.00107 -0.00003 -0.00089
Eu20 0.00055 0.00016 -0.00050
Eu21 0.00044 0.00039 0.00027
Eu22 0.00079 0.00065 -0.00034
Eu23 0.00118 0.00028 -0.00134
Eu24 -0.00034 0.00033 -0.00007
Eu25 0.00009 0.00138 -0.00085
Eu26 0.00019 0.00033 0.00059
Eu27 0.00048 -0.00102 0.00171
Eu28 0.00039 0.00913 0.00215
Eu29 -0.00029 -0.00065 0.00056
Eu30 -0.00129 0.00018 0.00031
Yb1 0.00000 -0.00028 -0.00011
Yb2 -0.00080 -0.00134 -0.00006
Yb3 -0.00059 -0.00204 0.00102
Yb4 0.00009 0.00004 0.00021
Yb5 -0.00023 -0.00016 0.00018
Yb6 -0.00122 0.00033 0.00042
Yb7 0.00049 0.00040 -0.00017
Yb8 0.00110 -0.00085 0.00163
Yb9 0.00055 0.00066 -0.00014
Yb10 -0.00003 0.00041 -0.00002
Yb11 0.00011 0.00100 0.00259
Yb12 0.00003 0.00074 -0.00010
Yb13 -0.00010 0.00042 -0.00012
Yb14 -0.00389 0.00224 0.00053
Yb15 0.00158 0.00041 0.00046
Yb16 0.00002 -0.00066 -0.00013
Sm1 -0.00084 -0.00030 -0.00016
Sm2 -0.01108 -0.03396 0.00097
Sm3 0.00483 0.00298 -0.00525
Sm4 -0.00031 -0.00024 -0.00087
Sm5 0.00074 0.00256 -0.00256
Sm6 0.00059 -0.00041 0.00191
Sm7 0.00340 0.00196 -0.00509
Sm8 0.00149 0.01203 0.00359

Sm2 moved by -0.00424 -0.01439 -0.00001
Eu1 0.00010 0.00155 -0.00031
Eu2 -0.00031 0.00000 -0.00055
Eu3 0.00093 -0.00060 -0.00025
Eu4 -0.00022 -0.00063 0.00006
Eu5 0.00043 0.00053 -0.00007
Eu6 -0.00137 -0.00216 -0.00096
Eu7 -0.00012 -0.00031 0.00008
Eu8 -0.00010 0.00038 -0.00008
Eu9 -0.00174 0.00018 -0.00153
Eu10 0.00186 -0.00153 0.00016
Eu11 -0.00046 -0.00040 0.00029
Eu12 0.00067 -0.00014 -0.00079
Eu13 -0.00047 -0.00037 -0.00008
Eu14 0.00000 0.00046 -0.00027
Eu15 0.00004 0.00001 0.00108
Eu16 -0.00108 -0.00037 -0.00046
Eu17 0.00017 0.00089 -0.00045
Eu18 0.00005 -0.00026 -0.00047
Eu19 -0.00064 0.00152 0.00008
Eu20 0.00073 0.00052 -0.00019
Eu21 0.00033 0.00081 0.00025
Eu22 0.00024 0.00076 -0.00032
Eu23 0.00062 0.00007 -0.00059
Eu24 -0.00059 -0.00054 0.00010
Eu25 0.00110 0.00105 -0.00087
Eu26 0.00023 0.00008 0.00019
Eu27 -0.00025 -0.00045 -0.00124
Eu28 -0.00008 -0.00941 -0.00029
Eu29 0.00004 -0.00033 0.00062
Eu30 -0.00086 -0.00030 -0.00034
Yb1 -0.00015 -0.00002 -0.00045
Yb2 0.00011 -0.00205 0.00053
Yb3 -0.00031 -0.00066 0.00080
Yb4 -0.00011 -0.00006 -0.00034
Yb5 -0.00028 -0.00034 -0.00031
Yb6 -0.00022 0.00060 -0.00037
Yb7 0.00073 0.00017 0.00016
Yb8 -0.00005 0.00242 -0.00166
Yb9 0.00067 0.00038 -0.00012
Yb10 0.00032 -0.00018 0.00014
Yb11 -0.00093 -0.00098 -0.00376
Yb12 -0.00098 0.00048 -0.00023
Yb13 -0.00051 -0.00036 0.00019
Yb14 0.00100 0.00009 0.00164
Yb15 0.00019 -0.00104 -0.00005
Yb16 0.00016 -0.00070 -0.00004
Sm1 -0.00155 0.00161 0.00060
Sm2 0.01118 0.03067 0.00118
Sm3 -0.00624 -0.00431 0.00532
Sm4 -0.00077 -0.00090 0.00002
Sm5 0.00214 0.00312 0.00059
Sm6 0.00195 -0.00188 0.00047
Sm7 -0.00434 -0.00179 0.00452
Sm8 -0.00142 -0.01530 -0.00166

Sm2 moved by 0.00121 0.00362 0.01451
Eu1 -0.00006 0.00146 0.00010
Eu2 -0.00048 -0.00097 -0.00017
Eu3 0.00142 -0.00014 -0.00018
Eu4 0.00010 -0.00087 0.00037
Eu5 -0.00019 0.00121 0.00004
Eu6 0.00150 0.00007 0.00016
Eu7 -0.00088 -0.00050 0.00040
Eu8 0.00040 0.00035 0.00034
Eu9 0.00171 0.00089 -0.00052
Eu10 0.00042 -0.00125 -0.00037
Eu11 -0.00035 -0.00041 0.00050
Eu12 0.00045 0.00001 -0.00062
Eu13 -0.00043 -0.00017 -0.00019
Eu14 -0.00019 0.00034 -0.00025
Eu15 -0.00054 -0.00001 0.00106
Eu16 -0.00077 -0.00053 -0.00035
Eu17 0.00001 -0.00063 -0.00179
Eu18 -0.00001 0.00056 0.00099
Eu19 -0.00108 0.00071 -0.00084
Eu20 0.00095 0.00006 -0.00007
Eu21 -0.00062 0.00066 -0.00074
Eu22 0.00047 0.00071 -0.00029
Eu23 0.00081 0.00047 -0.00083
Eu24 -0.00006 -0.00014 -0.00008
Eu25 0.00026 0.00130 -0.00068
Eu26 -0.00005 0.00041 0.00063
Eu27 0.00332 0.00017 0.01086
Eu28 0.00085 0.00270 0.00113
Eu29 0.00031 -0.00079 0.00011
Eu30 -0.00066 0.00003 -0.00023
Yb1 -0.00006 0.00023 -0.00028
Yb2 0.00031 -0.00209 0.00018
Yb3 -0.00039 -0.00135 0.00059
Yb4 0.00066 0.00007 -0.00007
Yb5 -0.00015 -0.00006 0.00022
Yb6 -0.00047 0.00052 -0.00010
Yb7 0.00087 0.00019 -0.00001
Yb8 0.00013 0.00165 -0.00077
Yb9 0.00003 0.00080 -0.00022
Yb10 0.00023 0.00064 0.00157
Yb11 0.00288 0.00240 0.01257
Yb12 -0.00094 0.00054 -0.00027
Yb13 -0.00035 -0.00009 0.00011
Yb14 -0.00034 0.00095 0.00157
Yb15 0.00131 -0.00017 0.00039
Yb16 0.00034 -0.00078 0.00009
Sm1 -0.00127 0.00000 0.00084
Sm2 -0.00251 -0.01007 -0.03205
Sm3 -0.00531 -0.00222 0.00357
Sm4 -0.00087 -0.00074 -0.00013
Sm5 0.00140 0.00262 -0.00118
Sm6 0.00105 -0.00034 0.00112
Sm7 -0.00352 -0.00280 0.00176
Sm8 0.00016 0.00439 0.00198

Sm2 moved by -0.00121 -0.00362 -0.01451
Eu1 0.00060 0.00110 -0.00025
Eu2 -0.00013 -0.00010 -0.00079
Eu3 0.00096 0.00051 -0.00034
Eu4 0.00063 0.00023 0.00008
Eu5 0.00015 -0.00004 -0.00056
Eu6 0.00013 -0.00082 -0.00071
Eu7 0.00042 -0.00037 -0.00021
Eu8 -0.00033 0.00011 0.00020
Eu9 -0.00142 0.00034 -0.00059
Eu10 -0.00120 0.00033 -0.00022
Eu11 -0.00041 -0.00042 0.00011
Eu12 0.00075 -0.00054 -0.00080
Eu13 -0.00023 -0.00027 0.00003
Eu14 0.00016 0.00059 -0.00027
Eu15 0.00041 0.00002 0.00021
Eu16 -0.00161 -0.00035 0.00002
Eu17 0.00037 0.00070 0.00039
Eu18 -0.00020 -0.00024 -0.00079
Eu19 -0.00062 0.00080 0.00002
Eu20 0.00033 0.00062 -0.00061
Eu21 0.00136 0.00053 0.00122
Eu22 0.00056 0.00071 -0.00038
Eu23 0.00099 -0.00011 -0.00110
Eu24 -0.00089 -0.00006 0.00013
Eu25 0.00093 0.00113 -0.00105
Eu26 0.00044 -0.00001 0.00013
Eu27 -0.00318 -0.00161 -0.01074
Eu28 -0.00057 -0.00334 0.00073
Eu29 -0.00054 -0.00018 0.00106
Eu30 -0.00150 -0.00016 0.00021
Yb1 -0.00010 -0.00052 -0.00027
Yb2 -0.00102 -0.00130 0.00029
Yb3 -0.00047 -0.00136 0.00123
Yb4 -0.00067 -0.00009 -0.00005
Yb5 -0.00036 -0.00045 -0.00035
Yb6 -0.00099 0.00041 0.00015
Yb7 0.00036 0.00039 0.00000
Yb8 0.00092 -0.00010 0.00073
Yb9 0.00120 0.00024 -0.00003
Yb10 0.00008 -0.00050 -0.00152
Yb11 -0.00354 -0.00228 -0.01328
Yb12 -0.00002 0.00069 -0.00006
Yb13 -0.00024 0.00016 -0.00001
Yb14 -0.00256 0.00140 0.00060
Yb15 0.00044 -0.00045 0.00000
Yb16 -0.00016 -0.00060 -0.00025
Sm1 -0.00112 0.00125 -0.00043
Sm2 0.00266 0.00674 0.03412
Sm3 0.00387 0.00087 -0.00350
Sm4 -0.00023 -0.00038 -0.00072
Sm5 0.00148 0.00305 -0.00089
Sm6 0.00151 -0.00196 0.00125
Sm7 0.00250 0.00297 -0.00231
Sm8 -0.00008 -0.00730 0.00012

Sm3 moved by 0.01500 0.00002 0.00006
Eu1 0.00010 0.00079 -0.00025
Eu2 -0.00120 0.00134 0.00063
Eu3 0.00110 0.00035 -0.00022
Eu4 0.00198 0.00001 0.00049
Eu5 -0.00026 -0.00013 -0.00059
Eu6 0.00115 0.00013 -0.00014
Eu7 -0.00008 -0.00040 -0.00001
Eu8 0.00010 0.00033 0.00012
Eu9 0.00093 0.00164 0.00321
Eu10 0.00015 -0.00088 0.00069
Eu11 -0.00073 -0.00063 0.00044
Eu12 0.00078 -0.00019 -0.00054
Eu13 -0.00070 -0.00028 -0.00015
Eu14 0.00013 0.00053 0.00006
Eu15 0.00107 -0.00025 -0.00029
Eu16 0.00538 -0.00397 0.00184
Eu17 0.00024 0.00040 -0.00100
Eu18 -0.00110 0.00164 0.00003
Eu19 -0.00105 0.00095 -0.00071
Eu20 0.00050 0.00039 -0.00069
Eu21 0.00053 0.00145 0.00062
Eu22 0.00055 0.00033 -0.00025
Eu23 0.00123 -0.00026 -0.00093
Eu24 -0.00091 -0.00001 0.00015
Eu25 0.00027 0.00116 -0.00051
Eu26 0.00062 0.00023 0.00114
Eu27 0.00031 -0.00077 0.00022
Eu28 0.00016 -0.00065 0.00109
Eu29 0.00042 0.00009 0.00545
Eu30 0.00389 0.00381 -0.00538
Yb1 -0.00045 0.00002 -0.00023
Yb2 -0.00078 -0.00071 -0.00037
Yb3 0.00004 -0.00146 0.00053
Yb4 -0.00008 -0.00026 -0.00031
Yb5 -0.00013 -0.00014 -0.00025
Yb6 -0.00073 0.00059 -0.00015
Yb7 0.00048 0.00015 -0.00023
Yb8 0.00051 0.00130 -0.00049
Yb9 0.00064 0.00028 -0.00021
Yb10 0.00046 -0.00004 -0.00015
Yb11 -0.00042 -0.00029 -0.00056
Yb12 -0.00021 0.00100 -0.00012
Yb13 -0.00056 -0.00014 0.00035
Yb14 -0.00115 0.00067 0.00096
Yb15 0.00091 -0.00039 0.00011
Yb16 0.00041 -0.00058 -0.00027
Sm1 -0.00143 0.00083 0.00009
Sm2 0.00700 0.00205 -0.00518
Sm3 -0.03700 -0.00018 -0.00271
Sm4 0.00029 -0.00030 -0.00008
Sm5 0.01567 -0.00569 0.00125
Sm6 0.00151 -0.00143 0.00117
Sm7 -0.00124 -0.00086 0.00062
Sm8 0.00049 -0.00157 0.00165

Sm3 moved by -0.01500 -0.00002 -0.00006
Eu1 0.00047 0.00177 0.00010
Eu2 0.00060 -0.00234 -0.00155
Eu3 0.00128 0.00003 -0.00029
Eu4 -0.00129 -0.00069 -0.00003
Eu5 0.00021 0.00130 0.00006
Eu6 0.00050 -0.00086 -0.00040
Eu7 -0.00039 -0.00049 0.00018
Eu8 -0.00002 0.00013 0.00041
Eu9 -0.00059 -0.00043 -0.00434
Eu10 -0.00097 -0.00004 -0.00126
Eu11 -0.00002 -0.00021 0.00018
Eu12 0.00045 -0.00034 -0.00087
Eu13 0.00003 -0.00015 -0.00002
Eu14 -0.00015 0.00039 -0.00057
Eu15 -0.00120 0.00025 0.00156
Eu16 -0.00796 0.00319 -0.00220
Eu17 0.00016 -0.00032 -0.00037
Eu18 0.00087 -0.00140 0.00015
Eu19 -0.00066 0.00055 -0.00013
Eu20 0.00076 0.00029 -0.00003
Eu21 0.00023 -0.00027 -0.00012
Eu22 0.00047 0.00109 -0.00041
Eu23 0.00057 0.00061 -0.00102
Eu24 -0.00004 -0.00020 -0.00011
Eu25 0.00089 0.00124 -0.00123
Eu26 -0.00021 0.00018 -0.00035
Eu27 -0.00009 -0.00067 0.00017
Eu28 0.00013 0.00008 0.00072
Eu29 -0.00073 -0.00107 -0.00431
Eu30 -0.00614 -0.00397 0.00545
Yb1 0.00028 -0.00030 -0.00034
Yb2 0.00005 -0.00266 0.00083
Yb3 -0.00090 -0.00124 0.00131
Yb4 0.00005 0.00024 0.00018
Yb5 -0.00037 -0.00036 0.00009
Yb6 -0.00073 0.00034 0.00020
Yb7 0.00075 0.00042 0.00021
Yb8 0.00055 0.00023 0.00048
Yb9 0.00059 0.00076 -0.00003
Yb10 -0.00023 0.00025 0.00031
Yb11 -0.00021 0.00042 -0.00049
Yb12 -0.00075 0.00024 -0.00021
Yb13 -0.00004 0.00021 -0.00026
Yb14 -0.00172 0.00165 0.00121
Yb15 0.00087 -0.00024 0.00028
Yb16 -0.00022 -0.00078 0.00011
Sm1 -0.00096 0.00044 0.00033
Sm2 -0.00681 -0.00539 0.00732
Sm3 0.03566 -0.00118 0.00277
Sm4 -0.00142 -0.00077 -0.00076
Sm5 -0.01264 0.01124 -0.00336
Sm6 0.00105 -0.00087 0.00122
Sm7 0.00020 0.00099 -0.00114
Sm8 -0.00038 -0.00131 0.00034

Sm3 moved by 0.00424 0.01439 0.00001
Eu1 0.00023 0.00083 0.00000
Eu2 0.00126 0.01255 0.00309
Eu3 0.00158 -0.00076 -0.00037
Eu4 -0.00002 0.00008 -0.00015
Eu5 -0.00041 -0.00050 -0.00018
Eu6 0.00141 -0.00025 -0.00030
Eu7 -0.00003 -0.00039 -0.00004
Eu8 0.00007 0.00035 0.00034
Eu9 0.00139 0.00023 0.00221
Eu10 -0.00031 0.00009 -0.00032
Eu11 -0.00086 -0.00053 0.00029
Eu12 0.00062 -0.00036 -0.00044
Eu13 -0.00026 -0.00071 -0.00019
Eu14 0.00012 0.00054 -0.00009
Eu15 0.00030 0.00077 0.00075
Eu16 -0.00332 -0.00097 -0.00030
Eu17 0.00054 0.00117 -0.00084
Eu18 0.00103 0.01350 0.00304
Eu19 -0.00095 0.00080 -0.00025
Eu20 0.00057 0.00062 -0.00026
Eu21 0.00023 0.00092 0.00037
Eu22 0.00049 0.00078 -0.00053
Eu23 0.00068 0.00011 -0.00128
Eu24 -0.00060 0.00028 -0.00006
Eu25 0.00064 0.00110 -0.00049
Eu26 0.00060 0.00012 0.00060
Eu27 0.00002 -0.00063 0.00024
Eu28 -0.00019 -0.00151 0.00121
Eu29 0.00054 0.00005 0.00412
Eu30 0.00392 0.00190 -0.00403
Yb1 -0.00002 0.00054 -0.00013
Yb2 0.00031 -0.00111 0.00008
Yb3 -0.00071 -0.00142 0.00084
Yb4 -0.00005 -0.00002 -0.00012
Yb5 -0.00030 0.00003 -0.00016
Yb6 -0.00063 0.00031 0.00011
Yb7 0.00026 0.00025 -0.00026
Yb8 0.00064 0.00105 -0.00014
Yb9 0.00034 0.00002 -0.00054
Yb10 0.00037 -0.00014 -0.00021
Yb11 -0.00083 0.00031 -0.00062
Yb12 -0.00038 0.00069 -0.00021
Yb13 -0.00069 -0.00039 -0.00055
Yb14 -0.00091 0.00081 0.00084
Yb15 0.00066 -0.00050 0.00015
Yb16 0.00067 -0.00034 -0.00053
Sm1 -0.00121 0.00155 0.00023
Sm2 0.00592 0.00188 -0.00317
Sm3 -0.01044 -0.03437 -0.00267
Sm4 0.00001 0.00085 -0.00018
Sm5 -0.00240 0.00278 -0.00147
Sm6 0.00119 -0.00066 0.00141
Sm7 -0.00159 -0.00034 0.00029
Sm8 0.00032 -0.00198 0.00082

Sm3 moved by -0.00424 -0.01439 -0.00001
Eu1 0.00032 0.00171 -0.00017
Eu2 -0.00192 -0.01391 -0.00412
Eu3 0.00078 0.00115 -0.00015
Eu4 0.00074 -0.00074 0.00059
Eu5 0.00039 0.00169 -0.00035
Eu6 0.00023 -0.00049 -0.00024
Eu7 -0.00043 -0.00048 0.00022
Eu8 0.00001 0.00010 0.00019
Eu9 -0.00107 0.00098 -0.00325
Eu10 -0.00053 -0.00093 -0.00028
Eu11 0.00010 -0.00031 0.00032
Eu12 0.00059 -0.00016 -0.00097
Eu13 -0.00039 0.00028 0.00003
Eu14 -0.00014 0.00038 -0.00043
Eu15 -0.00041 -0.00079 0.00049
Eu16 0.00098 0.00005 -0.00002
Eu17 -0.00014 -0.00109 -0.00052
Eu18 -0.00123 -0.01287 -0.00279
Eu19 -0.00076 0.00068 -0.00059
Eu20 0.00070 0.00006 -0.00042
Eu21 0.00054 0.00025 0.00013
Eu22 0.00055 0.00065 -0.00014
Eu23 0.00113 0.00025 -0.00065
Eu24 -0.00033 -0.00047 0.00012
Eu25 0.00054 0.00130 -0.00122
Eu26 -0.00019 0.00029 0.00019
Eu27 0.00019 -0.00080 0.00015
Eu28 0.00045 0.00093 0.00059
Eu29 -0.00080 -0.00104 -0.00298
Eu30 -0.00608 -0.00202 0.00405
Yb1 -0.00015 -0.00082 -0.00044
Yb2 -0.00102 -0.00227 0.00039
Yb3 -0.00016 -0.00130 0.00097
Yb4 0.00003 0.00000 0.00000
Yb5 -0.00021 -0.00053 0.00003
Yb6 -0.00081 0.00061 -0.00005
Yb7 0.00095 0.00032 0.00026
Yb8 0.00040 0.00048 0.00012
Yb9 0.00089 0.00101 0.00027
Yb10 -0.00011 0.00036 0.00037
Yb11 0.00011 -0.00022 -0.00047
Yb12 -0.00057 0.00055 -0.00012
Yb13 0.00010 0.00045 0.00064
Yb14 -0.00193 0.00149 0.00133
Yb15 0.00112 -0.00013 0.00027
Yb16 -0.00048 -0.00102 0.00037
Sm1 -0.00118 -0.00030 0.00021
Sm2 -0.00571 -0.00524 0.00532
Sm3 0.00901 0.03297 0.00265
Sm4 -0.00110 -0.00201 -0.00063
Sm5 0.00515 0.00297 -0.00064
Sm6 0.00133 -0.00163 0.00098
Sm7 0.00054 0.00049 -0.00083
Sm8 -0.00021 -0.00090 0.00118

Sm3 moved by 0.00121 0.00362 0.01451
Eu1 0.00029 0.00110 -0.00001
Eu2 0.00104 0.00614 0.00018
Eu3 0.00153 0.00008 -0.00026
Eu4 0.00012 -0.00001 0.00118
Eu5 -0.00025 0.00013 -0.00024
Eu6 0.00097 -0.00051 -0.00024
Eu7 -0.00024 -0.00046 0.00019
Eu8 -0.00030 0.00050 0.00029
Eu9 0.00485 0.00216 0.01209
Eu10 -0.00023 -0.00021 0.00026
Eu11 0.00004 -0.00018 0.00003
Eu12 0.00049 -0.00003 -0.00034
Eu13 -0.00031 -0.00085 0.00008
Eu14 0.00048 0.00108 -0.00091
Eu15 -0.00008 0.00034 0.00149
Eu16 -0.00026 -0.00101 -0.00143
Eu17 0.00051 0.00023 -0.00102
Eu18 0.00056 0.00510 0.00096
Eu19 -0.00112 0.00076 -0.00077
Eu20 0.00001 0.00062 -0.00042
Eu21 0.00068 0.00074 0.00018
Eu22 0.00013 0.00104 -0.00006
Eu23 0.00098 -0.00006 -0.00144
Eu24 -0.00062 -0.00020 -0.00012
Eu25 0.00112 0.00133 -0.00090
Eu26 0.00075 0.00003 0.00040
Eu27 0.00012 -0.00058 -0.00060
Eu28 0.00003 -0.00045 0.00098
Eu29 0.00416 0.00204 0.01505
Eu30 -0.00446 -0.00214 0.00231
Yb1 -0.00031 0.00002 -0.00026
Yb2 -0.00071 -0.00181 0.00035
Yb3 -0.00075 -0.00102 0.00097
Yb4 -0.00001 0.00009 0.00013
Yb5 -0.00047 -0.00037 0.00003
Yb6 -0.00093 0.00069 0.00004
Yb7 0.00050 0.00014 0.00010
Yb8 0.00036 0.00080 0.00002
Yb9 0.00046 0.00020 -0.00047
Yb10 -0.00047 -0.00012 0.00066
Yb11 -0.00071 0.00010 -0.00042
Yb12 -0.00027 0.00074 -0.00015
Yb13 -0.00001 -0.00029 0.00050
Yb14 -0.00168 0.00076 0.00111
Yb15 0.00071 -0.00041 0.00005
Yb16 -0.00017 -0.00100 0.00008
Sm1 -0.00121 0.00126 0.00009
Sm2 -0.00477 -0.00416 0.00491
Sm3 -0.00600 -0.01108 -0.03606
Sm4 -0.00050 -0.00024 0.00087
Sm5 0.00273 0.00152 -0.00180
Sm6 0.00138 -0.00119 0.00184
Sm7 -0.00018 0.00032 -0.00065
Sm8 0.00183 -0.00166 0.00114

Sm3 moved by -0.00121 -0.00362 -0.01451
Eu1 0.00026 0.00144 -0.00013
Eu2 -0.00166 -0.00722 -0.00112
Eu3 0.00085 0.00029 -0.00027
Eu4 0.00061 -0.00063 -0.00073
Eu5 0.00020 0.00103 -0.00029
Eu6 0.00068 -0.00022 -0.00031
Eu7 -0.00024 -0.00041 -0.00001
Eu8 0.00038 -0.00004 0.00024
Eu9 -0.00469 -0.00100 -0.01347
Eu10 -0.00060 -0.00069 -0.00084
Eu11 -0.00081 -0.00066 0.00060
Eu12 0.00074 -0.00050 -0.00107
Eu13 -0.00034 0.00041 -0.00024
Eu14 -0.00050 -0.00015 0.00038
Eu15 -0.00010 -0.00028 -0.00017
Eu16 -0.00204 0.00012 0.00111
Eu17 -0.00010 -0.00016 -0.00034
Eu18 -0.00075 -0.00482 -0.00080
Eu19 -0.00059 0.00074 -0.00010
Eu20 0.00125 0.00006 -0.00027
Eu21 0.00008 0.00045 0.00034
Eu22 0.00089 0.00039 -0.00060
Eu23 0.00083 0.00040 -0.00050
Eu24 -0.00033 -0.00001 0.00015
Eu25 0.00007 0.00107 -0.00083
Eu26 -0.00036 0.00037 0.00038
Eu27 0.00010 -0.00086 0.00102
Eu28 0.00024 -0.00011 0.00081
Eu29 -0.00429 -0.00296 -0.01355
Eu30 0.00228 0.00202 -0.00234
Yb1 0.00016 -0.00030 -0.00031
Yb2 -0.00001 -0.00157 0.00012
Yb3 -0.00010 -0.00168 0.00086
Yb4 0.00000 -0.00010 -0.00025
Yb5 -0.00004 -0.00013 -0.00018
Yb6 -0.00052 0.00024 0.00003
Yb7 0.00072 0.00042 -0.00011
Yb8 0.00069 0.00073 -0.00003
Yb9 0.00076 0.00082 0.00020
Yb10 0.00071 0.00033 -0.00050
Yb11 -0.00006 -0.00004 -0.00069
Yb12 -0.00066 0.00050 -0.00018
Yb13 -0.00058 0.00036 -0.00040
Yb14 -0.00117 0.00155 0.00105
Yb15 0.00105 -0.00019 0.00037
Yb16 0.00036 -0.00037 -0.00024
Sm1 -0.00119 -0.00001 0.00031
Sm2 0.00495 0.00086 -0.00269
Sm3 0.00460 0.00974 0.03609
Sm4 -0.00060 -0.00087 -0.00172
Sm5 0.00002 0.00419 -0.00030
Sm6 0.00119 -0.00111 0.00055
Sm7 -0.00087 -0.00019 0.00011
Sm8 -0.00166 -0.00126 0.00082

Sm4 moved by 0.01500 0.00002 0.00006
Eu1 0.00039 0.00092 -0.00024
Eu2 0.00019 -0.00041 0.00279
Eu3 0.00205 -0.00041 0.00010
Eu4 -0.00010 -0.00033 -0.00021
Eu5 0.00059 0.00060 -0.00064
Eu6 0.00053 -0.00049 -0.00026
Eu7 -0.00007 -0.00069 0.00044
Eu8 -0.00004 0.00030 0.00026
Eu9 0.00021 0.00056 0.00003
Eu10 -0.00029 -0.00041 -0.00050
Eu11 -0.00103 -0.00033 0.00061
Eu12 0.00060 -0.00026 -0.00081
Eu13 -0.00049 -0.00044 -0.00003
Eu14 0.00155 0.00008 -0.00131
Eu15 -0.00041 0.00035 0.00066
Eu16 -0.00091 -0.00062 0.00010
Eu17 0.00017 0.00155 -0.00050
Eu18 -0.00029 0.00012 -0.00002
Eu19 -0.00105 0.00049 -0.00089
Eu20 0.00315 0.00096 0.00080
Eu21 0.00069 0.00099 0.00035
Eu22 0.00087 0.00054 -0.00088
Eu23 0.01187 -0.00645 0.00111
Eu24 -0.00056 0.00063 -0.00030
Eu25 0.00047 0.00137 -0.00070
Eu26 0.00013 0.00051 0.00056
Eu27 0.00005 -0.00042 -0.00022
Eu28 -0.00003 -0.00054 0.00090
Eu29 -0.00081 0.00159 0.00124
Eu30 0.00925 -0.00551 0.00165
Yb1 -0.00007 -0.00009 -0.00009
Yb2 -0.00090 -0.00187 0.00075
Yb3 -0.00026 -0.00152 0.00012
Yb4 0.00004 0.00039 -0.00003
Yb5 0.00087 -0.00006 -0.00051
Yb6 -0.00120 0.00045 -0.00049
Yb7 0.00073 0.00008 -0.00041
Yb8 0.00038 0.00089 0.00037
Yb9 0.00040 0.00012 -0.00013
Yb10 0.00021 0.00003 0.00004
Yb11 -0.00038 -0.00019 -0.00043
Yb12 -0.00040 0.00072 -0.00031
Yb13 0.00110 0.00060 0.00271
Yb14 -0.00157 0.00062 0.00154
Yb15 0.00068 -0.00022 0.00013
Yb16 0.00605 0.00247 -0.00463
Sm1 -0.00090 0.00061 -0.00001
Sm2 -0.00024 -0.00135 0.00073
Sm3 0.00014 -0.00037 -0.00007
Sm4 -0.03872 0.00030 -0.00057
Sm5 0.00699 0.00652 -0.00657
Sm6 0.00117 -0.00083 0.00199
Sm7 -0.00108 -0.00013 0.00039
Sm8 0.00009 -0.00145 0.00138

Sm4 moved by -0.01500 -0.00002 -0.00006
Eu1 0.00015 0.00163 0.00008
Eu2 -0.00079 -0.00066 -0.00373
Eu3 0.00029 0.00075 -0.00060
Eu4 0.00085 -0.00032 0.00065
Eu5 -0.00068 0.00055 0.00012
Eu6 0.00111 -0.00026 -0.00028
Eu7 -0.00040 -0.00018 -0.00027
Eu8 0.00013 0.00016 0.00028
Eu9 0.00008 0.00063 -0.00116
Eu10 -0.00053 -0.00048 -0.00009
Eu11 0.00031 -0.00051 0.00000
Eu12 0.00062 -0.00027 -0.00058
Eu13 -0.00015 0.00000 -0.00013
Eu14 -0.00158 0.00084 0.00081
Eu15 0.00031 -0.00036 0.00061
Eu16 -0.00148 -0.00027 -0.00044
Eu17 0.00026 -0.00142 -0.00085
Eu18 0.00010 0.00017 0.00020
Eu19 -0.00067 0.00100 0.00004
Eu20 -0.00175 -0.00023 -0.00143
Eu21 0.00007 0.00020 0.00014
Eu22 0.00016 0.00086 0.00020
Eu23 -0.00990 0.00666 -0.00299
Eu24 -0.00034 -0.00084 0.00034
Eu25 0.00071 0.00104 -0.00102
Eu26 0.00028 -0.00009 0.00024
Eu27 0.00015 -0.00101 0.00060
Eu28 0.00032 0.00000 0.00090
Eu29 0.00055 -0.00260 -0.00006
Eu30 -0.01165 0.00554 -0.00173
Yb1 -0.00010 -0.00020 -0.00047
Yb2 0.00017 -0.00149 -0.00027
Yb3 -0.00061 -0.00119 0.00169
Yb4 -0.00006 -0.00040 -0.00010
Yb5 -0.00138 -0.00044 0.00036
Yb6 -0.00025 0.00047 0.00054
Yb7 0.00048 0.00049 0.00040
Yb8 0.00066 0.00064 -0.00039
Yb9 0.00082 0.00093 -0.00013
Yb10 0.00004 0.00018 0.00011
Yb11 -0.00041 0.00022 -0.00068
Yb12 -0.00055 0.00051 -0.00001
Yb13 -0.00171 -0.00054 -0.00263
Yb14 -0.00127 0.00168 0.00063
Yb15 0.00108 -0.00040 0.00027
Yb16 -0.00594 -0.00390 0.00457
Sm1 -0.00146 0.00065 0.00046
Sm2 0.00043 -0.00202 0.00150
Sm3 -0.00156 -0.00103 0.00013
Sm4 0.03761 -0.00138 -0.00036
Sm5 -0.00406 -0.00074 0.00434
Sm6 0.00135 -0.00145 0.00039
Sm7 0.00005 0.00029 -0.00093
Sm8 0.00000 -0.00143 0.00066

Sm4 moved by 0.00424 0.01439 0.00001
Eu1 0.00008 0.00093 -0.00007
Eu2 0.00028 -0.00121 0.00195
Eu3 0.00091 0.00118 0.00039
Eu4 0.00015 -0.00020 0.00039
Eu5 0.00024 0.00150 -0.00052
Eu6 0.00077 -0.00020 -0.00015
Eu7 -0.00065 -0.00061 -0.00003
Eu8 0.00001 0.00068 0.00053
Eu9 0.00005 0.00051 -0.00075
Eu10 -0.00063 -0.00031 -0.00028
Eu11 -0.00059 -0.00015 0.00042
Eu12 0.00064 -0.00037 -0.00062
Eu13 -0.00062 -0.00040 0.00001
Eu14 -0.00013 0.00137 0.00006
Eu15 0.00060 -0.00074 0.00053
Eu16 -0.00143 -0.00007 -0.00037
Eu17 0.00120 0.01018 0.00099
Eu18 0.00038 0.00075 0.00019
Eu19 -0.00135 0.00041 -0.00118
Eu20 0.00246 0.00141 0.00063
Eu21 0.00088 0.00080 0.00017
Eu22 0.00031 0.00075 -0.00001
Eu23 -0.00216 0.00151 -0.00173
Eu24 0.00008 -0.00021 0.00002
Eu25 0.00051 0.00131 -0.00100
Eu26 0.00037 0.00104 0.00054
Eu27 0.00031 -0.00037 -0.00033
Eu28 0.00017 -0.00044 0.00099
Eu29 0.00154 0.01369 0.00498
Eu30 -0.00349 0.00040 -0.00049
Yb1 0.00001 -0.00026 -0.00020
Yb2 -0.00075 -0.00196 0.00023
Yb3 -0.00022 -0.00132 0.00040
Yb4 0.00016 -0.00026 -0.00006
Yb5 0.00031 -0.00070 0.00092
Yb6 -0.00083 0.00049 0.00026
Yb7 0.00068 0.00009 -0.00022
Yb8 0.00061 0.00075 0.00000
Yb9 0.00032 -0.00063 -0.00014
Yb10 0.00011 0.00008 0.00030
Yb11 -0.00092 -0.00061 -0.00053
Yb12 -0.00038 0.00093 -0.00021
Yb13 0.00048 0.00170 0.00213
Yb14 -0.00180 0.00114 0.00120
Yb15 0.00084 -0.00010 0.00024
Yb16 0.00487 0.00263 -0.00424
Sm1 -0.00095 0.00104 -0.00002
Sm2 0.00022 -0.00131 0.00072
Sm3 -0.00025 0.00081 -0.00009
Sm4 -0.01047 -0.03746 -0.00256
Sm5 0.00573 0.00502 -0.00542
Sm6 0.00152 -0.00124 0.00148
Sm7 -0.00097 -0.00040 -0.00065
Sm8 0.00059 -0.00157 0.00116

Sm4 moved by -0.00424 -0.01439 -0.00001
Eu1 0.00048 0.00163 -0.00009
Eu2 -0.00089 0.00013 -0.00286
Eu3 0.00146 -0.00079 -0.00090
Eu4 0.00057 -0.00045 0.00006
Eu5 -0.00033 -0.00035 -0.00001
Eu6 0.00089 -0.00056 -0.00040
Eu7 0.00016 -0.00026 0.00021
Eu8 0.00009 -0.00023 0.00001
Eu9 0.00022 0.00070 -0.00039
Eu10 -0.00019 -0.00058 -0.00031
Eu11 -0.00016 -0.00068 0.00019
Eu12 0.00058 -0.00014 -0.00079
Eu13 -0.00004 -0.00002 -0.00017
Eu14 0.00010 -0.00047 -0.00057
Eu15 -0.00071 0.00074 0.00076
Eu16 -0.00095 -0.00082 0.00002
Eu17 -0.00081 -0.01033 -0.00242
Eu18 -0.00057 -0.00049 -0.00001
Eu19 -0.00036 0.00109 0.00033
Eu20 -0.00112 -0.00072 -0.00128
Eu21 -0.00013 0.00037 0.00033
Eu22 0.00072 0.00066 -0.00065
Eu23 0.00393 -0.00112 -0.00020
Eu24 -0.00100 -0.00001 0.00003
Eu25 0.00068 0.00110 -0.00073
Eu26 0.00003 -0.00064 0.00024
Eu27 -0.00008 -0.00108 0.00072
Eu28 0.00011 -0.00011 0.00081
Eu29 -0.00175 -0.01431 -0.00368
Eu30 0.00134 -0.00052 0.00048
Yb1 -0.00017 -0.00004 -0.00035
Yb2 0.00003 -0.00142 0.00023
Yb3 -0.00064 -0.00138 0.00142
Yb4 -0.00017 0.00026 -0.00007
Yb5 -0.00081 0.00013 -0.00103
Yb6 -0.00062 0.00043 -0.00020
Yb7 0.00054 0.00048 0.00020
Yb8 0.00045 0.00078 -0.00002
Yb9 0.00091 0.00169 -0.00012
Yb10 0.00011 0.00014 -0.00013
Yb11 0.00011 0.00064 -0.00059
Yb12 -0.00056 0.00031 -0.00011
Yb13 -0.00109 -0.00163 -0.00208
Yb14 -0.00105 0.00116 0.00096
Yb15 0.00092 -0.00052 0.00016
Yb16 -0.00476 -0.00402 0.00415
Sm1 -0.00143 0.00021 0.00044
Sm2 -0.00004 -0.00203 0.00147
Sm3 -0.00119 -0.00211 0.00006
Sm4 0.00937 0.03624 0.00168
Sm5 -0.00283 0.00073 0.00325
Sm6 0.00103 -0.00105 0.00090
Sm7 -0.00007 0.00055 0.00011
Sm8 -0.00047 -0.00131 0.00089

Sm4 moved by 0.00121 0.00362 0.01451
Eu1 0.00002 0.00113 -0.00013
Eu2 0.00260 0.00074 0.01013
Eu3 0.00074 0.00123 0.00161
Eu4 -0.00007 -0.00018 -0.00011
Eu5 0.00048 0.00085 0.00053
Eu6 0.00075 0.00004 -0.00029
Eu7 -0.00002 -0.00090 -0.00004
Eu8 0.00012 0.00043 0.00023
Eu9 0.00019 0.00038 -0.00018
Eu10 -0.00037 -0.00045 -0.00023
Eu11 -0.00027 -0.00046 0.00011
Eu12 0.00036 -0.00012 -0.00080
Eu13 -0.00019 -0.00014 -0.00033
Eu14 -0.00082 0.00088 0.00167
Eu15 0.00023 -0.00023 0.00066
Eu16 -0.00077 -0.00054 0.00005
Eu17 0.00082 0.00489 -0.00057
Eu18 0.00010 0.00005 0.00010
Eu19 -0.00105 0.00038 -0.00085
Eu20 0.00153 0.00069 0.00055
Eu21 0.00027 0.00059 0.00045
Eu22 0.00046 0.00071 -0.00040
Eu23 0.00155 -0.00077 -0.00110
Eu24 -0.00086 -0.00016 -0.00010
Eu25 0.00055 0.00138 -0.00071
Eu26 0.00039 0.00059 0.00040
Eu27 0.00023 -0.00111 0.00031
Eu28 0.00005 -0.00032 0.00064
Eu29 0.00096 0.00612 0.00244
Eu30 0.00050 -0.00104 -0.00068
Yb1 0.00030 -0.00021 0.00010
Yb2 -0.00027 -0.00168 0.00013
Yb3 -0.00066 -0.00130 0.00109
Yb4 0.00023 -0.00006 -0.00016
Yb5 -0.00060 0.00147 0.00027
Yb6 -0.00126 0.00079 -0.00040
Yb7 0.00025 0.00036 0.00020
Yb8 0.00094 0.00083 -0.00078
Yb9 0.00042 0.00006 -0.00024
Yb10 0.00000 0.00004 0.00008
Yb11 -0.00065 -0.00037 -0.00060
Yb12 -0.00058 0.00074 -0.00002
Yb13 0.00236 0.00173 0.01058
Yb14 -0.00105 0.00135 0.00116
Yb15 0.00061 -0.00012 0.00013
Yb16 -0.00291 -0.00235 0.00326
Sm1 -0.00151 0.00059 -0.00019
Sm2 -0.00065 -0.00179 0.00142
Sm3 -0.00027 -0.00017 0.00122
Sm4 -0.00338 -0.01199 -0.03449
Sm5 -0.00216 0.00079 0.00087
Sm6 0.00223 -0.00086 0.00156
Sm7 -0.00042 -0.00083 0.00044
Sm8 0.00039 -0.00176 0.00100

Sm4 moved by -0.00121 -0.00362 -0.01451
Eu1 0.00051 0.00143 -0.00002
Eu2 -0.00333 -0.00187 -0.01136
Eu3 0.00168 -0.00094 -0.00218
Eu4 0.00082 -0.00047 0.00056
Eu5 -0.00053 0.00033 -0.00104
Eu6 0.00089 -0.00079 -0.00025
Eu7 -0.00046 0.00002 0.00021
Eu8 -0.00004 0.00003 0.00030
Eu9 0.00009 0.00082 -0.00096
Eu10 -0.00045 -0.00044 -0.00037
Eu11 -0.00049 -0.00038 0.00050
Eu12 0.00087 -0.00040 -0.00060
Eu13 -0.00046 -0.00029 0.00018
Eu14 0.00072 0.00009 -0.00211
Eu15 -0.00035 0.00023 0.00063
Eu16 -0.00163 -0.00034 -0.00039
Eu17 -0.00042 -0.00479 -0.00079
Eu18 -0.00029 0.00022 0.00009
Eu19 -0.00067 0.00110 0.00000
Eu20 -0.00024 -0.00003 -0.00123
Eu21 0.00050 0.00060 0.00004
Eu22 0.00059 0.00071 -0.00028
Eu23 0.00021 0.00114 -0.00084
Eu24 -0.00006 -0.00005 0.00015
Eu25 0.00063 0.00103 -0.00101
Eu26 0.00002 -0.00018 0.00038
Eu27 -0.00002 -0.00033 0.00008
Eu28 0.00023 -0.00022 0.00117
Eu29 -0.00119 -0.00704 -0.00128
Eu30 -0.00259 0.00091 0.00065
Yb1 -0.00047 -0.00009 -0.00066
Yb2 -0.00044 -0.00170 0.00033
Yb3 -0.00021 -0.00141 0.00073
Yb4 -0.00024 0.00004 0.00003
Yb5 0.00010 -0.00199 -0.00039
Yb6 -0.00020 0.00014 0.00044
Yb7 0.00097 0.00021 -0.00020
Yb8 0.00012 0.00071 0.00074
Yb9 0.00080 0.00098 -0.00002
Yb10 0.00024 0.00017 0.00009
Yb11 -0.00015 0.00041 -0.00051
Yb12 -0.00037 0.00048 -0.00030
Yb13 -0.00284 -0.00163 -0.01010
Yb14 -0.00180 0.00094 0.00100
Yb15 0.00115 -0.00050 0.00029
Yb16 0.00308 0.00097 -0.00341
Sm1 -0.00088 0.00068 0.00059
Sm2 0.00085 -0.00155 0.00080
Sm3 -0.00116 -0.00116 -0.00120
Sm4 0.00228 0.01081 0.03357
Sm5 0.00504 0.00497 -0.00297
Sm6 0.00032 -0.00142 0.00083
Sm7 -0.00063 0.00097 -0.00097
Sm8 -0.00031 -0.00113 0.00105

Sm5 moved by 0.01500 0.00002 0.00006
Eu1 0.00014 0.00177 0.00009
Eu2 0.00117 0.00049 0.00001
Eu3 0.00024 0.00199 0.00021
Eu4 -0.00141 -0.00014 0.00085
Eu5 -0.00016 0.00096 -0.00024
Eu6 0.00045 -0.00123 0.00003
Eu7 -0.00017 -0.00025 -0.00002
Eu8 0.00031 0.00026 0.00038
Eu9 -0.00025 0.00075 -0.00110
Eu10 -0.00027 -0.00064 -0.00043
Eu11 -0.00027 -0.00022 -0.00004
Eu12 0.00042 -0.00051 -0.00059
Eu13 -0.00032 -0.00027 -0.00023
Eu14 -0.00005 0.00038 -0.00047
Eu15 -0.00003 -0.00004 0.00059
Eu16 -0.00116 0.00027 -0.00062
Eu17 0.00012 -0.00060 -0.00058
Eu18 -0.00030 0.00060 0.00026
Eu19 -0.00078 0.00089 -0.00077
Eu20 0.00066 0.00053 0.00201
Eu21 0.00248 0.00076 0.00043
Eu22 0.00058 0.00101 -0.00020
Eu23 0.00075 0.00013 -0.00081
Eu24 -0.00013 -0.00071 0.00039
Eu25 0.00089 0.00096 -0.00116
Eu26 -0.00011 -0.00009 0.00017
Eu27 0.00004 -0.00086 0.00060
Eu28 -0.00014 -0.00009 0.00079
Eu29 0.00034 -0.00133 -0.00032
Eu30 -0.00031 -0.00020 0.00029
Yb1 0.00076 -0.00046 -0.00045
Yb2 0.00919 -0.00747 0.00127
Yb3 -0.00014 -0.00013 0.00191
Yb4 0.00027 0.00018 0.00000
Yb5 -0.00006 0.00025 -0.00044
Yb6 -0.00061 0.00029 0.00005
Yb7 0.00066 0.00055 0.00020
Yb8 0.00057 0.00071 -0.00004
Yb9 0.00041 0.00058 -0.00016
Yb10 0.00015 0.00040 0.00040
Yb11 0.00031 0.00155 -0.00066
Yb12 -0.00059 0.00046 -0.00025
Yb13 -0.00040 0.00007 0.00005
Yb14 0.00612 0.00512 -0.00525
Yb15 0.00086 -0.00041 0.00053
Yb16 -0.00019 -0.00120 0.00034
Sm1 -0.00138 0.00023 0.00040
Sm2 0.00084 -0.00264 0.00127
Sm3 0.01334 -0.00869 0.00226
Sm4 0.00494 0.00225 -0.00525
Sm5 -0.03979 0.00507 -0.00152
Sm6 0.00135 -0.00126 0.00037
Sm7 -0.00049 0.00085 -0.00058
Sm8 0.00095 -0.00090 0.00601

Sm5 moved by -0.01500 -0.00002 -0.00006
Eu1 0.00038 0.00079 -0.00024
Eu2 -0.00189 -0.00166 -0.00100
Eu3 0.00213 -0.00161 -0.00069
Eu4 0.00213 -0.00049 -0.00040
Eu5 0.00013 0.00022 -0.00026
Eu6 0.00119 0.00047 -0.00056
Eu7 -0.00031 -0.00061 0.00020
Eu8 -0.00023 0.00021 0.00015
Eu9 0.00054 0.00044 -0.00003
Eu10 -0.00055 -0.00026 -0.00017
Eu11 -0.00050 -0.00063 0.00065
Eu12 0.00080 -0.00001 -0.00080
Eu13 -0.00033 -0.00017 0.00007
Eu14 0.00002 0.00054 -0.00004
Eu15 -0.00009 0.00006 0.00067
Eu16 -0.00124 -0.00115 0.00027
Eu17 0.00028 0.00069 -0.00079
Eu18 0.00012 -0.00034 -0.00008
Eu19 -0.00093 0.00060 -0.00008
Eu20 0.00060 0.00013 -0.00274
Eu21 -0.00164 0.00050 0.00012
Eu22 0.00044 0.00039 -0.00046
Eu23 0.00105 0.00027 -0.00117
Eu24 -0.00080 0.00050 -0.00035
Eu25 0.00029 0.00144 -0.00056
Eu26 0.00054 0.00050 0.00063
Eu27 0.00017 -0.00058 -0.00021
Eu28 0.00042 -0.00045 0.00100
Eu29 -0.00060 0.00038 0.00153
Eu30 -0.00183 0.00007 -0.00032
Yb1 -0.00092 0.00017 -0.00011
Yb2 -0.00964 0.00392 -0.00076
Yb3 -0.00069 -0.00258 -0.00010
Yb4 -0.00028 -0.00020 -0.00013
Yb5 -0.00045 -0.00077 0.00030
Yb6 -0.00084 0.00064 0.00001
Yb7 0.00056 0.00001 -0.00021
Yb8 0.00047 0.00081 0.00004
Yb9 0.00082 0.00046 -0.00010
Yb10 0.00006 -0.00020 -0.00023
Yb11 -0.00113 -0.00157 -0.00048
Yb12 -0.00034 0.00077 -0.00008
Yb13 -0.00020 -0.00001 0.00004
Yb14 -0.00888 -0.00275 0.00727
Yb15 0.00090 -0.00022 -0.00012
Yb16 0.00040 -0.00016 -0.00051
Sm1 -0.00100 0.00105 0.00003
Sm2 -0.00062 -0.00073 0.00100
Sm3 -0.01496 0.00753 -0.00222
Sm4 -0.00611 -0.00339 0.00451
Sm5 0.04252 0.00061 -0.00064
Sm6 0.00121 -0.00103 0.00202
Sm7 -0.00055 -0.00070 0.00004
Sm8 -0.00080 -0.00193 -0.00393

Sm5 moved by 0.00424 0.01439 0.00001
Eu1 0.00095 0.00073 -0.00017
Eu2 0.00084 0.00051 -0.00026
Eu3 0.00132 0.01122 0.00299
Eu4 -0.00076 -0.00047 0.00023
Eu5 0.00034 0.00040 0.00002
Eu6 0.00000 -0.00216 0.00000
Eu7 -0.00026 -0.00016 0.00013
Eu8 0.00000 0.00029 0.00007
Eu9 0.00011 0.00076 -0.00096
Eu10 -0.00051 -0.00053 -0.00116
Eu11 -0.00018 -0.00066 0.00068
Eu12 0.00036 -0.00018 -0.00071
Eu13 -0.00029 -0.00031 -0.00001
Eu14 -0.00003 0.00066 -0.00042
Eu15 -0.00009 -0.00003 0.00080
Eu16 -0.00055 0.00006 -0.00035
Eu17 -0.00023 -0.00098 -0.00054
Eu18 0.00018 -0.00061 0.00033
Eu19 -0.00063 0.00105 -0.00038
Eu20 0.00094 0.00029 0.00068
Eu21 0.00094 0.00128 0.00014
Eu22 0.00060 0.00073 -0.00028
Eu23 0.00052 0.00081 -0.00077
Eu24 -0.00047 -0.00053 -0.00003
Eu25 0.00070 0.00108 -0.00076
Eu26 -0.00023 -0.00089 -0.00019
Eu27 -0.00034 -0.00045 0.00016
Eu28 0.00053 0.00091 0.00045
Eu29 0.00049 -0.00084 0.00057
Eu30 -0.00099 -0.00022 -0.00035
Yb1 0.00020 -0.00012 -0.00004
Yb2 -0.00351 -0.00073 -0.00001
Yb3 0.00081 -0.00049 0.00057
Yb4 0.00048 0.00084 0.00017
Yb5 -0.00005 -0.00003 -0.00032
Yb6 -0.00062 -0.00001 -0.00029
Yb7 0.00064 0.00042 0.00016
Yb8 0.00019 0.00098 -0.00013
Yb9 0.00022 0.00105 0.00024
Yb10 0.00043 0.00025 0.00027
Yb11 0.00168 0.01315 0.00183
Yb12 -0.00065 0.00089 -0.00009
Yb13 -0.00041 -0.00005 -0.00011
Yb14 0.00414 0.00488 -0.00359
Yb15 0.00095 -0.00034 0.00036
Yb16 -0.00042 -0.00098 0.00024
Sm1 -0.00112 0.00016 0.00019
Sm2 0.00047 -0.00227 0.00098
Sm3 -0.00479 -0.00068 -0.00057
Sm4 0.00448 0.00132 -0.00442
Sm5 -0.00803 -0.02889 -0.00031
Sm6 0.00147 -0.00060 0.00107
Sm7 0.00019 0.00115 -0.00085
Sm8 -0.00021 -0.00166 0.00471

Sm5 moved by -0.00424 -0.01439 -0.00001
Eu1 -0.00043 0.00186 0.00003
Eu2 -0.00152 -0.00157 -0.00073
Eu3 0.00101 -0.01119 -0.00358
Eu4 0.00149 -0.00017 0.00021
Eu5 -0.00037 0.00078 -0.00052
Eu6 0.00163 0.00140 -0.00055
Eu7 -0.00023 -0.00071 0.00006
Eu8 0.00008 0.00016 0.00047
Eu9 0.00018 0.00042 -0.00017
Eu10 -0.00033 -0.00035 0.00055
Eu11 -0.00057 -0.00018 -0.00006
Eu12 0.00086 -0.00034 -0.00069
Eu13 -0.00037 -0.00013 -0.00015
Eu14 0.00001 0.00026 -0.00008
Eu15 -0.00004 0.00005 0.00047
Eu16 -0.00184 -0.00096 0.00001
Eu17 0.00064 0.00106 -0.00085
Eu18 -0.00033 0.00087 -0.00014
Eu19 -0.00108 0.00045 -0.00046
Eu20 0.00032 0.00040 -0.00144
Eu21 -0.00013 -0.00008 0.00043
Eu22 0.00043 0.00069 -0.00039
Eu23 0.00128 -0.00048 -0.00118
Eu24 -0.00046 0.00031 0.00005
Eu25 0.00050 0.00133 -0.00095
Eu26 0.00064 0.00126 0.00094
Eu27 0.00057 -0.00099 0.00022
Eu28 -0.00025 -0.00146 0.00134
Eu29 -0.00069 -0.00018 0.00060
Eu30 -0.00118 0.00010 0.00032
Yb1 -0.00035 -0.00017 -0.00050
Yb2 0.00276 -0.00258 0.00046
Yb3 -0.00169 -0.00224 0.00127
Yb4 -0.00048 -0.00087 -0.00029
Yb5 -0.00046 -0.00046 0.00018
Yb6 -0.00083 0.00094 0.00035
Yb7 0.00058 0.00016 -0.00018
Yb8 0.00086 0.00056 0.00012
Yb9 0.00100 0.00000 -0.00049
Yb10 -0.00022 -0.00004 -0.00008
Yb11 -0.00243 -0.01271 -0.00287
Yb12 -0.00029 0.00034 -0.00024
Yb13 -0.00019 0.00010 0.00019
Yb14 -0.00696 -0.00258 0.00572
Yb15 0.00080 -0.00029 0.00005
Yb16 0.00061 -0.00040 -0.00040
Sm1 -0.00125 0.00111 0.00024
Sm2 -0.00032 -0.00105 0.00118
Sm3 0.00343 -0.00070 0.00062
Sm4 -0.00564 -0.00249 0.00364
Sm5 0.01088 0.03461 -0.00174
Sm6 0.00110 -0.00170 0.00130
Sm7 -0.00124 -0.00100 0.00031
Sm8 0.00032 -0.00118 -0.00262

Sm5 moved by 0.00121 0.00362 0.01451
Eu1 0.00064 0.00118 -0.00007
Eu2 0.00092 0.00016 -0.00098
Eu3 0.00119 0.00518 -0.00003
Eu4 0.00069 -0.00074 0.00019
Eu5 -0.00061 0.00023 -0.00071
Eu6 0.00083 -0.00086 -0.00032
Eu7 -0.00015 -0.00028 -0.00005
Eu8 0.00013 0.00026 0.00057
Eu9 0.00009 0.00018 -0.00073
Eu10 -0.00028 -0.00053 -0.00052
Eu11 -0.00072 -0.00029 -0.00035
Eu12 0.00106 -0.00015 -0.00100
Eu13 -0.00045 -0.00007 0.00002
Eu14 -0.00055 0.00050 -0.00020
Eu15 -0.00027 0.00013 0.00045
Eu16 -0.00115 -0.00038 0.00033
Eu17 0.00012 -0.00022 -0.00050
Eu18 0.00021 0.00000 0.00005
Eu19 -0.00133 0.00076 -0.00044
Eu20 0.00394 0.00147 0.00845
Eu21 0.00140 0.00131 0.00113
Eu22 0.00117 0.00105 -0.00033
Eu23 0.00089 0.00009 -0.00016
Eu24 -0.00028 0.00002 0.00027
Eu25 -0.00012 0.00099 -0.00043
Eu26 -0.00034 -0.00076 -0.00063
Eu27 0.00014 -0.00079 0.00065
Eu28 0.00022 0.00005 0.00070
Eu29 -0.00036 0.00009 0.00103
Eu30 -0.00121 0.00004 0.00024
Yb1 -0.00006 0.00030 -0.00043
Yb2 0.00073 -0.00230 0.00019
Yb3 0.00033 -0.00209 0.00032
Yb4 0.00004 0.00029 -0.00006
Yb5 -0.00027 -0.00038 0.00007
Yb6 -0.00050 0.00002 0.00022
Yb7 0.00062 0.00015 0.00030
Yb8 0.00056 0.00050 0.00035
Yb9 0.00041 0.00092 0.00015
Yb10 0.00018 0.00002 -0.00039
Yb11 0.00053 0.00598 0.00121
Yb12 -0.00025 0.00070 -0.00020
Yb13 -0.00019 -0.00002 0.00003
Yb14 -0.00634 -0.00167 0.00517
Yb15 0.00160 -0.00025 0.00059
Yb16 0.00039 -0.00036 0.00005
Sm1 -0.00125 0.00073 -0.00001
Sm2 -0.00054 -0.00318 0.00135
Sm3 0.00067 -0.00184 -0.00076
Sm4 -0.00452 -0.00288 0.00158
Sm5 -0.00167 -0.00429 -0.03103
Sm6 0.00079 -0.00028 0.00115
Sm7 -0.00044 -0.00009 0.00006
Sm8 0.00317 0.00139 0.01341

Sm5 moved by -0.00121 -0.00362 -0.01451
Eu1 -0.00010 0.00140 -0.00008
Eu2 -0.00156 -0.00125 0.00003
Eu3 0.00119 -0.00482 -0.00048
Eu4 0.00004 0.00008 0.00025
Eu5 0.00058 0.00095 0.00020
Eu6 0.00083 0.00010 -0.00021
Eu7 -0.00033 -0.00059 0.00022
Eu8 -0.00004 0.00021 -0.00003
Eu9 0.00021 0.00101 -0.00039
Eu10 -0.00055 -0.00034 -0.00010
Eu11 -0.00004 -0.00055 0.00096
Eu12 0.00017 -0.00038 -0.00040
Eu13 -0.00020 -0.00037 -0.00018
Eu14 0.00051 0.00043 -0.00031
Eu15 0.00013 -0.00012 0.00084
Eu16 -0.00126 -0.00053 -0.00066
Eu17 0.00027 0.00031 -0.00086
Eu18 -0.00040 0.00028 0.00012
Eu19 -0.00038 0.00075 -0.00038
Eu20 -0.00258 -0.00076 -0.00886
Eu21 -0.00064 -0.00013 -0.00065
Eu22 -0.00013 0.00037 -0.00033
Eu23 0.00093 0.00027 -0.00177
Eu24 -0.00066 -0.00023 -0.00023
Eu25 0.00131 0.00141 -0.00129
Eu26 0.00073 0.00116 0.00140
Eu27 0.00008 -0.00065 -0.00026
Eu28 0.00006 -0.00061 0.00109
Eu29 0.00005 -0.00102 0.00023
Eu30 -0.00099 -0.00015 -0.00028
Yb1 -0.00009 -0.00059 -0.00014
Yb2 -0.00149 -0.00103 0.00026
Yb3 -0.00113 -0.00070 0.00144
Yb4 -0.00005 -0.00031 -0.00007
Yb5 -0.00023 -0.00014 -0.00021
Yb6 -0.00095 0.00089 -0.00015
Yb7 0.00061 0.00041 -0.00031
Yb8 0.00049 0.00104 -0.00036
Yb9 0.00082 0.00013 -0.00041
Yb10 0.00003 0.00017 0.00057
Yb11 -0.00131 -0.00590 -0.00236
Yb12 -0.00070 0.00053 -0.00013
Yb13 -0.00039 0.00009 0.00003
Yb14 0.00352 0.00399 -0.00299
Yb15 0.00016 -0.00038 -0.00018
Yb16 -0.00020 -0.00101 -0.00020
Sm1 -0.00114 0.00055 0.00043
Sm2 0.00073 -0.00012 0.00088
Sm3 -0.00198 0.00047 0.00081
Sm4 0.00340 0.00172 -0.00243
Sm5 0.00451 0.01002 0.02897
Sm6 0.00174 -0.00201 0.00122
Sm7 -0.00062 0.00024 -0.00059
Sm8 -0.00316 -0.00433 -0.01166

Sm6 moved by 0.01500 0.00002 0.00006
Eu1 0.00011 0.00112 0.00012
Eu2 -0.00003 -0.00062 -0.00093
Eu3 0.00115 0.00016 -0.00037
Eu4 0.00018 -0.00005 0.00041
Eu5 0.00003 0.00056 -0.00045
Eu6 0.00090 0.00004 -0.00064
Eu7 -0.00067 -0.00096 0.00032
Eu8 -0.00019 0.00090 0.00020
Eu9 0.00075 0.00029 -0.00089
Eu10 -0.00022 -0.00062 -0.00021
Eu11 0.00015 -0.00031 0.00069
Eu12 0.00068 0.00005 -0.00093
Eu13 -0.00104 0.00039 0.00037
Eu14 -0.00049 0.00012 0.00051
Eu15 -0.00022 0.00004 0.00098
Eu16 -0.00120 -0.00053 -0.00059
Eu17 0.00025 0.00009 -0.00066
Eu18 -0.00015 0.00001 0.00009
Eu19 0.00956 -0.00442 0.00129
Eu20 0.00146 0.00050 0.00256
Eu21 0.00026 0.00072 0.00049
Eu22 0.00540 0.00428 -0.00611
Eu23 0.00102 0.00003 -0.00112
Eu24 -0.00052 -0.00023 -0.00015
Eu25 0.00238 0.00146 -0.00038
Eu26 0.00085 0.00056 0.00003
Eu27 -0.00046 -0.00063 0.00028
Eu28 -0.00006 -0.00067 0.00117
Eu29 -0.00052 -0.00059 -0.00006
Eu30 -0.00102 -0.00020 -0.00032
Yb1 -0.00080 -0.00012 -0.00074
Yb2 -0.00039 -0.00175 0.00002
Yb3 0.00151 -0.00081 0.00554
Yb4 0.00011 0.00007 -0.00008
Yb5 -0.00014 -0.00004 -0.00019
Yb6 0.00007 0.00174 0.00039
Yb7 0.01044 -0.00426 0.00122
Yb8 0.00048 0.00137 0.00001
Yb9 0.00075 0.00024 0.00011
Yb10 0.00055 0.00127 0.00056
Yb11 -0.00045 -0.00001 -0.00040
Yb12 0.00058 0.00050 0.00030
Yb13 -0.00118 -0.00100 -0.00046
Yb14 -0.00180 0.00086 0.00073
Yb15 0.00117 -0.00024 0.00029
Yb16 0.00070 -0.00096 -0.00027
Sm1 0.00681 0.00613 -0.00603
Sm2 -0.00041 -0.00224 0.00106
Sm3 -0.00049 -0.00081 0.00012
Sm4 -0.00064 -0.00028 0.00049
Sm5 0.00148 0.00305 -0.00160
Sm6 -0.03782 -0.00168 0.00186
Sm7 -0.00049 0.00016 -0.00048
Sm8 0.00140 -0.00268 0.00181

Sm6 moved by -0.01500 -0.00002 -0.00006
Eu1 0.00042 0.00145 -0.00028
Eu2 -0.00059 -0.00047 -0.00001
Eu3 0.00120 0.00020 -0.00017
Eu4 0.00054 -0.00059 0.00002
Eu5 -0.00005 0.00062 -0.00005
Eu6 0.00075 -0.00079 0.00010
Eu7 0.00020 0.00009 -0.00014
Eu8 0.00029 -0.00044 0.00034
Eu9 -0.00047 0.00091 -0.00025
Eu10 -0.00061 -0.00025 -0.00039
Eu11 -0.00092 -0.00050 -0.00006
Eu12 0.00054 -0.00058 -0.00048
Eu13 0.00037 -0.00082 -0.00054
Eu14 0.00043 0.00082 -0.00103
Eu15 0.00010 -0.00004 0.00031
Eu16 -0.00118 -0.00036 0.00025
Eu17 0.00015 0.00000 -0.00071
Eu18 -0.00004 0.00027 0.00008
Eu19 -0.01148 0.00604 -0.00217
Eu20 -0.00017 0.00018 -0.00323
Eu21 0.00050 0.00044 0.00001
Eu22 -0.00426 -0.00284 0.00534
Eu23 0.00079 0.00031 -0.00081
Eu24 -0.00042 0.00004 0.00020
Eu25 -0.00110 0.00100 -0.00131
Eu26 -0.00044 -0.00017 0.00080
Eu27 0.00066 -0.00082 0.00011
Eu28 0.00033 0.00013 0.00063
Eu29 0.00028 -0.00038 0.00126
Eu30 -0.00112 0.00008 0.00029
Yb1 0.00061 -0.00016 0.00016
Yb2 -0.00031 -0.00163 0.00046
Yb3 -0.00240 -0.00192 -0.00375
Yb4 -0.00012 -0.00008 -0.00005
Yb5 -0.00036 -0.00047 0.00006
Yb6 -0.00150 -0.00076 -0.00032
Yb7 -0.00893 0.00467 -0.00119
Yb8 0.00055 0.00016 -0.00001
Yb9 0.00047 0.00081 -0.00036
Yb10 -0.00032 -0.00111 -0.00042
Yb11 -0.00034 0.00006 -0.00072
Yb12 -0.00153 0.00075 -0.00065
Yb13 0.00048 0.00101 0.00051
Yb14 -0.00103 0.00145 0.00144
Yb15 0.00062 -0.00038 0.00011
Yb16 -0.00051 -0.00040 0.00011
Sm1 -0.00929 -0.00494 0.00657
Sm2 0.00061 -0.00112 0.00117
Sm3 -0.00094 -0.00054 -0.00011
Sm4 -0.00045 -0.00085 -0.00135
Sm5 0.00136 0.00268 -0.00049
Sm6 0.04035 -0.00061 0.00053
Sm7 -0.00056 0.00002 -0.00005
Sm8 -0.00133 -0.00018 0.00023

Sm6 moved by 0.00424 0.01439 0.00001
Eu1 0.00002 0.00113 -0.00023
Eu2 -0.00047 -0.00046 -0.00064
Eu3 0.00090 0.00010 -0.00025
Eu4 0.00061 -0.00024 0.00022
Eu5 0.00025 0.00067 -0.00021
Eu6 0.00094 0.00025 -0.00064
Eu7 -0.00048 -0.00175 0.00014
Eu8 0.00030 0.00036 0.00028
Eu9 -0.00019 0.00095 -0.00063
Eu10 -0.00044 -0.00022 -0.00034
Eu11 -0.00006 0.00029 0.00016
Eu12 0.00097 0.00063 -0.00115
Eu13 0.00013 -0.00095 -0.00001
Eu14 -0.00035 0.00015 -0.00027
Eu15 -0.00029 0.00001 0.00062
Eu16 -0.00116 -0.00093 -0.00017
Eu17 0.00026 0.00005 -0.00066
Eu18 -0.00008 0.00005 0.00037
Eu19 -0.00381 0.00135 -0.00104
Eu20 0.00118 0.00009 0.00161
Eu21 0.00039 0.00060 0.00029
Eu22 0.00546 0.00238 -0.00575
Eu23 0.00078 -0.00040 -0.00120
Eu24 -0.00064 0.00025 0.00036
Eu25 0.00192 0.00265 0.00008
Eu26 0.00036 0.00134 0.00062
Eu27 0.00032 -0.00152 0.00023
Eu28 -0.00020 -0.00007 0.00113
Eu29 -0.00037 -0.00060 0.00047
Eu30 -0.00088 -0.00036 -0.00012
Yb1 -0.00025 -0.00018 -0.00035
Yb2 -0.00042 -0.00164 0.00020
Yb3 0.00065 -0.00058 0.00383
Yb4 0.00010 0.00009 -0.00016
Yb5 0.00031 0.00070 0.00007
Yb6 0.00088 0.01221 0.00174
Yb7 -0.00145 0.00181 0.00024
Yb8 0.00097 0.00103 0.00000
Yb9 0.00031 0.00054 -0.00004
Yb10 0.00126 0.00960 0.00168
Yb11 -0.00040 -0.00032 -0.00052
Yb12 -0.00031 0.00246 -0.00075
Yb13 -0.00166 0.00004 -0.00030
Yb14 -0.00163 0.00064 0.00070
Yb15 0.00097 -0.00031 0.00015
Yb16 0.00002 -0.00067 -0.00007
Sm1 0.00633 0.00466 -0.00542
Sm2 -0.00083 -0.00087 0.00174
Sm3 -0.00092 -0.00015 -0.00011
Sm4 -0.00027 -0.00065 0.00013
Sm5 0.00132 0.00349 -0.00047
Sm6 -0.01023 -0.03582 0.00316
Sm7 -0.00066 -0.00021 -0.00004
Sm8 0.00034 -0.00169 0.00132

Sm6 moved by -0.00424 -0.01439 -0.00001
Eu1 0.00053 0.00143 0.00007
Eu2 -0.00014 -0.00062 -0.00031
Eu3 0.00147 0.00026 -0.00027
Eu4 0.00012 -0.00040 0.00023
Eu5 -0.00029 0.00051 -0.00030
Eu6 0.00070 -0.00099 0.00010
Eu7 -0.00002 0.00087 0.00005
Eu8 -0.00022 0.00012 0.00026
Eu9 0.00046 0.00026 -0.00050
Eu10 -0.00038 -0.00066 -0.00027
Eu11 -0.00072 -0.00112 0.00048
Eu12 0.00025 -0.00115 -0.00025
Eu13 -0.00080 0.00053 -0.00014
Eu14 0.00032 0.00076 -0.00025
Eu15 0.00018 0.00000 0.00066
Eu16 -0.00123 0.00004 -0.00017
Eu17 0.00013 0.00003 -0.00071
Eu18 -0.00011 0.00024 -0.00020
Eu19 0.00214 0.00011 0.00022
Eu20 0.00010 0.00057 -0.00226
Eu21 0.00037 0.00058 0.00020
Eu22 -0.00437 -0.00094 0.00505
Eu23 0.00103 0.00076 -0.00071
Eu24 -0.00029 -0.00046 -0.00032
Eu25 -0.00068 -0.00022 -0.00180
Eu26 0.00006 -0.00092 0.00018
Eu27 -0.00010 0.00006 0.00016
Eu28 0.00048 -0.00049 0.00067
Eu29 0.00013 -0.00038 0.00071
Eu30 -0.00128 0.00024 0.00009
Yb1 0.00010 -0.00011 -0.00021
Yb2 -0.00028 -0.00173 0.00027
Yb3 -0.00153 -0.00214 -0.00206
Yb4 -0.00011 -0.00010 0.00003
Yb5 -0.00081 -0.00120 -0.00022
Yb6 -0.00240 -0.01165 -0.00177
Yb7 0.00264 -0.00122 -0.00026
Yb8 0.00008 0.00049 -0.00001
Yb9 0.00091 0.00049 -0.00021
Yb10 -0.00100 -0.00902 -0.00144
Yb11 -0.00040 0.00037 -0.00060
Yb12 -0.00062 -0.00131 0.00050
Yb13 0.00102 0.00000 0.00036
Yb14 -0.00121 0.00166 0.00145
Yb15 0.00078 -0.00031 0.00026
Yb16 0.00017 -0.00070 -0.00009
Sm1 -0.00880 -0.00344 0.00594
Sm2 0.00102 -0.00248 0.00051
Sm3 -0.00050 -0.00120 0.00013
Sm4 -0.00082 -0.00045 -0.00099
Sm5 0.00152 0.00222 -0.00161
Sm6 0.01280 0.03365 -0.00084
Sm7 -0.00034 0.00037 -0.00050
Sm8 -0.00025 -0.00123 0.00065

Sm6 moved by 0.00121 0.00362 0.01451
Eu1 0.00033 0.00078 -0.00001
Eu2 -0.00076 -0.00055 -0.00030
Eu3 0.00158 0.00032 -0.00162
Eu4 0.00066 -0.00026 0.00021
Eu5 -0.00007 0.00042 -0.00042
Eu6 0.00094 -0.00077 -0.00010
Eu7 -0.00013 -0.00089 -0.00015
Eu8 -0.00006 0.00020 0.00057
Eu9 -0.00014 0.00075 -0.00065
Eu10 -0.00027 -0.00065 -0.00038
Eu11 -0.00047 0.00037 0.00097
Eu12 0.00101 0.00029 -0.00063
Eu13 -0.00014 -0.00059 -0.00008
Eu14 0.00017 0.00058 -0.00042
Eu15 -0.00010 0.00000 0.00063
Eu16 -0.00148 -0.00034 -0.00012
Eu17 0.00010 0.00016 -0.00068
Eu18 -0.00021 0.00042 0.00013
Eu19 0.00031 -0.00017 -0.00070
Eu20 0.00401 0.00128 0.00831
Eu21 0.00066 0.00011 0.00017
Eu22 -0.00350 -0.00184 0.00184
Eu23 0.00085 0.00000 -0.00183
Eu24 -0.00059 0.00013 0.00021
Eu25 0.00054 0.00123 0.00033
Eu26 0.00048 -0.00011 0.00115
Eu27 0.00003 -0.00088 0.00038
Eu28 0.00035 -0.00017 0.00097
Eu29 -0.00058 -0.00017 0.00035
Eu30 -0.00125 -0.00001 -0.00011
Yb1 -0.00054 0.00014 -0.00059
Yb2 -0.00076 -0.00150 -0.00020
Yb3 0.00462 0.00111 0.01690
Yb4 -0.00014 0.00004 -0.00003
Yb5 -0.00009 0.00002 -0.00010
Yb6 0.00036 0.00621 0.00126
Yb7 0.00106 0.00030 0.00077
Yb8 0.00050 0.00086 0.00001
Yb9 0.00061 0.00062 -0.00012
Yb10 0.00075 0.00369 0.00139
Yb11 -0.00025 -0.00034 -0.00036
Yb12 0.00007 0.00014 0.00145
Yb13 -0.00169 -0.00037 -0.00026
Yb14 -0.00169 0.00081 0.00060
Yb15 0.00106 -0.00041 0.00018
Yb16 -0.00002 -0.00063 0.00002
Sm1 -0.00556 -0.00217 0.00369
Sm2 -0.00025 -0.00073 0.00102
Sm3 -0.00080 -0.00031 0.00056
Sm4 0.00029 -0.00051 0.00000
Sm5 0.00059 0.00315 -0.00089
Sm6 -0.00126 -0.00813 -0.03644
Sm7 -0.00049 -0.00046 0.00017
Sm8 0.00119 -0.00120 0.00291

Sm6 moved by -0.00121 -0.00362 -0.01451
Eu1 0.00020 0.00179 -0.00015
Eu2 0.00014 -0.00054 -0.00066
Eu3 0.00080 0.00003 0.00108
Eu4 0.00005 -0.00039 0.00024
Eu5 0.00004 0.00077 -0.00008
Eu6 0.00071 0.00003 -0.00045
Eu7 -0.00035 0.00003 0.00033
Eu8 0.00014 0.00027 -0.00003
Eu9 0.00043 0.00045 -0.00048
Eu10 -0.00056 -0.00023 -0.00022
Eu11 -0.00029 -0.00122 -0.00042
Eu12 0.00022 -0.00081 -0.00077
Eu13 -0.00052 0.00016 -0.00009
Eu14 -0.00020 0.00034 -0.00011
Eu15 -0.00001 0.00000 0.00064
Eu16 -0.00090 -0.00054 -0.00021
Eu17 0.00030 -0.00007 -0.00070
Eu18 0.00003 -0.00016 0.00004
Eu19 -0.00196 0.00163 -0.00012
Eu20 -0.00280 -0.00064 -0.00923
Eu21 0.00012 0.00107 0.00033
Eu22 0.00456 0.00326 -0.00253
Eu23 0.00097 0.00036 -0.00008
Eu24 -0.00035 -0.00033 -0.00016
Eu25 0.00065 0.00116 -0.00206
Eu26 -0.00007 0.00052 -0.00036
Eu27 0.00018 -0.00055 0.00001
Eu28 -0.00007 -0.00039 0.00084
Eu29 0.00037 -0.00081 0.00083
Eu30 -0.00090 -0.00010 0.00008
Yb1 0.00036 -0.00041 0.00001
Yb2 0.00006 -0.00188 0.00064
Yb3 -0.00533 -0.00377 -0.01465
Yb4 0.00012 -0.00004 -0.00010
Yb5 -0.00041 -0.00053 -0.00004
Yb6 -0.00181 -0.00532 -0.00119
Yb7 0.00010 0.00028 -0.00077
Yb8 0.00055 0.00068 -0.00001
Yb9 0.00061 0.00042 -0.00014
Yb10 -0.00051 -0.00345 -0.00122
Yb11 -0.00055 0.00038 -0.00076
Yb12 -0.00100 0.00105 -0.00176
Yb13 0.00106 0.00041 0.00033
Yb14 -0.00114 0.00147 0.00156
Yb15 0.00070 -0.00021 0.00023
Yb16 0.00021 -0.00074 -0.00018
Sm1 0.00320 0.00344 -0.00333
Sm2 0.00043 -0.00263 0.00119
Sm3 -0.00065 -0.00103 -0.00055
Sm4 -0.00138 -0.00059 -0.00085
Sm5 0.00224 0.00258 -0.00117
Sm6 0.00373 0.00577 0.03870
Sm7 -0.00054 0.00062 -0.00069
Sm8 -0.00118 -0.00159 -0.00079

Sm7 moved by 0.01500 0.00002 0.00006
Eu1 0.00028 0.00169 0.00038
Eu2 -0.00043 -0.00038 -0.00048
Eu3 0.00138 -0.00009 -0.00052
Eu4 0.00043 -0.00070 0.00044
Eu5 0.00007 0.00079 -0.00009
Eu6 0.00164 -0.00006 0.00376
Eu7 0.00159 -0.00110 -0.00113
Eu8 0.00014 -0.00012 -0.00035
Eu9 0.00040 0.00108 -0.00045
Eu10 -0.00142 -0.00017 0.00018
Eu11 -0.00071 -0.00052 0.00042
Eu12 0.00919 -0.00521 0.00103
Eu13 -0.00060 0.00023 0.00029
Eu14 0.00010 0.00042 -0.00009
Eu15 0.00014 0.00008 0.00097
Eu16 -0.00145 -0.00041 -0.00048
Eu17 0.00012 0.00011 -0.00080
Eu18 0.00004 -0.00008 -0.00027
Eu19 -0.00086 0.00087 -0.00031
Eu20 0.00074 0.00059 -0.00033
Eu21 0.00030 0.00061 0.00039
Eu22 0.00065 0.00053 -0.00046
Eu23 0.00075 0.00011 -0.00081
Eu24 -0.00034 -0.00032 -0.00012
Eu25 0.00019 0.00155 -0.00080
Eu26 -0.00005 -0.00011 0.00009
Eu27 0.00300 0.00035 0.00106
Eu28 0.00150 -0.00166 0.00020
Eu29 0.00024 -0.00062 0.00054
Eu30 -0.00099 -0.00008 -0.00026
Yb1 0.00044 -0.00062 -0.00058
Yb2 -0.00032 -0.00179 0.00014
Yb3 -0.00042 -0.00108 0.00080
Yb4 -0.00004 -0.00013 -0.00035
Yb5 0.00146 0.00017 0.00325
Yb6 0.00572 0.00391 -0.00489
Yb7 0.00082 0.00079 -0.00030
Yb8 0.01155 -0.00503 0.00171
Yb9 0.00056 0.00052 0.00044
Yb10 0.00035 0.00100 0.00055
Yb11 -0.00031 0.00004 -0.00042
Yb12 -0.00246 -0.00086 -0.00100
Yb13 0.00083 0.00045 -0.00036
Yb14 -0.00078 0.00187 0.00062
Yb15 0.00047 0.00017 0.00024
Yb16 -0.00033 -0.00051 -0.00057
Sm1 -0.00149 0.00206 0.00112
Sm2 0.00482 0.00091 -0.00305
Sm3 -0.00141 -0.00158 0.00066
Sm4 -0.00112 -0.00085 -0.00019
Sm5 0.00146 0.00358 -0.00114
Sm6 0.00131 -0.00134 0.00125
Sm7 -0.03732 0.00265 -0.00086
Sm8 0.00001 -0.00174 0.00093

Sm7 moved by -0.01500 -0.00002 -0.00006
Eu1 0.00027 0.00088 -0.00053
Eu2 -0.00020 -0.00072 -0.00047
Eu3 0.00102 0.00045 0.00000
Eu4 0.00030 0.00006 0.00002
Eu5 -0.00012 0.00038 -0.00045
Eu6 0.00001 -0.00069 -0.00428
Eu7 -0.00206 0.00023 0.00130
Eu8 -0.00003 0.00057 0.00091
Eu9 -0.00012 0.00012 -0.00071
Eu10 0.00065 -0.00071 -0.00077
Eu11 -0.00004 -0.00031 0.00020
Eu12 -0.00777 0.00458 -0.00237
Eu13 -0.00008 -0.00067 -0.00044
Eu14 -0.00012 0.00049 -0.00040
Eu15 -0.00026 -0.00006 0.00033
Eu16 -0.00095 -0.00047 0.00013
Eu17 0.00027 -0.00004 -0.00059
Eu18 -0.00023 0.00036 0.00045
Eu19 -0.00085 0.00065 -0.00053
Eu20 0.00054 0.00008 -0.00035
Eu21 0.00043 0.00057 0.00012
Eu22 0.00038 0.00090 -0.00018
Eu23 0.00107 0.00022 -0.00112
Eu24 -0.00061 0.00011 0.00017
Eu25 0.00099 0.00088 -0.00094
Eu26 0.00048 0.00049 0.00069
Eu27 -0.00283 -0.00185 -0.00071
Eu28 -0.00121 0.00111 0.00160
Eu29 -0.00048 -0.00037 0.00067
Eu30 -0.00118 -0.00004 0.00023
Yb1 -0.00059 0.00033 0.00004
Yb2 -0.00039 -0.00159 0.00033
Yb3 -0.00044 -0.00160 0.00103
Yb4 0.00003 0.00012 0.00024
Yb5 -0.00196 -0.00065 -0.00339
Yb6 -0.00706 -0.00288 0.00483
Yb7 0.00042 -0.00020 0.00026
Yb8 -0.01074 0.00676 -0.00179
Yb9 0.00067 0.00051 -0.00070
Yb10 -0.00013 -0.00074 -0.00035
Yb11 -0.00049 0.00002 -0.00072
Yb12 0.00157 0.00212 0.00067
Yb13 -0.00142 -0.00042 0.00047
Yb14 -0.00205 0.00043 0.00154
Yb15 0.00131 -0.00081 0.00016
Yb16 0.00053 -0.00087 0.00043
Sm1 -0.00097 -0.00085 -0.00074
Sm2 -0.00469 -0.00433 0.00528
Sm3 0.00001 0.00021 -0.00061
Sm4 0.00000 -0.00024 -0.00065
Sm5 0.00140 0.00211 -0.00096
Sm6 0.00126 -0.00101 0.00113
Sm7 0.03616 -0.00254 0.00040
Sm8 0.00011 -0.00111 0.00111

Sm7 moved by 0.00424 0.01439 0.00001
Eu1 0.00033 0.00148 0.00025
Eu2 -0.00056 -0.00003 -0.00022
Eu3 0.00109 -0.00018 -0.00007
Eu4 0.00008 -0.00018 0.00027
Eu5 0.00017 0.00084 -0.00030
Eu6 0.00194 -0.00070 0.00234
Eu7 0.00004 0.00059 0.00034
Eu8 -0.00028 0.00012 -0.00010
Eu9 0.00068 0.00101 -0.00050
Eu10 -0.00028 -0.00078 -0.00024
Eu11 -0.00062 -0.00041 0.00045
Eu12 -0.00153 -0.00023 -0.00068
Eu13 -0.00046 -0.00001 -0.00010
Eu14 -0.00019 0.00064 -0.00048
Eu15 -0.00003 -0.00005 0.00083
Eu16 -0.00118 -0.00030 -0.00041
Eu17 0.00021 0.00025 -0.00064
Eu18 0.00003 0.00002 -0.00012
Eu19 -0.00023 0.00192 -0.00035
Eu20 0.00072 0.00064 -0.00063
Eu21 0.00035 0.00040 -0.00013
Eu22 0.00049 0.00101 -0.00038
Eu23 0.00072 0.00018 -0.00063
Eu24 -0.00035 -0.00048 -0.00020
Eu25 0.00102 0.00036 -0.00077
Eu26 -0.00040 -0.00071 -0.00027
Eu27 0.00208 0.00157 0.00102
Eu28 -0.00113 0.00051 0.00245
Eu29 0.00007 -0.00055 0.00076
Eu30 -0.00099 -0.00007 0.00015
Yb1 -0.00022 -0.00010 -0.00028
Yb2 -0.00038 -0.00182 0.00032
Yb3 0.00005 0.00003 0.00059
Yb4 0.00000 0.00003 -0.00010
Yb5 0.00070 0.00092 0.00229
Yb6 0.00470 0.00349 -0.00449
Yb7 0.00112 0.00046 -0.00002
Yb8 -0.00217 0.00255 -0.00054
Yb9 0.00070 0.00046 0.00021
Yb10 0.00102 0.01023 0.00186
Yb11 -0.00018 0.00009 -0.00039
Yb12 -0.00197 0.00009 -0.00086
Yb13 0.00030 0.00008 0.00020
Yb14 -0.00073 0.00030 0.00289
Yb15 0.00060 -0.00074 0.00010
Yb16 -0.00003 -0.00070 -0.00019
Sm1 -0.00067 0.01212 0.00303
Sm2 0.00366 0.00025 -0.00342
Sm3 -0.00181 -0.00108 0.00056
Sm4 -0.00091 -0.00106 -0.00112
Sm5 0.00218 0.00391 -0.00149
Sm6 0.00135 -0.00151 0.00075
Sm7 -0.00836 -0.03221 -0.00284
Sm8 -0.00093 -0.00262 0.00132

Sm7 moved by -0.00424 -0.01439 -0.00001
Eu1 0.00020 0.00108 -0.00041
Eu2 -0.00008 -0.00105 -0.00072
Eu3 0.00128 0.00053 -0.00046
Eu4 0.00065 -0.00047 0.00017
Eu5 -0.00019 0.00032 -0.00022
Eu6 -0.00032 -0.00003 -0.00289
Eu7 -0.00055 -0.00143 -0.00013
Eu8 0.00040 0.00033 0.00066
Eu9 -0.00040 0.00019 -0.00064
Eu10 -0.00054 -0.00009 -0.00035
Eu11 -0.00015 -0.00042 0.00017
Eu12 0.00272 -0.00031 -0.00076
Eu13 -0.00021 -0.00042 -0.00006
Eu14 0.00017 0.00028 -0.00004
Eu15 -0.00009 0.00005 0.00045
Eu16 -0.00119 -0.00058 0.00009
Eu17 0.00019 -0.00015 -0.00073
Eu18 -0.00022 0.00026 0.00030
Eu19 -0.00149 -0.00042 -0.00048
Eu20 0.00056 0.00003 -0.00006
Eu21 0.00042 0.00077 0.00065
Eu22 0.00055 0.00041 -0.00031
Eu23 0.00109 0.00017 -0.00130
Eu24 -0.00059 0.00027 0.00024
Eu25 0.00016 0.00209 -0.00095
Eu26 0.00082 0.00113 0.00106
Eu27 -0.00190 -0.00303 -0.00063
Eu28 0.00142 -0.00111 -0.00068
Eu29 -0.00030 -0.00042 0.00044
Eu30 -0.00116 -0.00005 -0.00016
Yb1 0.00006 -0.00019 -0.00028
Yb2 -0.00033 -0.00156 0.00015
Yb3 -0.00091 -0.00274 0.00125
Yb4 -0.00001 -0.00003 -0.00003
Yb5 -0.00119 -0.00141 -0.00241
Yb6 -0.00606 -0.00253 0.00448
Yb7 0.00009 0.00011 0.00001
Yb8 0.00322 -0.00104 0.00053
Yb9 0.00052 0.00058 -0.00047
Yb10 -0.00083 -0.01038 -0.00175
Yb11 -0.00061 -0.00005 -0.00074
Yb12 0.00107 0.00117 0.00054
Yb13 -0.00092 0.00004 -0.00018
Yb14 -0.00210 0.00197 -0.00070
Yb15 0.00118 0.00010 0.00030
Yb16 0.00021 -0.00066 0.00002
Sm1 -0.00165 -0.01049 -0.00255
Sm2 -0.00355 -0.00366 0.00564
Sm3 0.00038 -0.00027 -0.00054
Sm4 -0.00019 -0.00006 0.00027
Sm5 0.00067 0.00180 -0.00057
Sm6 0.00118 -0.00078 0.00165
Sm7 0.00733 0.03238 0.00238
Sm8 0.00102 -0.00026 0.00071

Sm7 moved by 0.00121 0.00362 0.01451
Eu1 0.00075 0.00159 0.00010
Eu2 -0.00053 -0.00046 -0.00062
Eu3 0.00083 0.00013 -0.00044
Eu4 0.00067 -0.00033 0.00021
Eu5 0.00011 0.00042 -0.00039
Eu6 0.00488 0.00073 0.01198
Eu7 -0.00045 -0.00003 0.00177
Eu8 0.00008 0.00036 0.00012
Eu9 -0.00011 0.00076 -0.00043
Eu10 -0.00003 -0.00039 -0.00056
Eu11 -0.00050 -0.00048 0.00030
Eu12 0.00188 -0.00135 -0.00174
Eu13 -0.00002 -0.00029 -0.00027
Eu14 0.00016 0.00027 -0.00056
Eu15 0.00022 -0.00016 0.00054
Eu16 -0.00130 -0.00039 0.00002
Eu17 0.00002 0.00028 -0.00064
Eu18 -0.00060 0.00031 0.00029
Eu19 -0.00066 0.00089 -0.00052
Eu20 0.00041 0.00001 -0.00022
Eu21 0.00071 0.00029 0.00034
Eu22 0.00062 0.00084 -0.00032
Eu23 0.00140 0.00024 -0.00200
Eu24 -0.00075 -0.00024 0.00020
Eu25 0.00071 0.00097 -0.00085
Eu26 -0.00039 -0.00017 -0.00054
Eu27 0.00094 0.00018 0.00121
Eu28 -0.00151 0.00216 0.00414
Eu29 -0.00020 -0.00027 0.00075
Eu30 -0.00117 0.00022 0.00003
Yb1 -0.00021 -0.00009 -0.00024
Yb2 -0.00059 -0.00154 0.00028
Yb3 -0.00025 -0.00105 0.00096
Yb4 -0.00059 0.00014 0.00002
Yb5 0.00310 0.00112 0.01213
Yb6 -0.00384 -0.00146 0.00367
Yb7 0.00049 0.00006 0.00007
Yb8 0.00130 0.00044 0.00046
Yb9 0.00122 0.00058 0.00026
Yb10 0.00060 0.00441 0.00129
Yb11 0.00032 0.00040 -0.00068
Yb12 -0.00162 -0.00005 0.00017
Yb13 -0.00061 0.00150 0.00016
Yb14 -0.00162 0.00262 0.00100
Yb15 0.00093 -0.00049 0.00022
Yb16 -0.00045 -0.00051 -0.00037
Sm1 -0.00033 0.00543 0.00005
Sm2 -0.00281 -0.00488 0.00323
Sm3 -0.00014 -0.00048 -0.00036
Sm4 -0.00001 -0.00125 0.00019
Sm5 0.00131 0.00261 -0.00067
Sm6 0.00108 -0.00096 0.00145
Sm7 -0.00332 -0.01052 -0.03642
Sm8 -0.00033 -0.00214 0.00124

Sm7 moved by -0.00121 -0.00362 -0.01451
Eu1 -0.00021 0.00098 -0.00026
Eu2 -0.00009 -0.00063 -0.00032
Eu3 0.00154 0.00023 -0.00010
Eu4 0.00007 -0.00031 0.00022
Eu5 -0.00015 0.00075 -0.00011
Eu6 -0.00312 -0.00147 -0.01228
Eu7 0.00002 -0.00088 -0.00165
Eu8 0.00001 0.00009 0.00041
Eu9 0.00039 0.00044 -0.00070
Eu10 -0.00079 -0.00050 -0.00003
Eu11 -0.00026 -0.00035 0.00030
Eu12 -0.00070 0.00087 0.00034
Eu13 -0.00063 -0.00014 0.00011
Eu14 -0.00018 0.00066 0.00005
Eu15 -0.00033 0.00017 0.00076
Eu16 -0.00109 -0.00050 -0.00036
Eu17 0.00037 -0.00018 -0.00071
Eu18 0.00042 -0.00004 -0.00011
Eu19 -0.00106 0.00061 -0.00033
Eu20 0.00087 0.00065 -0.00046
Eu21 0.00007 0.00087 0.00016
Eu22 0.00041 0.00057 -0.00035
Eu23 0.00040 0.00011 0.00009
Eu24 -0.00018 0.00004 -0.00015
Eu25 0.00047 0.00144 -0.00089
Eu26 0.00080 0.00059 0.00136
Eu27 -0.00069 -0.00160 -0.00078
Eu28 0.00173 -0.00267 -0.00228
Eu29 -0.00005 -0.00070 0.00042
Eu30 -0.00099 -0.00033 -0.00005
Yb1 0.00005 -0.00021 -0.00032
Yb2 -0.00011 -0.00183 0.00019
Yb3 -0.00063 -0.00166 0.00085
Yb4 0.00057 -0.00015 -0.00015
Yb5 -0.00371 -0.00169 -0.01267
Yb6 0.00238 0.00240 -0.00359
Yb7 0.00072 0.00051 -0.00009
Yb8 -0.00022 0.00107 -0.00046
Yb9 0.00000 0.00047 -0.00051
Yb10 -0.00037 -0.00422 -0.00112
Yb11 -0.00111 -0.00033 -0.00048
Yb12 0.00069 0.00129 -0.00048
Yb13 0.00001 -0.00143 -0.00007
Yb14 -0.00121 -0.00033 0.00119
Yb15 0.00083 -0.00014 0.00018
Yb16 0.00065 -0.00087 0.00022
Sm1 -0.00207 -0.00414 0.00041
Sm2 0.00294 0.00151 -0.00098
Sm3 -0.00129 -0.00088 0.00040
Sm4 -0.00109 0.00015 -0.00104
Sm5 0.00153 0.00307 -0.00140
Sm6 0.00146 -0.00135 0.00093
Sm7 0.00227 0.01065 0.03587
Sm8 0.00044 -0.00069 0.00080

Sm8 moved by 0.01500 0.00002 0.00006
Eu1 0.00048 0.00079 0.00004
Eu2 0.00629 0.00294 -0.00620
Eu3 0.00195 0.00032 -0.00044
Eu4 0.00034 -0.00009 0.00035
Eu5 -0.00015 0.00032 -0.00027
Eu6 0.00105 0.00007 -0.00013
Eu7 -0.00045 -0.00063 0.00047
Eu8 -0.00012 0.00036 -0.00015
Eu9 0.00896 -0.00433 0.00071
Eu10 -0.00107 -0.00025 -0.00017
Eu11 -0.00023 -0.00010 0.00018
Eu12 0.00102 0.00048 -0.00062
Eu13 -0.00004 -0.00051 0.00009
Eu14 0.00014 0.00052 0.00034
Eu15 -0.00005 0.00023 0.00054
Eu16 -0.00104 -0.00057 -0.00047
Eu17 0.00031 0.00044 -0.00103
Eu18 -0.00010 -0.00022 0.00003
Eu19 -0.00007 0.00141 0.00388
Eu20 0.00085 0.00031 -0.00077
Eu21 0.00059 0.00065 0.00077
Eu22 0.00059 0.00067 -0.00076
Eu23 0.00077 0.00013 -0.00090
Eu24 -0.00066 0.00011 0.00006
Eu25 -0.00124 0.00119 -0.00007
Eu26 0.00004 -0.00007 0.00075
Eu27 0.00124 -0.00130 0.00029
Eu28 0.00041 -0.00054 0.00082
Eu29 -0.00046 -0.00048 0.00026
Eu30 -0.00105 0.00008 -0.00038
Yb1 -0.00046 0.00038 -0.00057
Yb2 -0.00103 -0.00153 -0.00054
Yb3 0.01382 -0.00877 0.00275
Yb4 0.00015 0.00001 -0.00009
Yb5 -0.00037 -0.00004 -0.00022
Yb6 -0.00099 0.00050 0.00013
Yb7 0.00147 -0.00046 -0.00034
Yb8 0.00056 0.00115 0.00002
Yb9 0.00061 0.00056 0.00009
Yb10 0.00671 0.00438 -0.00545
Yb11 -0.00057 0.00024 -0.00025
Yb12 -0.00087 0.00125 -0.00019
Yb13 -0.00029 0.00000 -0.00021
Yb14 -0.00107 0.00076 0.00072
Yb15 -0.00088 -0.00129 -0.00057
Yb16 0.00006 -0.00076 -0.00013
Sm1 -0.00126 0.00212 0.00067
Sm2 -0.00017 -0.00009 0.00083
Sm3 -0.00029 -0.00052 0.00175
Sm4 -0.00050 -0.00001 -0.00022
Sm5 0.00228 0.00232 0.00232
Sm6 0.00263 -0.00123 0.00234
Sm7 -0.00056 -0.00094 -0.00040
Sm8 -0.03749 0.00004 0.00029

Sm8 moved by -0.01500 -0.00002 -0.00006
Eu1 0.00006 0.00178 -0.00019
Eu2 -0.00696 -0.00410 0.00536
Eu3 0.00040 0.00008 -0.00013
Eu4 0.00040 -0.00057 0.00010
Eu5 0.00011 0.00087 -0.00024
Eu6 0.00059 -0.00081 -0.00040
Eu7 -0.00002 -0.00024 -0.00029
Eu8 0.00021 0.00010 0.00068
Eu9 -0.00885 0.00567 -0.00187
Eu10 0.00026 -0.00063 -0.00043
Eu11 -0.00055 -0.00073 0.00044
Eu12 0.00020 -0.00102 -0.00078
Eu13 -0.00061 0.00008 -0.00025
Eu14 -0.00017 0.00040 -0.00086
Eu15 -0.00007 -0.00023 0.00072
Eu16 -0.00134 -0.00031 0.00014
Eu17 0.00009 -0.00036 -0.00034
Eu18 -0.00009 0.00050 0.00014
Eu19 -0.00160 0.00010 -0.00469
Eu20 0.00043 0.00035 0.00008
Eu21 0.00018 0.00054 -0.00027
Eu22 0.00045 0.00073 0.00009
Eu23 0.00105 0.00022 -0.00104
Eu24 -0.00028 -0.00030 -0.00001
Eu25 0.00238 0.00121 -0.00163
Eu26 0.00036 0.00049 0.00005
Eu27 -0.00103 -0.00016 0.00011
Eu28 -0.00013 0.00000 0.00098
Eu29 0.00022 -0.00050 0.00094
Eu30 -0.00112 -0.00019 0.00035
Yb1 0.00028 -0.00066 0.00001
Yb2 0.00031 -0.00184 0.00100
Yb3 -0.01438 0.00582 -0.00089
Yb4 -0.00016 -0.00003 -0.00004
Yb5 -0.00014 -0.00046 0.00008
Yb6 -0.00046 0.00042 -0.00008
Yb7 -0.00025 0.00102 0.00033
Yb8 0.00049 0.00037 -0.00003
Yb9 0.00061 0.00048 -0.00034
Yb10 -0.00642 -0.00410 0.00550
Yb11 -0.00022 -0.00018 -0.00088
Yb12 -0.00010 -0.00001 -0.00014
Yb13 -0.00031 0.00006 0.00029
Yb14 -0.00163 0.00162 0.00149
Yb15 0.00257 0.00063 0.00097
Yb16 0.00013 -0.00061 -0.00003
Sm1 -0.00103 -0.00076 -0.00018
Sm2 0.00034 -0.00334 0.00134
Sm3 -0.00115 -0.00081 -0.00172
Sm4 -0.00059 -0.00110 -0.00065
Sm5 0.00053 0.00336 -0.00443
Sm6 -0.00009 -0.00103 0.00004
Sm7 -0.00048 0.00108 -0.00012
Sm8 0.03742 -0.00290 0.00170

Sm8 moved by 0.00424 0.01439 0.00001
Eu1 0.00005 0.00132 -0.00043
Eu2 0.00500 0.00120 -0.00487
Eu3 0.00079 0.00336 -0.00352
Eu4 0.00067 -0.00047 0.00021
Eu5 -0.00010 0.00065 -0.00013
Eu6 0.00147 0.00057 -0.00064
Eu7 -0.00061 -0.00062 0.00048
Eu8 0.00017 0.00056 0.00042
Eu9 -0.00281 0.00098 -0.00074
Eu10 -0.00040 -0.00119 -0.00046
Eu11 -0.00035 -0.00020 0.00037
Eu12 0.00106 0.00011 -0.00053
Eu13 -0.00033 -0.00040 0.00004
Eu14 0.00044 0.00031 0.00006
Eu15 -0.00017 0.00046 0.00059
Eu16 -0.00133 -0.00025 -0.00031
Eu17 0.00006 0.00015 -0.00068
Eu18 -0.00003 0.00044 -0.00002
Eu19 -0.00012 0.00037 0.00198
Eu20 0.00057 0.00086 -0.00020
Eu21 0.00092 0.00046 0.00035
Eu22 0.00029 0.00044 -0.00020
Eu23 0.00107 0.00009 -0.00095
Eu24 -0.00054 -0.00003 0.00025
Eu25 0.00021 0.00098 -0.00072
Eu26 0.00010 -0.00006 0.00070
Eu27 0.00046 -0.00089 0.00009
Eu28 0.00009 -0.00114 0.00054
Eu29 -0.00024 -0.00019 0.00063
Eu30 -0.00141 -0.00015 -0.00007
Yb1 0.00032 0.00010 -0.00047
Yb2 -0.00017 -0.00171 0.00025
Yb3 -0.00392 -0.00010 0.00027
Yb4 0.00006 0.00008 0.00017
Yb5 -0.00023 0.00002 -0.00037
Yb6 -0.00100 0.00137 0.00085
Yb7 0.00058 0.00005 0.00009
Yb8 0.00124 0.00194 0.00019
Yb9 0.00074 0.00031 -0.00027
Yb10 0.00670 0.00501 -0.00540
Yb11 -0.00027 0.00046 0.00002
Yb12 -0.00100 0.00012 -0.00060
Yb13 -0.00013 0.00011 0.00035
Yb14 -0.00148 0.00159 0.00117
Yb15 -0.00043 -0.00074 -0.00040
Yb16 0.00008 -0.00044 -0.00038
Sm1 -0.00019 0.00936 0.00302
Sm2 0.00259 0.01188 0.00342
Sm3 -0.00071 -0.00114 0.00046
Sm4 -0.00055 -0.00053 -0.00066
Sm5 0.00215 0.00232 0.00280
Sm6 0.00046 -0.00101 0.00179
Sm7 -0.00083 -0.00130 -0.00071
Sm8 -0.00914 -0.03547 0.00211

Sm8 moved by -0.00424 -0.01439 -0.00001
Eu1 0.00051 0.00125 0.00028
Eu2 -0.00567 -0.00234 0.00395
Eu3 0.00160 -0.00301 0.00306
Eu4 0.00006 -0.00019 0.00025
Eu5 0.00005 0.00051 -0.00040
Eu6 0.00020 -0.00133 0.00010
Eu7 0.00013 -0.00024 -0.00029
Eu8 -0.00009 -0.00009 0.00013
Eu9 0.00315 0.00021 -0.00040
Eu10 -0.00040 0.00029 -0.00016
Eu11 -0.00041 -0.00064 0.00025
Eu12 0.00017 -0.00063 -0.00087
Eu13 -0.00032 -0.00004 -0.00021
Eu14 -0.00046 0.00061 -0.00058
Eu15 0.00006 -0.00044 0.00068
Eu16 -0.00107 -0.00064 -0.00003
Eu17 0.00034 -0.00006 -0.00067
Eu18 -0.00016 -0.00015 0.00020
Eu19 -0.00156 0.00112 -0.00273
Eu20 0.00070 -0.00019 -0.00049
Eu21 -0.00015 0.00073 0.00014
Eu22 0.00075 0.00097 -0.00044
Eu23 0.00073 0.00026 -0.00099
Eu24 -0.00041 -0.00019 -0.00021
Eu25 0.00098 0.00143 -0.00102
Eu26 0.00031 0.00048 0.00010
Eu27 -0.00027 -0.00051 0.00027
Eu28 0.00021 0.00059 0.00123
Eu29 0.00001 -0.00079 0.00056
Eu30 -0.00075 0.00004 0.00003
Yb1 -0.00047 -0.00039 -0.00009
Yb2 -0.00054 -0.00167 0.00020
Yb3 0.00302 -0.00258 0.00153
Yb4 -0.00007 -0.00009 -0.00030
Yb5 -0.00028 -0.00053 0.00023
Yb6 -0.00045 -0.00045 -0.00080
Yb7 0.00063 0.00051 -0.00010
Yb8 -0.00019 -0.00041 -0.00022
Yb9 0.00049 0.00074 0.00002
Yb10 -0.00635 -0.00478 0.00544
Yb11 -0.00054 -0.00041 -0.00117
Yb12 0.00003 0.00113 0.00026
Yb13 -0.00047 -0.00005 -0.00025
Yb14 -0.00129 0.00073 0.00104
Yb15 0.00213 0.00011 0.00080
Yb16 0.00012 -0.00092 0.00023
Sm1 -0.00225 -0.00839 -0.00266
Sm2 -0.00237 -0.01485 -0.00116
Sm3 -0.00071 -0.00022 -0.00040
Sm4 -0.00055 -0.00058 -0.00022
Sm5 0.00069 0.00338 -0.00487
Sm6 0.00210 -0.00120 0.00061
Sm7 -0.00022 0.00145 0.00021
Sm8 0.00913 0.03245 -0.00013

Sm8 moved by 0.00121 0.00362 0.01451
Eu1 0.00055 0.00111 -0.00026
Eu2 -0.00506 -0.00370 0.00240
Eu3 0.00165 -0.00163 0.00087
Eu4 0.00086 -0.00030 0.00001
Eu5 0.00021 0.00072 -0.00038
Eu6 0.00113 0.00013 -0.00074
Eu7 -0.00003 -0.00058 0.00022
Eu8 -0.00028 0.00026 -0.00008
Eu9 0.00079 0.00005 -0.00187
Eu10 -0.00040 -0.00036 -0.00044
Eu11 -0.00032 -0.00039 0.00040
Eu12 0.00058 -0.00008 -0.00072
Eu13 -0.00043 -0.00017 0.00001
Eu14 0.00050 0.00045 0.00031
Eu15 -0.00032 0.00024 0.00095
Eu16 -0.00179 -0.00033 -0.00035
Eu17 0.00014 -0.00019 -0.00049
Eu18 -0.00003 0.00016 0.00007
Eu19 0.00333 0.00232 0.01140
Eu20 0.00056 0.00042 0.00004
Eu21 0.00117 0.00074 0.00058
Eu22 -0.00018 0.00083 0.00015
Eu23 0.00118 -0.00033 -0.00069
Eu24 -0.00066 0.00018 0.00002
Eu25 0.00114 0.00105 -0.00119
Eu26 0.00024 0.00059 -0.00071
Eu27 0.00009 -0.00075 0.00042
Eu28 0.00027 -0.00053 0.00100
Eu29 -0.00054 -0.00046 -0.00013
Eu30 -0.00164 -0.00036 0.00024
Yb1 -0.00041 -0.00020 -0.00032
Yb2 -0.00091 -0.00174 -0.00013
Yb3 0.00133 -0.00238 0.00179
Yb4 -0.00019 -0.00001 0.00014
Yb5 -0.00041 -0.00033 -0.00007
Yb6 -0.00096 0.00133 0.00043
Yb7 0.00013 0.00064 -0.00018
Yb8 0.00086 0.00142 -0.00016
Yb9 0.00080 0.00026 0.00002
Yb10 -0.00442 -0.00292 0.00403
Yb11 -0.00029 0.00055 0.00014
Yb12 -0.00066 0.00079 -0.00029
Yb13 -0.00011 0.00002 0.00033
Yb14 -0.00128 0.00143 0.00122
Yb15 -0.00014 -0.00055 0.00061
Yb16 0.00001 -0.00083 0.00001
Sm1 -0.00118 0.00534 0.00018
Sm2 0.00081 0.00432 0.00195
Sm3 -0.00011 -0.00110 0.00037
Sm4 -0.00019 -0.00051 -0.00055
Sm5 0.00641 0.00504 0.01167
Sm6 0.00188 -0.00104 0.00308
Sm7 -0.00069 0.00003 -0.00024
Sm8 -0.00318 -0.00867 -0.03510

Sm8 moved by -0.00121 -0.00362 -0.01451
Eu1 -0.00001 0.00146 0.00011
Eu2 0.00443 0.00259 -0.00337
Eu3 0.00072 0.00196 -0.00141
Eu4 -0.00015 -0.00035 0.00044
Eu5 -0.00024 0.00045 -0.00012
Eu6 0.00053 -0.00087 0.00019
Eu7 -0.00045 -0.00028 -0.00004
Eu8 0.00037 0.00020 0.00062
Eu9 -0.00043 0.00112 0.00073
Eu10 -0.00043 -0.00052 -0.00017
Eu11 -0.00045 -0.00045 0.00022
Eu12 0.00065 -0.00044 -0.00068
Eu13 -0.00023 -0.00026 -0.00019
Eu14 -0.00052 0.00047 -0.00083
Eu15 0.00020 -0.00023 0.00034
Eu16 -0.00060 -0.00056 0.00002
Eu17 0.00025 0.00027 -0.00088
Eu18 -0.00016 0.00012 0.00010
Eu19 -0.00515 -0.00087 -0.01251
Eu20 0.00072 0.00025 -0.00074
Eu21 -0.00041 0.00044 -0.00008
Eu22 0.00121 0.00058 -0.00082
Eu23 0.00062 0.00066 -0.00124
Eu24 -0.00029 -0.00038 0.00003
Eu25 0.00004 0.00136 -0.00054
Eu26 0.00017 -0.00018 0.00151
Eu27 0.00014 -0.00070 -0.00001
Eu28 0.00001 -0.00001 0.00080
Eu29 0.00031 -0.00051 0.00132
Eu30 -0.00052 0.00024 -0.00028
Yb1 0.00025 -0.00009 -0.00024
Yb2 0.00018 -0.00162 0.00060
Yb3 -0.00224 -0.00033 0.00000
Yb4 0.00017 0.00000 -0.00027
Yb5 -0.00009 -0.00018 -0.00007
Yb6 -0.00048 -0.00041 -0.00039
Yb7 0.00109 -0.00007 0.00016
Yb8 0.00019 0.00011 0.00015
Yb9 0.00042 0.00078 -0.00027
Yb10 0.00469 0.00314 -0.00386
Yb11 -0.00051 -0.00051 -0.00127
Yb12 -0.00030 0.00044 -0.00004
Yb13 -0.00048 0.00006 -0.00023
Yb14 -0.00152 0.00089 0.00095
Yb15 0.00188 -0.00007 -0.00021
Yb16 0.00018 -0.00054 -0.00016
Sm1 -0.00121 -0.00408 0.00028
Sm2 -0.00063 -0.00767 0.00029
Sm3 -0.00135 -0.00015 -0.00027
Sm4 -0.00088 -0.00061 -0.00032
Sm5 -0.00347 0.00074 -0.01344
Sm6 0.00075 -0.00130 -0.00078
Sm7 -0.00037 0.00011 -0.00030
Sm8 0.00321 0.00579 0.03716
```

### The stretched cell

Its vectors, as rows in Å, are:

```
12.7105   0.0201   0.0564
 3.6407  12.3603  -0.0095
 1.1437   3.3838  13.6081
```

It returned this stress in GPa, positive in tension:

```
0.1998  0.0002  0.0015
0.0002  0.1988  0.0007
0.0015  0.0007  0.2005
```

So its pressure is -0.1992 GPa from the relaxed cell's -0.0005, at a volume +1.20% from it. The largest force left on an atom is 2.5 meV/Å. Its displaced cells returned these forces in eV/Å, with the shifts in Å:

```
at rest
Eu1 0.00018 0.00155 0.00025
Eu2 0.00026 -0.00079 -0.00115
Eu3 0.00126 0.00081 0.00044
Eu4 0.00056 -0.00044 0.00072
Eu5 -0.00023 0.00005 -0.00079
Eu6 0.00131 -0.00076 0.00033
Eu7 -0.00075 0.00001 0.00070
Eu8 0.00052 0.00082 -0.00007
Eu9 0.00029 0.00011 -0.00087
Eu10 0.00008 -0.00010 -0.00071
Eu11 -0.00015 0.00076 -0.00025
Eu12 0.00099 0.00032 0.00148
Eu13 0.00052 0.00022 -0.00005
Eu14 -0.00041 0.00008 0.00057
Eu15 -0.00040 -0.00043 -0.00033
Eu16 -0.00207 -0.00088 0.00003
Eu17 0.00057 -0.00008 -0.00050
Eu18 0.00047 -0.00007 -0.00054
Eu19 -0.00150 0.00154 -0.00028
Eu20 0.00058 0.00045 0.00015
Eu21 0.00089 0.00062 -0.00098
Eu22 0.00004 0.00074 -0.00078
Eu23 0.00085 -0.00010 -0.00064
Eu24 0.00049 0.00093 -0.00025
Eu25 0.00111 0.00032 -0.00068
Eu26 -0.00008 0.00001 -0.00081
Eu27 0.00092 -0.00032 0.00078
Eu28 0.00008 0.00020 0.00066
Eu29 -0.00084 -0.00104 -0.00074
Eu30 -0.00245 -0.00013 0.00021
Yb1 0.00020 -0.00037 -0.00003
Yb2 -0.00027 -0.00204 -0.00029
Yb3 -0.00055 -0.00018 0.00138
Yb4 -0.00022 0.00028 0.00000
Yb5 -0.00063 0.00013 -0.00120
Yb6 -0.00069 0.00083 0.00076
Yb7 0.00032 -0.00036 -0.00036
Yb8 0.00033 0.00060 -0.00038
Yb9 0.00048 0.00003 0.00006
Yb10 -0.00100 -0.00004 0.00077
Yb11 -0.00046 0.00071 -0.00002
Yb12 -0.00089 0.00073 -0.00017
Yb13 -0.00055 -0.00052 0.00048
Yb14 -0.00204 -0.00003 0.00051
Yb15 0.00103 -0.00034 0.00083
Yb16 0.00057 -0.00029 -0.00018
Sm1 -0.00028 0.00008 -0.00135
Sm2 -0.00079 -0.00069 0.00079
Sm3 -0.00092 -0.00073 0.00080
Sm4 -0.00026 0.00041 -0.00010
Sm5 0.00192 0.00036 0.00033
Sm6 0.00147 -0.00114 0.00038
Sm7 -0.00066 -0.00120 -0.00019
Sm8 0.00083 -0.00072 0.00134

Eu1 moved by 0.01500 0.00002 0.00007
Eu1 -0.02681 0.00101 0.00061
Eu2 0.00057 -0.00076 -0.00165
Eu3 0.00783 -0.00380 0.00185
Eu4 0.00005 -0.00138 0.00108
Eu5 0.00136 0.00042 -0.00065
Eu6 0.00245 -0.00061 0.00074
Eu7 -0.00096 -0.00019 0.00101
Eu8 0.00031 0.00080 0.00002
Eu9 0.00005 0.00001 -0.00095
Eu10 0.00108 -0.00056 -0.00127
Eu11 0.00005 0.00078 -0.00063
Eu12 0.00108 0.00002 0.00090
Eu13 0.00025 0.00026 -0.00005
Eu14 -0.00043 -0.00001 0.00042
Eu15 -0.00027 -0.00028 -0.00035
Eu16 -0.00208 0.00027 0.00030
Eu17 0.00030 0.00007 -0.00008
Eu18 0.00657 -0.00382 0.00072
Eu19 -0.00133 0.00155 -0.00038
Eu20 0.00032 0.00029 0.00021
Eu21 0.00057 -0.00007 -0.00077
Eu22 -0.00004 0.00091 -0.00045
Eu23 0.00147 -0.00014 -0.00033
Eu24 0.00072 0.00079 0.00211
Eu25 0.00115 0.00049 -0.00083
Eu26 -0.00025 -0.00016 -0.00064
Eu27 0.00096 -0.00020 0.00107
Eu28 -0.00025 0.00061 0.00076
Eu29 -0.00084 -0.00083 -0.00078
Eu30 -0.00270 0.00035 0.00040
Yb1 0.00572 0.00338 -0.00510
Yb2 -0.00052 -0.00136 -0.00051
Yb3 0.00048 -0.00041 0.00157
Yb4 0.00453 0.00334 -0.00422
Yb5 -0.00040 0.00006 -0.00145
Yb6 -0.00080 0.00086 0.00061
Yb7 0.00026 -0.00038 -0.00010
Yb8 0.00054 0.00055 -0.00077
Yb9 0.00046 0.00009 -0.00017
Yb10 -0.00099 -0.00006 0.00053
Yb11 -0.00038 0.00062 -0.00012
Yb12 0.00026 0.00099 0.00305
Yb13 -0.00056 -0.00056 0.00059
Yb14 -0.00195 0.00025 0.00060
Yb15 0.00091 -0.00049 0.00077
Yb16 0.00050 -0.00014 0.00009
Sm1 -0.00084 0.00086 -0.00168
Sm2 -0.00081 -0.00039 0.00043
Sm3 -0.00102 -0.00079 0.00079
Sm4 -0.00015 0.00022 -0.00027
Sm5 0.00175 0.00099 0.00051
Sm6 0.00135 -0.00140 0.00058
Sm7 -0.00061 -0.00109 0.00032
Sm8 0.00107 -0.00105 0.00165

Eu1 moved by -0.01500 -0.00002 -0.00007
Eu1 0.02705 0.00207 -0.00007
Eu2 -0.00003 -0.00077 -0.00063
Eu3 -0.00547 0.00548 -0.00099
Eu4 0.00106 0.00052 0.00034
Eu5 -0.00176 -0.00024 -0.00089
Eu6 0.00010 -0.00094 -0.00008
Eu7 -0.00051 0.00022 0.00037
Eu8 0.00073 0.00080 -0.00017
Eu9 0.00052 0.00021 -0.00075
Eu10 -0.00092 0.00037 -0.00012
Eu11 -0.00037 0.00070 0.00012
Eu12 0.00089 0.00064 0.00203
Eu13 0.00078 0.00018 -0.00007
Eu14 -0.00039 0.00019 0.00070
Eu15 -0.00053 -0.00057 -0.00037
Eu16 -0.00201 -0.00198 -0.00019
Eu17 0.00085 -0.00021 -0.00091
Eu18 -0.00547 0.00355 -0.00176
Eu19 -0.00168 0.00149 -0.00018
Eu20 0.00084 0.00062 0.00007
Eu21 0.00120 0.00132 -0.00120
Eu22 0.00016 0.00056 -0.00113
Eu23 0.00027 -0.00007 -0.00097
Eu24 0.00027 0.00108 -0.00262
Eu25 0.00108 0.00016 -0.00051
Eu26 0.00007 0.00018 -0.00098
Eu27 0.00084 -0.00045 0.00049
Eu28 0.00039 -0.00021 0.00056
Eu29 -0.00083 -0.00123 -0.00072
Eu30 -0.00212 -0.00059 0.00004
Yb1 -0.00527 -0.00408 0.00499
Yb2 0.00000 -0.00275 -0.00008
Yb3 -0.00160 0.00003 0.00119
Yb4 -0.00506 -0.00284 0.00431
Yb5 -0.00086 0.00020 -0.00093
Yb6 -0.00058 0.00079 0.00090
Yb7 0.00037 -0.00034 -0.00059
Yb8 0.00012 0.00066 0.00001
Yb9 0.00048 -0.00002 0.00028
Yb10 -0.00100 -0.00003 0.00100
Yb11 -0.00055 0.00078 0.00010
Yb12 -0.00205 0.00045 -0.00336
Yb13 -0.00054 -0.00047 0.00037
Yb14 -0.00210 -0.00031 0.00043
Yb15 0.00117 -0.00019 0.00088
Yb16 0.00065 -0.00043 -0.00045
Sm1 0.00027 -0.00070 -0.00102
Sm2 -0.00077 -0.00097 0.00116
Sm3 -0.00083 -0.00068 0.00079
Sm4 -0.00039 0.00058 0.00005
Sm5 0.00210 -0.00030 0.00015
Sm6 0.00156 -0.00087 0.00017
Sm7 -0.00070 -0.00129 -0.00069
Sm8 0.00057 -0.00041 0.00102

Eu1 moved by 0.00424 0.01439 -0.00001
Eu1 -0.00793 -0.02609 0.00079
Eu2 0.00083 -0.00045 -0.00143
Eu3 -0.00069 0.00111 0.00015
Eu4 -0.00009 -0.00198 0.00133
Eu5 0.00073 0.00153 -0.00079
Eu6 0.00181 -0.00037 0.00068
Eu7 -0.00109 -0.00006 0.00117
Eu8 0.00048 0.00039 -0.00052
Eu9 0.00024 0.00036 -0.00100
Eu10 0.00019 0.00025 -0.00115
Eu11 -0.00034 0.00014 -0.00065
Eu12 0.00089 -0.00070 0.00117
Eu13 0.00064 0.00050 0.00035
Eu14 -0.00045 0.00010 0.00070
Eu15 -0.00042 0.00000 -0.00042
Eu16 -0.00202 0.00872 0.00191
Eu17 0.00038 -0.00054 -0.00010
Eu18 -0.00129 0.00103 -0.00032
Eu19 -0.00139 0.00154 -0.00023
Eu20 0.00047 0.00105 0.00023
Eu21 0.00041 -0.00074 -0.00100
Eu22 0.00058 0.00099 -0.00082
Eu23 0.00140 0.00078 -0.00100
Eu24 0.00046 0.00104 0.00131
Eu25 0.00152 0.00070 -0.00089
Eu26 -0.00027 -0.00002 -0.00095
Eu27 0.00097 -0.00004 0.00062
Eu28 0.00027 -0.00008 0.00106
Eu29 -0.00106 -0.00117 -0.00082
Eu30 -0.00265 0.00069 0.00041
Yb1 0.00494 0.00261 -0.00455
Yb2 0.00039 0.00847 0.00140
Yb3 -0.00022 0.00032 0.00178
Yb4 0.00391 0.00233 -0.00371
Yb5 -0.00067 0.00004 -0.00130
Yb6 -0.00078 0.00093 0.00081
Yb7 0.00035 -0.00028 -0.00019
Yb8 0.00025 0.00043 -0.00053
Yb9 0.00079 -0.00008 0.00010
Yb10 -0.00103 0.00003 0.00079
Yb11 -0.00017 0.00105 -0.00002
Yb12 -0.00050 0.00078 0.00179
Yb13 -0.00050 -0.00053 0.00039
Yb14 -0.00174 0.00072 0.00044
Yb15 0.00098 -0.00047 0.00089
Yb16 0.00047 -0.00029 0.00000
Sm1 -0.00028 0.00038 -0.00154
Sm2 -0.00101 -0.00082 0.00083
Sm3 -0.00122 -0.00101 0.00085
Sm4 -0.00047 0.00011 -0.00026
Sm5 0.00235 -0.00015 0.00057
Sm6 0.00133 -0.00153 0.00012
Sm7 -0.00031 -0.00117 0.00025
Sm8 0.00052 -0.00058 0.00135

Eu1 moved by -0.00424 -0.01439 0.00001
Eu1 0.00822 0.02927 -0.00030
Eu2 -0.00028 -0.00109 -0.00087
Eu3 0.00319 0.00048 0.00077
Eu4 0.00122 0.00109 0.00010
Eu5 -0.00119 -0.00139 -0.00078
Eu6 0.00076 -0.00120 0.00001
Eu7 -0.00039 0.00010 0.00022
Eu8 0.00058 0.00123 0.00038
Eu9 0.00034 -0.00013 -0.00074
Eu10 -0.00003 -0.00041 -0.00024
Eu11 0.00003 0.00132 0.00012
Eu12 0.00108 0.00134 0.00181
Eu13 0.00039 -0.00006 -0.00047
Eu14 -0.00037 0.00006 0.00042
Eu15 -0.00036 -0.00087 -0.00024
Eu16 -0.00215 -0.01071 -0.00189
Eu17 0.00076 0.00037 -0.00089
Eu18 0.00220 -0.00116 -0.00075
Eu19 -0.00162 0.00151 -0.00033
Eu20 0.00067 -0.00013 0.00006
Eu21 0.00136 0.00198 -0.00100
Eu22 -0.00046 0.00049 -0.00074
Eu23 0.00035 -0.00100 -0.00031
Eu24 0.00049 0.00085 -0.00182
Eu25 0.00071 -0.00007 -0.00045
Eu26 0.00008 0.00005 -0.00066
Eu27 0.00081 -0.00059 0.00093
Eu28 -0.00011 0.00049 0.00025
Eu29 -0.00062 -0.00089 -0.00067
Eu30 -0.00219 -0.00094 0.00003
Yb1 -0.00449 -0.00333 0.00445
Yb2 -0.00089 -0.01228 -0.00193
Yb3 -0.00091 -0.00064 0.00093
Yb4 -0.00442 -0.00180 0.00375
Yb5 -0.00059 0.00022 -0.00107
Yb6 -0.00060 0.00072 0.00071
Yb7 0.00027 -0.00043 -0.00051
Yb8 0.00040 0.00077 -0.00024
Yb9 0.00017 0.00015 0.00002
Yb10 -0.00095 -0.00012 0.00074
Yb11 -0.00076 0.00035 0.00001
Yb12 -0.00128 0.00067 -0.00208
Yb13 -0.00060 -0.00050 0.00056
Yb14 -0.00231 -0.00078 0.00060
Yb15 0.00111 -0.00021 0.00076
Yb16 0.00068 -0.00028 -0.00036
Sm1 -0.00028 -0.00021 -0.00115
Sm2 -0.00055 -0.00056 0.00077
Sm3 -0.00058 -0.00047 0.00073
Sm4 -0.00010 0.00069 0.00002
Sm5 0.00149 0.00085 0.00010
Sm6 0.00156 -0.00077 0.00063
Sm7 -0.00099 -0.00119 -0.00061
Sm8 0.00112 -0.00087 0.00132

Eu1 moved by 0.00122 0.00361 0.01451
Eu1 -0.00173 -0.00500 -0.02649
Eu2 0.00037 -0.00060 -0.00121
Eu3 0.00201 0.00043 0.00004
Eu4 0.00056 -0.00055 0.00115
Eu5 0.00027 0.00070 -0.00042
Eu6 0.00145 -0.00060 0.00148
Eu7 -0.00108 -0.00009 -0.00013
Eu8 0.00059 0.00040 -0.00012
Eu9 0.00049 0.00054 -0.00110
Eu10 -0.00083 0.00037 0.00027
Eu11 -0.00047 0.00065 -0.00128
Eu12 0.00063 -0.00061 0.00065
Eu13 0.00077 0.00057 0.00082
Eu14 -0.00034 0.00012 0.00057
Eu15 -0.00071 -0.00077 0.00043
Eu16 -0.00196 0.00325 0.00071
Eu17 0.00118 -0.00031 -0.00050
Eu18 0.00171 -0.00026 -0.00031
Eu19 -0.00156 0.00151 -0.00029
Eu20 0.00067 0.00094 0.00030
Eu21 0.00124 0.00067 -0.00104
Eu22 0.00002 0.00095 -0.00082
Eu23 0.00087 0.00009 -0.00031
Eu24 0.00313 0.00167 0.00826
Eu25 0.00129 0.00049 -0.00074
Eu26 0.00013 -0.00012 -0.00115
Eu27 0.00098 -0.00028 0.00063
Eu28 0.00051 0.00055 0.00057
Eu29 -0.00090 -0.00120 -0.00092
Eu30 -0.00265 0.00002 -0.00001
Yb1 -0.00348 -0.00291 0.00321
Yb2 -0.00006 0.00275 0.00055
Yb3 -0.00057 0.00032 0.00200
Yb4 -0.00350 -0.00202 0.00288
Yb5 -0.00097 0.00012 -0.00077
Yb6 -0.00071 0.00073 0.00064
Yb7 0.00061 -0.00008 -0.00119
Yb8 -0.00004 0.00036 -0.00024
Yb9 0.00046 0.00006 -0.00012
Yb10 -0.00101 -0.00008 0.00090
Yb11 -0.00053 0.00082 -0.00001
Yb12 0.00229 0.00117 0.01001
Yb13 -0.00048 -0.00063 0.00057
Yb14 -0.00171 0.00013 0.00040
Yb15 0.00115 -0.00052 0.00081
Yb16 0.00059 -0.00018 -0.00003
Sm1 -0.00057 0.00039 -0.00213
Sm2 -0.00096 -0.00034 0.00088
Sm3 -0.00121 -0.00066 0.00081
Sm4 -0.00043 0.00037 -0.00023
Sm5 0.00226 0.00003 0.00055
Sm6 0.00147 -0.00141 0.00038
Sm7 -0.00009 -0.00094 0.00007
Sm8 0.00083 -0.00106 0.00113

Eu1 moved by -0.00122 -0.00361 -0.01451
Eu1 0.00200 0.00812 0.02709
Eu2 0.00016 -0.00094 -0.00108
Eu3 0.00051 0.00112 0.00083
Eu4 0.00057 -0.00030 0.00029
Eu5 -0.00075 -0.00058 -0.00117
Eu6 0.00115 -0.00091 -0.00077
Eu7 -0.00040 0.00011 0.00150
Eu8 0.00046 0.00120 -0.00004
Eu9 0.00009 -0.00032 -0.00062
Eu10 0.00101 -0.00056 -0.00167
Eu11 0.00014 0.00085 0.00077
Eu12 0.00135 0.00127 0.00232
Eu13 0.00027 -0.00013 -0.00092
Eu14 -0.00049 0.00006 0.00055
Eu15 -0.00009 -0.00009 -0.00113
Eu16 -0.00219 -0.00503 -0.00063
Eu17 -0.00004 0.00014 -0.00049
Eu18 -0.00078 0.00014 -0.00074
Eu19 -0.00146 0.00154 -0.00027
Eu20 0.00050 -0.00002 -0.00001
Eu21 0.00053 0.00060 -0.00092
Eu22 0.00009 0.00053 -0.00075
Eu23 0.00087 -0.00030 -0.00098
Eu24 -0.00210 0.00020 -0.00856
Eu25 0.00094 0.00014 -0.00061
Eu26 -0.00029 0.00014 -0.00046
Eu27 0.00080 -0.00036 0.00091
Eu28 -0.00036 -0.00014 0.00075
Eu29 -0.00077 -0.00085 -0.00057
Eu30 -0.00218 -0.00026 0.00044
Yb1 0.00390 0.00218 -0.00326
Yb2 -0.00045 -0.00679 -0.00115
Yb3 -0.00055 -0.00070 0.00074
Yb4 0.00305 0.00254 -0.00290
Yb5 -0.00029 0.00013 -0.00160
Yb6 -0.00065 0.00091 0.00087
Yb7 0.00000 -0.00064 0.00052
Yb8 0.00069 0.00084 -0.00052
Yb9 0.00049 0.00002 0.00025
Yb10 -0.00097 -0.00002 0.00062
Yb11 -0.00039 0.00060 0.00000
Yb12 -0.00418 0.00027 -0.01058
Yb13 -0.00063 -0.00041 0.00038
Yb14 -0.00235 -0.00019 0.00063
Yb15 0.00094 -0.00017 0.00084
Yb16 0.00055 -0.00040 -0.00033
Sm1 0.00002 -0.00023 -0.00055
Sm2 -0.00062 -0.00101 0.00072
Sm3 -0.00060 -0.00079 0.00077
Sm4 -0.00013 0.00043 0.00001
Sm5 0.00160 0.00065 0.00011
Sm6 0.00142 -0.00087 0.00037
Sm7 -0.00121 -0.00142 -0.00044
Sm8 0.00080 -0.00039 0.00153

Eu2 moved by 0.01500 0.00002 0.00007
Eu1 0.00047 0.00204 0.00022
Eu2 -0.02999 -0.00102 -0.00176
Eu3 0.01020 -0.00423 0.00214
Eu4 0.00783 -0.00430 0.00169
Eu5 0.00399 0.00283 -0.00497
Eu6 0.00104 -0.00092 0.00032
Eu7 -0.00090 0.00017 0.00065
Eu8 0.00056 0.00082 0.00003
Eu9 0.00096 -0.00056 -0.00058
Eu10 0.00021 0.00027 -0.00072
Eu11 -0.00018 0.00073 -0.00059
Eu12 0.00101 0.00009 0.00206
Eu13 0.00088 0.00014 -0.00010
Eu14 -0.00052 0.00025 0.00057
Eu15 -0.00059 -0.00052 -0.00006
Eu16 -0.00308 -0.00079 -0.00020
Eu17 0.00098 -0.00034 -0.00030
Eu18 0.00077 -0.00016 -0.00040
Eu19 -0.00181 0.00144 0.00024
Eu20 0.00057 0.00038 0.00075
Eu21 0.00142 0.00037 -0.00140
Eu22 0.00017 0.00094 -0.00056
Eu23 0.00053 0.00038 -0.00084
Eu24 0.00043 0.00081 -0.00023
Eu25 0.00064 0.00031 -0.00121
Eu26 0.00002 -0.00014 -0.00114
Eu27 0.00053 -0.00005 0.00060
Eu28 0.00007 0.00112 0.00085
Eu29 -0.00080 -0.00102 -0.00096
Eu30 -0.00169 -0.00085 -0.00069
Yb1 0.00003 -0.00072 -0.00022
Yb2 0.00015 -0.00237 -0.00017
Yb3 -0.00089 -0.00042 0.00161
Yb4 -0.00013 0.00016 0.00029
Yb5 -0.00074 -0.00010 -0.00093
Yb6 -0.00063 0.00094 0.00102
Yb7 0.00046 -0.00025 -0.00005
Yb8 0.00019 0.00048 -0.00040
Yb9 0.00037 0.00016 -0.00001
Yb10 -0.00111 -0.00029 0.00118
Yb11 -0.00056 0.00098 -0.00013
Yb12 -0.00071 0.00069 -0.00048
Yb13 -0.00047 -0.00052 0.00011
Yb14 -0.00193 0.00049 0.00037
Yb15 0.00197 0.00033 0.00418
Yb16 0.00050 -0.00040 0.00015
Sm1 0.00049 0.00035 -0.00109
Sm2 -0.00112 -0.00062 0.00060
Sm3 -0.00176 0.00120 0.00174
Sm4 0.00039 0.00083 0.00265
Sm5 0.00335 0.00129 0.00139
Sm6 0.00172 -0.00146 0.00000
Sm7 -0.00072 -0.00145 -0.00043
Sm8 0.00746 0.00246 -0.00467

Eu2 moved by -0.01500 -0.00002 -0.00007
Eu1 -0.00012 0.00106 0.00030
Eu2 0.03059 -0.00059 -0.00057
Eu3 -0.00754 0.00575 -0.00123
Eu4 -0.00688 0.00350 -0.00025
Eu5 -0.00454 -0.00276 0.00345
Eu6 0.00158 -0.00060 0.00036
Eu7 -0.00060 -0.00015 0.00076
Eu8 0.00048 0.00080 -0.00019
Eu9 -0.00036 0.00073 -0.00112
Eu10 -0.00003 -0.00048 -0.00070
Eu11 -0.00013 0.00077 0.00007
Eu12 0.00096 0.00057 0.00088
Eu13 0.00015 0.00029 -0.00001
Eu14 -0.00030 -0.00009 0.00058
Eu15 -0.00020 -0.00033 -0.00060
Eu16 -0.00105 -0.00096 0.00027
Eu17 0.00015 0.00021 -0.00073
Eu18 0.00017 0.00004 -0.00067
Eu19 -0.00119 0.00164 -0.00077
Eu20 0.00058 0.00053 -0.00044
Eu21 0.00034 0.00086 -0.00055
Eu22 -0.00007 0.00057 -0.00101
Eu23 0.00118 -0.00058 -0.00045
Eu24 0.00055 0.00105 -0.00024
Eu25 0.00159 0.00033 -0.00015
Eu26 -0.00018 0.00015 -0.00050
Eu27 0.00129 -0.00060 0.00094
Eu28 0.00009 -0.00066 0.00050
Eu29 -0.00089 -0.00106 -0.00052
Eu30 -0.00320 0.00059 0.00110
Yb1 0.00031 -0.00007 0.00016
Yb2 -0.00068 -0.00172 -0.00043
Yb3 -0.00022 0.00008 0.00117
Yb4 -0.00030 0.00040 -0.00029
Yb5 -0.00051 0.00036 -0.00146
Yb6 -0.00076 0.00073 0.00050
Yb7 0.00018 -0.00045 -0.00066
Yb8 0.00047 0.00073 -0.00036
Yb9 0.00058 -0.00009 0.00013
Yb10 -0.00089 0.00021 0.00036
Yb11 -0.00037 0.00043 0.00010
Yb12 -0.00109 0.00076 0.00015
Yb13 -0.00063 -0.00051 0.00086
Yb14 -0.00215 -0.00053 0.00066
Yb15 0.00013 -0.00100 -0.00251
Yb16 0.00063 -0.00017 -0.00052
Sm1 -0.00104 -0.00020 -0.00162
Sm2 -0.00046 -0.00075 0.00098
Sm3 -0.00009 -0.00272 -0.00014
Sm4 -0.00094 -0.00002 -0.00287
Sm5 0.00056 -0.00048 -0.00069
Sm6 0.00121 -0.00084 0.00075
Sm7 -0.00060 -0.00094 0.00004
Sm8 -0.00572 -0.00386 0.00726

Eu2 moved by 0.00424 0.01439 -0.00001
Eu1 0.00028 0.00203 0.00033
Eu2 -0.00847 -0.03231 -0.00070
Eu3 -0.00128 0.00105 -0.00008
Eu4 -0.00074 0.00030 0.00045
Eu5 0.00352 0.00171 -0.00416
Eu6 0.00117 -0.00124 0.00047
Eu7 -0.00072 -0.00005 0.00073
Eu8 0.00038 0.00059 -0.00054
Eu9 -0.00018 0.00266 -0.00272
Eu10 0.00031 0.00088 -0.00051
Eu11 -0.00027 0.00041 -0.00042
Eu12 0.00082 0.00013 0.00128
Eu13 0.00065 0.00020 0.00005
Eu14 -0.00043 0.00016 0.00065
Eu15 -0.00051 -0.00014 -0.00009
Eu16 -0.00171 -0.00162 0.00005
Eu17 0.00037 0.00103 -0.00171
Eu18 0.00025 -0.00090 -0.00051
Eu19 -0.00170 0.00135 0.00006
Eu20 0.00069 0.00055 0.00020
Eu21 0.00061 0.00105 -0.00083
Eu22 0.00031 0.00086 -0.00092
Eu23 0.00117 0.00002 -0.00094
Eu24 0.00049 0.00111 -0.00036
Eu25 0.00108 0.00034 -0.00073
Eu26 -0.00005 -0.00001 -0.00086
Eu27 0.00092 -0.00018 0.00068
Eu28 0.00108 0.00892 0.00312
Eu29 -0.00103 -0.00101 -0.00113
Eu30 -0.00235 0.00024 0.00090
Yb1 -0.00039 0.00006 -0.00006
Yb2 0.00022 -0.00226 -0.00022
Yb3 -0.00075 -0.00053 0.00145
Yb4 -0.00039 0.00014 -0.00008
Yb5 -0.00073 0.00008 -0.00117
Yb6 -0.00064 0.00080 0.00071
Yb7 0.00033 -0.00033 0.00003
Yb8 0.00007 0.00024 -0.00057
Yb9 0.00060 0.00021 -0.00004
Yb10 -0.00132 -0.00009 0.00089
Yb11 -0.00026 0.00134 -0.00004
Yb12 -0.00093 0.00067 -0.00028
Yb13 -0.00057 -0.00043 0.00054
Yb14 -0.00140 0.00017 0.00051
Yb15 0.00220 -0.00001 0.00346
Yb16 0.00046 -0.00025 0.00002
Sm1 -0.00006 0.00076 -0.00061
Sm2 -0.00160 -0.00105 0.00044
Sm3 0.00063 0.01216 0.00428
Sm4 -0.00004 -0.00005 0.00210
Sm5 0.00310 0.00111 0.00098
Sm6 0.00135 -0.00112 0.00014
Sm7 -0.00053 -0.00083 -0.00028
Sm8 0.00597 0.00104 -0.00389

Eu2 moved by -0.00424 -0.01439 0.00001
Eu1 0.00006 0.00107 0.00020
Eu2 0.00896 0.03074 -0.00164
Eu3 0.00375 0.00058 0.00096
Eu4 0.00192 -0.00117 0.00100
Eu5 -0.00402 -0.00162 0.00262
Eu6 0.00144 -0.00027 0.00023
Eu7 -0.00076 0.00006 0.00064
Eu8 0.00066 0.00103 0.00038
Eu9 0.00073 -0.00243 0.00095
Eu10 -0.00015 -0.00108 -0.00091
Eu11 -0.00003 0.00109 -0.00008
Eu12 0.00114 0.00051 0.00167
Eu13 0.00039 0.00023 -0.00015
Eu14 -0.00039 0.00001 0.00049
Eu15 -0.00028 -0.00073 -0.00057
Eu16 -0.00241 -0.00013 0.00002
Eu17 0.00078 -0.00120 0.00074
Eu18 0.00070 0.00080 -0.00056
Eu19 -0.00131 0.00171 -0.00060
Eu20 0.00046 0.00037 0.00010
Eu21 0.00113 0.00020 -0.00114
Eu22 -0.00020 0.00064 -0.00065
Eu23 0.00054 -0.00022 -0.00035
Eu24 0.00049 0.00073 -0.00013
Eu25 0.00115 0.00030 -0.00061
Eu26 -0.00011 0.00003 -0.00077
Eu27 0.00087 -0.00046 0.00087
Eu28 -0.00095 -0.00871 -0.00186
Eu29 -0.00065 -0.00107 -0.00037
Eu30 -0.00249 -0.00053 -0.00051
Yb1 0.00077 -0.00082 0.00001
Yb2 -0.00075 -0.00182 -0.00038
Yb3 -0.00036 0.00016 0.00130
Yb4 -0.00004 0.00041 0.00007
Yb5 -0.00052 0.00018 -0.00120
Yb6 -0.00074 0.00086 0.00081
Yb7 0.00030 -0.00038 -0.00073
Yb8 0.00059 0.00096 -0.00017
Yb9 0.00034 -0.00015 0.00017
Yb10 -0.00067 0.00000 0.00064
Yb11 -0.00066 0.00006 0.00002
Yb12 -0.00086 0.00078 -0.00005
Yb13 -0.00053 -0.00060 0.00042
Yb14 -0.00266 -0.00023 0.00053
Yb15 -0.00011 -0.00066 -0.00178
Yb16 0.00067 -0.00032 -0.00039
Sm1 -0.00051 -0.00059 -0.00206
Sm2 0.00000 -0.00030 0.00115
Sm3 -0.00244 -0.01338 -0.00261
Sm4 -0.00053 0.00087 -0.00234
Sm5 0.00081 -0.00034 -0.00030
Sm6 0.00155 -0.00117 0.00061
Sm7 -0.00076 -0.00154 -0.00012
Sm8 -0.00428 -0.00247 0.00648

Eu2 moved by 0.00122 0.00361 0.01451
Eu1 -0.00030 0.00153 0.00026
Eu2 -0.00267 -0.00808 -0.03107
Eu3 0.00220 -0.00055 -0.00007
Eu4 0.00132 -0.00056 0.00058
Eu5 -0.00306 -0.00191 0.00185
Eu6 0.00089 -0.00075 0.00050
Eu7 -0.00077 0.00020 0.00062
Eu8 0.00052 0.00041 -0.00009
Eu9 0.00076 -0.00093 0.00058
Eu10 0.00024 0.00042 -0.00073
Eu11 -0.00041 0.00053 0.00002
Eu12 0.00108 0.00013 0.00114
Eu13 0.00051 0.00042 -0.00005
Eu14 -0.00062 0.00033 0.00071
Eu15 -0.00029 -0.00047 -0.00030
Eu16 -0.00180 -0.00093 0.00049
Eu17 0.00057 -0.00058 -0.00019
Eu18 0.00083 -0.00036 -0.00043
Eu19 -0.00116 0.00149 -0.00142
Eu20 0.00094 0.00073 0.00015
Eu21 0.00045 0.00080 -0.00080
Eu22 0.00030 0.00060 -0.00088
Eu23 0.00043 0.00002 -0.00134
Eu24 0.00074 0.00110 -0.00015
Eu25 0.00034 0.00029 -0.00114
Eu26 -0.00013 -0.00013 -0.00084
Eu27 0.00102 -0.00056 0.00087
Eu28 0.00030 0.00423 0.00153
Eu29 -0.00108 -0.00111 -0.00107
Eu30 -0.00278 0.00081 0.00153
Yb1 -0.00058 -0.00053 0.00071
Yb2 0.00005 -0.00202 -0.00024
Yb3 -0.00047 -0.00024 0.00124
Yb4 0.00007 0.00010 -0.00007
Yb5 -0.00046 -0.00011 -0.00057
Yb6 -0.00056 0.00075 0.00074
Yb7 0.00054 -0.00024 -0.00006
Yb8 0.00018 0.00037 -0.00074
Yb9 0.00036 -0.00011 0.00013
Yb10 -0.00087 0.00006 0.00064
Yb11 -0.00039 0.00095 0.00001
Yb12 -0.00115 0.00084 -0.00024
Yb13 -0.00070 -0.00047 0.00064
Yb14 -0.00193 -0.00013 0.00065
Yb15 0.00486 0.00117 0.01167
Yb16 0.00051 -0.00021 -0.00096
Sm1 0.00036 0.00009 -0.00021
Sm2 -0.00093 -0.00078 0.00102
Sm3 0.00044 0.00569 0.00142
Sm4 0.00268 0.00164 0.01026
Sm5 0.00267 0.00070 -0.00011
Sm6 0.00091 -0.00107 0.00049
Sm7 -0.00066 -0.00087 -0.00036
Sm8 -0.00332 -0.00279 0.00376

Eu2 moved by -0.00122 -0.00361 -0.01451
Eu1 0.00062 0.00156 0.00025
Eu2 0.00324 0.00653 0.02890
Eu3 0.00022 0.00217 0.00095
Eu4 -0.00014 -0.00032 0.00082
Eu5 0.00262 0.00201 -0.00339
Eu6 0.00170 -0.00075 0.00019
Eu7 -0.00070 -0.00016 0.00076
Eu8 0.00052 0.00120 -0.00008
Eu9 -0.00019 0.00113 -0.00226
Eu10 -0.00008 -0.00062 -0.00067
Eu11 0.00010 0.00095 -0.00052
Eu12 0.00087 0.00053 0.00177
Eu13 0.00053 0.00000 -0.00006
Eu14 -0.00021 -0.00016 0.00042
Eu15 -0.00050 -0.00042 -0.00037
Eu16 -0.00229 -0.00082 -0.00040
Eu17 0.00055 0.00045 -0.00083
Eu18 0.00013 0.00022 -0.00062
Eu19 -0.00185 0.00156 0.00089
Eu20 0.00021 0.00019 0.00014
Eu21 0.00129 0.00046 -0.00116
Eu22 -0.00019 0.00088 -0.00070
Eu23 0.00126 -0.00021 0.00004
Eu24 0.00025 0.00077 -0.00031
Eu25 0.00190 0.00035 -0.00019
Eu26 -0.00003 0.00016 -0.00079
Eu27 0.00078 -0.00008 0.00067
Eu28 -0.00015 -0.00385 -0.00024
Eu29 -0.00061 -0.00096 -0.00044
Eu30 -0.00205 -0.00104 -0.00111
Yb1 0.00097 -0.00020 -0.00075
Yb2 -0.00058 -0.00205 -0.00034
Yb3 -0.00064 -0.00014 0.00150
Yb4 -0.00050 0.00045 0.00006
Yb5 -0.00078 0.00036 -0.00180
Yb6 -0.00082 0.00090 0.00078
Yb7 0.00008 -0.00047 -0.00063
Yb8 0.00047 0.00083 0.00000
Yb9 0.00058 0.00018 0.00000
Yb10 -0.00112 -0.00015 0.00088
Yb11 -0.00053 0.00044 -0.00004
Yb12 -0.00066 0.00060 -0.00010
Yb13 -0.00041 -0.00057 0.00032
Yb14 -0.00212 0.00006 0.00038
Yb15 -0.00292 -0.00190 -0.01031
Yb16 0.00063 -0.00036 0.00056
Sm1 -0.00090 0.00004 -0.00252
Sm2 -0.00067 -0.00060 0.00058
Sm3 -0.00226 -0.00712 0.00012
Sm4 -0.00313 -0.00083 -0.01018
Sm5 0.00117 0.00006 0.00074
Sm6 0.00199 -0.00120 0.00026
Sm7 -0.00064 -0.00151 -0.00002
Sm8 0.00497 0.00138 -0.00109

Eu3 moved by 0.01500 0.00002 0.00007
Eu1 0.00688 -0.00249 0.00149
Eu2 0.00905 -0.00596 0.00043
Eu3 -0.03031 0.00136 0.00129
Eu4 0.00109 -0.00004 0.00053
Eu5 -0.00023 0.00027 -0.00036
Eu6 0.00145 0.00010 0.00039
Eu7 -0.00085 -0.00021 0.00089
Eu8 0.00058 0.00090 -0.00008
Eu9 0.00052 -0.00011 -0.00078
Eu10 0.00017 -0.00073 -0.00142
Eu11 -0.00035 0.00086 0.00006
Eu12 0.00108 0.00031 0.00187
Eu13 0.00041 0.00030 0.00010
Eu14 -0.00025 0.00008 0.00079
Eu15 -0.00035 -0.00051 0.00015
Eu16 -0.00287 -0.00090 -0.00025
Eu17 0.00485 0.00211 -0.00466
Eu18 0.00063 0.00016 -0.00068
Eu19 -0.00151 0.00154 -0.00012
Eu20 0.00079 0.00031 0.00010
Eu21 0.00094 0.00107 -0.00105
Eu22 -0.00003 0.00082 -0.00081
Eu23 0.00173 0.00002 0.00163
Eu24 0.00006 0.00134 -0.00045
Eu25 0.00104 0.00018 -0.00051
Eu26 -0.00006 0.00027 -0.00075
Eu27 0.00117 -0.00040 0.00058
Eu28 0.00114 0.00038 0.00106
Eu29 -0.00094 -0.00119 -0.00071
Eu30 -0.00272 -0.00048 0.00014
Yb1 -0.00042 -0.00039 0.00022
Yb2 0.00190 -0.00122 0.00014
Yb3 0.00582 0.00397 -0.00428
Yb4 0.00038 0.00025 0.00003
Yb5 -0.00075 0.00009 -0.00123
Yb6 -0.00076 0.00097 0.00064
Yb7 0.00053 -0.00033 -0.00074
Yb8 0.00049 0.00080 0.00003
Yb9 0.00055 -0.00011 0.00014
Yb10 -0.00105 0.00027 0.00063
Yb11 -0.00063 0.00068 0.00004
Yb12 0.00002 0.00075 -0.00090
Yb13 -0.00049 -0.00057 0.00023
Yb14 -0.00255 -0.00041 0.00046
Yb15 0.00074 -0.00010 0.00049
Yb16 0.00066 -0.00017 -0.00047
Sm1 0.00018 0.00025 0.00140
Sm2 -0.00091 -0.00056 0.00091
Sm3 -0.00104 -0.00031 0.00106
Sm4 0.00056 -0.00010 -0.00038
Sm5 0.00117 0.00084 0.00026
Sm6 0.00145 -0.00144 0.00095
Sm7 -0.00063 -0.00138 -0.00046
Sm8 0.00165 -0.00119 0.00200

Eu3 moved by -0.01500 -0.00002 -0.00007
Eu1 -0.00639 0.00548 -0.00097
Eu2 -0.00870 0.00451 -0.00276
Eu3 0.03264 0.00024 -0.00039
Eu4 0.00003 -0.00084 0.00091
Eu5 -0.00020 -0.00018 -0.00122
Eu6 0.00115 -0.00155 0.00031
Eu7 -0.00065 0.00024 0.00049
Eu8 0.00047 0.00072 -0.00007
Eu9 0.00005 0.00033 -0.00094
Eu10 0.00001 0.00052 0.00004
Eu11 0.00006 0.00064 -0.00056
Eu12 0.00088 0.00034 0.00102
Eu13 0.00062 0.00013 -0.00021
Eu14 -0.00057 0.00008 0.00033
Eu15 -0.00044 -0.00034 -0.00083
Eu16 -0.00120 -0.00083 0.00035
Eu17 -0.00373 -0.00229 0.00372
Eu18 0.00031 -0.00031 -0.00038
Eu19 -0.00149 0.00152 -0.00044
Eu20 0.00036 0.00060 0.00019
Eu21 0.00082 0.00016 -0.00089
Eu22 0.00013 0.00067 -0.00076
Eu23 -0.00004 -0.00024 -0.00293
Eu24 0.00091 0.00052 -0.00002
Eu25 0.00118 0.00047 -0.00084
Eu26 -0.00010 -0.00024 -0.00088
Eu27 0.00066 -0.00026 0.00097
Eu28 -0.00103 -0.00001 0.00023
Eu29 -0.00073 -0.00088 -0.00077
Eu30 -0.00214 0.00023 0.00028
Yb1 0.00080 -0.00034 -0.00026
Yb2 -0.00234 -0.00278 -0.00069
Yb3 -0.00685 -0.00426 0.00692
Yb4 -0.00082 0.00032 -0.00005
Yb5 -0.00050 0.00017 -0.00116
Yb6 -0.00063 0.00069 0.00088
Yb7 0.00010 -0.00037 0.00003
Yb8 0.00017 0.00040 -0.00079
Yb9 0.00039 0.00018 -0.00003
Yb10 -0.00096 -0.00036 0.00090
Yb11 -0.00029 0.00071 -0.00008
Yb12 -0.00181 0.00069 0.00055
Yb13 -0.00062 -0.00046 0.00074
Yb14 -0.00152 0.00034 0.00057
Yb15 0.00134 -0.00057 0.00117
Yb16 0.00047 -0.00040 0.00010
Sm1 -0.00074 -0.00007 -0.00410
Sm2 -0.00069 -0.00080 0.00067
Sm3 -0.00080 -0.00118 0.00053
Sm4 -0.00108 0.00092 0.00017
Sm5 0.00264 -0.00015 0.00037
Sm6 0.00148 -0.00084 -0.00020
Sm7 -0.00069 -0.00102 0.00010
Sm8 0.00001 -0.00031 0.00072

Eu3 moved by 0.00424 0.01439 -0.00001
Eu1 -0.00244 0.00206 0.00023
Eu2 -0.00200 -0.00063 -0.00205
Eu3 -0.00710 -0.02839 0.00338
Eu4 0.00111 -0.00018 0.00071
Eu5 -0.00044 -0.00032 -0.00062
Eu6 0.00229 0.00721 0.00182
Eu7 -0.00101 -0.00021 0.00054
Eu8 0.00053 0.00076 0.00026
Eu9 0.00041 0.00009 -0.00109
Eu10 -0.00017 -0.00022 -0.00090
Eu11 0.00007 0.00091 -0.00027
Eu12 0.00092 0.00073 0.00195
Eu13 0.00063 0.00020 -0.00020
Eu14 -0.00033 0.00017 0.00070
Eu15 -0.00069 -0.00047 -0.00046
Eu16 -0.00242 -0.00150 -0.00012
Eu17 0.00439 0.00185 -0.00426
Eu18 0.00073 0.00035 -0.00062
Eu19 -0.00152 0.00158 -0.00041
Eu20 0.00044 -0.00028 0.00023
Eu21 0.00136 0.00161 -0.00112
Eu22 -0.00002 0.00062 -0.00056
Eu23 0.00143 -0.00037 0.00110
Eu24 0.00065 0.00113 -0.00026
Eu25 0.00104 0.00043 -0.00076
Eu26 0.00008 0.00012 -0.00097
Eu27 0.00087 -0.00034 0.00072
Eu28 0.00058 0.00060 0.00067
Eu29 -0.00090 -0.00090 -0.00069
Eu30 -0.00316 -0.00003 0.00035
Yb1 0.00003 -0.00062 -0.00006
Yb2 0.00114 -0.00123 0.00001
Yb3 0.00507 0.00332 -0.00353
Yb4 -0.00003 0.00080 0.00010
Yb5 -0.00061 0.00015 -0.00123
Yb6 -0.00073 0.00112 0.00110
Yb7 0.00040 -0.00041 -0.00053
Yb8 0.00039 0.00070 -0.00028
Yb9 0.00036 0.00002 0.00012
Yb10 -0.00096 0.00034 0.00058
Yb11 -0.00085 -0.00008 -0.00001
Yb12 -0.00103 0.00190 0.00026
Yb13 -0.00053 -0.00042 0.00043
Yb14 -0.00269 -0.00109 0.00049
Yb15 0.00077 -0.00035 0.00080
Yb16 0.00042 -0.00039 -0.00021
Sm1 0.00024 -0.00022 0.00105
Sm2 -0.00056 -0.00003 0.00023
Sm3 -0.00080 -0.00168 0.00103
Sm4 -0.00053 0.00132 0.00042
Sm5 0.00343 0.01094 0.00235
Sm6 0.00140 -0.00141 0.00074
Sm7 -0.00089 -0.00159 -0.00017
Sm8 0.00122 0.00220 -0.00089

Eu3 moved by -0.00424 -0.01439 0.00001
Eu1 0.00272 0.00108 0.00026
Eu2 0.00256 -0.00097 -0.00025
Eu3 0.00956 0.02981 -0.00244
Eu4 -0.00001 -0.00070 0.00074
Eu5 0.00000 0.00042 -0.00095
Eu6 0.00031 -0.00892 -0.00120
Eu7 -0.00049 0.00023 0.00086
Eu8 0.00052 0.00086 -0.00041
Eu9 0.00016 0.00012 -0.00064
Eu10 0.00036 0.00000 -0.00051
Eu11 -0.00037 0.00058 -0.00024
Eu12 0.00105 -0.00007 0.00097
Eu13 0.00040 0.00024 0.00009
Eu14 -0.00048 -0.00001 0.00044
Eu15 -0.00011 -0.00039 -0.00021
Eu16 -0.00171 -0.00025 0.00020
Eu17 -0.00328 -0.00203 0.00330
Eu18 0.00021 -0.00049 -0.00043
Eu19 -0.00148 0.00149 -0.00014
Eu20 0.00071 0.00118 0.00006
Eu21 0.00042 -0.00040 -0.00082
Eu22 0.00011 0.00088 -0.00100
Eu23 0.00027 0.00017 -0.00245
Eu24 0.00033 0.00075 -0.00019
Eu25 0.00119 0.00023 -0.00059
Eu26 -0.00025 -0.00010 -0.00066
Eu27 0.00096 -0.00032 0.00084
Eu28 -0.00045 -0.00019 0.00065
Eu29 -0.00077 -0.00118 -0.00079
Eu30 -0.00175 -0.00021 0.00007
Yb1 0.00037 -0.00012 0.00001
Yb2 -0.00162 -0.00282 -0.00057
Yb3 -0.00610 -0.00366 0.00622
Yb4 -0.00040 -0.00027 -0.00007
Yb5 -0.00064 0.00011 -0.00117
Yb6 -0.00066 0.00055 0.00042
Yb7 0.00024 -0.00030 -0.00018
Yb8 0.00027 0.00051 -0.00047
Yb9 0.00059 0.00005 -0.00001
Yb10 -0.00105 -0.00043 0.00095
Yb11 -0.00006 0.00149 -0.00003
Yb12 -0.00077 -0.00043 -0.00058
Yb13 -0.00058 -0.00062 0.00053
Yb14 -0.00142 0.00102 0.00055
Yb15 0.00129 -0.00032 0.00084
Yb16 0.00072 -0.00018 -0.00015
Sm1 -0.00078 0.00041 -0.00375
Sm2 -0.00104 -0.00134 0.00133
Sm3 -0.00102 0.00018 0.00056
Sm4 -0.00001 -0.00051 -0.00062
Sm5 0.00043 -0.00990 -0.00162
Sm6 0.00155 -0.00088 0.00003
Sm7 -0.00043 -0.00080 -0.00020
Sm8 0.00041 -0.00362 0.00352

Eu3 moved by 0.00122 0.00361 0.01451
Eu1 0.00095 0.00093 -0.00005
Eu2 0.00144 -0.00182 -0.00176
Eu3 -0.00025 -0.00385 -0.02793
Eu4 0.00045 -0.00043 0.00091
Eu5 -0.00038 0.00023 -0.00097
Eu6 0.00160 0.00337 0.00076
Eu7 -0.00062 -0.00031 0.00092
Eu8 0.00038 0.00093 -0.00007
Eu9 0.00060 0.00009 -0.00089
Eu10 0.00000 0.00003 -0.00112
Eu11 0.00052 0.00096 -0.00030
Eu12 0.00121 0.00060 0.00178
Eu13 0.00078 0.00008 0.00007
Eu14 -0.00040 0.00012 0.00075
Eu15 -0.00034 -0.00046 -0.00033
Eu16 -0.00239 -0.00123 0.00018
Eu17 -0.00202 -0.00181 0.00178
Eu18 0.00018 0.00017 -0.00068
Eu19 -0.00135 0.00117 -0.00001
Eu20 0.00024 0.00008 0.00016
Eu21 0.00126 0.00086 -0.00128
Eu22 -0.00005 0.00090 -0.00062
Eu23 0.00323 0.00044 0.00884
Eu24 0.00001 0.00084 -0.00059
Eu25 0.00131 0.00045 -0.00074
Eu26 -0.00019 -0.00021 -0.00092
Eu27 0.00059 -0.00012 0.00078
Eu28 0.00092 0.00043 0.00059
Eu29 -0.00099 -0.00097 -0.00072
Eu30 -0.00312 -0.00022 -0.00017
Yb1 0.00052 -0.00055 -0.00011
Yb2 0.00081 -0.00160 0.00064
Yb3 -0.00507 -0.00272 0.00514
Yb4 -0.00013 0.00063 0.00049
Yb5 -0.00040 0.00027 -0.00143
Yb6 -0.00101 0.00101 0.00115
Yb7 0.00024 -0.00028 -0.00027
Yb8 0.00060 0.00074 -0.00029
Yb9 0.00058 0.00012 0.00008
Yb10 -0.00098 -0.00013 0.00100
Yb11 -0.00042 0.00036 -0.00003
Yb12 -0.00168 0.00133 0.00125
Yb13 -0.00060 -0.00046 0.00042
Yb14 -0.00227 -0.00014 0.00060
Yb15 0.00048 -0.00032 0.00042
Yb16 0.00020 -0.00057 0.00000
Sm1 0.00280 0.00090 0.00767
Sm2 -0.00055 -0.00066 0.00074
Sm3 -0.00083 -0.00112 0.00089
Sm4 0.00015 0.00101 0.00157
Sm5 0.00273 0.00617 0.00042
Sm6 0.00142 -0.00126 -0.00087
Sm7 -0.00098 -0.00097 -0.00052
Sm8 0.00084 -0.00306 0.00276

Eu3 moved by -0.00122 -0.00361 -0.01451
Eu1 -0.00066 0.00220 0.00059
Eu2 -0.00087 0.00023 -0.00055
Eu3 0.00270 0.00544 0.02876
Eu4 0.00066 -0.00045 0.00054
Eu5 -0.00006 -0.00013 -0.00062
Eu6 0.00099 -0.00486 -0.00007
Eu7 -0.00088 0.00032 0.00048
Eu8 0.00067 0.00068 -0.00008
Eu9 -0.00003 0.00014 -0.00082
Eu10 0.00018 -0.00024 -0.00027
Eu11 -0.00081 0.00055 -0.00020
Eu12 0.00075 0.00006 0.00112
Eu13 0.00025 0.00036 -0.00018
Eu14 -0.00042 0.00004 0.00040
Eu15 -0.00045 -0.00039 -0.00035
Eu16 -0.00169 -0.00052 -0.00009
Eu17 0.00317 0.00165 -0.00279
Eu18 0.00076 -0.00032 -0.00037
Eu19 -0.00165 0.00190 -0.00053
Eu20 0.00090 0.00082 0.00012
Eu21 0.00050 0.00037 -0.00065
Eu22 0.00015 0.00061 -0.00095
Eu23 -0.00146 -0.00063 -0.00992
Eu24 0.00097 0.00102 0.00010
Eu25 0.00091 0.00020 -0.00062
Eu26 0.00003 0.00022 -0.00071
Eu27 0.00124 -0.00055 0.00078
Eu28 -0.00079 -0.00002 0.00076
Eu29 -0.00069 -0.00111 -0.00075
Eu30 -0.00175 -0.00003 0.00059
Yb1 -0.00011 -0.00019 0.00007
Yb2 -0.00135 -0.00247 -0.00124
Yb3 0.00399 0.00239 -0.00237
Yb4 -0.00030 -0.00008 -0.00049
Yb5 -0.00085 0.00000 -0.00097
Yb6 -0.00038 0.00066 0.00035
Yb7 0.00040 -0.00043 -0.00044
Yb8 0.00006 0.00047 -0.00046
Yb9 0.00036 -0.00006 0.00004
Yb10 -0.00103 0.00005 0.00053
Yb11 -0.00050 0.00103 -0.00001
Yb12 -0.00005 0.00007 -0.00164
Yb13 -0.00049 -0.00058 0.00056
Yb14 -0.00181 0.00009 0.00043
Yb15 0.00161 -0.00036 0.00123
Yb16 0.00092 0.00000 -0.00037
Sm1 -0.00345 -0.00076 -0.01063
Sm2 -0.00106 -0.00071 0.00084
Sm3 -0.00101 -0.00036 0.00070
Sm4 -0.00070 -0.00015 -0.00172
Sm5 0.00111 -0.00540 0.00020
Sm6 0.00151 -0.00103 0.00166
Sm7 -0.00033 -0.00142 0.00015
Sm8 0.00083 0.00162 -0.00005

Eu4 moved by 0.01500 0.00002 0.00007
Eu1 -0.00032 0.00102 0.00041
Eu2 0.00770 -0.00438 -0.00013
Eu3 0.00179 0.00123 0.00018
Eu4 -0.02968 -0.00202 0.00053
Eu5 0.00036 0.00011 -0.00049
Eu6 0.00096 -0.00028 0.00027
Eu7 -0.00085 -0.00018 0.00066
Eu8 0.00013 0.00042 0.00012
Eu9 0.00551 0.00296 -0.00489
Eu10 -0.00017 -0.00040 -0.00048
Eu11 -0.00027 0.00056 -0.00011
Eu12 0.00177 0.00041 0.00148
Eu13 0.00013 0.00049 -0.00007
Eu14 -0.00037 0.00034 0.00075
Eu15 -0.00044 -0.00063 -0.00055
Eu16 -0.00266 0.00094 0.00026
Eu17 0.00073 -0.00021 0.00005
Eu18 0.00016 0.00018 -0.00064
Eu19 -0.00154 0.00135 -0.00064
Eu20 0.00081 0.00052 0.00004
Eu21 0.00214 0.00062 -0.00148
Eu22 -0.00001 0.00085 -0.00102
Eu23 0.00108 -0.00044 -0.00072
Eu24 0.00050 0.00120 -0.00014
Eu25 0.00202 0.00084 0.00249
Eu26 0.00008 0.00031 -0.00071
Eu27 0.00104 -0.00039 0.00098
Eu28 -0.00042 0.00047 0.00038
Eu29 -0.00092 -0.00092 -0.00059
Eu30 -0.00170 0.00031 0.00392
Yb1 0.00041 0.00102 0.00016
Yb2 0.00600 0.00152 -0.00549
Yb3 -0.00013 -0.00074 0.00141
Yb4 -0.00042 0.00008 0.00005
Yb5 -0.00076 0.00022 -0.00137
Yb6 -0.00055 0.00092 0.00087
Yb7 0.00012 -0.00044 -0.00039
Yb8 0.00042 0.00061 -0.00044
Yb9 0.00056 -0.00001 0.00003
Yb10 -0.00143 0.00005 0.00036
Yb11 -0.00006 0.00058 -0.00010
Yb12 -0.00100 0.00076 0.00000
Yb13 -0.00055 -0.00046 0.00051
Yb14 0.00665 -0.00425 0.00139
Yb15 0.00211 -0.00033 0.00085
Yb16 0.00059 -0.00031 -0.00013
Sm1 0.00006 -0.00017 -0.00162
Sm2 -0.00094 -0.00001 0.00046
Sm3 0.00061 -0.00178 0.00063
Sm4 -0.00078 0.00046 -0.00044
Sm5 0.00021 -0.00032 0.00082
Sm6 0.00125 -0.00084 0.00064
Sm7 -0.00071 -0.00156 0.00017
Sm8 0.00082 -0.00039 0.00186

Eu4 moved by -0.01500 -0.00002 -0.00007
Eu1 0.00067 0.00208 0.00010
Eu2 -0.00701 0.00273 -0.00216
Eu3 0.00073 0.00038 0.00070
Eu4 0.03086 0.00108 0.00089
Eu5 -0.00084 0.00002 -0.00112
Eu6 0.00168 -0.00124 0.00039
Eu7 -0.00065 0.00020 0.00074
Eu8 0.00092 0.00122 -0.00026
Eu9 -0.00488 -0.00270 0.00309
Eu10 0.00033 0.00018 -0.00093
Eu11 -0.00003 0.00094 -0.00042
Eu12 0.00022 0.00023 0.00150
Eu13 0.00090 -0.00005 -0.00005
Eu14 -0.00044 -0.00019 0.00040
Eu15 -0.00036 -0.00022 -0.00013
Eu16 -0.00152 -0.00269 -0.00022
Eu17 0.00040 0.00004 -0.00104
Eu18 0.00077 -0.00032 -0.00042
Eu19 -0.00146 0.00172 0.00008
Eu20 0.00033 0.00038 0.00027
Eu21 -0.00035 0.00058 -0.00050
Eu22 0.00010 0.00066 -0.00054
Eu23 0.00064 0.00024 -0.00057
Eu24 0.00049 0.00065 -0.00033
Eu25 0.00024 -0.00016 -0.00384
Eu26 -0.00025 -0.00029 -0.00092
Eu27 0.00080 -0.00026 0.00057
Eu28 0.00057 -0.00007 0.00094
Eu29 -0.00076 -0.00116 -0.00089
Eu30 -0.00322 -0.00057 -0.00347
Yb1 0.00001 -0.00176 -0.00018
Yb2 -0.00664 -0.00568 0.00503
Yb3 -0.00105 0.00035 0.00134
Yb4 -0.00002 0.00049 -0.00006
Yb5 -0.00049 0.00002 -0.00104
Yb6 -0.00084 0.00074 0.00066
Yb7 0.00053 -0.00027 -0.00034
Yb8 0.00023 0.00059 -0.00031
Yb9 0.00039 0.00008 0.00008
Yb10 -0.00058 -0.00012 0.00118
Yb11 -0.00087 0.00082 0.00006
Yb12 -0.00080 0.00070 -0.00033
Yb13 -0.00055 -0.00057 0.00047
Yb14 -0.01099 0.00433 -0.00039
Yb15 0.00000 -0.00035 0.00079
Yb16 0.00054 -0.00027 -0.00024
Sm1 -0.00062 0.00033 -0.00108
Sm2 -0.00063 -0.00136 0.00112
Sm3 -0.00235 0.00032 0.00099
Sm4 0.00025 0.00038 0.00023
Sm5 0.00364 0.00104 -0.00018
Sm6 0.00170 -0.00145 0.00014
Sm7 -0.00061 -0.00083 -0.00055
Sm8 0.00087 -0.00105 0.00084

Eu4 moved by 0.00424 0.01439 -0.00001
Eu1 -0.00089 0.00014 0.00056
Eu2 -0.00141 0.00006 -0.00112
Eu3 0.00178 0.00107 0.00032
Eu4 -0.00944 -0.03102 -0.00076
Eu5 0.00003 0.00176 -0.00123
Eu6 0.00149 -0.00163 0.00009
Eu7 -0.00080 -0.00025 0.00034
Eu8 0.00009 0.00085 0.00024
Eu9 0.00486 0.00216 -0.00384
Eu10 -0.00046 -0.00141 -0.00055
Eu11 -0.00046 0.00047 0.00000
Eu12 0.00116 0.00078 0.00170
Eu13 0.00052 0.00045 -0.00030
Eu14 -0.00034 0.00017 0.00063
Eu15 -0.00054 -0.00117 -0.00083
Eu16 -0.00092 0.01035 0.00211
Eu17 0.00054 -0.00005 -0.00032
Eu18 0.00065 0.00073 -0.00057
Eu19 -0.00149 0.00129 -0.00049
Eu20 0.00064 0.00033 0.00026
Eu21 0.00098 0.00172 -0.00047
Eu22 0.00003 0.00088 -0.00094
Eu23 0.00072 -0.00020 -0.00061
Eu24 0.00070 0.00117 -0.00021
Eu25 0.00163 0.00022 0.00160
Eu26 0.00025 0.00010 -0.00071
Eu27 0.00105 -0.00009 0.00105
Eu28 0.00023 -0.00082 0.00041
Eu29 -0.00082 -0.00107 -0.00060
Eu30 -0.00149 -0.00020 0.00236
Yb1 0.00174 0.01159 0.00284
Yb2 0.00477 0.00081 -0.00445
Yb3 -0.00079 0.00036 0.00118
Yb4 -0.00045 0.00044 0.00010
Yb5 -0.00067 0.00012 -0.00107
Yb6 -0.00046 0.00084 0.00081
Yb7 0.00011 -0.00082 -0.00061
Yb8 0.00032 0.00098 -0.00017
Yb9 0.00045 0.00005 -0.00005
Yb10 -0.00104 -0.00016 0.00091
Yb11 -0.00057 0.00077 0.00003
Yb12 -0.00069 0.00128 -0.00006
Yb13 -0.00051 -0.00050 0.00057
Yb14 -0.00385 0.00085 0.00024
Yb15 0.00144 0.00035 0.00063
Yb16 0.00056 -0.00042 -0.00035
Sm1 -0.00063 0.00001 -0.00135
Sm2 -0.00066 -0.00020 0.00004
Sm3 -0.00033 -0.00078 0.00097
Sm4 -0.00041 0.00054 -0.00009
Sm5 0.00169 -0.00014 0.00009
Sm6 0.00164 -0.00095 0.00040
Sm7 -0.00108 -0.00105 -0.00018
Sm8 0.00107 -0.00081 0.00152

Eu4 moved by -0.00424 -0.01439 0.00001
Eu1 0.00122 0.00299 -0.00005
Eu2 0.00193 -0.00163 -0.00118
Eu3 0.00074 0.00053 0.00058
Eu4 0.01052 0.03023 0.00217
Eu5 -0.00048 -0.00164 -0.00034
Eu6 0.00114 0.00008 0.00057
Eu7 -0.00069 0.00028 0.00106
Eu8 0.00096 0.00078 -0.00038
Eu9 -0.00424 -0.00193 0.00209
Eu10 0.00062 0.00118 -0.00090
Eu11 0.00014 0.00105 -0.00051
Eu12 0.00082 -0.00012 0.00127
Eu13 0.00050 0.00000 0.00018
Eu14 -0.00048 0.00000 0.00052
Eu15 -0.00027 0.00028 0.00016
Eu16 -0.00323 -0.01188 -0.00201
Eu17 0.00060 -0.00009 -0.00067
Eu18 0.00029 -0.00091 -0.00050
Eu19 -0.00151 0.00178 -0.00007
Eu20 0.00052 0.00058 0.00005
Eu21 0.00083 -0.00052 -0.00151
Eu22 0.00007 0.00062 -0.00063
Eu23 0.00099 0.00000 -0.00067
Eu24 0.00028 0.00071 -0.00025
Eu25 0.00063 0.00044 -0.00293
Eu26 -0.00042 -0.00009 -0.00092
Eu27 0.00080 -0.00054 0.00051
Eu28 -0.00007 0.00124 0.00093
Eu29 -0.00086 -0.00101 -0.00090
Eu30 -0.00343 -0.00003 -0.00195
Yb1 -0.00137 -0.01265 -0.00298
Yb2 -0.00536 -0.00491 0.00392
Yb3 -0.00036 -0.00073 0.00156
Yb4 0.00000 0.00014 -0.00010
Yb5 -0.00059 0.00012 -0.00134
Yb6 -0.00093 0.00082 0.00072
Yb7 0.00053 0.00010 -0.00010
Yb8 0.00033 0.00023 -0.00058
Yb9 0.00050 0.00002 0.00015
Yb10 -0.00096 0.00009 0.00064
Yb11 -0.00037 0.00065 -0.00007
Yb12 -0.00111 0.00019 -0.00028
Yb13 -0.00059 -0.00053 0.00039
Yb14 -0.00024 -0.00091 0.00079
Yb15 0.00063 -0.00102 0.00104
Yb16 0.00057 -0.00015 -0.00001
Sm1 0.00008 0.00014 -0.00135
Sm2 -0.00093 -0.00119 0.00155
Sm3 -0.00144 -0.00067 0.00065
Sm4 -0.00011 0.00027 -0.00013
Sm5 0.00213 0.00085 0.00055
Sm6 0.00130 -0.00135 0.00037
Sm7 -0.00025 -0.00133 -0.00021
Sm8 0.00060 -0.00063 0.00117

Eu4 moved by 0.00122 0.00361 0.01451
Eu1 0.00025 0.00172 0.00064
Eu2 0.00087 -0.00116 -0.00117
Eu3 0.00119 0.00091 0.00061
Eu4 -0.00228 -0.00958 -0.02951
Eu5 -0.00048 -0.00010 -0.00035
Eu6 0.00125 -0.00105 0.00049
Eu7 -0.00078 -0.00055 0.00081
Eu8 0.00036 0.00076 -0.00108
Eu9 -0.00280 -0.00110 0.00130
Eu10 0.00021 -0.00046 -0.00055
Eu11 -0.00010 0.00096 -0.00143
Eu12 0.00097 0.00050 0.00182
Eu13 0.00041 0.00020 0.00008
Eu14 -0.00042 0.00026 0.00117
Eu15 -0.00085 -0.00057 -0.00109
Eu16 -0.00110 0.00405 0.00037
Eu17 0.00100 -0.00025 -0.00063
Eu18 0.00044 -0.00001 -0.00057
Eu19 -0.00173 0.00134 -0.00010
Eu20 0.00029 0.00022 0.00041
Eu21 0.00049 0.00130 0.00012
Eu22 -0.00006 0.00107 -0.00044
Eu23 0.00119 -0.00026 -0.00084
Eu24 0.00034 0.00101 -0.00019
Eu25 0.00529 0.00165 0.00988
Eu26 0.00017 -0.00013 -0.00069
Eu27 0.00115 -0.00021 0.00069
Eu28 0.00008 0.00031 0.00081
Eu29 -0.00100 -0.00121 -0.00074
Eu30 0.00038 0.00104 0.01020
Yb1 0.00094 0.00573 0.00148
Yb2 -0.00370 -0.00407 0.00241
Yb3 -0.00057 -0.00007 0.00233
Yb4 -0.00022 0.00045 0.00004
Yb5 -0.00070 0.00035 -0.00112
Yb6 -0.00073 0.00086 0.00090
Yb7 0.00018 -0.00070 -0.00061
Yb8 0.00030 0.00071 -0.00033
Yb9 0.00035 -0.00011 0.00004
Yb10 -0.00147 0.00002 0.00057
Yb11 -0.00078 0.00094 -0.00018
Yb12 -0.00087 0.00076 -0.00026
Yb13 -0.00047 -0.00067 0.00063
Yb14 -0.00115 -0.00030 0.00084
Yb15 0.00119 -0.00019 0.00138
Yb16 0.00059 -0.00058 0.00001
Sm1 -0.00026 0.00004 -0.00156
Sm2 -0.00077 -0.00040 0.00058
Sm3 -0.00050 -0.00120 0.00167
Sm4 -0.00069 0.00070 -0.00044
Sm5 0.00255 0.00002 0.00022
Sm6 0.00172 -0.00112 0.00038
Sm7 -0.00062 -0.00116 -0.00017
Sm8 0.00095 -0.00077 0.00124

Eu4 moved by -0.00122 -0.00361 -0.01451
Eu1 0.00009 0.00141 -0.00011
Eu2 -0.00034 -0.00040 -0.00109
Eu3 0.00131 0.00069 0.00029
Eu4 0.00342 0.00876 0.03088
Eu5 0.00002 0.00026 -0.00126
Eu6 0.00139 -0.00055 0.00019
Eu7 -0.00070 0.00058 0.00058
Eu8 0.00070 0.00087 0.00095
Eu9 0.00340 0.00134 -0.00305
Eu10 -0.00005 0.00025 -0.00091
Eu11 -0.00020 0.00053 0.00090
Eu12 0.00101 0.00015 0.00123
Eu13 0.00064 0.00025 -0.00020
Eu14 -0.00040 -0.00010 -0.00005
Eu15 0.00003 -0.00034 0.00043
Eu16 -0.00315 -0.00580 -0.00034
Eu17 0.00013 0.00010 -0.00036
Eu18 0.00050 -0.00012 -0.00052
Eu19 -0.00129 0.00171 -0.00045
Eu20 0.00083 0.00069 -0.00010
Eu21 0.00128 -0.00002 -0.00211
Eu22 0.00018 0.00042 -0.00113
Eu23 0.00053 0.00006 -0.00043
Eu24 0.00063 0.00087 -0.00028
Eu25 -0.00313 -0.00105 -0.01142
Eu26 -0.00033 0.00014 -0.00093
Eu27 0.00066 -0.00042 0.00085
Eu28 0.00009 0.00011 0.00051
Eu29 -0.00070 -0.00087 -0.00076
Eu30 -0.00517 -0.00127 -0.00955
Yb1 -0.00055 -0.00654 -0.00152
Yb2 0.00316 -0.00004 -0.00300
Yb3 -0.00056 -0.00031 0.00040
Yb4 -0.00023 0.00012 -0.00005
Yb5 -0.00055 -0.00011 -0.00126
Yb6 -0.00065 0.00078 0.00062
Yb7 0.00044 -0.00001 -0.00010
Yb8 0.00033 0.00050 -0.00042
Yb9 0.00061 0.00018 0.00008
Yb10 -0.00051 -0.00010 0.00096
Yb11 -0.00016 0.00048 0.00015
Yb12 -0.00093 0.00070 -0.00007
Yb13 -0.00063 -0.00036 0.00033
Yb14 -0.00290 0.00023 0.00021
Yb15 0.00092 -0.00053 0.00024
Yb16 0.00054 0.00001 -0.00038
Sm1 -0.00028 0.00012 -0.00112
Sm2 -0.00081 -0.00098 0.00103
Sm3 -0.00127 -0.00026 -0.00008
Sm4 0.00016 0.00010 0.00022
Sm5 0.00130 0.00071 0.00043
Sm6 0.00118 -0.00115 0.00039
Sm7 -0.00068 -0.00120 -0.00022
Sm8 0.00071 -0.00067 0.00143

Eu5 moved by 0.01500 0.00002 0.00007
Eu1 0.00172 0.00209 0.00050
Eu2 0.00456 0.00190 -0.00515
Eu3 0.00124 0.00058 0.00033
Eu4 0.00116 -0.00038 0.00043
Eu5 -0.02836 -0.00051 -0.00017
Eu6 0.00153 -0.00086 -0.00026
Eu7 -0.00051 -0.00002 0.00060
Eu8 0.00043 0.00109 0.00008
Eu9 -0.00002 0.00038 -0.00093
Eu10 0.00017 -0.00050 -0.00098
Eu11 0.00073 0.00037 -0.00050
Eu12 0.00096 0.00027 0.00133
Eu13 0.00028 0.00002 -0.00017
Eu14 -0.00052 -0.00017 0.00024
Eu15 -0.00026 -0.00089 -0.00013
Eu16 -0.00221 -0.00068 -0.00020
Eu17 0.00825 -0.00440 0.00120
Eu18 0.00065 0.00091 -0.00037
Eu19 -0.00148 0.00145 -0.00025
Eu20 0.00102 0.00020 -0.00019
Eu21 0.00028 0.00122 -0.00094
Eu22 -0.00010 0.00053 -0.00085
Eu23 0.00044 -0.00010 -0.00023
Eu24 0.00532 0.00370 -0.00416
Eu25 0.00103 0.00026 -0.00022
Eu26 -0.00009 -0.00005 -0.00062
Eu27 0.00085 -0.00042 0.00093
Eu28 0.00072 -0.00006 -0.00002
Eu29 -0.00076 -0.00074 -0.00034
Eu30 -0.00273 0.00125 0.00055
Yb1 0.00136 -0.00024 0.00260
Yb2 0.00633 -0.00550 0.00113
Yb3 -0.00104 -0.00001 0.00070
Yb4 -0.00033 0.00058 -0.00017
Yb5 -0.00080 0.00019 -0.00153
Yb6 -0.00047 0.00074 0.00033
Yb7 0.00016 -0.00041 -0.00031
Yb8 0.00022 0.00070 -0.00043
Yb9 0.00112 0.00017 -0.00008
Yb10 -0.00101 0.00004 0.00064
Yb11 -0.00051 0.00080 0.00011
Yb12 -0.00083 0.00085 0.00031
Yb13 -0.00048 -0.00039 0.00100
Yb14 -0.00184 -0.00017 0.00074
Yb15 0.00084 -0.00042 0.00103
Yb16 0.00191 0.00020 0.00289
Sm1 -0.00030 -0.00008 -0.00122
Sm2 -0.00075 -0.00110 0.00070
Sm3 -0.00106 -0.00094 0.00071
Sm4 -0.00011 0.00031 0.00022
Sm5 0.00166 0.00071 -0.00038
Sm6 0.00150 -0.00080 0.00019
Sm7 -0.00066 -0.00112 -0.00019
Sm8 0.00079 -0.00064 0.00159

Eu5 moved by -0.01500 -0.00002 -0.00007
Eu1 -0.00141 0.00098 -0.00002
Eu2 -0.00396 -0.00342 0.00277
Eu3 0.00124 0.00104 0.00054
Eu4 -0.00003 -0.00055 0.00108
Eu5 0.02781 0.00059 -0.00144
Eu6 0.00109 -0.00063 0.00094
Eu7 -0.00099 0.00002 0.00080
Eu8 0.00062 0.00052 -0.00024
Eu9 0.00060 -0.00015 -0.00080
Eu10 -0.00001 0.00029 -0.00040
Eu11 -0.00101 0.00114 -0.00002
Eu12 0.00101 0.00038 0.00158
Eu13 0.00076 0.00041 0.00008
Eu14 -0.00031 0.00034 0.00090
Eu15 -0.00052 0.00007 -0.00056
Eu16 -0.00186 -0.00106 0.00029
Eu17 -0.00697 0.00414 -0.00217
Eu18 0.00032 -0.00103 -0.00064
Eu19 -0.00153 0.00163 -0.00030
Eu20 0.00013 0.00070 0.00049
Eu21 0.00150 -0.00001 -0.00103
Eu22 0.00021 0.00098 -0.00068
Eu23 0.00129 -0.00009 -0.00106
Eu24 -0.00439 -0.00190 0.00374
Eu25 0.00120 0.00039 -0.00116
Eu26 -0.00010 0.00007 -0.00101
Eu27 0.00098 -0.00024 0.00062
Eu28 -0.00057 0.00049 0.00133
Eu29 -0.00092 -0.00135 -0.00115
Eu30 -0.00218 -0.00152 -0.00014
Yb1 -0.00095 -0.00051 -0.00262
Yb2 -0.00704 0.00152 -0.00176
Yb3 -0.00005 -0.00035 0.00208
Yb4 -0.00011 -0.00002 0.00017
Yb5 -0.00046 0.00008 -0.00087
Yb6 -0.00093 0.00093 0.00119
Yb7 0.00048 -0.00029 -0.00040
Yb8 0.00045 0.00051 -0.00033
Yb9 -0.00017 -0.00010 0.00018
Yb10 -0.00100 -0.00013 0.00089
Yb11 -0.00041 0.00062 -0.00014
Yb12 -0.00095 0.00060 -0.00064
Yb13 -0.00062 -0.00064 -0.00004
Yb14 -0.00223 0.00012 0.00028
Yb15 0.00124 -0.00026 0.00063
Yb16 -0.00080 -0.00079 -0.00324
Sm1 -0.00026 0.00025 -0.00149
Sm2 -0.00084 -0.00025 0.00087
Sm3 -0.00078 -0.00055 0.00088
Sm4 -0.00039 0.00057 -0.00041
Sm5 0.00217 -0.00002 0.00105
Sm6 0.00144 -0.00150 0.00056
Sm7 -0.00066 -0.00127 -0.00018
Sm8 0.00085 -0.00082 0.00108

Eu5 moved by 0.00424 0.01439 -0.00001
Eu1 0.00090 0.00308 0.00057
Eu2 0.00418 0.00084 -0.00468
Eu3 0.00146 0.00030 0.00067
Eu4 0.00077 0.00128 0.00000
Eu5 -0.00867 -0.02739 0.00003
Eu6 0.00097 -0.00084 0.00029
Eu7 -0.00087 0.00002 0.00047
Eu8 0.00067 0.00089 -0.00017
Eu9 0.00058 0.00020 -0.00091
Eu10 0.00008 -0.00100 -0.00093
Eu11 -0.00006 0.00122 0.00020
Eu12 0.00086 0.00031 0.00145
Eu13 0.00019 0.00045 0.00003
Eu14 -0.00064 -0.00050 0.00044
Eu15 -0.00016 -0.00126 -0.00004
Eu16 -0.00185 -0.00017 0.00000
Eu17 -0.00094 0.00045 -0.00065
Eu18 0.00142 0.00886 0.00121
Eu19 -0.00147 0.00137 -0.00039
Eu20 0.00066 0.00068 0.00008
Eu21 0.00091 -0.00027 -0.00120
Eu22 -0.00019 0.00104 -0.00056
Eu23 0.00083 -0.00051 -0.00062
Eu24 0.00490 0.00288 -0.00369
Eu25 0.00109 0.00026 -0.00109
Eu26 -0.00019 -0.00007 -0.00092
Eu27 0.00088 -0.00037 0.00039
Eu28 0.00001 0.00082 0.00105
Eu29 -0.00085 -0.00095 -0.00029
Eu30 -0.00132 0.01052 0.00190
Yb1 0.00082 -0.00017 0.00196
Yb2 -0.00167 -0.00097 -0.00055
Yb3 -0.00096 -0.00022 0.00089
Yb4 -0.00005 0.00056 -0.00028
Yb5 -0.00058 0.00013 -0.00107
Yb6 -0.00084 0.00069 0.00061
Yb7 0.00025 -0.00050 -0.00012
Yb8 0.00016 0.00066 -0.00035
Yb9 0.00033 0.00091 -0.00054
Yb10 -0.00110 0.00001 0.00084
Yb11 -0.00041 0.00050 0.00007
Yb12 -0.00099 0.00088 0.00005
Yb13 -0.00032 -0.00049 0.00070
Yb14 -0.00191 -0.00009 0.00043
Yb15 0.00090 -0.00033 0.00105
Yb16 0.00136 0.00013 0.00190
Sm1 -0.00031 -0.00024 -0.00122
Sm2 -0.00029 -0.00080 0.00126
Sm3 -0.00156 -0.00161 0.00068
Sm4 -0.00049 0.00115 -0.00019
Sm5 0.00205 0.00014 -0.00009
Sm6 0.00135 -0.00102 0.00022
Sm7 -0.00051 -0.00102 -0.00037
Sm8 0.00061 -0.00048 0.00156

Eu5 moved by -0.00424 -0.01439 0.00001
Eu1 -0.00063 0.00002 -0.00008
Eu2 -0.00363 -0.00240 0.00235
Eu3 0.00104 0.00130 0.00020
Eu4 0.00034 -0.00213 0.00143
Eu5 0.00817 0.02756 -0.00163
Eu6 0.00165 -0.00066 0.00037
Eu7 -0.00063 -0.00001 0.00092
Eu8 0.00039 0.00074 0.00002
Eu9 -0.00001 0.00003 -0.00082
Eu10 0.00008 0.00079 -0.00047
Eu11 -0.00023 0.00026 -0.00075
Eu12 0.00112 0.00033 0.00149
Eu13 0.00086 -0.00001 -0.00014
Eu14 -0.00019 0.00065 0.00068
Eu15 -0.00061 0.00042 -0.00064
Eu16 -0.00227 -0.00158 0.00007
Eu17 0.00202 -0.00060 -0.00036
Eu18 -0.00046 -0.00926 -0.00229
Eu19 -0.00154 0.00171 -0.00018
Eu20 0.00049 0.00023 0.00022
Eu21 0.00087 0.00146 -0.00076
Eu22 0.00029 0.00046 -0.00099
Eu23 0.00090 0.00030 -0.00067
Eu24 -0.00394 -0.00103 0.00325
Eu25 0.00114 0.00039 -0.00028
Eu26 0.00001 0.00008 -0.00071
Eu27 0.00095 -0.00030 0.00115
Eu28 0.00013 -0.00037 0.00028
Eu29 -0.00084 -0.00115 -0.00119
Eu30 -0.00355 -0.01052 -0.00141
Yb1 -0.00039 -0.00059 -0.00197
Yb2 0.00117 -0.00313 -0.00003
Yb3 -0.00015 -0.00013 0.00187
Yb4 -0.00039 0.00000 0.00027
Yb5 -0.00067 0.00013 -0.00133
Yb6 -0.00056 0.00098 0.00092
Yb7 0.00039 -0.00021 -0.00059
Yb8 0.00049 0.00055 -0.00041
Yb9 0.00063 -0.00088 0.00068
Yb10 -0.00091 -0.00009 0.00071
Yb11 -0.00053 0.00092 -0.00011
Yb12 -0.00080 0.00058 -0.00037
Yb13 -0.00077 -0.00054 0.00026
Yb14 -0.00218 0.00004 0.00059
Yb15 0.00117 -0.00033 0.00061
Yb16 -0.00026 -0.00070 -0.00227
Sm1 -0.00025 0.00041 -0.00147
Sm2 -0.00128 -0.00058 0.00033
Sm3 -0.00029 0.00011 0.00091
Sm4 0.00001 -0.00026 0.00000
Sm5 0.00178 0.00057 0.00075
Sm6 0.00160 -0.00126 0.00053
Sm7 -0.00082 -0.00138 0.00000
Sm8 0.00105 -0.00096 0.00113

Eu5 moved by 0.00122 0.00361 0.01451
Eu1 0.00052 0.00192 0.00070
Eu2 -0.00281 -0.00256 0.00142
Eu3 0.00171 0.00071 0.00027
Eu4 0.00092 -0.00058 0.00113
Eu5 -0.00193 -0.00623 -0.02699
Eu6 0.00078 -0.00070 -0.00011
Eu7 -0.00075 0.00004 0.00045
Eu8 0.00041 0.00051 0.00009
Eu9 0.00015 0.00005 -0.00053
Eu10 -0.00005 -0.00058 -0.00137
Eu11 -0.00017 0.00093 0.00138
Eu12 0.00066 0.00043 0.00130
Eu13 0.00069 0.00042 -0.00130
Eu14 -0.00064 -0.00040 -0.00010
Eu15 -0.00008 -0.00114 -0.00019
Eu16 -0.00179 -0.00071 -0.00011
Eu17 0.00126 -0.00074 -0.00024
Eu18 0.00085 0.00399 -0.00006
Eu19 -0.00147 0.00139 -0.00031
Eu20 0.00038 0.00052 0.00001
Eu21 0.00072 0.00062 -0.00092
Eu22 0.00012 0.00076 -0.00092
Eu23 0.00096 0.00001 -0.00061
Eu24 -0.00236 -0.00081 0.00241
Eu25 0.00121 0.00036 -0.00044
Eu26 0.00015 0.00006 -0.00074
Eu27 0.00076 -0.00048 0.00094
Eu28 -0.00024 0.00044 0.00179
Eu29 -0.00082 -0.00094 -0.00047
Eu30 -0.00158 0.00447 0.00030
Yb1 0.00277 0.00015 0.00894
Yb2 0.00058 -0.00221 0.00018
Yb3 -0.00125 -0.00011 0.00073
Yb4 -0.00045 0.00033 -0.00004
Yb5 -0.00077 0.00019 -0.00141
Yb6 -0.00074 0.00072 0.00070
Yb7 0.00013 -0.00035 -0.00018
Yb8 0.00019 0.00083 -0.00011
Yb9 0.00058 0.00032 0.00077
Yb10 -0.00115 0.00011 0.00057
Yb11 -0.00031 0.00060 -0.00002
Yb12 -0.00063 0.00086 0.00017
Yb13 -0.00021 -0.00034 0.00074
Yb14 -0.00151 -0.00011 0.00053
Yb15 0.00125 -0.00026 -0.00029
Yb16 0.00387 0.00098 0.00963
Sm1 -0.00064 -0.00020 -0.00085
Sm2 -0.00054 -0.00087 0.00121
Sm3 -0.00132 -0.00062 0.00069
Sm4 -0.00084 0.00030 0.00066
Sm5 0.00188 0.00043 -0.00026
Sm6 0.00117 -0.00087 0.00017
Sm7 -0.00044 -0.00120 -0.00037
Sm8 0.00077 -0.00048 0.00118

Eu5 moved by -0.00122 -0.00361 -0.01451
Eu1 -0.00016 0.00120 -0.00017
Eu2 0.00331 0.00098 -0.00373
Eu3 0.00078 0.00089 0.00060
Eu4 0.00019 -0.00034 0.00039
Eu5 0.00140 0.00634 0.02531
Eu6 0.00183 -0.00079 0.00080
Eu7 -0.00075 -0.00002 0.00095
Eu8 0.00064 0.00111 -0.00023
Eu9 0.00043 0.00018 -0.00120
Eu10 0.00022 0.00036 -0.00002
Eu11 -0.00015 0.00060 -0.00187
Eu12 0.00131 0.00021 0.00162
Eu13 0.00034 0.00002 0.00117
Eu14 -0.00019 0.00056 0.00122
Eu15 -0.00072 0.00031 -0.00048
Eu16 -0.00232 -0.00103 0.00019
Eu17 -0.00016 0.00059 -0.00075
Eu18 0.00009 -0.00415 -0.00100
Eu19 -0.00154 0.00168 -0.00024
Eu20 0.00079 0.00039 0.00028
Eu21 0.00105 0.00059 -0.00102
Eu22 -0.00002 0.00075 -0.00064
Eu23 0.00077 -0.00022 -0.00069
Eu24 0.00335 0.00265 -0.00289
Eu25 0.00101 0.00029 -0.00094
Eu26 -0.00031 -0.00005 -0.00089
Eu27 0.00109 -0.00018 0.00061
Eu28 0.00041 -0.00004 -0.00048
Eu29 -0.00086 -0.00114 -0.00101
Eu30 -0.00329 -0.00468 0.00014
Yb1 -0.00244 -0.00092 -0.00921
Yb2 -0.00107 -0.00189 -0.00078
Yb3 0.00016 -0.00023 0.00204
Yb4 0.00001 0.00023 0.00004
Yb5 -0.00048 0.00007 -0.00099
Yb6 -0.00066 0.00094 0.00082
Yb7 0.00051 -0.00035 -0.00053
Yb8 0.00047 0.00037 -0.00065
Yb9 0.00037 -0.00027 -0.00066
Yb10 -0.00086 -0.00019 0.00098
Yb11 -0.00062 0.00081 -0.00003
Yb12 -0.00116 0.00060 -0.00049
Yb13 -0.00089 -0.00069 0.00023
Yb14 -0.00259 0.00007 0.00049
Yb15 0.00083 -0.00041 0.00197
Yb16 -0.00264 -0.00150 -0.00972
Sm1 0.00009 0.00036 -0.00185
Sm2 -0.00105 -0.00050 0.00037
Sm3 -0.00053 -0.00088 0.00090
Sm4 0.00030 0.00056 -0.00085
Sm5 0.00195 0.00028 0.00091
Sm6 0.00178 -0.00142 0.00056
Sm7 -0.00089 -0.00120 0.00000
Sm8 0.00089 -0.00097 0.00150

Eu6 moved by 0.01500 0.00002 0.00007
Eu1 0.00136 0.00178 0.00030
Eu2 0.00000 -0.00085 -0.00151
Eu3 0.00139 0.00181 0.00049
Eu4 0.00020 -0.00014 0.00061
Eu5 -0.00002 -0.00038 -0.00124
Eu6 -0.02766 -0.00210 0.00011
Eu7 -0.00116 -0.00017 0.00064
Eu8 0.00088 0.00119 0.00039
Eu9 0.00071 -0.00022 -0.00131
Eu10 -0.00033 -0.00028 -0.00076
Eu11 -0.00020 0.00073 -0.00055
Eu12 0.00265 -0.00035 0.00048
Eu13 0.00086 0.00012 -0.00043
Eu14 -0.00031 0.00002 0.00067
Eu15 -0.00148 0.00002 -0.00067
Eu16 0.00316 -0.00442 0.00108
Eu17 0.00132 -0.00020 -0.00052
Eu18 -0.00039 -0.00014 -0.00020
Eu19 -0.00142 0.00152 -0.00043
Eu20 0.00038 0.00072 0.00021
Eu21 0.00186 0.00067 -0.00094
Eu22 -0.00013 0.00101 -0.00063
Eu23 0.00102 -0.00034 -0.00105
Eu24 0.00014 0.00108 0.00025
Eu25 0.00096 -0.00017 -0.00047
Eu26 -0.00018 -0.00018 -0.00055
Eu27 0.00126 -0.00025 0.00141
Eu28 0.00762 -0.00412 0.00217
Eu29 -0.00095 -0.00134 -0.00037
Eu30 -0.00283 -0.00020 0.00050
Yb1 0.00049 -0.00020 -0.00020
Yb2 -0.00027 -0.00190 -0.00017
Yb3 -0.00072 -0.00051 0.00151
Yb4 0.00066 0.00063 0.00280
Yb5 -0.00068 -0.00006 -0.00171
Yb6 -0.00092 0.00086 0.00117
Yb7 0.00026 -0.00037 -0.00049
Yb8 0.00026 0.00083 -0.00050
Yb9 0.00065 0.00004 -0.00030
Yb10 -0.00091 -0.00010 0.00087
Yb11 0.00461 0.00380 -0.00465
Yb12 0.00374 0.00373 -0.00396
Yb13 -0.00049 -0.00058 0.00059
Yb14 -0.00225 0.00099 0.00047
Yb15 0.00111 -0.00012 0.00103
Yb16 0.00078 -0.00027 -0.00012
Sm1 0.00000 -0.00035 -0.00124
Sm2 0.00152 0.00032 0.00075
Sm3 -0.00061 -0.00030 0.00085
Sm4 -0.00043 0.00043 -0.00017
Sm5 0.00162 -0.00026 0.00047
Sm6 0.00168 -0.00115 0.00056
Sm7 0.00011 -0.00016 0.00322
Sm8 0.00111 -0.00016 0.00165

Eu6 moved by -0.01500 -0.00002 -0.00007
Eu1 -0.00096 0.00139 0.00022
Eu2 0.00054 -0.00073 -0.00080
Eu3 0.00112 -0.00023 0.00038
Eu4 0.00091 -0.00074 0.00082
Eu5 -0.00044 0.00046 -0.00033
Eu6 0.03037 0.00057 0.00058
Eu7 -0.00034 0.00017 0.00076
Eu8 0.00016 0.00044 -0.00051
Eu9 -0.00010 0.00044 -0.00043
Eu10 0.00050 0.00008 -0.00068
Eu11 -0.00009 0.00078 0.00003
Eu12 -0.00069 0.00105 0.00254
Eu13 0.00019 0.00033 0.00030
Eu14 -0.00050 0.00015 0.00048
Eu15 0.00066 -0.00087 0.00002
Eu16 -0.00725 0.00258 -0.00102
Eu17 -0.00017 0.00002 -0.00048
Eu18 0.00135 0.00002 -0.00088
Eu19 -0.00158 0.00154 -0.00011
Eu20 0.00076 0.00019 0.00010
Eu21 -0.00011 0.00062 -0.00107
Eu22 0.00023 0.00051 -0.00092
Eu23 0.00069 0.00014 -0.00024
Eu24 0.00084 0.00079 -0.00072
Eu25 0.00127 0.00080 -0.00089
Eu26 0.00002 0.00020 -0.00109
Eu27 0.00057 -0.00039 0.00014
Eu28 -0.00762 0.00462 -0.00085
Eu29 -0.00072 -0.00074 -0.00111
Eu30 -0.00208 -0.00006 -0.00007
Yb1 -0.00007 -0.00057 0.00015
Yb2 -0.00027 -0.00219 -0.00041
Yb3 -0.00037 0.00016 0.00127
Yb4 -0.00111 -0.00007 -0.00280
Yb5 -0.00058 0.00031 -0.00069
Yb6 -0.00048 0.00082 0.00037
Yb7 0.00038 -0.00033 -0.00024
Yb8 0.00040 0.00039 -0.00025
Yb9 0.00030 0.00003 0.00041
Yb10 -0.00109 0.00003 0.00068
Yb11 -0.00562 -0.00243 0.00472
Yb12 -0.00547 -0.00222 0.00355
Yb13 -0.00060 -0.00046 0.00037
Yb14 -0.00187 -0.00101 0.00057
Yb15 0.00097 -0.00054 0.00064
Yb16 0.00036 -0.00031 -0.00025
Sm1 -0.00054 0.00048 -0.00145
Sm2 -0.00319 -0.00183 0.00079
Sm3 -0.00119 -0.00119 0.00075
Sm4 -0.00008 0.00041 -0.00004
Sm5 0.00223 0.00100 0.00016
Sm6 0.00126 -0.00115 0.00022
Sm7 -0.00145 -0.00221 -0.00362
Sm8 0.00056 -0.00127 0.00104

Eu6 moved by 0.00424 0.01439 -0.00001
Eu1 0.00067 0.00199 0.00030
Eu2 0.00003 -0.00123 -0.00115
Eu3 0.00210 0.00902 0.00256
Eu4 0.00092 -0.00135 0.00068
Eu5 -0.00028 -0.00013 -0.00087
Eu6 -0.00807 -0.02799 -0.00064
Eu7 -0.00066 0.00001 0.00063
Eu8 0.00071 0.00096 -0.00037
Eu9 0.00004 0.00012 -0.00054
Eu10 0.00010 -0.00051 0.00012
Eu11 -0.00033 0.00072 -0.00020
Eu12 0.00059 0.00133 0.00196
Eu13 0.00041 0.00007 -0.00014
Eu14 -0.00032 0.00004 0.00051
Eu15 -0.00014 -0.00017 -0.00045
Eu16 -0.00255 -0.00019 0.00013
Eu17 0.00077 0.00105 -0.00017
Eu18 0.00019 -0.00044 -0.00009
Eu19 -0.00152 0.00150 -0.00016
Eu20 0.00093 0.00070 -0.00012
Eu21 0.00133 0.00143 -0.00047
Eu22 -0.00017 0.00056 -0.00103
Eu23 0.00057 -0.00081 -0.00088
Eu24 0.00041 0.00057 -0.00004
Eu25 0.00078 0.00037 -0.00056
Eu26 -0.00030 -0.00006 -0.00062
Eu27 0.00126 -0.00059 0.00127
Eu28 -0.00218 0.00085 -0.00013
Eu29 -0.00095 -0.00111 -0.00062
Eu30 -0.00225 -0.00013 0.00019
Yb1 0.00062 -0.00012 -0.00004
Yb2 -0.00014 -0.00115 -0.00027
Yb3 -0.00089 -0.00125 0.00168
Yb4 0.00067 0.00055 0.00179
Yb5 -0.00053 0.00040 -0.00110
Yb6 -0.00088 0.00068 0.00100
Yb7 0.00020 -0.00031 -0.00030
Yb8 0.00054 0.00054 -0.00049
Yb9 0.00035 -0.00010 -0.00001
Yb10 -0.00138 -0.00067 0.00026
Yb11 0.00371 0.00338 -0.00390
Yb12 0.00327 0.00353 -0.00360
Yb13 -0.00065 -0.00057 0.00045
Yb14 -0.00043 0.01021 0.00230
Yb15 0.00094 -0.00038 0.00082
Yb16 0.00064 -0.00022 -0.00026
Sm1 -0.00038 0.00037 -0.00240
Sm2 -0.00068 0.00157 0.00056
Sm3 -0.00047 -0.00058 0.00055
Sm4 -0.00055 0.00056 0.00030
Sm5 0.00099 -0.00150 0.00036
Sm6 0.00192 -0.00047 -0.00017
Sm7 -0.00013 -0.00129 0.00194
Sm8 0.00115 0.00019 0.00153

Eu6 moved by -0.00424 -0.01439 0.00001
Eu1 -0.00031 0.00112 0.00020
Eu2 0.00051 -0.00035 -0.00115
Eu3 0.00046 -0.00721 -0.00162
Eu4 0.00020 0.00050 0.00077
Eu5 -0.00020 0.00022 -0.00073
Eu6 0.01081 0.02656 0.00132
Eu7 -0.00085 0.00002 0.00077
Eu8 0.00032 0.00068 0.00024
Eu9 0.00057 0.00008 -0.00120
Eu10 0.00006 0.00031 -0.00156
Eu11 0.00002 0.00079 -0.00032
Eu12 0.00140 -0.00060 0.00110
Eu13 0.00062 0.00036 0.00001
Eu14 -0.00049 0.00012 0.00064
Eu15 -0.00069 -0.00068 -0.00021
Eu16 -0.00172 -0.00159 -0.00012
Eu17 0.00040 -0.00121 -0.00082
Eu18 0.00074 0.00031 -0.00100
Eu19 -0.00148 0.00157 -0.00038
Eu20 0.00022 0.00021 0.00044
Eu21 0.00046 -0.00019 -0.00147
Eu22 0.00026 0.00094 -0.00054
Eu23 0.00114 0.00059 -0.00041
Eu24 0.00058 0.00131 -0.00042
Eu25 0.00145 0.00026 -0.00079
Eu26 0.00014 0.00007 -0.00101
Eu27 0.00059 -0.00004 0.00029
Eu28 0.00234 -0.00046 0.00146
Eu29 -0.00073 -0.00098 -0.00087
Eu30 -0.00267 -0.00013 0.00024
Yb1 -0.00021 -0.00064 -0.00001
Yb2 -0.00039 -0.00293 -0.00032
Yb3 -0.00021 0.00091 0.00111
Yb4 -0.00111 0.00001 -0.00181
Yb5 -0.00073 -0.00015 -0.00130
Yb6 -0.00050 0.00100 0.00053
Yb7 0.00044 -0.00039 -0.00044
Yb8 0.00012 0.00067 -0.00027
Yb9 0.00060 0.00017 0.00012
Yb10 -0.00062 0.00060 0.00130
Yb11 -0.00469 -0.00198 0.00391
Yb12 -0.00497 -0.00205 0.00322
Yb13 -0.00045 -0.00047 0.00051
Yb14 -0.00373 -0.01055 -0.00133
Yb15 0.00113 -0.00028 0.00085
Yb16 0.00050 -0.00036 -0.00010
Sm1 -0.00021 -0.00020 -0.00037
Sm2 -0.00098 -0.00302 0.00102
Sm3 -0.00137 -0.00090 0.00105
Sm4 0.00002 0.00025 -0.00050
Sm5 0.00288 0.00225 0.00028
Sm6 0.00104 -0.00181 0.00094
Sm7 -0.00120 -0.00112 -0.00232
Sm8 0.00051 -0.00163 0.00117

Eu6 moved by 0.00122 0.00361 0.01451
Eu1 0.00070 0.00189 0.00129
Eu2 0.00020 -0.00077 -0.00102
Eu3 0.00149 0.00437 0.00102
Eu4 0.00059 -0.00088 0.00089
Eu5 -0.00081 0.00015 -0.00123
Eu6 -0.00147 -0.00862 -0.02838
Eu7 -0.00093 0.00005 0.00081
Eu8 0.00060 0.00072 -0.00020
Eu9 0.00022 0.00028 -0.00074
Eu10 0.00059 0.00021 -0.00051
Eu11 -0.00013 0.00057 -0.00049
Eu12 -0.00100 0.00158 0.00391
Eu13 0.00029 0.00007 -0.00001
Eu14 -0.00052 0.00010 0.00041
Eu15 -0.00091 -0.00019 -0.00073
Eu16 -0.00099 -0.00114 0.00038
Eu17 0.00099 0.00008 0.00023
Eu18 0.00091 -0.00019 -0.00077
Eu19 -0.00158 0.00145 -0.00026
Eu20 0.00042 0.00047 0.00005
Eu21 0.00060 0.00065 0.00004
Eu22 0.00029 0.00081 -0.00072
Eu23 0.00069 -0.00062 -0.00148
Eu24 0.00044 0.00086 -0.00025
Eu25 0.00117 0.00074 -0.00056
Eu26 0.00032 0.00023 -0.00167
Eu27 0.00142 -0.00038 0.00093
Eu28 0.00103 -0.00034 0.00016
Eu29 -0.00086 -0.00099 -0.00085
Eu30 -0.00178 -0.00039 0.00015
Yb1 0.00019 -0.00019 0.00011
Yb2 -0.00008 -0.00188 -0.00041
Yb3 -0.00047 -0.00035 0.00131
Yb4 0.00249 0.00145 0.00871
Yb5 -0.00081 0.00026 -0.00120
Yb6 -0.00061 0.00097 -0.00039
Yb7 0.00029 -0.00028 -0.00029
Yb8 0.00070 0.00052 -0.00062
Yb9 0.00003 -0.00007 0.00027
Yb10 -0.00141 -0.00039 0.00001
Yb11 -0.00401 -0.00127 0.00350
Yb12 -0.00351 -0.00065 0.00225
Yb13 -0.00033 -0.00087 0.00077
Yb14 -0.00125 0.00426 0.00144
Yb15 0.00129 -0.00054 0.00085
Yb16 0.00060 -0.00025 -0.00016
Sm1 -0.00078 0.00028 -0.00123
Sm2 -0.00044 0.00036 0.00121
Sm3 -0.00067 -0.00071 0.00070
Sm4 -0.00038 0.00050 -0.00004
Sm5 0.00206 0.00010 0.00022
Sm6 0.00111 -0.00122 0.00052
Sm7 0.00314 0.00025 0.01124
Sm8 0.00085 -0.00109 0.00091

Eu6 moved by -0.00122 -0.00361 -0.01451
Eu1 -0.00036 0.00121 -0.00079
Eu2 0.00035 -0.00079 -0.00127
Eu3 0.00101 -0.00273 -0.00012
Eu4 0.00053 0.00002 0.00054
Eu5 0.00035 -0.00004 -0.00033
Eu6 0.00408 0.00708 0.02896
Eu7 -0.00054 -0.00002 0.00059
Eu8 0.00043 0.00092 0.00005
Eu9 0.00038 -0.00006 -0.00099
Eu10 -0.00044 -0.00040 -0.00093
Eu11 -0.00018 0.00092 -0.00001
Eu12 0.00302 -0.00093 -0.00094
Eu13 0.00075 0.00038 -0.00011
Eu14 -0.00030 0.00007 0.00072
Eu15 0.00011 -0.00070 0.00004
Eu16 -0.00321 -0.00062 -0.00031
Eu17 0.00013 -0.00022 -0.00120
Eu18 0.00004 0.00006 -0.00030
Eu19 -0.00143 0.00160 -0.00029
Eu20 0.00072 0.00043 0.00026
Eu21 0.00116 0.00063 -0.00205
Eu22 -0.00019 0.00067 -0.00084
Eu23 0.00102 0.00042 0.00018
Eu24 0.00054 0.00103 -0.00021
Eu25 0.00106 -0.00012 -0.00078
Eu26 -0.00048 -0.00021 0.00005
Eu27 0.00038 -0.00025 0.00063
Eu28 -0.00084 0.00071 0.00116
Eu29 -0.00081 -0.00108 -0.00065
Eu30 -0.00306 0.00013 0.00028
Yb1 0.00021 -0.00055 -0.00017
Yb2 -0.00045 -0.00219 -0.00018
Yb3 -0.00064 -0.00002 0.00143
Yb4 -0.00285 -0.00086 -0.00846
Yb5 -0.00045 -0.00001 -0.00118
Yb6 -0.00077 0.00067 0.00194
Yb7 0.00033 -0.00044 -0.00042
Yb8 -0.00006 0.00068 -0.00014
Yb9 0.00091 0.00014 -0.00014
Yb10 -0.00055 0.00033 0.00154
Yb11 0.00306 0.00266 -0.00351
Yb12 0.00174 0.00210 -0.00259
Yb13 -0.00079 -0.00016 0.00019
Yb14 -0.00283 -0.00435 -0.00039
Yb15 0.00078 -0.00013 0.00081
Yb16 0.00054 -0.00033 -0.00021
Sm1 0.00023 -0.00011 -0.00145
Sm2 -0.00115 -0.00177 0.00041
Sm3 -0.00115 -0.00074 0.00089
Sm4 -0.00015 0.00031 -0.00018
Sm5 0.00178 0.00063 0.00044
Sm6 0.00180 -0.00106 0.00024
Sm7 -0.00456 -0.00264 -0.01187
Sm8 0.00079 -0.00035 0.00176

Eu7 moved by 0.01500 0.00002 0.00007
Eu1 -0.00004 0.00125 -0.00002
Eu2 0.00011 -0.00071 -0.00119
Eu3 0.00115 0.00056 0.00063
Eu4 0.00046 -0.00047 0.00070
Eu5 0.00002 -0.00014 -0.00076
Eu6 0.00090 -0.00052 0.00012
Eu7 -0.03112 -0.00028 -0.00015
Eu8 0.00623 -0.00183 0.00122
Eu9 0.00004 0.00046 -0.00080
Eu10 -0.00021 -0.00004 -0.00009
Eu11 -0.00023 0.00050 0.00012
Eu12 0.00182 0.00097 0.00446
Eu13 0.00109 0.00040 0.00011
Eu14 -0.00078 -0.00005 0.00026
Eu15 0.00031 -0.00077 -0.00062
Eu16 -0.00178 -0.00067 -0.00002
Eu17 -0.00031 0.00020 -0.00110
Eu18 0.00059 -0.00016 -0.00079
Eu19 -0.00106 0.00182 -0.00043
Eu20 0.00063 0.00063 0.00001
Eu21 0.00084 0.00026 -0.00100
Eu22 0.00017 0.00095 -0.00072
Eu23 0.00133 0.00004 -0.00048
Eu24 0.00524 0.00348 -0.00492
Eu25 0.00148 -0.00014 -0.00046
Eu26 0.00247 0.00087 -0.00016
Eu27 -0.00020 -0.00008 0.00133
Eu28 0.00012 0.00009 0.00091
Eu29 -0.00076 -0.00100 -0.00077
Eu30 -0.00236 -0.00025 0.00043
Yb1 0.00011 -0.00033 0.00000
Yb2 -0.00028 -0.00173 -0.00039
Yb3 -0.00059 -0.00006 0.00129
Yb4 0.00075 0.00065 0.00243
Yb5 0.00892 -0.00497 0.00043
Yb6 -0.00040 0.00248 0.00101
Yb7 0.00032 -0.00013 -0.00032
Yb8 0.00076 0.00030 -0.00049
Yb9 0.00076 0.00012 0.00020
Yb10 0.00350 0.00259 -0.00342
Yb11 -0.00035 0.00086 0.00030
Yb12 -0.00106 0.00045 -0.00025
Yb13 -0.00095 -0.00019 0.00057
Yb14 -0.00208 -0.00008 0.00070
Yb15 0.00105 -0.00052 0.00088
Yb16 0.00054 -0.00024 -0.00032
Sm1 -0.00039 -0.00016 -0.00141
Sm2 -0.00050 -0.00080 0.00016
Sm3 -0.00075 -0.00054 0.00069
Sm4 -0.00018 -0.00013 0.00027
Sm5 0.00189 0.00033 0.00037
Sm6 0.00102 -0.00117 0.00050
Sm7 0.00116 -0.00125 -0.00040
Sm8 0.00058 -0.00095 0.00148

Eu7 moved by -0.01500 -0.00002 -0.00007
Eu1 0.00038 0.00184 0.00054
Eu2 0.00041 -0.00084 -0.00110
Eu3 0.00136 0.00106 0.00022
Eu4 0.00067 -0.00040 0.00076
Eu5 -0.00048 0.00024 -0.00082
Eu6 0.00174 -0.00098 0.00058
Eu7 0.02962 0.00024 0.00155
Eu8 -0.00502 0.00336 -0.00134
Eu9 0.00052 -0.00024 -0.00094
Eu10 0.00039 -0.00017 -0.00132
Eu11 -0.00007 0.00099 -0.00063
Eu12 0.00013 -0.00034 -0.00154
Eu13 -0.00002 0.00007 -0.00022
Eu14 -0.00003 0.00021 0.00088
Eu15 -0.00112 -0.00006 -0.00004
Eu16 -0.00235 -0.00108 0.00010
Eu17 0.00147 -0.00037 0.00011
Eu18 0.00036 0.00003 -0.00027
Eu19 -0.00194 0.00124 -0.00012
Eu20 0.00053 0.00028 0.00030
Eu21 0.00092 0.00100 -0.00095
Eu22 -0.00005 0.00058 -0.00082
Eu23 0.00040 -0.00030 -0.00077
Eu24 -0.00422 -0.00158 0.00437
Eu25 0.00073 0.00083 -0.00093
Eu26 -0.00269 -0.00086 -0.00148
Eu27 0.00208 -0.00059 0.00021
Eu28 0.00002 0.00032 0.00040
Eu29 -0.00092 -0.00107 -0.00071
Eu30 -0.00254 -0.00001 -0.00001
Yb1 0.00030 -0.00042 -0.00004
Yb2 -0.00025 -0.00235 -0.00021
Yb3 -0.00050 -0.00029 0.00147
Yb4 -0.00117 -0.00009 -0.00243
Yb5 -0.01038 0.00536 -0.00287
Yb6 -0.00100 -0.00086 0.00049
Yb7 0.00031 -0.00058 -0.00039
Yb8 -0.00010 0.00090 -0.00028
Yb9 0.00017 -0.00007 -0.00008
Yb10 -0.00555 -0.00273 0.00505
Yb11 -0.00058 0.00054 -0.00034
Yb12 -0.00072 0.00100 -0.00010
Yb13 -0.00015 -0.00086 0.00040
Yb14 -0.00200 0.00003 0.00032
Yb15 0.00103 -0.00016 0.00077
Yb16 0.00060 -0.00033 -0.00005
Sm1 -0.00016 0.00033 -0.00129
Sm2 -0.00110 -0.00057 0.00142
Sm3 -0.00107 -0.00094 0.00091
Sm4 -0.00036 0.00096 -0.00047
Sm5 0.00194 0.00037 0.00028
Sm6 0.00191 -0.00109 0.00026
Sm7 -0.00250 -0.00114 0.00004
Sm8 0.00106 -0.00051 0.00121

Eu7 moved by 0.00424 0.01439 -0.00001
Eu1 -0.00008 0.00144 0.00008
Eu2 0.00037 -0.00087 -0.00100
Eu3 0.00101 0.00058 0.00024
Eu4 0.00035 -0.00066 0.00022
Eu5 -0.00017 0.00002 -0.00076
Eu6 0.00104 -0.00067 0.00031
Eu7 -0.00956 -0.02858 0.00013
Eu8 -0.00098 0.00186 -0.00029
Eu9 0.00058 0.00023 -0.00083
Eu10 -0.00005 -0.00056 -0.00030
Eu11 -0.00069 -0.00003 0.00011
Eu12 0.00186 0.00044 0.00325
Eu13 0.00055 0.00094 -0.00008
Eu14 -0.00074 -0.00025 0.00036
Eu15 0.00003 -0.00003 -0.00021
Eu16 -0.00173 -0.00069 0.00014
Eu17 0.00056 0.00005 -0.00053
Eu18 0.00048 -0.00033 -0.00078
Eu19 -0.00118 0.00169 -0.00040
Eu20 0.00093 0.00129 0.00009
Eu21 0.00068 -0.00038 -0.00093
Eu22 0.00118 0.00881 0.00112
Eu23 0.00054 0.00152 -0.00105
Eu24 0.00447 0.00308 -0.00376
Eu25 0.00122 0.00028 -0.00079
Eu26 0.00133 0.00149 -0.00017
Eu27 0.00062 -0.00068 0.00107
Eu28 0.00022 0.00015 0.00074
Eu29 -0.00086 -0.00105 -0.00098
Eu30 -0.00236 0.00034 0.00052
Yb1 0.00025 -0.00033 0.00002
Yb2 -0.00009 -0.00175 -0.00039
Yb3 -0.00039 0.00011 0.00125
Yb4 0.00021 0.00086 0.00219
Yb5 -0.00296 0.00132 -0.00167
Yb6 0.00048 0.01089 0.00319
Yb7 0.00078 0.00024 -0.00019
Yb8 0.00016 0.00069 -0.00025
Yb9 0.00050 -0.00008 0.00013
Yb10 0.00296 0.00278 -0.00310
Yb11 -0.00034 0.00074 0.00019
Yb12 -0.00107 0.00020 -0.00042
Yb13 -0.00035 -0.00131 0.00053
Yb14 -0.00220 -0.00022 0.00090
Yb15 0.00085 -0.00027 0.00079
Yb16 0.00104 -0.00015 -0.00026
Sm1 -0.00032 0.00078 -0.00103
Sm2 -0.00081 -0.00083 0.00062
Sm3 -0.00082 -0.00066 0.00073
Sm4 -0.00047 0.00018 -0.00039
Sm5 0.00203 0.00054 0.00042
Sm6 0.00094 -0.00221 0.00026
Sm7 -0.00058 -0.00008 -0.00026
Sm8 0.00055 -0.00095 0.00131

Eu7 moved by -0.00424 -0.01439 0.00001
Eu1 0.00042 0.00165 0.00043
Eu2 0.00015 -0.00071 -0.00132
Eu3 0.00151 0.00104 0.00063
Eu4 0.00077 -0.00021 0.00124
Eu5 -0.00028 0.00008 -0.00082
Eu6 0.00160 -0.00086 0.00037
Eu7 0.00804 0.02860 0.00128
Eu8 0.00203 -0.00026 0.00014
Eu9 -0.00002 -0.00001 -0.00091
Eu10 0.00022 0.00034 -0.00112
Eu11 0.00039 0.00153 -0.00061
Eu12 0.00009 0.00022 -0.00031
Eu13 0.00052 -0.00049 -0.00003
Eu14 -0.00007 0.00043 0.00079
Eu15 -0.00084 -0.00080 -0.00043
Eu16 -0.00244 -0.00107 -0.00009
Eu17 0.00058 -0.00023 -0.00046
Eu18 0.00046 0.00019 -0.00028
Eu19 -0.00183 0.00138 -0.00015
Eu20 0.00021 -0.00038 0.00022
Eu21 0.00109 0.00163 -0.00102
Eu22 -0.00109 -0.00753 -0.00273
Eu23 0.00116 -0.00170 -0.00027
Eu24 -0.00346 -0.00121 0.00325
Eu25 0.00101 0.00037 -0.00056
Eu26 -0.00153 -0.00148 -0.00148
Eu27 0.00122 0.00003 0.00049
Eu28 -0.00007 0.00026 0.00059
Eu29 -0.00082 -0.00103 -0.00050
Eu30 -0.00254 -0.00059 -0.00011
Yb1 0.00015 -0.00042 -0.00007
Yb2 -0.00045 -0.00234 -0.00021
Yb3 -0.00070 -0.00046 0.00152
Yb4 -0.00064 -0.00029 -0.00220
Yb5 0.00173 -0.00109 -0.00072
Yb6 -0.00185 -0.00896 -0.00159
Yb7 -0.00014 -0.00094 -0.00053
Yb8 0.00050 0.00053 -0.00051
Yb9 0.00043 0.00014 -0.00002
Yb10 -0.00503 -0.00289 0.00470
Yb11 -0.00059 0.00068 -0.00023
Yb12 -0.00073 0.00125 0.00008
Yb13 -0.00073 0.00027 0.00044
Yb14 -0.00189 0.00017 0.00011
Yb15 0.00123 -0.00040 0.00086
Yb16 0.00009 -0.00041 -0.00011
Sm1 -0.00023 -0.00063 -0.00168
Sm2 -0.00078 -0.00055 0.00096
Sm3 -0.00101 -0.00082 0.00088
Sm4 -0.00006 0.00064 0.00018
Sm5 0.00181 0.00017 0.00023
Sm6 0.00201 -0.00009 0.00050
Sm7 -0.00074 -0.00234 -0.00015
Sm8 0.00111 -0.00050 0.00139

Eu7 moved by 0.00122 0.00361 0.01451
Eu1 0.00041 0.00190 -0.00070
Eu2 0.00024 -0.00073 -0.00118
Eu3 0.00138 0.00053 0.00064
Eu4 0.00047 -0.00084 0.00082
Eu5 -0.00031 -0.00016 -0.00097
Eu6 0.00117 -0.00078 0.00045
Eu7 -0.00396 -0.00756 -0.03083
Eu8 0.00106 0.00081 -0.00016
Eu9 0.00057 0.00003 -0.00127
Eu10 0.00037 0.00001 -0.00070
Eu11 -0.00009 0.00051 -0.00007
Eu12 0.00439 0.00194 0.01154
Eu13 0.00074 0.00043 0.00034
Eu14 -0.00068 0.00008 0.00057
Eu15 -0.00002 -0.00020 0.00033
Eu16 -0.00218 -0.00093 0.00035
Eu17 -0.00012 0.00003 -0.00112
Eu18 0.00024 -0.00016 -0.00026
Eu19 -0.00163 0.00165 -0.00031
Eu20 0.00067 0.00064 0.00011
Eu21 0.00067 -0.00014 -0.00162
Eu22 0.00049 0.00395 0.00008
Eu23 0.00098 -0.00011 0.00058
Eu24 -0.00256 -0.00057 0.00245
Eu25 0.00117 0.00040 -0.00024
Eu26 0.00081 0.00087 0.00037
Eu27 0.00126 -0.00044 0.00065
Eu28 0.00039 0.00011 0.00078
Eu29 -0.00100 -0.00104 -0.00081
Eu30 -0.00254 0.00023 0.00036
Yb1 0.00024 -0.00048 0.00011
Yb2 -0.00029 -0.00217 -0.00026
Yb3 -0.00063 -0.00026 0.00165
Yb4 0.00249 0.00170 0.00983
Yb5 0.00046 -0.00052 -0.00090
Yb6 -0.00037 0.00574 0.00226
Yb7 0.00060 -0.00019 -0.00047
Yb8 0.00007 0.00077 -0.00034
Yb9 0.00078 -0.00016 -0.00006
Yb10 -0.00429 -0.00223 0.00415
Yb11 -0.00003 0.00082 0.00010
Yb12 -0.00102 0.00059 -0.00052
Yb13 -0.00056 -0.00075 0.00042
Yb14 -0.00202 0.00009 -0.00001
Yb15 0.00113 -0.00042 0.00083
Yb16 0.00059 -0.00031 -0.00025
Sm1 -0.00024 0.00070 -0.00130
Sm2 -0.00120 -0.00085 0.00108
Sm3 -0.00103 -0.00086 0.00091
Sm4 0.00007 0.00013 -0.00020
Sm5 0.00183 0.00054 0.00008
Sm6 0.00162 -0.00151 0.00006
Sm7 -0.00171 -0.00038 0.00135
Sm8 0.00109 -0.00051 0.00144

Eu7 moved by -0.00122 -0.00361 -0.01451
Eu1 -0.00007 0.00120 0.00123
Eu2 0.00029 -0.00083 -0.00112
Eu3 0.00113 0.00109 0.00022
Eu4 0.00065 -0.00003 0.00063
Eu5 -0.00014 0.00026 -0.00061
Eu6 0.00143 -0.00072 0.00021
Eu7 0.00245 0.00759 0.03234
Eu8 -0.00003 0.00081 0.00001
Eu9 0.00000 0.00017 -0.00046
Eu10 -0.00019 -0.00021 -0.00071
Eu11 -0.00022 0.00100 -0.00043
Eu12 -0.00233 -0.00125 -0.00843
Eu13 0.00028 0.00001 -0.00048
Eu14 -0.00014 0.00010 0.00058
Eu15 -0.00074 -0.00066 -0.00101
Eu16 -0.00194 -0.00083 -0.00027
Eu17 0.00127 -0.00018 0.00014
Eu18 0.00071 0.00002 -0.00080
Eu19 -0.00138 0.00141 -0.00023
Eu20 0.00049 0.00026 0.00019
Eu21 0.00110 0.00138 -0.00031
Eu22 -0.00040 -0.00247 -0.00164
Eu23 0.00073 -0.00010 -0.00186
Eu24 0.00355 0.00243 -0.00293
Eu25 0.00105 0.00026 -0.00114
Eu26 -0.00097 -0.00083 -0.00198
Eu27 0.00059 -0.00022 0.00091
Eu28 -0.00022 0.00030 0.00054
Eu29 -0.00068 -0.00103 -0.00067
Eu30 -0.00235 -0.00049 0.00005
Yb1 0.00017 -0.00027 -0.00015
Yb2 -0.00025 -0.00190 -0.00034
Yb3 -0.00046 -0.00010 0.00112
Yb4 -0.00302 -0.00118 -0.01013
Yb5 -0.00166 0.00075 -0.00150
Yb6 -0.00101 -0.00404 -0.00076
Yb7 0.00003 -0.00051 -0.00024
Yb8 0.00058 0.00044 -0.00042
Yb9 0.00016 0.00021 0.00018
Yb10 0.00225 0.00211 -0.00260
Yb11 -0.00089 0.00059 -0.00014
Yb12 -0.00078 0.00085 0.00018
Yb13 -0.00054 -0.00028 0.00055
Yb14 -0.00206 -0.00013 0.00103
Yb15 0.00095 -0.00025 0.00083
Yb16 0.00054 -0.00026 -0.00012
Sm1 -0.00031 -0.00053 -0.00141
Sm2 -0.00039 -0.00053 0.00051
Sm3 -0.00081 -0.00062 0.00067
Sm4 -0.00061 0.00069 0.00000
Sm5 0.00199 0.00016 0.00056
Sm6 0.00131 -0.00077 0.00070
Sm7 0.00031 -0.00197 -0.00166
Sm8 0.00055 -0.00096 0.00127

Eu8 moved by 0.01500 0.00002 0.00007
Eu1 -0.00004 0.00155 0.00034
Eu2 0.00030 -0.00094 -0.00110
Eu3 0.00131 0.00079 0.00028
Eu4 0.00017 -0.00076 0.00065
Eu5 -0.00032 0.00022 -0.00094
Eu6 0.00167 -0.00066 0.00038
Eu7 0.00481 -0.00317 0.00157
Eu8 -0.02298 0.00024 0.00140
Eu9 0.00059 0.00057 0.00214
Eu10 0.00000 -0.00010 -0.00108
Eu11 -0.00033 0.00092 -0.00029
Eu12 0.00203 -0.00034 0.00103
Eu13 0.00064 0.00107 0.00031
Eu14 -0.00026 0.00060 0.00064
Eu15 -0.00015 0.00015 0.00230
Eu16 -0.00228 -0.00063 0.00017
Eu17 0.00046 -0.00027 -0.00046
Eu18 0.00049 -0.00015 -0.00042
Eu19 0.00492 -0.00202 0.00094
Eu20 0.00062 0.00036 -0.00013
Eu21 0.00061 0.00066 -0.00045
Eu22 0.00038 0.00133 -0.00057
Eu23 0.00120 -0.00029 -0.00048
Eu24 0.00078 0.00083 -0.00004
Eu25 0.00505 0.00310 -0.00463
Eu26 -0.00069 0.00022 -0.00045
Eu27 0.00175 -0.00040 0.00077
Eu28 0.00006 0.00020 0.00048
Eu29 -0.00008 -0.00176 -0.00149
Eu30 -0.00226 -0.00042 -0.00013
Yb1 0.00021 -0.00023 -0.00004
Yb2 -0.00026 -0.00204 -0.00030
Yb3 -0.00059 -0.00024 0.00152
Yb4 -0.00047 0.00060 -0.00026
Yb5 -0.00039 0.00054 -0.00143
Yb6 -0.00117 0.00085 0.00086
Yb7 0.00024 -0.00070 -0.00030
Yb8 0.00032 0.00087 -0.00034
Yb9 0.00526 0.00284 -0.00435
Yb10 -0.00102 0.00001 0.00097
Yb11 -0.00032 0.00070 -0.00010
Yb12 -0.00097 0.00065 -0.00020
Yb13 -0.00073 -0.00035 0.00040
Yb14 -0.00195 -0.00017 0.00027
Yb15 0.00156 -0.00020 0.00065
Yb16 0.00054 -0.00040 -0.00003
Sm1 -0.00018 0.00005 -0.00121
Sm2 -0.00097 -0.00050 0.00099
Sm3 -0.00079 -0.00080 0.00051
Sm4 -0.00037 0.00044 -0.00003
Sm5 0.00223 0.00023 0.00049
Sm6 0.00130 -0.00086 0.00024
Sm7 -0.00064 -0.00167 -0.00007
Sm8 0.00066 -0.00057 0.00106

Eu8 moved by -0.01500 -0.00002 -0.00007
Eu1 0.00038 0.00154 0.00016
Eu2 0.00021 -0.00062 -0.00119
Eu3 0.00120 0.00082 0.00059
Eu4 0.00095 -0.00011 0.00078
Eu5 -0.00013 -0.00012 -0.00063
Eu6 0.00094 -0.00084 0.00029
Eu7 -0.00644 0.00329 -0.00021
Eu8 0.02400 0.00145 -0.00154
Eu9 -0.00005 -0.00036 -0.00387
Eu10 0.00018 -0.00013 -0.00032
Eu11 0.00004 0.00057 -0.00022
Eu12 -0.00004 0.00099 0.00185
Eu13 0.00035 -0.00069 -0.00046
Eu14 -0.00056 -0.00038 0.00053
Eu15 -0.00062 -0.00099 -0.00294
Eu16 -0.00182 -0.00111 -0.00007
Eu17 0.00068 0.00011 -0.00054
Eu18 0.00045 0.00000 -0.00063
Eu19 -0.00780 0.00499 -0.00148
Eu20 0.00054 0.00054 0.00043
Eu21 0.00115 0.00057 -0.00150
Eu22 -0.00030 0.00013 -0.00102
Eu23 0.00051 0.00009 -0.00081
Eu24 0.00020 0.00099 -0.00039
Eu25 -0.00287 -0.00248 0.00332
Eu26 0.00049 -0.00017 -0.00116
Eu27 0.00013 -0.00023 0.00079
Eu28 0.00009 0.00021 0.00084
Eu29 -0.00159 -0.00033 -0.00001
Eu30 -0.00262 0.00017 0.00055
Yb1 0.00019 -0.00052 -0.00001
Yb2 -0.00028 -0.00204 -0.00028
Yb3 -0.00050 -0.00012 0.00125
Yb4 0.00004 -0.00004 0.00025
Yb5 -0.00085 -0.00028 -0.00098
Yb6 -0.00023 0.00081 0.00065
Yb7 0.00039 0.00000 -0.00041
Yb8 0.00034 0.00033 -0.00042
Yb9 -0.00424 -0.00272 0.00438
Yb10 -0.00097 -0.00009 0.00057
Yb11 -0.00060 0.00071 0.00006
Yb12 -0.00082 0.00080 -0.00013
Yb13 -0.00038 -0.00067 0.00057
Yb14 -0.00214 0.00012 0.00076
Yb15 0.00052 -0.00046 0.00100
Yb16 0.00059 -0.00018 -0.00034
Sm1 -0.00038 0.00012 -0.00151
Sm2 -0.00062 -0.00086 0.00060
Sm3 -0.00104 -0.00068 0.00108
Sm4 -0.00017 0.00039 -0.00018
Sm5 0.00160 0.00049 0.00017
Sm6 0.00163 -0.00142 0.00052
Sm7 -0.00071 -0.00075 -0.00031
Sm8 0.00098 -0.00088 0.00162

Eu8 moved by 0.00424 0.01439 -0.00001
Eu1 0.00011 0.00113 0.00000
Eu2 0.00029 -0.00105 -0.00146
Eu3 0.00135 0.00072 0.00052
Eu4 0.00007 -0.00037 0.00066
Eu5 0.00002 0.00009 -0.00115
Eu6 0.00177 -0.00069 0.00021
Eu7 -0.00163 0.00089 0.00071
Eu8 -0.00664 -0.02231 -0.00046
Eu9 0.00105 -0.00024 0.00054
Eu10 0.00008 -0.00082 -0.00084
Eu11 0.00016 0.00170 -0.00027
Eu12 0.00059 0.00075 0.00165
Eu13 0.00104 0.00869 0.00135
Eu14 0.00058 0.00823 0.00210
Eu15 0.00000 -0.00027 0.00154
Eu16 -0.00201 -0.00048 0.00019
Eu17 0.00051 -0.00022 -0.00070
Eu18 0.00031 0.00011 -0.00012
Eu19 -0.00291 0.00252 -0.00051
Eu20 0.00036 0.00058 0.00018
Eu21 0.00080 0.00055 -0.00100
Eu22 0.00004 0.00140 -0.00057
Eu23 0.00075 -0.00001 -0.00078
Eu24 0.00065 0.00043 -0.00038
Eu25 0.00479 0.00240 -0.00424
Eu26 -0.00029 -0.00035 -0.00037
Eu27 0.00091 -0.00018 0.00036
Eu28 -0.00008 0.00014 0.00073
Eu29 -0.00135 -0.00040 0.00007
Eu30 -0.00288 -0.00089 0.00001
Yb1 0.00035 -0.00016 -0.00016
Yb2 -0.00038 -0.00212 -0.00017
Yb3 -0.00053 -0.00010 0.00159
Yb4 0.00000 0.00055 -0.00003
Yb5 -0.00035 0.00044 -0.00147
Yb6 -0.00082 0.00055 0.00084
Yb7 -0.00012 -0.00120 -0.00023
Yb8 0.00055 0.00134 -0.00032
Yb9 0.00437 0.00252 -0.00335
Yb10 -0.00085 -0.00032 0.00106
Yb11 -0.00049 0.00072 -0.00014
Yb12 -0.00101 0.00116 -0.00013
Yb13 -0.00041 -0.00097 0.00062
Yb14 -0.00200 -0.00027 0.00058
Yb15 0.00125 -0.00003 0.00137
Yb16 0.00034 -0.00125 -0.00015
Sm1 -0.00072 0.00013 -0.00175
Sm2 -0.00073 -0.00093 0.00093
Sm3 -0.00085 -0.00072 0.00104
Sm4 -0.00018 0.00087 -0.00002
Sm5 0.00209 0.00059 0.00040
Sm6 0.00215 -0.00119 0.00026
Sm7 -0.00101 -0.00131 0.00005
Sm8 0.00092 -0.00042 0.00128

Eu8 moved by -0.00424 -0.01439 0.00001
Eu1 0.00024 0.00197 0.00051
Eu2 0.00022 -0.00050 -0.00084
Eu3 0.00115 0.00089 0.00034
Eu4 0.00105 -0.00050 0.00079
Eu5 -0.00048 0.00000 -0.00042
Eu6 0.00084 -0.00079 0.00045
Eu7 0.00017 -0.00086 0.00069
Eu8 0.00772 0.02393 0.00028
Eu9 -0.00050 0.00045 -0.00230
Eu10 0.00010 0.00060 -0.00056
Eu11 -0.00048 -0.00022 -0.00023
Eu12 0.00138 -0.00012 0.00120
Eu13 -0.00001 -0.00800 -0.00144
Eu14 -0.00140 -0.00824 -0.00102
Eu15 -0.00077 -0.00058 -0.00217
Eu16 -0.00207 -0.00126 -0.00008
Eu17 0.00063 0.00006 -0.00028
Eu18 0.00063 -0.00027 -0.00091
Eu19 -0.00012 0.00055 -0.00007
Eu20 0.00081 0.00032 0.00012
Eu21 0.00096 0.00068 -0.00094
Eu22 0.00006 0.00010 -0.00099
Eu23 0.00097 -0.00020 -0.00051
Eu24 0.00032 0.00141 -0.00008
Eu25 -0.00261 -0.00177 0.00291
Eu26 0.00011 0.00037 -0.00124
Eu27 0.00093 -0.00049 0.00118
Eu28 0.00023 0.00028 0.00060
Eu29 -0.00031 -0.00167 -0.00156
Eu30 -0.00199 0.00066 0.00043
Yb1 0.00005 -0.00060 0.00012
Yb2 -0.00017 -0.00195 -0.00041
Yb3 -0.00056 -0.00026 0.00117
Yb4 -0.00045 0.00001 0.00002
Yb5 -0.00090 -0.00018 -0.00093
Yb6 -0.00056 0.00111 0.00067
Yb7 0.00076 0.00051 -0.00048
Yb8 0.00012 -0.00013 -0.00044
Yb9 -0.00339 -0.00246 0.00345
Yb10 -0.00114 0.00023 0.00048
Yb11 -0.00043 0.00068 0.00009
Yb12 -0.00079 0.00029 -0.00019
Yb13 -0.00070 -0.00005 0.00035
Yb14 -0.00208 0.00023 0.00046
Yb15 0.00084 -0.00068 0.00031
Yb16 0.00078 0.00067 -0.00022
Sm1 0.00015 0.00004 -0.00096
Sm2 -0.00087 -0.00044 0.00065
Sm3 -0.00099 -0.00076 0.00054
Sm4 -0.00037 -0.00003 -0.00019
Sm5 0.00174 0.00014 0.00026
Sm6 0.00078 -0.00110 0.00050
Sm7 -0.00032 -0.00108 -0.00042
Sm8 0.00072 -0.00103 0.00141

Eu8 moved by 0.00122 0.00361 0.01451
Eu1 0.00023 0.00096 0.00026
Eu2 0.00038 -0.00135 -0.00111
Eu3 0.00127 0.00112 0.00037
Eu4 0.00062 -0.00016 -0.00040
Eu5 -0.00001 -0.00008 -0.00070
Eu6 0.00187 -0.00118 0.00026
Eu7 0.00034 -0.00040 0.00067
Eu8 0.00000 -0.00582 -0.02507
Eu9 0.00332 0.00037 0.00755
Eu10 -0.00018 -0.00055 -0.00154
Eu11 -0.00004 0.00094 -0.00025
Eu12 0.00009 0.00113 0.00316
Eu13 0.00127 0.00413 -0.00001
Eu14 0.00016 0.00415 0.00131
Eu15 0.00175 0.00036 0.00787
Eu16 -0.00259 -0.00083 0.00050
Eu17 0.00041 -0.00028 -0.00074
Eu18 0.00080 0.00016 -0.00180
Eu19 -0.00076 0.00116 -0.00041
Eu20 0.00031 0.00045 0.00026
Eu21 0.00153 0.00085 -0.00124
Eu22 0.00030 0.00122 -0.00072
Eu23 0.00111 -0.00023 -0.00072
Eu24 0.00051 0.00078 0.00089
Eu25 -0.00168 -0.00142 0.00151
Eu26 0.00010 0.00015 -0.00088
Eu27 0.00141 -0.00041 0.00111
Eu28 -0.00024 0.00022 0.00078
Eu29 -0.00201 -0.00002 0.00147
Eu30 -0.00317 -0.00046 -0.00021
Yb1 0.00027 -0.00029 -0.00003
Yb2 -0.00046 -0.00208 -0.00010
Yb3 -0.00030 -0.00005 0.00142
Yb4 -0.00053 0.00043 -0.00012
Yb5 -0.00068 0.00011 -0.00135
Yb6 -0.00084 0.00070 0.00096
Yb7 0.00025 -0.00055 -0.00031
Yb8 0.00042 0.00094 -0.00038
Yb9 -0.00242 -0.00158 0.00291
Yb10 -0.00078 0.00006 0.00079
Yb11 -0.00072 0.00087 0.00024
Yb12 -0.00090 0.00107 -0.00018
Yb13 -0.00039 -0.00060 0.00046
Yb14 -0.00258 -0.00030 0.00071
Yb15 0.00110 0.00001 0.00125
Yb16 0.00065 -0.00056 -0.00022
Sm1 0.00008 -0.00022 -0.00166
Sm2 -0.00082 -0.00046 0.00065
Sm3 -0.00102 -0.00058 0.00089
Sm4 -0.00022 0.00084 -0.00020
Sm5 0.00213 0.00023 0.00069
Sm6 0.00157 -0.00115 0.00065
Sm7 -0.00139 -0.00148 -0.00019
Sm8 0.00045 -0.00040 0.00101

Eu8 moved by -0.00122 -0.00361 -0.01451
Eu1 0.00010 0.00213 0.00022
Eu2 0.00014 -0.00022 -0.00118
Eu3 0.00123 0.00048 0.00049
Eu4 0.00049 -0.00070 0.00182
Eu5 -0.00043 0.00017 -0.00088
Eu6 0.00075 -0.00032 0.00041
Eu7 -0.00181 0.00041 0.00074
Eu8 0.00102 0.00747 0.02498
Eu9 -0.00266 -0.00017 -0.00907
Eu10 0.00035 0.00032 0.00013
Eu11 -0.00027 0.00056 -0.00025
Eu12 0.00184 -0.00045 -0.00024
Eu13 -0.00023 -0.00371 -0.00011
Eu14 -0.00099 -0.00399 -0.00017
Eu15 -0.00260 -0.00123 -0.00877
Eu16 -0.00151 -0.00091 -0.00042
Eu17 0.00073 0.00012 -0.00026
Eu18 0.00014 -0.00032 0.00078
Eu19 -0.00231 0.00195 -0.00015
Eu20 0.00086 0.00046 0.00004
Eu21 0.00021 0.00039 -0.00071
Eu22 -0.00019 0.00028 -0.00082
Eu23 0.00058 0.00004 -0.00058
Eu24 0.00047 0.00104 -0.00137
Eu25 0.00392 0.00208 -0.00288
Eu26 -0.00028 -0.00012 -0.00075
Eu27 0.00042 -0.00026 0.00042
Eu28 0.00039 0.00019 0.00054
Eu29 0.00040 -0.00211 -0.00302
Eu30 -0.00170 0.00024 0.00065
Yb1 0.00014 -0.00046 -0.00002
Yb2 -0.00009 -0.00201 -0.00048
Yb3 -0.00079 -0.00031 0.00136
Yb4 0.00009 0.00013 0.00012
Yb5 -0.00058 0.00015 -0.00105
Yb6 -0.00055 0.00097 0.00055
Yb7 0.00039 -0.00016 -0.00041
Yb8 0.00025 0.00027 -0.00038
Yb9 0.00340 0.00167 -0.00280
Yb10 -0.00123 -0.00014 0.00075
Yb11 -0.00020 0.00054 -0.00027
Yb12 -0.00089 0.00039 -0.00015
Yb13 -0.00072 -0.00043 0.00051
Yb14 -0.00152 0.00026 0.00032
Yb15 0.00097 -0.00069 0.00040
Yb16 0.00048 -0.00002 -0.00015
Sm1 -0.00066 0.00039 -0.00105
Sm2 -0.00079 -0.00092 0.00093
Sm3 -0.00083 -0.00090 0.00070
Sm4 -0.00031 0.00000 0.00000
Sm5 0.00170 0.00049 -0.00003
Sm6 0.00138 -0.00114 0.00012
Sm7 0.00005 -0.00093 -0.00019
Sm8 0.00121 -0.00105 0.00169

Eu9 moved by 0.01500 0.00002 0.00007
Eu1 -0.00006 0.00157 0.00049
Eu2 0.00091 -0.00144 -0.00055
Eu3 0.00148 0.00086 0.00072
Eu4 0.00573 0.00274 -0.00367
Eu5 -0.00055 0.00044 -0.00100
Eu6 0.00171 -0.00114 0.00032
Eu7 -0.00098 0.00038 0.00092
Eu8 0.00085 0.00154 0.00284
Eu9 -0.02634 -0.00074 -0.00062
Eu10 -0.00019 0.00034 -0.00086
Eu11 -0.00015 0.00079 -0.00042
Eu12 0.00460 -0.00156 0.00222
Eu13 0.00081 -0.00003 -0.00002
Eu14 -0.00052 0.00004 0.00060
Eu15 -0.00058 -0.00032 -0.00028
Eu16 -0.00130 -0.00206 -0.00166
Eu17 0.00067 -0.00021 -0.00090
Eu18 0.00080 -0.00006 -0.00099
Eu19 -0.00082 0.00114 -0.00136
Eu20 0.00081 0.00045 0.00034
Eu21 0.00102 0.00076 -0.00148
Eu22 -0.00008 0.00071 -0.00011
Eu23 0.00078 -0.00001 -0.00088
Eu24 0.00047 0.00096 -0.00033
Eu25 0.00174 0.00016 -0.00063
Eu26 0.00006 -0.00016 -0.00127
Eu27 0.00483 0.00262 -0.00369
Eu28 -0.00012 0.00070 0.00087
Eu29 -0.00080 -0.00118 -0.00123
Eu30 -0.00280 -0.00053 0.00037
Yb1 -0.00006 -0.00085 0.00004
Yb2 -0.00019 -0.00230 -0.00012
Yb3 -0.00059 0.00053 0.00110
Yb4 0.00005 0.00021 0.00011
Yb5 -0.00094 0.00015 -0.00096
Yb6 -0.00081 0.00078 0.00099
Yb7 0.00027 -0.00014 -0.00035
Yb8 0.00020 0.00059 -0.00047
Yb9 0.00044 -0.00002 0.00025
Yb10 -0.00182 -0.00010 0.00126
Yb11 -0.00051 0.00060 0.00025
Yb12 -0.00085 0.00088 -0.00031
Yb13 -0.00056 -0.00073 0.00049
Yb14 -0.00202 -0.00012 0.00078
Yb15 0.00138 0.00110 0.00110
Yb16 0.00056 -0.00020 -0.00017
Sm1 -0.00098 0.00028 -0.00134
Sm2 0.00192 0.00019 0.00192
Sm3 -0.00019 0.00024 0.00528
Sm4 -0.00009 0.00032 -0.00007
Sm5 0.00156 0.00049 0.00023
Sm6 0.00215 -0.00170 0.00011
Sm7 -0.00039 -0.00060 -0.00064
Sm8 0.00955 -0.00641 0.00281

Eu9 moved by -0.01500 -0.00002 -0.00007
Eu1 0.00041 0.00152 0.00003
Eu2 -0.00041 -0.00008 -0.00177
Eu3 0.00101 0.00073 0.00015
Eu4 -0.00467 -0.00366 0.00519
Eu5 0.00009 -0.00036 -0.00056
Eu6 0.00088 -0.00033 0.00036
Eu7 -0.00050 -0.00037 0.00049
Eu8 0.00021 0.00009 -0.00301
Eu9 0.02694 0.00094 -0.00114
Eu10 0.00036 -0.00058 -0.00054
Eu11 -0.00014 0.00070 -0.00008
Eu12 -0.00276 0.00229 0.00066
Eu13 0.00022 0.00045 -0.00008
Eu14 -0.00031 0.00014 0.00054
Eu15 -0.00020 -0.00054 -0.00040
Eu16 -0.00275 0.00032 0.00175
Eu17 0.00047 0.00005 -0.00010
Eu18 0.00014 -0.00008 -0.00006
Eu19 -0.00219 0.00192 0.00080
Eu20 0.00035 0.00046 -0.00005
Eu21 0.00072 0.00048 -0.00046
Eu22 0.00016 0.00078 -0.00145
Eu23 0.00091 -0.00019 -0.00040
Eu24 0.00051 0.00090 -0.00016
Eu25 0.00043 0.00046 -0.00075
Eu26 -0.00022 0.00018 -0.00037
Eu27 -0.00298 -0.00323 0.00519
Eu28 0.00027 -0.00029 0.00045
Eu29 -0.00087 -0.00089 -0.00026
Eu30 -0.00204 0.00029 0.00005
Yb1 0.00046 0.00011 -0.00008
Yb2 -0.00035 -0.00178 -0.00047
Yb3 -0.00052 -0.00089 0.00166
Yb4 -0.00049 0.00035 -0.00013
Yb5 -0.00031 0.00011 -0.00143
Yb6 -0.00058 0.00088 0.00051
Yb7 0.00037 -0.00057 -0.00035
Yb8 0.00046 0.00061 -0.00030
Yb9 0.00051 0.00008 -0.00013
Yb10 -0.00022 0.00001 0.00027
Yb11 -0.00040 0.00080 -0.00029
Yb12 -0.00094 0.00055 -0.00002
Yb13 -0.00054 -0.00030 0.00047
Yb14 -0.00202 0.00006 0.00024
Yb15 0.00072 -0.00174 0.00056
Yb16 0.00057 -0.00038 -0.00020
Sm1 0.00042 -0.00010 -0.00135
Sm2 -0.00340 -0.00147 -0.00027
Sm3 -0.00168 -0.00172 -0.00369
Sm4 -0.00045 0.00050 -0.00013
Sm5 0.00224 0.00023 0.00041
Sm6 0.00079 -0.00057 0.00063
Sm7 -0.00093 -0.00179 0.00027
Sm8 -0.00770 0.00480 -0.00009

Eu9 moved by 0.00424 0.01439 -0.00001
Eu1 0.00001 0.00183 0.00069
Eu2 -0.00016 0.00175 -0.00262
Eu3 0.00111 0.00086 0.00050
Eu4 0.00475 0.00170 -0.00228
Eu5 -0.00006 0.00018 -0.00093
Eu6 0.00110 -0.00075 0.00050
Eu7 -0.00048 0.00014 0.00066
Eu8 0.00106 0.00053 0.00110
Eu9 -0.00801 -0.02669 -0.00087
Eu10 0.00069 0.00935 0.00100
Eu11 -0.00012 0.00061 -0.00032
Eu12 -0.00003 0.00095 0.00127
Eu13 0.00069 0.00002 0.00007
Eu14 -0.00048 -0.00042 0.00015
Eu15 -0.00027 -0.00029 -0.00026
Eu16 -0.00268 0.00031 0.00065
Eu17 0.00046 -0.00014 -0.00071
Eu18 0.00037 -0.00089 -0.00065
Eu19 -0.00190 0.00269 0.00023
Eu20 0.00065 0.00051 0.00001
Eu21 0.00097 0.00042 -0.00143
Eu22 0.00018 0.00063 -0.00032
Eu23 0.00087 -0.00022 -0.00061
Eu24 0.00036 0.00063 -0.00067
Eu25 0.00097 0.00049 -0.00085
Eu26 -0.00009 -0.00019 -0.00096
Eu27 0.00492 0.00259 -0.00315
Eu28 0.00007 0.00099 0.00088
Eu29 -0.00094 -0.00100 -0.00080
Eu30 -0.00286 -0.00006 0.00025
Yb1 -0.00036 -0.00160 -0.00002
Yb2 -0.00041 -0.00202 -0.00012
Yb3 -0.00002 0.00027 0.00114
Yb4 -0.00014 0.00037 -0.00003
Yb5 -0.00077 0.00019 -0.00107
Yb6 -0.00090 0.00078 0.00066
Yb7 0.00049 0.00020 -0.00013
Yb8 0.00013 0.00008 -0.00037
Yb9 0.00047 -0.00004 0.00015
Yb10 -0.00102 -0.00034 0.00097
Yb11 -0.00031 0.00074 0.00030
Yb12 -0.00095 0.00058 -0.00024
Yb13 -0.00074 -0.00032 0.00066
Yb14 -0.00219 -0.00022 0.00064
Yb15 0.00220 0.00849 0.00292
Yb16 0.00070 -0.00019 -0.00024
Sm1 -0.00008 -0.00091 -0.00141
Sm2 0.00090 -0.00035 0.00117
Sm3 0.00027 -0.00104 0.00362
Sm4 -0.00029 0.00023 -0.00029
Sm5 0.00201 0.00050 -0.00018
Sm6 0.00135 -0.00090 0.00041
Sm7 -0.00019 -0.00071 -0.00024
Sm8 -0.00129 -0.00041 0.00126

Eu9 moved by -0.00424 -0.01439 0.00001
Eu1 0.00033 0.00129 -0.00016
Eu2 0.00070 -0.00333 0.00033
Eu3 0.00141 0.00074 0.00038
Eu4 -0.00365 -0.00260 0.00374
Eu5 -0.00040 -0.00008 -0.00064
Eu6 0.00151 -0.00077 0.00017
Eu7 -0.00102 -0.00013 0.00074
Eu8 0.00001 0.00108 -0.00121
Eu9 0.00858 0.02685 -0.00082
Eu10 -0.00051 -0.00936 -0.00238
Eu11 -0.00017 0.00088 -0.00020
Eu12 0.00202 -0.00029 0.00169
Eu13 0.00034 0.00042 -0.00020
Eu14 -0.00034 0.00059 0.00101
Eu15 -0.00053 -0.00056 -0.00040
Eu16 -0.00144 -0.00209 -0.00062
Eu17 0.00067 -0.00002 -0.00029
Eu18 0.00057 0.00074 -0.00042
Eu19 -0.00113 0.00040 -0.00074
Eu20 0.00050 0.00040 0.00029
Eu21 0.00079 0.00081 -0.00052
Eu22 -0.00010 0.00088 -0.00124
Eu23 0.00084 0.00002 -0.00068
Eu24 0.00062 0.00123 0.00018
Eu25 0.00126 0.00017 -0.00051
Eu26 -0.00006 0.00021 -0.00067
Eu27 -0.00307 -0.00322 0.00466
Eu28 0.00009 -0.00059 0.00044
Eu29 -0.00075 -0.00109 -0.00068
Eu30 -0.00203 -0.00019 0.00015
Yb1 0.00076 0.00087 -0.00003
Yb2 -0.00013 -0.00206 -0.00048
Yb3 -0.00109 -0.00062 0.00163
Yb4 -0.00030 0.00019 0.00001
Yb5 -0.00048 0.00007 -0.00133
Yb6 -0.00049 0.00089 0.00086
Yb7 0.00015 -0.00091 -0.00058
Yb8 0.00052 0.00113 -0.00038
Yb9 0.00048 0.00011 -0.00003
Yb10 -0.00099 0.00027 0.00057
Yb11 -0.00061 0.00067 -0.00033
Yb12 -0.00084 0.00087 -0.00010
Yb13 -0.00036 -0.00071 0.00031
Yb14 -0.00188 0.00017 0.00038
Yb15 -0.00016 -0.00943 -0.00134
Yb16 0.00043 -0.00038 -0.00013
Sm1 -0.00049 0.00112 -0.00129
Sm2 -0.00242 -0.00104 0.00043
Sm3 -0.00211 -0.00043 -0.00202
Sm4 -0.00026 0.00059 0.00008
Sm5 0.00182 0.00022 0.00082
Sm6 0.00160 -0.00139 0.00034
Sm7 -0.00114 -0.00168 -0.00014
Sm8 0.00293 -0.00103 0.00142

Eu9 moved by 0.00122 0.00361 0.01451
Eu1 0.00005 0.00153 0.00014
Eu2 0.00041 -0.00208 0.00032
Eu3 0.00130 0.00057 0.00048
Eu4 -0.00220 -0.00173 0.00288
Eu5 -0.00025 0.00005 -0.00049
Eu6 0.00083 -0.00030 0.00043
Eu7 -0.00063 0.00006 0.00028
Eu8 0.00349 0.00134 0.00806
Eu9 -0.00166 -0.00679 -0.03089
Eu10 0.00016 0.00323 0.00031
Eu11 -0.00028 0.00071 -0.00008
Eu12 0.00187 -0.00014 0.00116
Eu13 0.00036 0.00016 -0.00010
Eu14 -0.00056 -0.00021 -0.00002
Eu15 -0.00030 -0.00031 0.00006
Eu16 -0.00278 0.00094 0.00180
Eu17 0.00027 0.00011 -0.00053
Eu18 -0.00002 -0.00070 -0.00119
Eu19 -0.00269 0.00271 0.00152
Eu20 0.00069 0.00060 0.00010
Eu21 0.00046 0.00039 -0.00078
Eu22 0.00048 0.00083 -0.00074
Eu23 0.00074 -0.00016 -0.00063
Eu24 0.00055 0.00060 -0.00026
Eu25 0.00140 0.00044 -0.00015
Eu26 -0.00041 -0.00013 -0.00066
Eu27 -0.00225 -0.00198 0.00363
Eu28 0.00007 0.00031 0.00054
Eu29 -0.00091 -0.00103 -0.00113
Eu30 -0.00218 0.00007 -0.00075
Yb1 0.00020 -0.00060 0.00002
Yb2 -0.00006 -0.00189 -0.00031
Yb3 -0.00070 -0.00033 0.00151
Yb4 -0.00015 0.00027 0.00002
Yb5 -0.00043 0.00032 -0.00134
Yb6 -0.00047 0.00076 0.00057
Yb7 0.00022 -0.00027 -0.00011
Yb8 0.00024 0.00046 -0.00045
Yb9 0.00060 0.00001 -0.00014
Yb10 -0.00094 -0.00015 0.00053
Yb11 0.00008 0.00067 0.00020
Yb12 -0.00101 0.00059 -0.00015
Yb13 -0.00067 -0.00029 0.00055
Yb14 -0.00177 -0.00008 0.00059
Yb15 0.00134 0.00435 0.00193
Yb16 0.00053 -0.00025 -0.00019
Sm1 -0.00035 -0.00044 -0.00123
Sm2 0.00084 -0.00003 0.00072
Sm3 0.00277 0.00074 0.01343
Sm4 0.00015 0.00004 0.00030
Sm5 0.00145 0.00014 0.00005
Sm6 0.00106 -0.00096 0.00023
Sm7 -0.00039 -0.00098 -0.00012
Sm8 0.00142 -0.00126 0.00014

Eu9 moved by -0.00122 -0.00361 -0.01451
Eu1 0.00029 0.00157 0.00037
Eu2 0.00011 0.00051 -0.00265
Eu3 0.00121 0.00104 0.00040
Eu4 0.00333 0.00086 -0.00144
Eu5 -0.00021 0.00004 -0.00109
Eu6 0.00178 -0.00120 0.00025
Eu7 -0.00087 -0.00005 0.00114
Eu8 -0.00253 0.00027 -0.00843
Eu9 0.00227 0.00699 0.02909
Eu10 0.00001 -0.00347 -0.00172
Eu11 -0.00002 0.00080 -0.00042
Eu12 0.00011 0.00078 0.00177
Eu13 0.00067 0.00028 0.00001
Eu14 -0.00026 0.00040 0.00118
Eu15 -0.00048 -0.00054 -0.00074
Eu16 -0.00137 -0.00266 -0.00171
Eu17 0.00088 -0.00025 -0.00047
Eu18 0.00095 0.00055 0.00013
Eu19 -0.00029 0.00032 -0.00209
Eu20 0.00046 0.00030 0.00020
Eu21 0.00129 0.00085 -0.00118
Eu22 -0.00041 0.00065 -0.00082
Eu23 0.00096 -0.00003 -0.00066
Eu24 0.00045 0.00125 -0.00025
Eu25 0.00084 0.00022 -0.00120
Eu26 0.00026 0.00014 -0.00097
Eu27 0.00410 0.00134 -0.00207
Eu28 0.00007 0.00010 0.00078
Eu29 -0.00077 -0.00104 -0.00036
Eu30 -0.00269 -0.00031 0.00115
Yb1 0.00020 -0.00014 -0.00006
Yb2 -0.00048 -0.00220 -0.00028
Yb3 -0.00039 -0.00003 0.00126
Yb4 -0.00029 0.00028 -0.00003
Yb5 -0.00082 -0.00006 -0.00106
Yb6 -0.00093 0.00092 0.00096
Yb7 0.00042 -0.00045 -0.00061
Yb8 0.00041 0.00075 -0.00030
Yb9 0.00034 0.00004 0.00027
Yb10 -0.00108 0.00007 0.00101
Yb11 -0.00100 0.00073 -0.00023
Yb12 -0.00078 0.00086 -0.00019
Yb13 -0.00043 -0.00075 0.00042
Yb14 -0.00230 0.00003 0.00043
Yb15 0.00072 -0.00506 -0.00027
Yb16 0.00060 -0.00032 -0.00018
Sm1 -0.00022 0.00061 -0.00148
Sm2 -0.00239 -0.00134 0.00083
Sm3 -0.00454 -0.00218 -0.01155
Sm4 -0.00069 0.00079 -0.00051
Sm5 0.00235 0.00058 0.00059
Sm6 0.00189 -0.00133 0.00053
Sm7 -0.00093 -0.00141 -0.00026
Sm8 0.00020 -0.00018 0.00256

Eu10 moved by 0.01500 0.00002 0.00007
Eu1 0.00119 0.00136 -0.00075
Eu2 0.00038 -0.00057 -0.00105
Eu3 0.00133 0.00052 0.00041
Eu4 0.00031 -0.00092 0.00100
Eu5 -0.00014 0.00003 -0.00093
Eu6 0.00090 -0.00062 0.00087
Eu7 -0.00105 -0.00003 0.00103
Eu8 0.00044 0.00083 -0.00034
Eu9 0.00002 0.00085 -0.00093
Eu10 -0.02619 -0.00179 0.00050
Eu11 -0.00034 0.00065 -0.00020
Eu12 0.00196 -0.00007 0.00151
Eu13 0.00147 0.00034 0.00322
Eu14 -0.00029 0.00002 0.00048
Eu15 -0.00058 -0.00065 -0.00049
Eu16 0.00202 0.00196 -0.00402
Eu17 0.00071 0.00022 -0.00023
Eu18 0.00137 0.00020 0.00292
Eu19 -0.00154 0.00122 -0.00022
Eu20 0.00054 0.00045 0.00002
Eu21 0.00092 0.00055 -0.00120
Eu22 0.00018 0.00091 -0.00100
Eu23 0.00087 -0.00001 -0.00063
Eu24 0.00053 0.00115 -0.00018
Eu25 0.00125 0.00071 -0.00045
Eu26 -0.00008 0.00014 -0.00087
Eu27 0.00198 -0.00081 -0.00065
Eu28 0.00278 0.00186 0.00140
Eu29 -0.00088 -0.00093 -0.00061
Eu30 -0.00243 0.00013 0.00021
Yb1 0.00022 -0.00027 -0.00006
Yb2 -0.00032 -0.00205 -0.00031
Yb3 -0.00078 0.00012 0.00133
Yb4 -0.00020 0.00022 -0.00020
Yb5 -0.00041 0.00007 -0.00148
Yb6 -0.00113 0.00116 0.00030
Yb7 0.00087 -0.00050 -0.00028
Yb8 0.00534 0.00391 -0.00518
Yb9 0.00043 -0.00006 -0.00011
Yb10 -0.00065 -0.00020 0.00049
Yb11 -0.00087 0.00093 -0.00028
Yb12 0.00468 -0.00260 0.00098
Yb13 -0.00082 -0.00058 0.00065
Yb14 -0.00210 0.00053 0.00035
Yb15 0.00084 -0.00084 0.00105
Yb16 0.00045 -0.00035 -0.00002
Sm1 0.00020 0.00044 -0.00161
Sm2 0.00507 -0.00473 0.00215
Sm3 -0.00025 -0.00067 0.00080
Sm4 -0.00008 0.00014 -0.00001
Sm5 0.00194 0.00029 0.00057
Sm6 0.00160 -0.00121 0.00053
Sm7 -0.00186 -0.00091 0.00021
Sm8 0.00023 -0.00059 0.00138

Eu10 moved by -0.01500 -0.00002 -0.00007
Eu1 -0.00083 0.00171 0.00123
Eu2 0.00013 -0.00098 -0.00124
Eu3 0.00115 0.00110 0.00045
Eu4 0.00081 0.00006 0.00044
Eu5 -0.00031 0.00007 -0.00063
Eu6 0.00171 -0.00088 -0.00019
Eu7 -0.00044 0.00006 0.00035
Eu8 0.00061 0.00079 0.00020
Eu9 0.00056 -0.00061 -0.00077
Eu10 0.02648 0.00161 -0.00191
Eu11 0.00003 0.00083 -0.00030
Eu12 -0.00003 0.00071 0.00137
Eu13 -0.00046 0.00009 -0.00332
Eu14 -0.00054 0.00014 0.00066
Eu15 -0.00021 -0.00020 -0.00020
Eu16 -0.00612 -0.00374 0.00417
Eu17 0.00043 -0.00036 -0.00076
Eu18 -0.00045 -0.00037 -0.00400
Eu19 -0.00146 0.00185 -0.00034
Eu20 0.00062 0.00045 0.00027
Eu21 0.00083 0.00067 -0.00074
Eu22 -0.00008 0.00058 -0.00056
Eu23 0.00084 -0.00019 -0.00065
Eu24 0.00045 0.00072 -0.00029
Eu25 0.00098 -0.00005 -0.00091
Eu26 -0.00008 -0.00011 -0.00075
Eu27 -0.00018 0.00017 0.00221
Eu28 -0.00260 -0.00141 -0.00006
Eu29 -0.00079 -0.00114 -0.00087
Eu30 -0.00243 -0.00036 0.00021
Yb1 0.00018 -0.00052 0.00001
Yb2 -0.00022 -0.00201 -0.00028
Yb3 -0.00032 -0.00049 0.00143
Yb4 -0.00025 0.00034 0.00019
Yb5 -0.00084 0.00019 -0.00091
Yb6 -0.00025 0.00050 0.00122
Yb7 -0.00023 -0.00022 -0.00042
Yb8 -0.00462 -0.00265 0.00432
Yb9 0.00052 0.00013 0.00023
Yb10 -0.00136 0.00013 0.00104
Yb11 -0.00007 0.00047 0.00022
Yb12 -0.00661 0.00415 -0.00135
Yb13 -0.00029 -0.00045 0.00031
Yb14 -0.00198 -0.00058 0.00068
Yb15 0.00123 0.00016 0.00060
Yb16 0.00068 -0.00022 -0.00034
Sm1 -0.00075 -0.00027 -0.00108
Sm2 -0.00651 0.00327 -0.00051
Sm3 -0.00158 -0.00080 0.00079
Sm4 -0.00047 0.00068 -0.00020
Sm5 0.00189 0.00040 0.00008
Sm6 0.00133 -0.00109 0.00024
Sm7 0.00049 -0.00149 -0.00057
Sm8 0.00141 -0.00086 0.00129

Eu10 moved by 0.00424 0.01439 -0.00001
Eu1 0.00002 0.00195 0.00033
Eu2 0.00065 0.00015 -0.00084
Eu3 0.00066 0.00079 0.00060
Eu4 0.00021 -0.00178 0.00076
Eu5 -0.00058 -0.00075 -0.00107
Eu6 0.00102 -0.00108 0.00088
Eu7 -0.00077 -0.00046 0.00101
Eu8 0.00052 0.00012 -0.00040
Eu9 0.00062 0.00944 0.00009
Eu10 -0.00891 -0.02894 -0.00140
Eu11 -0.00025 0.00064 -0.00058
Eu12 0.00111 0.00074 0.00116
Eu13 0.00149 -0.00023 0.00193
Eu14 -0.00035 0.00024 0.00049
Eu15 -0.00065 -0.00051 -0.00037
Eu16 0.00214 0.00179 -0.00335
Eu17 0.00079 -0.00009 -0.00040
Eu18 0.00100 -0.00050 0.00090
Eu19 -0.00164 0.00151 -0.00003
Eu20 0.00050 0.00038 0.00011
Eu21 0.00073 0.00097 -0.00096
Eu22 0.00003 0.00094 -0.00087
Eu23 0.00103 0.00005 -0.00078
Eu24 0.00079 0.00123 -0.00011
Eu25 0.00141 0.00101 -0.00051
Eu26 0.00021 0.00007 -0.00103
Eu27 0.00031 0.00093 0.00158
Eu28 0.00173 0.00157 0.00088
Eu29 -0.00086 -0.00089 -0.00087
Eu30 -0.00182 0.00012 0.00019
Yb1 0.00096 0.01058 0.00213
Yb2 -0.00028 -0.00166 0.00005
Yb3 -0.00044 -0.00071 0.00130
Yb4 -0.00033 0.00015 -0.00007
Yb5 -0.00066 0.00003 -0.00122
Yb6 -0.00070 0.00082 0.00074
Yb7 0.00035 0.00036 -0.00043
Yb8 0.00481 0.00357 -0.00444
Yb9 0.00050 0.00007 0.00022
Yb10 -0.00119 0.00030 0.00073
Yb11 -0.00041 0.00065 -0.00006
Yb12 -0.00218 0.00149 -0.00022
Yb13 -0.00078 -0.00054 0.00059
Yb14 -0.00164 0.00020 0.00045
Yb15 0.00045 -0.00158 0.00094
Yb16 0.00046 -0.00044 0.00000
Sm1 0.00053 0.00063 -0.00148
Sm2 -0.00246 0.00029 0.00031
Sm3 -0.00101 -0.00035 0.00118
Sm4 -0.00023 0.00047 -0.00015
Sm5 0.00180 0.00020 0.00034
Sm6 0.00132 -0.00088 0.00013
Sm7 -0.00076 -0.00161 0.00015
Sm8 0.00073 -0.00150 0.00157

Eu10 moved by -0.00424 -0.01439 0.00001
Eu1 0.00033 0.00113 0.00013
Eu2 -0.00012 -0.00170 -0.00144
Eu3 0.00182 0.00082 0.00029
Eu4 0.00091 0.00093 0.00066
Eu5 0.00013 0.00084 -0.00051
Eu6 0.00161 -0.00046 -0.00022
Eu7 -0.00072 0.00049 0.00039
Eu8 0.00054 0.00152 0.00026
Eu9 -0.00006 -0.00942 -0.00184
Eu10 0.00913 0.02877 -0.00005
Eu11 -0.00006 0.00084 0.00007
Eu12 0.00084 -0.00008 0.00180
Eu13 -0.00046 0.00064 -0.00202
Eu14 -0.00047 -0.00009 0.00065
Eu15 -0.00015 -0.00037 -0.00031
Eu16 -0.00636 -0.00360 0.00343
Eu17 0.00035 -0.00006 -0.00059
Eu18 -0.00007 0.00037 -0.00199
Eu19 -0.00135 0.00155 -0.00052
Eu20 0.00065 0.00052 0.00019
Eu21 0.00104 0.00026 -0.00100
Eu22 0.00008 0.00055 -0.00070
Eu23 0.00069 -0.00025 -0.00050
Eu24 0.00018 0.00065 -0.00034
Eu25 0.00082 -0.00037 -0.00082
Eu26 -0.00038 -0.00005 -0.00059
Eu27 0.00150 -0.00152 0.00001
Eu28 -0.00159 -0.00118 0.00044
Eu29 -0.00083 -0.00119 -0.00063
Eu30 -0.00307 -0.00036 0.00023
Yb1 -0.00055 -0.01107 -0.00211
Yb2 -0.00025 -0.00241 -0.00064
Yb3 -0.00065 0.00035 0.00147
Yb4 -0.00012 0.00042 0.00007
Yb5 -0.00059 0.00023 -0.00118
Yb6 -0.00069 0.00084 0.00078
Yb7 0.00026 -0.00102 -0.00032
Yb8 -0.00409 -0.00234 0.00363
Yb9 0.00045 0.00000 -0.00011
Yb10 -0.00080 -0.00038 0.00082
Yb11 -0.00052 0.00076 0.00003
Yb12 0.00041 -0.00005 -0.00009
Yb13 -0.00033 -0.00049 0.00037
Yb14 -0.00245 -0.00025 0.00059
Yb15 0.00161 0.00089 0.00073
Yb16 0.00068 -0.00013 -0.00036
Sm1 -0.00107 -0.00045 -0.00123
Sm2 0.00090 -0.00169 0.00127
Sm3 -0.00079 -0.00114 0.00044
Sm4 -0.00031 0.00033 -0.00007
Sm5 0.00204 0.00052 0.00030
Sm6 0.00160 -0.00142 0.00063
Sm7 -0.00059 -0.00078 -0.00052
Sm8 0.00090 0.00006 0.00112

Eu10 moved by 0.00122 0.00361 0.01451
Eu1 -0.00042 0.00140 0.00134
Eu2 0.00034 -0.00034 -0.00118
Eu3 0.00042 0.00081 0.00012
Eu4 0.00069 -0.00067 0.00088
Eu5 -0.00060 -0.00031 -0.00151
Eu6 0.00122 0.00000 0.00047
Eu7 -0.00018 0.00014 0.00068
Eu8 0.00017 0.00062 -0.00093
Eu9 0.00023 0.00421 -0.00003
Eu10 -0.00118 -0.00848 -0.03056
Eu11 -0.00021 0.00038 -0.00016
Eu12 0.00079 -0.00003 0.00137
Eu13 0.00374 0.00024 0.00901
Eu14 -0.00052 0.00008 0.00025
Eu15 -0.00013 -0.00005 -0.00107
Eu16 -0.00385 -0.00224 0.00269
Eu17 0.00107 0.00022 -0.00017
Eu18 0.00373 0.00067 0.00996
Eu19 -0.00131 0.00160 -0.00020
Eu20 0.00063 0.00040 -0.00003
Eu21 0.00037 0.00073 -0.00085
Eu22 0.00015 0.00057 -0.00044
Eu23 0.00110 -0.00030 -0.00051
Eu24 0.00048 0.00114 0.00026
Eu25 0.00097 0.00059 -0.00092
Eu26 0.00028 0.00000 -0.00068
Eu27 -0.00023 0.00052 0.00231
Eu28 0.00129 0.00099 0.00128
Eu29 -0.00069 -0.00075 -0.00049
Eu30 -0.00204 -0.00016 0.00046
Yb1 0.00046 0.00459 0.00100
Yb2 -0.00011 -0.00142 -0.00013
Yb3 -0.00056 -0.00061 0.00119
Yb4 -0.00066 0.00016 0.00005
Yb5 -0.00087 0.00030 -0.00083
Yb6 -0.00090 0.00093 0.00032
Yb7 0.00027 0.00001 0.00054
Yb8 -0.00297 -0.00104 0.00294
Yb9 0.00032 0.00009 0.00039
Yb10 -0.00128 0.00011 0.00070
Yb11 -0.00075 0.00069 -0.00037
Yb12 -0.00017 0.00057 0.00031
Yb13 -0.00048 -0.00055 0.00051
Yb14 -0.00165 0.00002 0.00054
Yb15 0.00106 -0.00066 0.00075
Yb16 0.00075 -0.00026 -0.00078
Sm1 -0.00050 0.00030 -0.00156
Sm2 -0.00109 -0.00086 0.00090
Sm3 -0.00018 -0.00074 0.00114
Sm4 -0.00067 0.00055 -0.00012
Sm5 0.00179 -0.00062 0.00031
Sm6 0.00142 -0.00098 0.00017
Sm7 -0.00034 -0.00142 -0.00042
Sm8 0.00080 -0.00122 0.00121

Eu10 moved by -0.00122 -0.00361 -0.01451
Eu1 0.00073 0.00173 -0.00084
Eu2 0.00018 -0.00122 -0.00112
Eu3 0.00209 0.00081 0.00075
Eu4 0.00045 -0.00018 0.00055
Eu5 0.00013 0.00038 -0.00009
Eu6 0.00143 -0.00153 0.00018
Eu7 -0.00132 -0.00011 0.00072
Eu8 0.00090 0.00101 0.00082
Eu9 0.00036 -0.00401 -0.00169
Eu10 0.00126 0.00822 0.02895
Eu11 -0.00009 0.00111 -0.00035
Eu12 0.00121 0.00074 0.00161
Eu13 -0.00282 0.00022 -0.00931
Eu14 -0.00029 0.00007 0.00090
Eu15 -0.00067 -0.00080 0.00041
Eu16 -0.00031 0.00047 -0.00260
Eu17 0.00009 -0.00038 -0.00083
Eu18 -0.00272 -0.00079 -0.01080
Eu19 -0.00169 0.00146 -0.00035
Eu20 0.00053 0.00051 0.00033
Eu21 0.00140 0.00050 -0.00110
Eu22 -0.00005 0.00093 -0.00112
Eu23 0.00062 0.00009 -0.00079
Eu24 0.00049 0.00075 -0.00073
Eu25 0.00127 0.00004 -0.00042
Eu26 -0.00046 0.00002 -0.00095
Eu27 0.00211 -0.00116 -0.00072
Eu28 -0.00117 -0.00060 0.00001
Eu29 -0.00100 -0.00133 -0.00100
Eu30 -0.00286 -0.00009 -0.00003
Yb1 -0.00004 -0.00531 -0.00105
Yb2 -0.00042 -0.00266 -0.00046
Yb3 -0.00052 0.00026 0.00159
Yb4 0.00021 0.00042 -0.00005
Yb5 -0.00038 -0.00005 -0.00157
Yb6 -0.00050 0.00074 0.00121
Yb7 0.00036 -0.00071 -0.00128
Yb8 0.00366 0.00226 -0.00373
Yb9 0.00064 -0.00003 -0.00029
Yb10 -0.00072 -0.00018 0.00086
Yb11 -0.00019 0.00071 0.00033
Yb12 -0.00158 0.00084 -0.00063
Yb13 -0.00061 -0.00047 0.00045
Yb14 -0.00246 -0.00009 0.00049
Yb15 0.00102 -0.00001 0.00092
Yb16 0.00038 -0.00031 0.00043
Sm1 -0.00008 -0.00014 -0.00116
Sm2 -0.00047 -0.00051 0.00073
Sm3 -0.00165 -0.00079 0.00048
Sm4 0.00014 0.00028 -0.00009
Sm5 0.00204 0.00134 0.00034
Sm6 0.00153 -0.00134 0.00060
Sm7 -0.00101 -0.00098 0.00004
Sm8 0.00086 -0.00021 0.00149

Eu11 moved by 0.01500 0.00002 0.00007
Eu1 0.00038 0.00130 -0.00001
Eu2 0.00024 -0.00092 -0.00138
Eu3 0.00105 0.00110 0.00107
Eu4 0.00042 -0.00071 0.00085
Eu5 0.00063 -0.00011 -0.00083
Eu6 0.00126 -0.00093 0.00040
Eu7 -0.00082 -0.00052 0.00091
Eu8 0.00034 0.00120 -0.00004
Eu9 0.00029 0.00014 -0.00101
Eu10 -0.00010 -0.00016 -0.00075
Eu11 -0.02952 0.00128 -0.00184
Eu12 0.00091 0.00060 0.00141
Eu13 0.00121 -0.00021 0.00028
Eu14 0.00096 0.00005 0.00107
Eu15 -0.00044 -0.00045 -0.00009
Eu16 -0.00216 -0.00064 -0.00021
Eu17 0.00093 -0.00027 -0.00061
Eu18 0.00037 -0.00005 -0.00036
Eu19 -0.00097 0.00150 -0.00011
Eu20 0.00908 -0.00409 0.00108
Eu21 0.00078 0.00061 -0.00109
Eu22 -0.00005 0.00153 -0.00045
Eu23 0.00164 0.00006 -0.00075
Eu24 0.00045 0.00233 0.00004
Eu25 0.00101 0.00008 -0.00088
Eu26 -0.00046 0.00005 -0.00087
Eu27 0.00090 -0.00053 0.00098
Eu28 0.00016 0.00033 0.00060
Eu29 -0.00127 -0.00082 -0.00069
Eu30 0.00182 0.00247 -0.00388
Yb1 0.00012 -0.00039 -0.00013
Yb2 0.00074 -0.00178 0.00205
Yb3 -0.00062 -0.00008 0.00135
Yb4 -0.00030 0.00057 0.00000
Yb5 -0.00042 0.00050 -0.00127
Yb6 0.00394 0.00324 -0.00307
Yb7 0.00171 0.00009 0.00290
Yb8 -0.00021 0.00079 -0.00080
Yb9 0.00001 0.00054 0.00000
Yb10 -0.00090 -0.00022 0.00080
Yb11 -0.00016 0.00062 0.00011
Yb12 -0.00114 0.00058 0.00005
Yb13 -0.00061 -0.00066 0.00079
Yb14 -0.00194 -0.00006 0.00049
Yb15 0.00105 -0.00026 0.00117
Yb16 0.00835 -0.00424 0.00103
Sm1 0.00019 0.00010 -0.00179
Sm2 -0.00080 -0.00056 0.00084
Sm3 -0.00123 -0.00102 0.00127
Sm4 -0.00076 0.00033 0.00006
Sm5 0.00184 0.00041 -0.00002
Sm6 0.00184 -0.00083 0.00035
Sm7 -0.00086 -0.00121 -0.00025
Sm8 0.00102 -0.00075 0.00133

Eu11 moved by -0.01500 -0.00002 -0.00007
Eu1 -0.00004 0.00181 0.00053
Eu2 0.00029 -0.00065 -0.00092
Eu3 0.00144 0.00051 -0.00019
Eu4 0.00069 -0.00015 0.00058
Eu5 -0.00109 0.00023 -0.00074
Eu6 0.00135 -0.00058 0.00028
Eu7 -0.00066 0.00057 0.00048
Eu8 0.00071 0.00041 -0.00012
Eu9 0.00029 0.00008 -0.00070
Eu10 0.00027 -0.00005 -0.00066
Eu11 0.02907 0.00021 0.00138
Eu12 0.00105 0.00005 0.00150
Eu13 -0.00022 0.00070 -0.00044
Eu14 -0.00173 0.00015 0.00007
Eu15 -0.00035 -0.00042 -0.00057
Eu16 -0.00195 -0.00111 0.00030
Eu17 0.00021 0.00014 -0.00038
Eu18 0.00057 -0.00011 -0.00070
Eu19 -0.00203 0.00156 -0.00044
Eu20 -0.00807 0.00509 -0.00079
Eu21 0.00100 0.00057 -0.00084
Eu22 0.00014 -0.00007 -0.00115
Eu23 0.00001 -0.00030 -0.00054
Eu24 0.00055 -0.00043 -0.00049
Eu25 0.00121 0.00057 -0.00048
Eu26 0.00029 -0.00003 -0.00075
Eu27 0.00093 -0.00011 0.00057
Eu28 -0.00002 0.00008 0.00074
Eu29 -0.00040 -0.00124 -0.00080
Eu30 -0.00663 -0.00269 0.00424
Yb1 0.00029 -0.00035 0.00008
Yb2 -0.00126 -0.00229 -0.00265
Yb3 -0.00048 -0.00029 0.00142
Yb4 -0.00014 -0.00001 -0.00002
Yb5 -0.00083 -0.00025 -0.00112
Yb6 -0.00541 -0.00164 0.00466
Yb7 -0.00108 -0.00081 -0.00361
Yb8 0.00085 0.00042 0.00004
Yb9 0.00094 -0.00048 0.00012
Yb10 -0.00111 0.00014 0.00073
Yb11 -0.00076 0.00079 -0.00014
Yb12 -0.00066 0.00087 -0.00038
Yb13 -0.00048 -0.00038 0.00016
Yb14 -0.00212 0.00001 0.00053
Yb15 0.00102 -0.00042 0.00049
Yb16 -0.00702 0.00357 -0.00137
Sm1 -0.00074 0.00007 -0.00091
Sm2 -0.00077 -0.00081 0.00073
Sm3 -0.00062 -0.00045 0.00031
Sm4 0.00022 0.00049 -0.00025
Sm5 0.00199 0.00031 0.00067
Sm6 0.00110 -0.00144 0.00042
Sm7 -0.00045 -0.00117 -0.00012
Sm8 0.00061 -0.00071 0.00133

Eu11 moved by 0.00424 0.01439 -0.00001
Eu1 0.00027 0.00088 0.00024
Eu2 0.00024 -0.00115 -0.00134
Eu3 0.00129 0.00102 0.00077
Eu4 0.00034 -0.00075 0.00105
Eu5 -0.00038 0.00061 -0.00074
Eu6 0.00127 -0.00082 0.00020
Eu7 -0.00099 -0.00085 0.00071
Eu8 0.00065 0.00183 -0.00011
Eu9 0.00032 -0.00002 -0.00093
Eu10 -0.00005 -0.00019 -0.00105
Eu11 -0.00787 -0.02935 -0.00056
Eu12 0.00115 0.00058 0.00152
Eu13 0.00024 0.00215 -0.00143
Eu14 0.00051 0.00101 0.00127
Eu15 -0.00101 -0.00036 -0.00029
Eu16 -0.00172 -0.00058 -0.00020
Eu17 0.00053 -0.00004 -0.00057
Eu18 0.00033 0.00029 -0.00025
Eu19 -0.00184 0.00187 -0.00024
Eu20 -0.00121 0.00158 -0.00005
Eu21 0.00075 0.00151 -0.00151
Eu22 0.00049 0.01009 0.00187
Eu23 0.00150 0.00066 -0.00069
Eu24 0.00163 0.01037 0.00140
Eu25 0.00088 -0.00053 -0.00123
Eu26 -0.00018 -0.00066 -0.00092
Eu27 0.00077 -0.00041 0.00066
Eu28 0.00026 0.00045 0.00066
Eu29 -0.00071 -0.00123 -0.00077
Eu30 0.00090 0.00211 -0.00364
Yb1 0.00030 -0.00042 0.00006
Yb2 0.00017 -0.00174 0.00115
Yb3 -0.00054 -0.00004 0.00165
Yb4 0.00011 0.00095 0.00010
Yb5 -0.00037 0.00032 -0.00132
Yb6 0.00297 0.00316 -0.00245
Yb7 0.00142 0.00003 0.00216
Yb8 0.00020 0.00064 -0.00043
Yb9 0.00074 -0.00072 -0.00002
Yb10 -0.00101 0.00025 0.00101
Yb11 -0.00059 0.00071 -0.00014
Yb12 -0.00116 0.00069 -0.00003
Yb13 -0.00064 -0.00075 0.00058
Yb14 -0.00221 -0.00003 0.00024
Yb15 0.00126 -0.00036 0.00108
Yb16 -0.00076 0.00061 -0.00018
Sm1 -0.00046 -0.00029 -0.00142
Sm2 -0.00070 -0.00070 0.00085
Sm3 -0.00137 -0.00092 0.00118
Sm4 -0.00019 0.00058 -0.00015
Sm5 0.00215 0.00023 0.00036
Sm6 0.00185 -0.00046 0.00091
Sm7 -0.00074 -0.00116 -0.00023
Sm8 0.00117 -0.00072 0.00128

Eu11 moved by -0.00424 -0.01439 0.00001
Eu1 0.00009 0.00225 0.00026
Eu2 0.00029 -0.00042 -0.00098
Eu3 0.00121 0.00059 0.00010
Eu4 0.00079 -0.00013 0.00039
Eu5 -0.00011 -0.00047 -0.00083
Eu6 0.00135 -0.00071 0.00049
Eu7 -0.00050 0.00089 0.00068
Eu8 0.00043 -0.00021 -0.00003
Eu9 0.00025 0.00024 -0.00083
Eu10 0.00022 -0.00002 -0.00036
Eu11 0.00756 0.03083 0.00002
Eu12 0.00081 0.00008 0.00143
Eu13 0.00080 -0.00171 0.00133
Eu14 -0.00131 -0.00085 -0.00012
Eu15 0.00021 -0.00050 -0.00037
Eu16 -0.00241 -0.00117 0.00028
Eu17 0.00062 -0.00014 -0.00041
Eu18 0.00062 -0.00043 -0.00081
Eu19 -0.00117 0.00120 -0.00031
Eu20 0.00240 -0.00067 0.00035
Eu21 0.00100 -0.00031 -0.00049
Eu22 -0.00038 -0.00839 -0.00333
Eu23 0.00022 -0.00086 -0.00061
Eu24 -0.00070 -0.00868 -0.00190
Eu25 0.00135 0.00115 -0.00014
Eu26 0.00001 0.00068 -0.00070
Eu27 0.00104 -0.00023 0.00089
Eu28 -0.00010 -0.00004 0.00066
Eu29 -0.00098 -0.00085 -0.00071
Eu30 -0.00578 -0.00234 0.00402
Yb1 0.00011 -0.00033 -0.00010
Yb2 -0.00069 -0.00234 -0.00173
Yb3 -0.00055 -0.00033 0.00111
Yb4 -0.00056 -0.00038 -0.00011
Yb5 -0.00088 -0.00007 -0.00108
Yb6 -0.00442 -0.00150 0.00402
Yb7 -0.00079 -0.00074 -0.00291
Yb8 0.00045 0.00057 -0.00033
Yb9 0.00021 0.00078 0.00015
Yb10 -0.00099 -0.00034 0.00053
Yb11 -0.00034 0.00071 0.00010
Yb12 -0.00063 0.00075 -0.00030
Yb13 -0.00046 -0.00028 0.00038
Yb14 -0.00188 -0.00002 0.00078
Yb15 0.00082 -0.00031 0.00059
Yb16 0.00188 -0.00118 -0.00019
Sm1 -0.00010 0.00046 -0.00128
Sm2 -0.00088 -0.00067 0.00075
Sm3 -0.00047 -0.00056 0.00041
Sm4 -0.00037 0.00024 -0.00007
Sm5 0.00167 0.00049 0.00030
Sm6 0.00107 -0.00185 -0.00013
Sm7 -0.00055 -0.00123 -0.00015
Sm8 0.00049 -0.00073 0.00139

Eu11 moved by 0.00122 0.00361 0.01451
Eu1 -0.00016 0.00110 -0.00068
Eu2 -0.00007 -0.00095 -0.00089
Eu3 0.00156 0.00076 0.00048
Eu4 0.00064 -0.00031 -0.00042
Eu5 -0.00047 0.00072 0.00072
Eu6 0.00103 -0.00063 0.00004
Eu7 -0.00045 0.00005 0.00079
Eu8 0.00052 0.00107 -0.00007
Eu9 0.00014 0.00006 -0.00069
Eu10 0.00010 -0.00047 -0.00061
Eu11 -0.00385 -0.00668 -0.02741
Eu12 0.00105 0.00042 0.00128
Eu13 0.00077 -0.00092 0.00148
Eu14 0.00000 0.00046 0.00121
Eu15 -0.00011 -0.00030 -0.00037
Eu16 -0.00198 -0.00093 0.00017
Eu17 0.00022 0.00008 -0.00048
Eu18 0.00051 0.00030 -0.00051
Eu19 -0.00174 0.00167 -0.00035
Eu20 0.00156 -0.00016 0.00011
Eu21 0.00082 0.00039 -0.00040
Eu22 0.00046 0.00489 -0.00020
Eu23 0.00106 0.00037 0.00020
Eu24 0.00112 0.00574 0.00009
Eu25 0.00096 -0.00032 -0.00132
Eu26 -0.00039 0.00017 -0.00080
Eu27 0.00109 -0.00040 0.00090
Eu28 0.00015 0.00013 0.00058
Eu29 -0.00053 -0.00107 -0.00065
Eu30 -0.00549 -0.00201 0.00284
Yb1 0.00003 -0.00026 -0.00014
Yb2 0.00205 -0.00114 0.00708
Yb3 -0.00053 -0.00006 0.00177
Yb4 -0.00013 0.00047 -0.00016
Yb5 -0.00075 0.00018 -0.00143
Yb6 -0.00338 -0.00066 0.00326
Yb7 0.00398 0.00103 0.01069
Yb8 -0.00007 0.00064 -0.00071
Yb9 0.00056 -0.00031 0.00003
Yb10 -0.00097 0.00026 0.00088
Yb11 -0.00037 0.00058 -0.00006
Yb12 -0.00059 0.00059 -0.00099
Yb13 -0.00035 -0.00061 0.00034
Yb14 -0.00190 -0.00017 0.00073
Yb15 0.00145 -0.00024 0.00111
Yb16 0.00120 -0.00036 0.00045
Sm1 -0.00073 0.00009 -0.00095
Sm2 -0.00096 -0.00062 0.00091
Sm3 -0.00082 -0.00080 0.00061
Sm4 0.00009 0.00045 -0.00025
Sm5 0.00153 0.00066 -0.00036
Sm6 0.00200 -0.00135 0.00105
Sm7 -0.00070 -0.00109 -0.00028
Sm8 0.00081 -0.00056 0.00148

Eu11 moved by -0.00122 -0.00361 -0.01451
Eu1 0.00049 0.00201 0.00120
Eu2 0.00061 -0.00062 -0.00140
Eu3 0.00093 0.00085 0.00040
Eu4 0.00046 -0.00055 0.00185
Eu5 0.00007 -0.00063 -0.00230
Eu6 0.00159 -0.00090 0.00062
Eu7 -0.00104 -0.00001 0.00061
Eu8 0.00054 0.00056 -0.00008
Eu9 0.00044 0.00016 -0.00103
Eu10 0.00007 0.00024 -0.00081
Eu11 0.00350 0.00817 0.02680
Eu12 0.00093 0.00023 0.00166
Eu13 0.00025 0.00136 -0.00162
Eu14 -0.00085 -0.00029 -0.00009
Eu15 -0.00068 -0.00057 -0.00031
Eu16 -0.00216 -0.00083 -0.00010
Eu17 0.00092 -0.00021 -0.00050
Eu18 0.00043 -0.00047 -0.00056
Eu19 -0.00126 0.00140 -0.00021
Eu20 -0.00036 0.00104 0.00017
Eu21 0.00097 0.00082 -0.00154
Eu22 -0.00034 -0.00340 -0.00139
Eu23 0.00066 -0.00055 -0.00147
Eu24 -0.00015 -0.00387 -0.00053
Eu25 0.00126 0.00095 -0.00004
Eu26 0.00020 -0.00015 -0.00083
Eu27 0.00073 -0.00023 0.00066
Eu28 0.00001 0.00028 0.00075
Eu29 -0.00115 -0.00100 -0.00084
Eu30 0.00060 0.00178 -0.00242
Yb1 0.00038 -0.00048 0.00008
Yb2 -0.00266 -0.00295 -0.00789
Yb3 -0.00057 -0.00030 0.00100
Yb4 -0.00032 0.00010 0.00015
Yb5 -0.00049 0.00007 -0.00096
Yb6 0.00196 0.00229 -0.00173
Yb7 -0.00323 -0.00170 -0.01109
Yb8 0.00071 0.00058 -0.00004
Yb9 0.00039 0.00038 0.00008
Yb10 -0.00103 -0.00034 0.00065
Yb11 -0.00056 0.00084 0.00003
Yb12 -0.00120 0.00087 0.00063
Yb13 -0.00076 -0.00042 0.00062
Yb14 -0.00218 0.00012 0.00029
Yb15 0.00063 -0.00043 0.00055
Yb16 -0.00008 -0.00021 -0.00082
Sm1 0.00016 0.00006 -0.00174
Sm2 -0.00061 -0.00078 0.00069
Sm3 -0.00102 -0.00067 0.00096
Sm4 -0.00061 0.00035 0.00004
Sm5 0.00229 0.00007 0.00103
Sm6 0.00087 -0.00089 -0.00020
Sm7 -0.00061 -0.00129 -0.00010
Sm8 0.00086 -0.00089 0.00119

Eu12 moved by 0.01500 0.00002 0.00007
Eu1 0.00025 0.00141 -0.00010
Eu2 0.00030 -0.00097 -0.00099
Eu3 0.00136 0.00072 0.00070
Eu4 0.00132 -0.00046 0.00064
Eu5 -0.00026 -0.00008 -0.00109
Eu6 0.00302 -0.00168 -0.00166
Eu7 0.00010 0.00070 0.00400
Eu8 0.00156 0.00010 -0.00087
Eu9 0.00403 -0.00207 0.00027
Eu10 0.00109 -0.00025 -0.00099
Eu11 -0.00023 0.00096 -0.00024
Eu12 -0.02401 0.00040 0.00141
Eu13 0.00447 0.00286 -0.00395
Eu14 -0.00040 -0.00008 0.00067
Eu15 -0.00039 -0.00019 -0.00005
Eu16 -0.00169 -0.00060 0.00320
Eu17 0.00078 0.00004 -0.00040
Eu18 0.00025 0.00001 -0.00007
Eu19 -0.00128 0.00138 -0.00046
Eu20 0.00063 0.00046 0.00016
Eu21 0.00075 0.00047 -0.00050
Eu22 0.00013 0.00073 -0.00119
Eu23 0.00089 -0.00032 -0.00062
Eu24 0.00016 0.00054 -0.00013
Eu25 0.00109 0.00073 -0.00052
Eu26 -0.00026 0.00005 -0.00038
Eu27 0.00139 -0.00020 0.00143
Eu28 0.00020 -0.00018 0.00035
Eu29 -0.00086 -0.00106 -0.00081
Eu30 -0.00276 -0.00006 0.00038
Yb1 0.00018 -0.00009 0.00001
Yb2 -0.00029 -0.00190 -0.00030
Yb3 -0.00066 -0.00040 0.00153
Yb4 -0.00029 0.00033 -0.00017
Yb5 -0.00084 0.00030 -0.00153
Yb6 -0.00026 0.00071 0.00103
Yb7 0.00015 -0.00095 -0.00036
Yb8 0.00030 0.00113 -0.00065
Yb9 0.00061 0.00016 -0.00031
Yb10 0.00012 0.00042 0.00073
Yb11 -0.00042 0.00066 -0.00020
Yb12 -0.00074 0.00213 -0.00004
Yb13 -0.00049 -0.00071 0.00081
Yb14 0.00176 0.00253 -0.00310
Yb15 0.00086 -0.00011 0.00087
Yb16 0.00060 -0.00048 -0.00001
Sm1 -0.00085 0.00008 -0.00155
Sm2 -0.00227 -0.00032 0.00061
Sm3 -0.00080 -0.00088 0.00076
Sm4 -0.00016 0.00043 -0.00038
Sm5 0.00175 0.00022 0.00086
Sm6 0.00163 -0.00087 0.00071
Sm7 0.00717 -0.00544 0.00138
Sm8 0.00128 -0.00036 0.00121

Eu12 moved by -0.01500 -0.00002 -0.00007
Eu1 0.00008 0.00169 0.00059
Eu2 0.00024 -0.00062 -0.00130
Eu3 0.00117 0.00090 0.00020
Eu4 -0.00023 -0.00037 0.00078
Eu5 -0.00020 0.00018 -0.00049
Eu6 -0.00034 0.00014 0.00231
Eu7 -0.00158 -0.00068 -0.00258
Eu8 -0.00051 0.00152 0.00074
Eu9 -0.00333 0.00221 -0.00200
Eu10 -0.00088 0.00005 -0.00045
Eu11 -0.00007 0.00055 -0.00027
Eu12 0.02609 0.00031 0.00158
Eu13 -0.00337 -0.00239 0.00379
Eu14 -0.00042 0.00025 0.00047
Eu15 -0.00042 -0.00068 -0.00061
Eu16 -0.00255 -0.00119 -0.00314
Eu17 0.00036 -0.00020 -0.00062
Eu18 0.00069 -0.00013 -0.00098
Eu19 -0.00171 0.00169 -0.00010
Eu20 0.00051 0.00045 0.00015
Eu21 0.00104 0.00076 -0.00147
Eu22 -0.00002 0.00077 -0.00038
Eu23 0.00081 0.00012 -0.00067
Eu24 0.00082 0.00131 -0.00034
Eu25 0.00115 -0.00006 -0.00083
Eu26 0.00009 -0.00005 -0.00125
Eu27 0.00042 -0.00045 0.00012
Eu28 -0.00006 0.00059 0.00099
Eu29 -0.00082 -0.00103 -0.00067
Eu30 -0.00215 -0.00019 0.00005
Yb1 0.00023 -0.00066 -0.00006
Yb2 -0.00025 -0.00219 -0.00029
Yb3 -0.00043 0.00006 0.00125
Yb4 -0.00015 0.00024 0.00017
Yb5 -0.00041 -0.00006 -0.00086
Yb6 -0.00113 0.00096 0.00051
Yb7 0.00049 0.00025 -0.00037
Yb8 0.00037 0.00007 -0.00011
Yb9 0.00036 -0.00010 0.00042
Yb10 -0.00222 -0.00057 0.00078
Yb11 -0.00051 0.00076 0.00017
Yb12 -0.00106 -0.00071 -0.00029
Yb13 -0.00061 -0.00032 0.00015
Yb14 -0.00595 -0.00263 0.00422
Yb15 0.00121 -0.00054 0.00080
Yb16 0.00053 -0.00009 -0.00035
Sm1 0.00029 0.00005 -0.00115
Sm2 0.00073 -0.00105 0.00096
Sm3 -0.00105 -0.00060 0.00084
Sm4 -0.00037 0.00040 0.00016
Sm5 0.00209 0.00051 -0.00022
Sm6 0.00132 -0.00143 0.00006
Sm7 -0.00870 0.00318 -0.00180
Sm8 0.00040 -0.00107 0.00148

Eu12 moved by 0.00424 0.01439 -0.00001
Eu1 -0.00011 0.00057 -0.00052
Eu2 0.00004 -0.00097 -0.00126
Eu3 0.00128 0.00120 0.00068
Eu4 0.00086 -0.00001 0.00076
Eu5 -0.00029 0.00002 -0.00077
Eu6 0.00115 0.00011 0.00075
Eu7 0.00011 0.00011 0.00317
Eu8 0.00018 0.00125 0.00041
Eu9 -0.00052 0.00066 -0.00116
Eu10 -0.00002 0.00035 -0.00132
Eu11 0.00008 0.00100 -0.00022
Eu12 -0.00596 -0.02392 0.00027
Eu13 0.00373 0.00230 -0.00300
Eu14 -0.00058 0.00043 0.00093
Eu15 -0.00044 -0.00034 -0.00013
Eu16 -0.00197 -0.00151 0.00089
Eu17 0.00089 0.00010 -0.00075
Eu18 0.00041 -0.00010 -0.00034
Eu19 -0.00183 0.00165 -0.00025
Eu20 0.00059 0.00033 0.00014
Eu21 0.00060 0.00059 -0.00032
Eu22 -0.00002 0.00009 -0.00072
Eu23 0.00095 -0.00036 -0.00097
Eu24 0.00018 0.00133 0.00003
Eu25 0.00150 0.00783 0.00097
Eu26 0.00006 -0.00016 -0.00054
Eu27 0.00140 -0.00056 0.00150
Eu28 -0.00041 0.00034 0.00063
Eu29 -0.00077 -0.00105 -0.00088
Eu30 -0.00267 -0.00035 -0.00015
Yb1 0.00044 0.00043 0.00009
Yb2 -0.00014 -0.00180 -0.00054
Yb3 -0.00076 -0.00082 0.00133
Yb4 -0.00018 0.00035 0.00011
Yb5 -0.00071 0.00022 -0.00139
Yb6 -0.00084 0.00213 0.00049
Yb7 -0.00001 -0.00134 -0.00051
Yb8 0.00091 0.00091 -0.00058
Yb9 0.00041 0.00003 -0.00017
Yb10 -0.00019 0.00074 0.00075
Yb11 -0.00059 0.00046 -0.00011
Yb12 0.00048 0.01066 0.00169
Yb13 -0.00071 -0.00040 0.00036
Yb14 0.00142 0.00248 -0.00301
Yb15 0.00101 -0.00050 0.00078
Yb16 0.00045 -0.00029 0.00010
Sm1 -0.00008 -0.00139 -0.00117
Sm2 -0.00077 -0.00107 0.00115
Sm3 -0.00077 -0.00083 0.00089
Sm4 -0.00026 0.00025 -0.00002
Sm5 0.00163 0.00043 0.00058
Sm6 0.00189 -0.00034 0.00083
Sm7 -0.00271 -0.00087 -0.00076
Sm8 0.00162 -0.00041 0.00134

Eu12 moved by -0.00424 -0.01439 0.00001
Eu1 0.00043 0.00251 0.00102
Eu2 0.00048 -0.00062 -0.00104
Eu3 0.00125 0.00042 0.00021
Eu4 0.00026 -0.00084 0.00069
Eu5 -0.00016 0.00008 -0.00083
Eu6 0.00153 -0.00167 -0.00014
Eu7 -0.00160 -0.00010 -0.00176
Eu8 0.00087 0.00039 -0.00050
Eu9 0.00110 -0.00046 -0.00060
Eu10 0.00018 -0.00059 -0.00016
Eu11 -0.00040 0.00053 -0.00028
Eu12 0.00802 0.02465 0.00266
Eu13 -0.00270 -0.00183 0.00289
Eu14 -0.00024 -0.00028 0.00021
Eu15 -0.00038 -0.00052 -0.00053
Eu16 -0.00226 -0.00026 -0.00086
Eu17 0.00026 -0.00026 -0.00026
Eu18 0.00053 -0.00004 -0.00073
Eu19 -0.00116 0.00143 -0.00031
Eu20 0.00057 0.00057 0.00017
Eu21 0.00119 0.00066 -0.00163
Eu22 0.00011 0.00141 -0.00085
Eu23 0.00076 0.00015 -0.00032
Eu24 0.00079 0.00053 -0.00051
Eu25 0.00069 -0.00737 -0.00236
Eu26 -0.00022 0.00017 -0.00109
Eu27 0.00045 -0.00010 0.00009
Eu28 0.00054 0.00006 0.00071
Eu29 -0.00091 -0.00103 -0.00060
Eu30 -0.00224 0.00011 0.00057
Yb1 -0.00003 -0.00118 -0.00014
Yb2 -0.00041 -0.00229 -0.00005
Yb3 -0.00032 0.00048 0.00144
Yb4 -0.00026 0.00022 -0.00012
Yb5 -0.00054 0.00003 -0.00102
Yb6 -0.00056 -0.00042 0.00100
Yb7 0.00064 0.00062 -0.00022
Yb8 -0.00024 0.00030 -0.00017
Yb9 0.00055 0.00003 0.00027
Yb10 -0.00187 -0.00085 0.00079
Yb11 -0.00034 0.00096 0.00007
Yb12 -0.00225 -0.00893 -0.00198
Yb13 -0.00038 -0.00063 0.00061
Yb14 -0.00561 -0.00257 0.00410
Yb15 0.00107 -0.00015 0.00088
Yb16 0.00068 -0.00028 -0.00047
Sm1 -0.00047 0.00151 -0.00153
Sm2 -0.00078 -0.00033 0.00043
Sm3 -0.00105 -0.00065 0.00071
Sm4 -0.00026 0.00057 -0.00018
Sm5 0.00221 0.00029 0.00006
Sm6 0.00108 -0.00197 -0.00005
Sm7 0.00136 -0.00150 0.00040
Sm8 0.00005 -0.00103 0.00135

Eu12 moved by 0.00122 0.00361 0.01451
Eu1 -0.00046 0.00114 -0.00069
Eu2 0.00082 -0.00125 -0.00142
Eu3 0.00168 0.00131 0.00072
Eu4 0.00064 -0.00006 0.00092
Eu5 -0.00038 0.00007 -0.00094
Eu6 0.00034 0.00012 0.00270
Eu7 0.00231 0.00098 0.01077
Eu8 0.00008 0.00126 0.00169
Eu9 0.00088 -0.00016 -0.00121
Eu10 0.00010 -0.00034 -0.00100
Eu11 -0.00016 0.00090 -0.00044
Eu12 -0.00098 -0.00699 -0.02536
Eu13 -0.00173 -0.00099 0.00249
Eu14 -0.00025 0.00032 0.00091
Eu15 -0.00083 -0.00040 0.00071
Eu16 -0.00070 -0.00070 0.00732
Eu17 0.00093 -0.00022 -0.00032
Eu18 0.00085 0.00019 -0.00071
Eu19 -0.00194 0.00184 -0.00033
Eu20 0.00037 0.00048 0.00049
Eu21 0.00135 0.00122 -0.00214
Eu22 -0.00037 0.00065 -0.00133
Eu23 0.00095 -0.00046 -0.00052
Eu24 0.00072 0.00146 -0.00105
Eu25 0.00129 0.00330 0.00029
Eu26 0.00059 -0.00018 -0.00088
Eu27 0.00140 0.00047 0.00056
Eu28 -0.00038 0.00010 0.00061
Eu29 -0.00062 -0.00124 -0.00094
Eu30 -0.00301 -0.00045 0.00055
Yb1 0.00018 -0.00040 -0.00030
Yb2 -0.00027 -0.00239 -0.00021
Yb3 -0.00058 0.00007 0.00114
Yb4 -0.00025 0.00043 0.00028
Yb5 -0.00114 0.00012 -0.00154
Yb6 -0.00026 0.00075 0.00199
Yb7 0.00030 -0.00056 -0.00080
Yb8 0.00008 0.00077 -0.00037
Yb9 0.00008 0.00013 0.00012
Yb10 -0.00022 0.00030 0.00167
Yb11 -0.00127 0.00089 0.00030
Yb12 0.00000 0.00543 0.00047
Yb13 -0.00032 -0.00075 0.00047
Yb14 -0.00547 -0.00185 0.00288
Yb15 0.00086 -0.00028 0.00108
Yb16 0.00076 -0.00027 -0.00012
Sm1 -0.00028 -0.00075 -0.00096
Sm2 -0.00011 -0.00089 0.00083
Sm3 -0.00076 -0.00077 0.00121
Sm4 -0.00012 0.00054 -0.00029
Sm5 0.00207 0.00045 0.00006
Sm6 0.00158 -0.00148 0.00076
Sm7 0.00022 -0.00151 -0.00149
Sm8 0.00141 -0.00040 0.00149

Eu12 moved by -0.00122 -0.00361 -0.01451
Eu1 0.00079 0.00197 0.00115
Eu2 -0.00024 -0.00039 -0.00091
Eu3 0.00089 0.00035 0.00019
Eu4 0.00048 -0.00077 0.00047
Eu5 -0.00008 0.00004 -0.00067
Eu6 0.00240 -0.00177 -0.00210
Eu7 -0.00391 -0.00100 -0.00953
Eu8 0.00105 0.00038 -0.00180
Eu9 -0.00028 0.00042 -0.00056
Eu10 0.00005 0.00008 -0.00056
Eu11 -0.00016 0.00063 -0.00006
Eu12 0.00297 0.00772 0.02871
Eu13 0.00282 0.00144 -0.00264
Eu14 -0.00055 -0.00018 0.00026
Eu15 0.00000 -0.00047 -0.00134
Eu16 -0.00369 -0.00113 -0.00722
Eu17 0.00023 0.00003 -0.00069
Eu18 0.00006 -0.00031 -0.00040
Eu19 -0.00106 0.00127 -0.00024
Eu20 0.00076 0.00042 -0.00016
Eu21 0.00047 0.00004 0.00012
Eu22 0.00046 0.00086 -0.00024
Eu23 0.00077 0.00028 -0.00077
Eu24 0.00027 0.00042 0.00059
Eu25 0.00094 -0.00270 -0.00165
Eu26 -0.00079 0.00019 -0.00075
Eu27 0.00044 -0.00108 0.00102
Eu28 0.00051 0.00032 0.00075
Eu29 -0.00106 -0.00086 -0.00054
Eu30 -0.00198 0.00022 -0.00010
Yb1 0.00025 -0.00039 0.00023
Yb2 -0.00028 -0.00172 -0.00038
Yb3 -0.00049 -0.00038 0.00165
Yb4 -0.00020 0.00017 -0.00027
Yb5 -0.00012 0.00010 -0.00088
Yb6 -0.00116 0.00097 -0.00042
Yb7 0.00034 -0.00016 0.00003
Yb8 0.00056 0.00045 -0.00040
Yb9 0.00089 -0.00006 -0.00003
Yb10 -0.00178 -0.00038 -0.00006
Yb11 0.00029 0.00056 -0.00030
Yb12 -0.00177 -0.00391 -0.00082
Yb13 -0.00076 -0.00028 0.00050
Yb14 0.00123 0.00177 -0.00187
Yb15 0.00121 -0.00035 0.00063
Yb16 0.00039 -0.00031 -0.00024
Sm1 -0.00026 0.00085 -0.00174
Sm2 -0.00140 -0.00053 0.00075
Sm3 -0.00106 -0.00077 0.00042
Sm4 -0.00035 0.00031 0.00006
Sm5 0.00180 0.00031 0.00058
Sm6 0.00140 -0.00085 0.00003
Sm7 -0.00161 -0.00088 0.00102
Sm8 0.00034 -0.00101 0.00126

Eu13 moved by 0.01500 0.00002 0.00007
Eu1 -0.00011 0.00177 0.00049
Eu2 0.00063 -0.00077 -0.00119
Eu3 0.00116 0.00096 0.00067
Eu4 0.00017 -0.00030 0.00059
Eu5 -0.00047 -0.00023 -0.00052
Eu6 0.00165 -0.00095 0.00011
Eu7 -0.00021 -0.00016 0.00093
Eu8 0.00067 0.00132 0.00058
Eu9 0.00058 0.00021 -0.00108
Eu10 0.00104 0.00062 0.00246
Eu11 0.00057 0.00023 0.00011
Eu12 0.00488 0.00251 -0.00170
Eu13 -0.02634 -0.00070 -0.00134
Eu14 -0.00065 -0.00038 0.00089
Eu15 -0.00054 -0.00075 -0.00067
Eu16 -0.00252 -0.00112 0.00018
Eu17 0.00066 -0.00013 -0.00076
Eu18 0.00066 0.00012 -0.00069
Eu19 -0.00169 0.00162 -0.00034
Eu20 0.00064 0.00033 0.00035
Eu21 0.00100 0.00073 -0.00125
Eu22 -0.00018 0.00100 -0.00091
Eu23 0.00032 0.00013 -0.00138
Eu24 0.00159 0.00174 0.00298
Eu25 0.00116 0.00006 -0.00048
Eu26 0.00001 -0.00025 -0.00125
Eu27 0.00718 -0.00369 0.00188
Eu28 0.00012 0.00045 0.00097
Eu29 -0.00075 -0.00130 -0.00071
Eu30 -0.00247 0.00010 0.00029
Yb1 0.00014 -0.00063 -0.00026
Yb2 -0.00023 -0.00222 -0.00017
Yb3 -0.00051 -0.00020 0.00125
Yb4 -0.00025 0.00034 0.00033
Yb5 -0.00115 0.00000 -0.00083
Yb6 0.00612 -0.00283 0.00169
Yb7 0.00057 0.00102 -0.00027
Yb8 0.00127 0.00095 -0.00032
Yb9 0.00148 -0.00018 -0.00013
Yb10 -0.00125 0.00021 0.00069
Yb11 -0.00034 0.00090 0.00012
Yb12 0.00010 0.00047 -0.00028
Yb13 -0.00029 -0.00027 0.00029
Yb14 -0.00207 -0.00020 0.00060
Yb15 0.00100 -0.00016 0.00087
Yb16 0.00607 0.00284 -0.00487
Sm1 0.00007 -0.00026 -0.00129
Sm2 -0.00095 -0.00063 0.00065
Sm3 -0.00132 -0.00059 0.00080
Sm4 -0.00043 0.00019 0.00006
Sm5 0.00205 0.00052 0.00019
Sm6 0.00080 -0.00052 0.00047
Sm7 -0.00077 -0.00120 0.00006
Sm8 0.00105 -0.00083 0.00126

Eu13 moved by -0.01500 -0.00002 -0.00007
Eu1 0.00044 0.00134 0.00001
Eu2 -0.00010 -0.00081 -0.00112
Eu3 0.00137 0.00066 0.00019
Eu4 0.00095 -0.00057 0.00083
Eu5 0.00002 0.00033 -0.00105
Eu6 0.00098 -0.00056 0.00056
Eu7 -0.00134 0.00014 0.00047
Eu8 0.00040 0.00029 -0.00069
Eu9 -0.00001 0.00002 -0.00067
Eu10 -0.00090 -0.00085 -0.00388
Eu11 -0.00085 0.00123 -0.00057
Eu12 -0.00295 -0.00185 0.00473
Eu13 0.02724 0.00111 0.00126
Eu14 -0.00017 0.00055 0.00026
Eu15 -0.00024 -0.00009 0.00002
Eu16 -0.00164 -0.00065 -0.00013
Eu17 0.00047 -0.00004 -0.00022
Eu18 0.00028 -0.00026 -0.00036
Eu19 -0.00132 0.00146 -0.00022
Eu20 0.00052 0.00057 -0.00006
Eu21 0.00076 0.00050 -0.00071
Eu22 0.00028 0.00049 -0.00063
Eu23 0.00140 -0.00032 0.00009
Eu24 -0.00059 0.00015 -0.00348
Eu25 0.00108 0.00058 -0.00089
Eu26 -0.00018 0.00028 -0.00037
Eu27 -0.00521 0.00295 -0.00031
Eu28 0.00004 -0.00004 0.00035
Eu29 -0.00093 -0.00078 -0.00077
Eu30 -0.00243 -0.00035 0.00014
Yb1 0.00026 -0.00012 0.00021
Yb2 -0.00032 -0.00186 -0.00044
Yb3 -0.00058 -0.00015 0.00152
Yb4 -0.00020 0.00022 -0.00035
Yb5 -0.00012 0.00025 -0.00157
Yb6 -0.00770 0.00462 -0.00018
Yb7 0.00005 -0.00177 -0.00047
Yb8 -0.00052 0.00032 -0.00041
Yb9 -0.00052 0.00022 0.00023
Yb10 -0.00077 -0.00029 0.00085
Yb11 -0.00058 0.00051 -0.00014
Yb12 -0.00190 0.00099 -0.00004
Yb13 -0.00081 -0.00075 0.00068
Yb14 -0.00203 0.00015 0.00042
Yb15 0.00108 -0.00050 0.00078
Yb16 -0.00485 -0.00336 0.00440
Sm1 -0.00063 0.00041 -0.00142
Sm2 -0.00065 -0.00076 0.00092
Sm3 -0.00051 -0.00089 0.00081
Sm4 -0.00012 0.00064 -0.00026
Sm5 0.00177 0.00020 0.00046
Sm6 0.00215 -0.00178 0.00030
Sm7 -0.00056 -0.00122 -0.00045
Sm8 0.00062 -0.00061 0.00145

Eu13 moved by 0.00424 0.01439 -0.00001
Eu1 0.00013 0.00188 0.00059
Eu2 0.00029 -0.00077 -0.00096
Eu3 0.00131 0.00080 0.00036
Eu4 0.00071 -0.00026 0.00060
Eu5 -0.00049 0.00025 -0.00056
Eu6 0.00130 -0.00092 0.00015
Eu7 -0.00045 0.00064 0.00080
Eu8 0.00138 0.00892 0.00188
Eu9 0.00014 0.00000 -0.00092
Eu10 0.00046 -0.00037 0.00027
Eu11 -0.00039 0.00267 -0.00176
Eu12 0.00461 0.00226 -0.00119
Eu13 -0.00792 -0.02879 -0.00099
Eu14 -0.00116 -0.00103 0.00078
Eu15 -0.00020 -0.00096 -0.00051
Eu16 -0.00259 -0.00098 0.00049
Eu17 0.00060 -0.00015 -0.00031
Eu18 0.00050 -0.00008 -0.00049
Eu19 -0.00156 0.00119 -0.00066
Eu20 0.00061 0.00056 0.00010
Eu21 0.00087 0.00059 -0.00100
Eu22 0.00039 0.00119 -0.00074
Eu23 0.00093 -0.00003 -0.00072
Eu24 0.00124 0.00107 0.00211
Eu25 0.00108 -0.00050 -0.00068
Eu26 -0.00053 0.00015 -0.00086
Eu27 -0.00076 0.00056 0.00065
Eu28 0.00031 0.00035 0.00077
Eu29 -0.00075 -0.00092 -0.00084
Eu30 -0.00218 0.00018 0.00027
Yb1 0.00006 -0.00098 -0.00063
Yb2 -0.00029 -0.00210 -0.00045
Yb3 -0.00073 0.00016 0.00156
Yb4 -0.00030 0.00022 0.00014
Yb5 -0.00072 -0.00004 -0.00108
Yb6 -0.00139 0.00131 0.00056
Yb7 0.00156 0.01200 0.00233
Yb8 0.00075 0.00150 -0.00035
Yb9 0.00017 0.00084 0.00069
Yb10 -0.00089 0.00013 0.00071
Yb11 -0.00038 0.00067 -0.00002
Yb12 -0.00060 0.00135 -0.00012
Yb13 -0.00011 -0.00037 0.00039
Yb14 -0.00220 -0.00005 0.00056
Yb15 0.00126 0.00019 0.00081
Yb16 0.00445 0.00250 -0.00357
Sm1 -0.00026 0.00001 -0.00104
Sm2 -0.00071 -0.00052 0.00079
Sm3 -0.00109 -0.00114 0.00031
Sm4 -0.00051 0.00022 0.00008
Sm5 0.00187 0.00025 0.00041
Sm6 0.00181 -0.00180 0.00020
Sm7 -0.00035 -0.00114 -0.00021
Sm8 0.00070 -0.00079 0.00137

Eu13 moved by -0.00424 -0.01439 0.00001
Eu1 0.00020 0.00123 -0.00008
Eu2 0.00024 -0.00078 -0.00134
Eu3 0.00118 0.00080 0.00051
Eu4 0.00042 -0.00061 0.00082
Eu5 0.00004 -0.00013 -0.00099
Eu6 0.00130 -0.00060 0.00053
Eu7 -0.00106 -0.00059 0.00059
Eu8 -0.00035 -0.00758 -0.00208
Eu9 0.00044 0.00021 -0.00077
Eu10 -0.00031 0.00016 -0.00172
Eu11 0.00007 -0.00119 0.00126
Eu12 -0.00267 -0.00163 0.00416
Eu13 0.00886 0.02924 0.00091
Eu14 0.00033 0.00118 0.00035
Eu15 -0.00056 0.00008 -0.00015
Eu16 -0.00153 -0.00079 -0.00042
Eu17 0.00055 0.00001 -0.00067
Eu18 0.00044 -0.00009 -0.00058
Eu19 -0.00145 0.00186 0.00010
Eu20 0.00054 0.00034 0.00019
Eu21 0.00090 0.00064 -0.00096
Eu22 -0.00030 0.00027 -0.00083
Eu23 0.00078 -0.00016 -0.00054
Eu24 -0.00025 0.00082 -0.00257
Eu25 0.00116 0.00115 -0.00067
Eu26 0.00037 -0.00011 -0.00075
Eu27 0.00256 -0.00120 0.00090
Eu28 -0.00015 0.00005 0.00053
Eu29 -0.00092 -0.00114 -0.00066
Eu30 -0.00266 -0.00042 0.00016
Yb1 0.00034 0.00023 0.00056
Yb2 -0.00025 -0.00197 -0.00014
Yb3 -0.00038 -0.00053 0.00120
Yb4 -0.00016 0.00034 -0.00016
Yb5 -0.00052 0.00029 -0.00130
Yb6 0.00003 0.00033 0.00094
Yb7 -0.00092 -0.01243 -0.00296
Yb8 -0.00003 -0.00026 -0.00039
Yb9 0.00077 -0.00078 -0.00056
Yb10 -0.00110 -0.00021 0.00082
Yb11 -0.00054 0.00072 -0.00001
Yb12 -0.00119 0.00009 -0.00022
Yb13 -0.00100 -0.00066 0.00057
Yb14 -0.00186 0.00000 0.00046
Yb15 0.00082 -0.00087 0.00085
Yb16 -0.00327 -0.00304 0.00314
Sm1 -0.00029 0.00015 -0.00165
Sm2 -0.00089 -0.00087 0.00080
Sm3 -0.00073 -0.00032 0.00125
Sm4 -0.00002 0.00058 -0.00029
Sm5 0.00195 0.00047 0.00024
Sm6 0.00111 -0.00049 0.00054
Sm7 -0.00095 -0.00124 -0.00017
Sm8 0.00093 -0.00066 0.00130

Eu13 moved by 0.00122 0.00361 0.01451
Eu1 0.00016 0.00205 0.00112
Eu2 0.00023 -0.00067 -0.00111
Eu3 0.00142 0.00061 0.00058
Eu4 0.00058 -0.00063 0.00090
Eu5 -0.00041 0.00021 -0.00197
Eu6 0.00095 -0.00075 0.00036
Eu7 -0.00050 0.00010 0.00114
Eu8 0.00111 0.00416 0.00012
Eu9 0.00029 0.00020 -0.00097
Eu10 0.00335 0.00092 0.00830
Eu11 0.00013 -0.00027 0.00128
Eu12 -0.00183 -0.00104 0.00409
Eu13 -0.00303 -0.00771 -0.02967
Eu14 -0.00035 0.00003 0.00069
Eu15 -0.00039 -0.00055 -0.00048
Eu16 -0.00189 -0.00075 -0.00035
Eu17 0.00044 -0.00010 -0.00017
Eu18 0.00009 -0.00002 -0.00011
Eu19 -0.00175 0.00154 -0.00036
Eu20 0.00084 0.00047 0.00029
Eu21 0.00085 0.00050 -0.00087
Eu22 -0.00016 0.00088 -0.00074
Eu23 0.00056 0.00006 -0.00116
Eu24 0.00343 0.00189 0.00885
Eu25 0.00128 0.00007 -0.00082
Eu26 -0.00047 0.00004 -0.00095
Eu27 0.00228 -0.00091 0.00108
Eu28 0.00058 0.00047 0.00063
Eu29 -0.00082 -0.00107 -0.00078
Eu30 -0.00239 -0.00007 0.00020
Yb1 -0.00002 -0.00081 -0.00081
Yb2 -0.00019 -0.00237 -0.00008
Yb3 -0.00062 0.00012 0.00158
Yb4 0.00021 0.00026 0.00008
Yb5 -0.00039 0.00007 -0.00132
Yb6 -0.00003 0.00065 0.00106
Yb7 0.00081 0.00576 0.00087
Yb8 0.00067 0.00081 0.00023
Yb9 0.00004 0.00052 0.00127
Yb10 -0.00109 -0.00005 0.00085
Yb11 -0.00035 0.00057 0.00000
Yb12 -0.00120 0.00117 0.00086
Yb13 -0.00051 -0.00051 0.00033
Yb14 -0.00192 0.00013 0.00038
Yb15 0.00109 -0.00028 0.00072
Yb16 -0.00275 -0.00195 0.00313
Sm1 -0.00058 0.00005 -0.00120
Sm2 -0.00083 -0.00061 0.00074
Sm3 -0.00114 -0.00098 0.00086
Sm4 -0.00029 0.00042 -0.00031
Sm5 0.00186 0.00056 0.00042
Sm6 0.00194 -0.00136 0.00029
Sm7 -0.00020 -0.00123 -0.00033
Sm8 0.00091 -0.00068 0.00133

Eu13 moved by -0.00122 -0.00361 -0.01451
Eu1 0.00017 0.00107 -0.00060
Eu2 0.00029 -0.00088 -0.00118
Eu3 0.00108 0.00098 0.00029
Eu4 0.00055 -0.00024 0.00054
Eu5 -0.00002 -0.00009 0.00043
Eu6 0.00163 -0.00074 0.00032
Eu7 -0.00097 -0.00005 0.00025
Eu8 -0.00006 -0.00259 -0.00029
Eu9 0.00029 0.00000 -0.00074
Eu10 -0.00310 -0.00112 -0.00953
Eu11 -0.00044 0.00173 -0.00174
Eu12 0.00378 0.00167 -0.00120
Eu13 0.00398 0.00818 0.02962
Eu14 -0.00048 0.00014 0.00044
Eu15 -0.00038 -0.00032 -0.00017
Eu16 -0.00219 -0.00101 0.00046
Eu17 0.00069 -0.00005 -0.00081
Eu18 0.00085 -0.00015 -0.00096
Eu19 -0.00124 0.00151 -0.00018
Eu20 0.00032 0.00044 0.00000
Eu21 0.00090 0.00074 -0.00107
Eu22 0.00027 0.00060 -0.00083
Eu23 0.00115 -0.00025 -0.00012
Eu24 -0.00256 -0.00002 -0.00952
Eu25 0.00094 0.00060 -0.00053
Eu26 0.00032 0.00000 -0.00067
Eu27 -0.00048 0.00028 0.00048
Eu28 -0.00042 -0.00007 0.00069
Eu29 -0.00084 -0.00098 -0.00071
Eu30 -0.00243 -0.00017 0.00023
Yb1 0.00041 0.00006 0.00076
Yb2 -0.00035 -0.00169 -0.00052
Yb3 -0.00050 -0.00049 0.00117
Yb4 -0.00066 0.00029 -0.00010
Yb5 -0.00085 0.00018 -0.00107
Yb6 -0.00135 0.00099 0.00042
Yb7 -0.00018 -0.00642 -0.00159
Yb8 0.00000 0.00040 -0.00099
Yb9 0.00096 -0.00051 -0.00120
Yb10 -0.00090 -0.00004 0.00067
Yb11 -0.00056 0.00083 -0.00004
Yb12 -0.00065 0.00030 -0.00113
Yb13 -0.00059 -0.00052 0.00062
Yb14 -0.00214 -0.00018 0.00066
Yb15 0.00099 -0.00040 0.00092
Yb16 0.00392 0.00140 -0.00353
Sm1 0.00004 0.00012 -0.00148
Sm2 -0.00077 -0.00077 0.00086
Sm3 -0.00069 -0.00048 0.00069
Sm4 -0.00027 0.00037 0.00010
Sm5 0.00196 0.00016 0.00022
Sm6 0.00096 -0.00093 0.00045
Sm7 -0.00109 -0.00116 -0.00005
Sm8 0.00073 -0.00077 0.00134

Eu14 moved by 0.01500 0.00002 0.00007
Eu1 0.00015 0.00151 0.00035
Eu2 0.00016 -0.00077 -0.00135
Eu3 0.00141 0.00084 0.00042
Eu4 0.00059 -0.00036 0.00071
Eu5 -0.00033 -0.00016 -0.00097
Eu6 0.00141 -0.00070 0.00020
Eu7 -0.00112 -0.00023 0.00052
Eu8 0.00066 0.00181 0.00026
Eu9 0.00018 0.00006 -0.00101
Eu10 0.00021 -0.00008 -0.00085
Eu11 0.00116 0.00128 -0.00008
Eu12 0.00099 0.00015 0.00168
Eu13 0.00026 -0.00049 0.00020
Eu14 -0.03414 -0.00011 0.00185
Eu15 -0.00005 -0.00073 0.00011
Eu16 -0.00217 -0.00074 0.00003
Eu17 0.00060 -0.00023 -0.00057
Eu18 0.00041 0.00012 -0.00065
Eu19 -0.00004 0.00144 0.00056
Eu20 -0.00013 0.00052 0.00060
Eu21 0.00069 0.00094 -0.00103
Eu22 0.00641 -0.00249 0.00001
Eu23 0.00129 -0.00055 -0.00079
Eu24 0.00040 0.00111 -0.00038
Eu25 0.00192 0.00047 -0.00112
Eu26 0.00014 0.00034 -0.00101
Eu27 0.00102 -0.00005 0.00090
Eu28 0.00000 0.00003 0.00079
Eu29 0.00464 0.00238 -0.00586
Eu30 -0.00206 0.00004 0.00284
Yb1 0.00011 -0.00053 0.00031
Yb2 -0.00040 -0.00215 -0.00005
Yb3 -0.00035 -0.00017 0.00111
Yb4 -0.00001 0.00010 0.00027
Yb5 -0.00079 0.00053 -0.00104
Yb6 -0.00073 0.00106 0.00058
Yb7 0.00646 0.00291 -0.00547
Yb8 0.00113 0.00044 -0.00029
Yb9 0.00023 -0.00027 0.00009
Yb10 -0.00072 -0.00005 0.00077
Yb11 -0.00072 0.00048 0.00020
Yb12 -0.00109 0.00065 -0.00011
Yb13 0.00915 -0.00577 0.00239
Yb14 -0.00204 -0.00005 0.00055
Yb15 0.00218 0.00005 0.00337
Yb16 0.00075 0.00119 -0.00005
Sm1 -0.00086 0.00026 -0.00225
Sm2 -0.00083 -0.00073 0.00060
Sm3 -0.00078 -0.00064 0.00121
Sm4 0.00114 -0.00001 -0.00062
Sm5 0.00195 0.00036 -0.00022
Sm6 0.00111 -0.00132 0.00062
Sm7 -0.00055 -0.00147 -0.00002
Sm8 0.00101 -0.00028 0.00176

Eu14 moved by -0.01500 -0.00002 -0.00007
Eu1 0.00020 0.00159 0.00017
Eu2 0.00037 -0.00080 -0.00095
Eu3 0.00110 0.00077 0.00046
Eu4 0.00052 -0.00050 0.00075
Eu5 -0.00013 0.00026 -0.00062
Eu6 0.00122 -0.00083 0.00047
Eu7 -0.00038 0.00025 0.00088
Eu8 0.00036 -0.00021 -0.00042
Eu9 0.00040 0.00015 -0.00072
Eu10 -0.00004 -0.00014 -0.00058
Eu11 -0.00152 0.00019 -0.00045
Eu12 0.00098 0.00051 0.00128
Eu13 0.00075 0.00093 -0.00032
Eu14 0.03328 0.00030 -0.00070
Eu15 -0.00074 -0.00013 -0.00075
Eu16 -0.00198 -0.00102 0.00002
Eu17 0.00055 0.00008 -0.00043
Eu18 0.00053 -0.00026 -0.00041
Eu19 -0.00289 0.00167 -0.00107
Eu20 0.00126 0.00039 -0.00029
Eu21 0.00109 0.00029 -0.00093
Eu22 -0.00644 0.00407 -0.00159
Eu23 0.00041 0.00035 -0.00049
Eu24 0.00057 0.00075 -0.00009
Eu25 0.00032 0.00018 -0.00025
Eu26 -0.00030 -0.00032 -0.00062
Eu27 0.00082 -0.00060 0.00064
Eu28 0.00014 0.00038 0.00054
Eu29 -0.00626 -0.00441 0.00429
Eu30 -0.00284 -0.00027 -0.00241
Yb1 0.00029 -0.00022 -0.00036
Yb2 -0.00014 -0.00193 -0.00055
Yb3 -0.00074 -0.00018 0.00166
Yb4 -0.00043 0.00046 -0.00028
Yb5 -0.00046 -0.00027 -0.00136
Yb6 -0.00066 0.00061 0.00094
Yb7 -0.00590 -0.00368 0.00485
Yb8 -0.00048 0.00080 -0.00048
Yb9 0.00072 0.00032 0.00002
Yb10 -0.00128 -0.00004 0.00077
Yb11 -0.00021 0.00094 -0.00023
Yb12 -0.00070 0.00080 -0.00023
Yb13 -0.01002 0.00458 -0.00137
Yb14 -0.00205 0.00001 0.00047
Yb15 -0.00011 -0.00073 -0.00172
Yb16 0.00040 -0.00171 -0.00030
Sm1 0.00031 -0.00011 -0.00047
Sm2 -0.00075 -0.00064 0.00099
Sm3 -0.00105 -0.00083 0.00040
Sm4 -0.00166 0.00082 0.00038
Sm5 0.00188 0.00036 0.00086
Sm6 0.00184 -0.00096 0.00014
Sm7 -0.00078 -0.00092 -0.00038
Sm8 0.00065 -0.00117 0.00092

Eu14 moved by 0.00424 0.01439 -0.00001
Eu1 0.00007 0.00160 0.00031
Eu2 0.00040 -0.00072 -0.00098
Eu3 0.00127 0.00090 0.00045
Eu4 0.00084 -0.00041 0.00085
Eu5 -0.00048 -0.00048 -0.00113
Eu6 0.00124 -0.00077 0.00035
Eu7 -0.00094 -0.00036 0.00070
Eu8 0.00099 0.00927 0.00202
Eu9 0.00021 -0.00040 -0.00106
Eu10 0.00007 0.00010 -0.00077
Eu11 0.00018 0.00181 -0.00005
Eu12 0.00081 0.00067 0.00168
Eu13 0.00001 -0.00093 0.00023
Eu14 -0.01008 -0.03302 0.00174
Eu15 -0.00060 0.00060 -0.00112
Eu16 -0.00207 -0.00130 -0.00019
Eu17 0.00054 0.00041 -0.00038
Eu18 0.00065 0.00001 -0.00065
Eu19 -0.00073 0.00222 0.00024
Eu20 0.00039 0.00022 0.00039
Eu21 0.00119 0.00060 -0.00095
Eu22 -0.00125 0.00147 -0.00085
Eu23 0.00060 0.00000 -0.00051
Eu24 0.00082 0.00170 -0.00027
Eu25 0.00099 0.00120 -0.00029
Eu26 0.00027 0.00009 -0.00101
Eu27 0.00106 0.00029 0.00067
Eu28 0.00009 0.00022 0.00062
Eu29 0.00456 0.00157 -0.00575
Eu30 -0.00187 0.00025 0.00162
Yb1 0.00013 -0.00045 0.00010
Yb2 -0.00022 -0.00202 -0.00025
Yb3 -0.00059 -0.00033 0.00126
Yb4 -0.00029 0.00029 -0.00008
Yb5 -0.00046 -0.00049 -0.00111
Yb6 -0.00029 0.00089 0.00059
Yb7 0.00527 0.00273 -0.00433
Yb8 0.00010 0.00247 -0.00118
Yb9 -0.00017 -0.00094 0.00015
Yb10 -0.00100 0.00012 0.00066
Yb11 -0.00077 0.00053 0.00011
Yb12 -0.00109 0.00063 0.00001
Yb13 -0.00241 0.00055 0.00017
Yb14 -0.00198 0.00004 0.00051
Yb15 0.00190 -0.00011 0.00281
Yb16 0.00172 0.01179 0.00233
Sm1 -0.00030 0.00018 -0.00129
Sm2 -0.00081 -0.00064 0.00066
Sm3 -0.00083 -0.00068 0.00145
Sm4 -0.00020 0.00125 -0.00026
Sm5 0.00183 0.00055 0.00019
Sm6 0.00098 -0.00138 0.00060
Sm7 -0.00061 -0.00107 -0.00036
Sm8 0.00090 -0.00074 0.00143

Eu14 moved by -0.00424 -0.01439 0.00001
Eu1 0.00028 0.00151 0.00021
Eu2 0.00013 -0.00081 -0.00131
Eu3 0.00121 0.00070 0.00042
Eu4 0.00030 -0.00046 0.00058
Eu5 0.00004 0.00062 -0.00041
Eu6 0.00134 -0.00075 0.00035
Eu7 -0.00052 0.00038 0.00066
Eu8 0.00004 -0.00747 -0.00212
Eu9 0.00037 0.00061 -0.00065
Eu10 0.00011 -0.00030 -0.00062
Eu11 -0.00049 -0.00036 -0.00046
Eu12 0.00113 -0.00002 0.00124
Eu13 0.00104 0.00140 -0.00037
Eu14 0.00926 0.03332 -0.00064
Eu15 -0.00020 -0.00147 0.00043
Eu16 -0.00202 -0.00045 0.00027
Eu17 0.00059 -0.00055 -0.00060
Eu18 0.00028 -0.00017 -0.00041
Eu19 -0.00224 0.00084 -0.00077
Eu20 0.00076 0.00070 -0.00011
Eu21 0.00056 0.00065 -0.00101
Eu22 0.00140 0.00003 -0.00072
Eu23 0.00112 -0.00020 -0.00076
Eu24 0.00015 0.00018 -0.00020
Eu25 0.00125 -0.00057 -0.00107
Eu26 -0.00043 -0.00006 -0.00060
Eu27 0.00072 -0.00092 0.00087
Eu28 0.00008 0.00020 0.00069
Eu29 -0.00617 -0.00362 0.00419
Eu30 -0.00293 -0.00049 -0.00116
Yb1 0.00027 -0.00029 -0.00014
Yb2 -0.00031 -0.00205 -0.00034
Yb3 -0.00053 -0.00006 0.00148
Yb4 -0.00016 0.00027 0.00007
Yb5 -0.00079 0.00076 -0.00125
Yb6 -0.00109 0.00074 0.00091
Yb7 -0.00470 -0.00345 0.00370
Yb8 0.00057 -0.00133 0.00048
Yb9 0.00111 0.00099 -0.00002
Yb10 -0.00099 -0.00020 0.00084
Yb11 -0.00015 0.00087 -0.00014
Yb12 -0.00072 0.00081 -0.00033
Yb13 0.00128 -0.00157 0.00078
Yb14 -0.00206 -0.00009 0.00052
Yb15 0.00016 -0.00057 -0.00118
Yb16 -0.00061 -0.01266 -0.00280
Sm1 -0.00024 -0.00001 -0.00137
Sm2 -0.00078 -0.00072 0.00094
Sm3 -0.00099 -0.00078 0.00011
Sm4 -0.00036 -0.00044 0.00006
Sm5 0.00199 0.00017 0.00045
Sm6 0.00189 -0.00088 0.00014
Sm7 -0.00068 -0.00129 -0.00001
Sm8 0.00071 -0.00071 0.00122

Eu14 moved by 0.00122 0.00361 0.01451
Eu1 0.00001 0.00174 0.00027
Eu2 0.00029 -0.00070 -0.00099
Eu3 0.00149 0.00091 0.00058
Eu4 0.00079 -0.00042 0.00137
Eu5 -0.00062 -0.00012 -0.00151
Eu6 0.00141 -0.00087 0.00020
Eu7 -0.00111 -0.00023 0.00075
Eu8 0.00070 0.00450 0.00081
Eu9 0.00030 -0.00047 -0.00143
Eu10 -0.00001 -0.00012 -0.00106
Eu11 0.00042 0.00159 0.00026
Eu12 0.00105 0.00075 0.00179
Eu13 0.00069 0.00003 0.00008
Eu14 -0.00182 -0.00745 -0.03200
Eu15 -0.00044 -0.00065 0.00058
Eu16 -0.00224 -0.00124 0.00003
Eu17 0.00080 0.00026 -0.00034
Eu18 0.00027 -0.00007 -0.00029
Eu19 -0.00148 0.00162 0.00066
Eu20 0.00087 0.00032 0.00024
Eu21 0.00107 0.00041 -0.00130
Eu22 0.00033 0.00083 -0.00071
Eu23 0.00071 0.00001 -0.00083
Eu24 0.00053 0.00125 -0.00047
Eu25 0.00088 0.00055 0.00020
Eu26 -0.00009 0.00000 -0.00092
Eu27 0.00111 -0.00005 0.00079
Eu28 0.00026 0.00021 0.00070
Eu29 -0.00492 -0.00370 0.00193
Eu30 -0.00011 0.00108 0.00921
Yb1 0.00041 -0.00024 -0.00094
Yb2 0.00008 -0.00214 -0.00023
Yb3 -0.00092 -0.00025 0.00167
Yb4 -0.00001 0.00026 0.00001
Yb5 -0.00052 -0.00015 -0.00132
Yb6 -0.00089 0.00091 0.00082
Yb7 -0.00342 -0.00209 0.00307
Yb8 0.00052 0.00010 0.00109
Yb9 0.00046 -0.00005 -0.00003
Yb10 -0.00132 0.00012 0.00090
Yb11 -0.00044 0.00089 -0.00024
Yb12 -0.00069 0.00089 -0.00022
Yb13 0.00050 -0.00102 0.00072
Yb14 -0.00220 0.00002 0.00051
Yb15 0.00456 0.00056 0.01159
Yb16 0.00110 0.00541 0.00142
Sm1 -0.00079 0.00034 -0.00201
Sm2 -0.00078 -0.00069 0.00073
Sm3 -0.00062 -0.00068 0.00036
Sm4 -0.00099 0.00109 0.00137
Sm5 0.00178 0.00026 0.00046
Sm6 0.00212 -0.00152 0.00032
Sm7 -0.00057 -0.00150 -0.00048
Sm8 0.00145 -0.00060 0.00191

Eu14 moved by -0.00122 -0.00361 -0.01451
Eu1 0.00034 0.00136 0.00025
Eu2 0.00022 -0.00086 -0.00133
Eu3 0.00100 0.00070 0.00029
Eu4 0.00034 -0.00046 0.00008
Eu5 0.00018 0.00023 -0.00005
Eu6 0.00120 -0.00065 0.00048
Eu7 -0.00037 0.00023 0.00062
Eu8 0.00035 -0.00286 -0.00095
Eu9 0.00027 0.00067 -0.00031
Eu10 0.00018 -0.00009 -0.00036
Eu11 -0.00071 -0.00010 -0.00075
Eu12 0.00092 -0.00009 0.00114
Eu13 0.00034 0.00041 -0.00020
Eu14 0.00097 0.00763 0.03309
Eu15 -0.00037 -0.00021 -0.00123
Eu16 -0.00189 -0.00052 0.00004
Eu17 0.00033 -0.00043 -0.00064
Eu18 0.00067 -0.00008 -0.00076
Eu19 -0.00152 0.00144 -0.00120
Eu20 0.00028 0.00059 0.00004
Eu21 0.00068 0.00083 -0.00067
Eu22 -0.00020 0.00067 -0.00087
Eu23 0.00101 -0.00020 -0.00045
Eu24 0.00045 0.00061 0.00000
Eu25 0.00132 0.00012 -0.00152
Eu26 -0.00007 0.00004 -0.00071
Eu27 0.00069 -0.00058 0.00076
Eu28 -0.00010 0.00021 0.00062
Eu29 0.00326 0.00167 -0.00340
Eu30 -0.00485 -0.00135 -0.00897
Yb1 -0.00001 -0.00050 0.00087
Yb2 -0.00063 -0.00194 -0.00037
Yb3 -0.00019 -0.00012 0.00109
Yb4 -0.00044 0.00030 -0.00001
Yb5 -0.00072 0.00040 -0.00107
Yb6 -0.00049 0.00075 0.00069
Yb7 0.00403 0.00136 -0.00377
Yb8 0.00013 0.00109 -0.00184
Yb9 0.00049 0.00011 0.00015
Yb10 -0.00068 -0.00021 0.00062
Yb11 -0.00048 0.00052 0.00022
Yb12 -0.00111 0.00055 -0.00011
Yb13 -0.00163 0.00001 0.00025
Yb14 -0.00186 -0.00007 0.00052
Yb15 -0.00237 -0.00122 -0.00965
Yb16 0.00002 -0.00603 -0.00179
Sm1 0.00023 -0.00018 -0.00069
Sm2 -0.00081 -0.00068 0.00086
Sm3 -0.00122 -0.00079 0.00124
Sm4 0.00051 -0.00031 -0.00166
Sm5 0.00206 0.00046 0.00018
Sm6 0.00080 -0.00077 0.00042
Sm7 -0.00074 -0.00089 0.00010
Sm8 0.00019 -0.00083 0.00077

Eu15 moved by 0.01500 0.00002 0.00007
Eu1 0.00032 0.00146 -0.00007
Eu2 0.00005 -0.00083 -0.00103
Eu3 0.00131 0.00049 0.00057
Eu4 0.00052 -0.00058 0.00030
Eu5 -0.00009 0.00024 -0.00052
Eu6 0.00025 -0.00015 -0.00025
Eu7 -0.00003 0.00025 0.00094
Eu8 0.00076 0.00114 0.00212
Eu9 0.00010 0.00029 -0.00079
Eu10 -0.00010 -0.00031 -0.00034
Eu11 -0.00019 0.00012 0.00020
Eu12 0.00100 0.00030 0.00104
Eu13 0.00037 0.00044 -0.00011
Eu14 -0.00006 -0.00023 0.00059
Eu15 -0.02817 0.00114 -0.00211
Eu16 -0.00133 -0.00060 0.00286
Eu17 0.00057 0.00029 -0.00052
Eu18 0.00511 0.00234 -0.00456
Eu19 -0.00196 0.00168 -0.00112
Eu20 0.00059 0.00068 -0.00017
Eu21 0.00148 0.00120 -0.00065
Eu22 0.00435 0.00277 -0.00451
Eu23 0.00013 0.00027 -0.00047
Eu24 0.00045 0.00140 0.00008
Eu25 0.00088 0.00024 -0.00044
Eu26 -0.00091 -0.00011 -0.00013
Eu27 0.00069 -0.00035 0.00105
Eu28 0.00019 -0.00005 0.00072
Eu29 0.00928 -0.00633 0.00128
Eu30 -0.00219 0.00106 0.00049
Yb1 0.00013 -0.00014 0.00007
Yb2 -0.00036 -0.00182 -0.00038
Yb3 -0.00064 -0.00029 0.00118
Yb4 0.00834 -0.00425 0.00155
Yb5 -0.00025 0.00007 -0.00144
Yb6 -0.00062 0.00070 0.00068
Yb7 0.00060 -0.00045 -0.00021
Yb8 0.00036 0.00053 -0.00045
Yb9 0.00118 -0.00002 0.00004
Yb10 -0.00090 -0.00006 0.00054
Yb11 -0.00096 0.00058 0.00028
Yb12 -0.00095 0.00066 -0.00002
Yb13 -0.00056 -0.00059 0.00077
Yb14 -0.00185 0.00009 0.00090
Yb15 0.00094 -0.00049 0.00077
Yb16 0.00051 -0.00006 -0.00020
Sm1 -0.00053 0.00035 -0.00143
Sm2 -0.00073 -0.00066 0.00032
Sm3 0.00006 -0.00056 0.00097
Sm4 -0.00071 0.00112 0.00002
Sm5 0.00187 0.00023 0.00010
Sm6 0.00133 -0.00135 0.00035
Sm7 -0.00047 -0.00124 0.00013
Sm8 0.00084 -0.00068 0.00105

Eu15 moved by -0.01500 -0.00002 -0.00007
Eu1 0.00003 0.00159 0.00060
Eu2 0.00045 -0.00072 -0.00129
Eu3 0.00120 0.00113 0.00030
Eu4 0.00060 -0.00029 0.00114
Eu5 -0.00036 -0.00015 -0.00105
Eu6 0.00239 -0.00136 0.00093
Eu7 -0.00145 -0.00025 0.00043
Eu8 0.00028 0.00045 -0.00225
Eu9 0.00047 -0.00008 -0.00093
Eu10 0.00027 0.00010 -0.00105
Eu11 -0.00011 0.00139 -0.00072
Eu12 0.00096 0.00037 0.00187
Eu13 0.00067 -0.00002 0.00000
Eu14 -0.00075 0.00041 0.00054
Eu15 0.02718 -0.00196 0.00143
Eu16 -0.00273 -0.00113 -0.00271
Eu17 0.00057 -0.00046 -0.00046
Eu18 -0.00412 -0.00245 0.00343
Eu19 -0.00105 0.00138 0.00055
Eu20 0.00055 0.00023 0.00046
Eu21 0.00028 0.00001 -0.00130
Eu22 -0.00427 -0.00129 0.00297
Eu23 0.00160 -0.00048 -0.00082
Eu24 0.00051 0.00041 -0.00058
Eu25 0.00136 0.00042 -0.00091
Eu26 0.00074 0.00014 -0.00150
Eu27 0.00114 -0.00029 0.00051
Eu28 -0.00004 0.00047 0.00061
Eu29 -0.01075 0.00411 -0.00271
Eu30 -0.00269 -0.00125 -0.00006
Yb1 0.00028 -0.00061 -0.00012
Yb2 -0.00018 -0.00225 -0.00021
Yb3 -0.00046 -0.00008 0.00160
Yb4 -0.00897 0.00494 -0.00161
Yb5 -0.00100 0.00018 -0.00096
Yb6 -0.00077 0.00097 0.00084
Yb7 0.00003 -0.00025 -0.00050
Yb8 0.00030 0.00068 -0.00030
Yb9 -0.00016 0.00013 0.00010
Yb10 -0.00111 -0.00002 0.00098
Yb11 0.00002 0.00083 -0.00031
Yb12 -0.00085 0.00078 -0.00031
Yb13 -0.00054 -0.00044 0.00019
Yb14 -0.00225 -0.00015 0.00011
Yb15 0.00115 -0.00018 0.00088
Yb16 0.00062 -0.00052 -0.00017
Sm1 -0.00003 -0.00019 -0.00127
Sm2 -0.00086 -0.00071 0.00126
Sm3 -0.00185 -0.00094 0.00057
Sm4 0.00018 -0.00029 -0.00022
Sm5 0.00195 0.00049 0.00056
Sm6 0.00160 -0.00093 0.00043
Sm7 -0.00085 -0.00116 -0.00052
Sm8 0.00082 -0.00077 0.00165

Eu15 moved by 0.00424 0.01439 -0.00001
Eu1 0.00032 0.00191 -0.00027
Eu2 0.00011 -0.00047 -0.00120
Eu3 0.00119 0.00071 0.00045
Eu4 0.00035 -0.00112 0.00070
Eu5 -0.00064 -0.00061 -0.00122
Eu6 0.00143 -0.00045 0.00037
Eu7 -0.00088 0.00054 0.00090
Eu8 0.00112 0.00089 0.00126
Eu9 0.00034 0.00027 -0.00077
Eu10 -0.00018 -0.00018 -0.00020
Eu11 -0.00020 0.00066 -0.00001
Eu12 0.00122 0.00035 0.00136
Eu13 0.00015 -0.00017 -0.00007
Eu14 -0.00059 0.00113 0.00011
Eu15 -0.00669 -0.02700 -0.00079
Eu16 -0.00137 -0.00098 0.00184
Eu17 0.00089 0.00004 -0.00074
Eu18 0.00434 0.00161 -0.00356
Eu19 -0.00148 0.00175 -0.00033
Eu20 0.00108 0.00057 0.00021
Eu21 0.00117 0.00150 -0.00051
Eu22 0.00311 0.00217 -0.00354
Eu23 0.00060 -0.00073 -0.00076
Eu24 0.00135 0.01024 0.00168
Eu25 0.00089 0.00023 -0.00076
Eu26 0.00002 -0.00028 -0.00032
Eu27 0.00097 -0.00061 0.00095
Eu28 0.00012 0.00039 0.00065
Eu29 -0.00316 -0.00120 -0.00095
Eu30 -0.00144 0.01019 0.00246
Yb1 0.00058 -0.00012 0.00003
Yb2 -0.00021 -0.00156 -0.00035
Yb3 -0.00054 -0.00017 0.00145
Yb4 -0.00183 0.00120 -0.00045
Yb5 -0.00073 0.00037 -0.00131
Yb6 -0.00063 0.00100 0.00076
Yb7 0.00060 -0.00015 -0.00047
Yb8 0.00039 0.00064 -0.00063
Yb9 0.00067 0.00053 0.00002
Yb10 -0.00113 -0.00029 0.00086
Yb11 -0.00062 0.00060 -0.00002
Yb12 -0.00093 0.00049 -0.00048
Yb13 -0.00079 -0.00063 0.00058
Yb14 -0.00207 0.00000 0.00059
Yb15 0.00104 -0.00054 0.00062
Yb16 0.00076 0.00029 -0.00009
Sm1 -0.00059 0.00027 -0.00125
Sm2 -0.00102 -0.00061 0.00064
Sm3 -0.00081 -0.00001 0.00072
Sm4 -0.00007 -0.00014 -0.00012
Sm5 0.00189 0.00027 0.00047
Sm6 0.00150 -0.00121 0.00041
Sm7 -0.00057 -0.00127 -0.00020
Sm8 0.00096 -0.00042 0.00138

Eu15 moved by -0.00424 -0.01439 0.00001
Eu1 0.00000 0.00118 0.00076
Eu2 0.00041 -0.00109 -0.00110
Eu3 0.00132 0.00091 0.00042
Eu4 0.00077 0.00027 0.00076
Eu5 0.00020 0.00070 -0.00035
Eu6 0.00119 -0.00107 0.00031
Eu7 -0.00060 -0.00056 0.00048
Eu8 -0.00009 0.00073 -0.00142
Eu9 0.00023 -0.00005 -0.00097
Eu10 0.00034 -0.00003 -0.00120
Eu11 -0.00011 0.00086 -0.00049
Eu12 0.00075 0.00031 0.00159
Eu13 0.00088 0.00059 -0.00006
Eu14 -0.00021 -0.00098 0.00105
Eu15 0.00588 0.02605 0.00011
Eu16 -0.00275 -0.00078 -0.00171
Eu17 0.00024 -0.00021 -0.00025
Eu18 -0.00338 -0.00176 0.00246
Eu19 -0.00153 0.00132 -0.00023
Eu20 0.00007 0.00032 0.00009
Eu21 0.00057 -0.00025 -0.00146
Eu22 -0.00304 -0.00068 0.00201
Eu23 0.00112 0.00054 -0.00053
Eu24 -0.00034 -0.00814 -0.00210
Eu25 0.00135 0.00042 -0.00061
Eu26 -0.00018 0.00030 -0.00131
Eu27 0.00086 -0.00004 0.00060
Eu28 0.00003 0.00002 0.00068
Eu29 0.00145 -0.00086 -0.00055
Eu30 -0.00346 -0.01065 -0.00211
Yb1 -0.00017 -0.00063 -0.00008
Yb2 -0.00034 -0.00252 -0.00025
Yb3 -0.00056 -0.00019 0.00132
Yb4 0.00141 -0.00065 0.00044
Yb5 -0.00053 -0.00012 -0.00110
Yb6 -0.00076 0.00067 0.00076
Yb7 0.00003 -0.00057 -0.00024
Yb8 0.00027 0.00057 -0.00013
Yb9 0.00032 -0.00043 0.00012
Yb10 -0.00088 0.00021 0.00068
Yb11 -0.00030 0.00082 -0.00002
Yb12 -0.00086 0.00097 0.00015
Yb13 -0.00031 -0.00039 0.00039
Yb14 -0.00202 -0.00005 0.00044
Yb15 0.00104 -0.00013 0.00104
Yb16 0.00037 -0.00087 -0.00028
Sm1 0.00003 -0.00012 -0.00146
Sm2 -0.00057 -0.00076 0.00095
Sm3 -0.00098 -0.00149 0.00087
Sm4 -0.00047 0.00099 -0.00009
Sm5 0.00194 0.00045 0.00019
Sm6 0.00143 -0.00108 0.00037
Sm7 -0.00076 -0.00114 -0.00019
Sm8 0.00070 -0.00103 0.00132

Eu15 moved by 0.00122 0.00361 0.01451
Eu1 0.00022 0.00154 0.00093
Eu2 0.00049 -0.00054 -0.00117
Eu3 0.00170 0.00052 0.00047
Eu4 0.00031 -0.00104 0.00007
Eu5 -0.00014 0.00013 -0.00081
Eu6 0.00099 -0.00069 -0.00001
Eu7 -0.00106 0.00036 0.00140
Eu8 0.00322 0.00199 0.00822
Eu9 0.00034 0.00022 -0.00047
Eu10 -0.00013 -0.00010 -0.00130
Eu11 0.00007 0.00069 -0.00023
Eu12 0.00131 0.00044 0.00240
Eu13 0.00009 0.00002 -0.00017
Eu14 -0.00005 -0.00058 0.00153
Eu15 -0.00387 -0.00706 -0.02701
Eu16 0.00038 0.00028 0.00901
Eu17 0.00045 -0.00017 -0.00056
Eu18 -0.00270 -0.00161 0.00208
Eu19 -0.00188 0.00176 -0.00063
Eu20 0.00062 0.00056 0.00002
Eu21 0.00080 0.00102 -0.00017
Eu22 -0.00269 -0.00086 0.00132
Eu23 0.00059 -0.00016 -0.00059
Eu24 0.00091 0.00531 -0.00001
Eu25 0.00121 0.00050 -0.00079
Eu26 0.00031 0.00003 -0.00093
Eu27 0.00133 -0.00026 0.00080
Eu28 0.00018 0.00007 0.00073
Eu29 0.00071 -0.00188 -0.00136
Eu30 -0.00180 0.00470 0.00109
Yb1 0.00025 -0.00041 0.00010
Yb2 -0.00025 -0.00195 -0.00037
Yb3 -0.00059 -0.00026 0.00153
Yb4 0.00118 -0.00035 -0.00027
Yb5 -0.00082 0.00011 -0.00121
Yb6 -0.00073 0.00089 0.00078
Yb7 0.00014 -0.00024 -0.00039
Yb8 0.00020 0.00048 -0.00030
Yb9 0.00046 0.00005 0.00071
Yb10 -0.00123 -0.00013 0.00092
Yb11 -0.00025 0.00073 0.00002
Yb12 -0.00086 0.00047 -0.00024
Yb13 -0.00037 -0.00075 0.00046
Yb14 -0.00175 0.00006 0.00045
Yb15 0.00106 -0.00049 0.00094
Yb16 0.00066 -0.00018 -0.00014
Sm1 -0.00022 0.00037 -0.00128
Sm2 -0.00109 -0.00102 0.00132
Sm3 -0.00158 -0.00026 0.00139
Sm4 -0.00012 0.00011 -0.00009
Sm5 0.00181 0.00059 0.00026
Sm6 0.00177 -0.00126 0.00043
Sm7 -0.00034 -0.00113 -0.00044
Sm8 0.00074 -0.00066 0.00160

Eu15 moved by -0.00122 -0.00361 -0.01451
Eu1 0.00013 0.00155 -0.00043
Eu2 0.00003 -0.00100 -0.00110
Eu3 0.00078 0.00110 0.00039
Eu4 0.00081 0.00018 0.00138
Eu5 -0.00032 -0.00004 -0.00075
Eu6 0.00161 -0.00080 0.00070
Eu7 -0.00046 -0.00031 0.00000
Eu8 -0.00209 -0.00034 -0.00815
Eu9 0.00022 0.00000 -0.00125
Eu10 0.00029 -0.00009 -0.00007
Eu11 -0.00037 0.00081 -0.00028
Eu12 0.00065 0.00020 0.00050
Eu13 0.00093 0.00039 0.00004
Eu14 -0.00079 0.00073 -0.00041
Eu15 0.00305 0.00621 0.02627
Eu16 -0.00449 -0.00203 -0.00912
Eu17 0.00068 0.00002 -0.00043
Eu18 0.00363 0.00147 -0.00314
Eu19 -0.00113 0.00131 0.00006
Eu20 0.00053 0.00035 0.00026
Eu21 0.00096 0.00021 -0.00178
Eu22 0.00278 0.00232 -0.00287
Eu23 0.00111 -0.00004 -0.00069
Eu24 0.00008 -0.00343 -0.00048
Eu25 0.00103 0.00015 -0.00059
Eu26 -0.00048 0.00000 -0.00068
Eu27 0.00051 -0.00039 0.00075
Eu28 -0.00002 0.00034 0.00057
Eu29 -0.00240 -0.00019 -0.00013
Eu30 -0.00307 -0.00495 -0.00066
Yb1 0.00016 -0.00033 -0.00015
Yb2 -0.00029 -0.00212 -0.00021
Yb3 -0.00051 -0.00011 0.00123
Yb4 -0.00158 0.00090 0.00028
Yb5 -0.00043 0.00014 -0.00118
Yb6 -0.00065 0.00078 0.00074
Yb7 0.00048 -0.00048 -0.00032
Yb8 0.00046 0.00072 -0.00046
Yb9 0.00049 0.00003 -0.00059
Yb10 -0.00079 0.00005 0.00062
Yb11 -0.00066 0.00068 -0.00006
Yb12 -0.00093 0.00097 -0.00009
Yb13 -0.00074 -0.00027 0.00051
Yb14 -0.00231 -0.00012 0.00057
Yb15 0.00101 -0.00019 0.00072
Yb16 0.00047 -0.00038 -0.00023
Sm1 -0.00035 -0.00020 -0.00141
Sm2 -0.00051 -0.00035 0.00027
Sm3 -0.00018 -0.00127 0.00012
Sm4 -0.00042 0.00072 -0.00011
Sm5 0.00200 0.00013 0.00040
Sm6 0.00115 -0.00100 0.00033
Sm7 -0.00097 -0.00129 0.00008
Sm8 0.00091 -0.00079 0.00108

Eu16 moved by 0.01500 0.00002 0.00007
Eu1 0.00017 0.00169 0.00031
Eu2 -0.00077 -0.00011 -0.00103
Eu3 0.00047 0.00068 0.00021
Eu4 0.00002 0.00093 0.00153
Eu5 -0.00041 0.00030 -0.00061
Eu6 0.00650 -0.00274 0.00155
Eu7 -0.00050 0.00032 0.00047
Eu8 0.00031 0.00094 -0.00061
Eu9 0.00102 -0.00077 -0.00143
Eu10 0.00420 0.00309 -0.00367
Eu11 -0.00024 0.00111 -0.00026
Eu12 0.00148 0.00043 0.00308
Eu13 0.00006 -0.00020 0.00023
Eu14 -0.00051 0.00008 0.00047
Eu15 0.00027 0.00008 0.00203
Eu16 -0.02401 -0.00158 0.00005
Eu17 0.00073 -0.00015 -0.00091
Eu18 0.00245 0.00110 0.00030
Eu19 -0.00115 0.00157 0.00006
Eu20 0.00073 0.00010 0.00005
Eu21 0.00476 0.00230 -0.00397
Eu22 -0.00023 0.00023 -0.00049
Eu23 0.00055 -0.00002 -0.00025
Eu24 0.00064 0.00027 -0.00067
Eu25 0.00103 0.00067 -0.00121
Eu26 -0.00009 0.00000 -0.00087
Eu27 0.00093 -0.00070 0.00046
Eu28 0.00025 0.00053 0.00023
Eu29 -0.00148 -0.00092 -0.00135
Eu30 -0.00181 -0.00010 0.00013
Yb1 0.00011 -0.00058 0.00026
Yb2 -0.00040 -0.00196 -0.00029
Yb3 -0.00052 -0.00033 0.00153
Yb4 0.00069 0.00029 -0.00022
Yb5 -0.00047 0.00059 -0.00099
Yb6 -0.00077 0.00051 0.00061
Yb7 0.00032 -0.00010 0.00008
Yb8 0.00039 0.00034 -0.00019
Yb9 0.00024 0.00006 0.00049
Yb10 -0.00143 -0.00019 0.00076
Yb11 -0.00006 0.00053 -0.00008
Yb12 -0.00018 0.00029 0.00016
Yb13 -0.00072 -0.00045 0.00043
Yb14 -0.00078 -0.00022 0.00039
Yb15 0.00116 -0.00083 0.00044
Yb16 0.00056 -0.00027 -0.00036
Sm1 -0.00042 0.00033 -0.00110
Sm2 -0.00147 -0.00034 0.00129
Sm3 0.00555 -0.00472 0.00212
Sm4 -0.00036 0.00006 0.00047
Sm5 0.00192 0.00087 0.00008
Sm6 0.00135 -0.00091 -0.00007
Sm7 -0.00080 -0.00118 -0.00002
Sm8 0.00076 -0.00097 0.00045

Eu16 moved by -0.01500 -0.00002 -0.00007
Eu1 0.00018 0.00146 0.00017
Eu2 0.00131 -0.00149 -0.00128
Eu3 0.00210 0.00096 0.00071
Eu4 0.00117 -0.00179 -0.00007
Eu5 -0.00009 -0.00022 -0.00101
Eu6 -0.00387 0.00117 -0.00090
Eu7 -0.00101 -0.00030 0.00092
Eu8 0.00076 0.00072 0.00050
Eu9 -0.00044 0.00101 -0.00033
Eu10 -0.00401 -0.00329 0.00212
Eu11 -0.00008 0.00039 -0.00025
Eu12 0.00061 0.00029 0.00004
Eu13 0.00097 0.00066 -0.00034
Eu14 -0.00030 0.00008 0.00071
Eu15 -0.00113 -0.00096 -0.00272
Eu16 0.01970 -0.00034 -0.00004
Eu17 0.00042 -0.00003 -0.00008
Eu18 -0.00155 -0.00119 -0.00138
Eu19 -0.00182 0.00153 -0.00059
Eu20 0.00040 0.00082 0.00027
Eu21 -0.00303 -0.00105 0.00202
Eu22 0.00033 0.00130 -0.00108
Eu23 0.00118 -0.00016 -0.00106
Eu24 0.00031 0.00162 0.00019
Eu25 0.00121 -0.00007 -0.00016
Eu26 -0.00010 0.00002 -0.00078
Eu27 0.00091 0.00007 0.00109
Eu28 -0.00013 -0.00011 0.00111
Eu29 -0.00021 -0.00119 -0.00014
Eu30 -0.00320 -0.00009 0.00027
Yb1 0.00033 -0.00022 -0.00033
Yb2 -0.00014 -0.00215 -0.00031
Yb3 -0.00055 0.00002 0.00127
Yb4 -0.00116 0.00030 0.00023
Yb5 -0.00080 -0.00038 -0.00144
Yb6 -0.00064 0.00118 0.00093
Yb7 0.00033 -0.00060 -0.00084
Yb8 0.00026 0.00088 -0.00056
Yb9 0.00073 0.00000 -0.00038
Yb10 -0.00057 0.00011 0.00083
Yb11 -0.00089 0.00094 0.00009
Yb12 -0.00160 0.00117 -0.00049
Yb13 -0.00037 -0.00058 0.00053
Yb14 -0.00350 0.00012 0.00061
Yb15 0.00092 0.00019 0.00124
Yb16 0.00058 -0.00031 0.00000
Sm1 -0.00010 -0.00022 -0.00161
Sm2 -0.00005 -0.00107 0.00027
Sm3 -0.00722 0.00312 -0.00051
Sm4 -0.00012 0.00075 -0.00069
Sm5 0.00198 -0.00010 0.00057
Sm6 0.00163 -0.00141 0.00087
Sm7 -0.00056 -0.00120 -0.00041
Sm8 0.00096 -0.00042 0.00229

Eu16 moved by 0.00424 0.01439 -0.00001
Eu1 0.00123 0.01107 0.00196
Eu2 0.00005 -0.00135 -0.00099
Eu3 0.00100 0.00014 0.00017
Eu4 0.00209 0.01046 0.00304
Eu5 -0.00008 0.00078 -0.00075
Eu6 -0.00058 0.00039 0.00029
Eu7 -0.00049 0.00024 0.00054
Eu8 0.00069 0.00117 -0.00029
Eu9 -0.00066 0.00141 0.00050
Eu10 0.00401 0.00269 -0.00357
Eu11 0.00004 0.00107 -0.00038
Eu12 0.00142 -0.00036 0.00227
Eu13 0.00016 0.00006 0.00019
Eu14 -0.00031 -0.00038 0.00029
Eu15 0.00004 -0.00045 0.00145
Eu16 -0.00880 -0.02772 -0.00085
Eu17 0.00013 -0.00016 -0.00073
Eu18 0.00180 0.00068 -0.00034
Eu19 -0.00137 0.00171 -0.00025
Eu20 0.00050 0.00029 0.00018
Eu21 0.00405 0.00178 -0.00352
Eu22 -0.00039 0.00094 -0.00062
Eu23 0.00081 0.00025 -0.00021
Eu24 0.00028 -0.00020 -0.00031
Eu25 0.00071 -0.00004 -0.00134
Eu26 -0.00009 -0.00020 -0.00078
Eu27 0.00095 -0.00083 0.00052
Eu28 0.00050 0.00035 0.00051
Eu29 -0.00092 -0.00090 -0.00076
Eu30 -0.00241 0.00166 -0.00108
Yb1 -0.00009 -0.00143 0.00026
Yb2 -0.00071 -0.00262 -0.00007
Yb3 -0.00046 0.00032 0.00140
Yb4 0.00021 0.00097 -0.00010
Yb5 -0.00044 0.00029 -0.00125
Yb6 -0.00080 0.00058 0.00044
Yb7 0.00044 0.00000 -0.00012
Yb8 0.00028 0.00056 -0.00014
Yb9 0.00038 0.00013 0.00030
Yb10 -0.00106 -0.00011 0.00084
Yb11 -0.00036 0.00038 -0.00023
Yb12 -0.00035 0.00049 0.00042
Yb13 -0.00060 -0.00051 0.00066
Yb14 -0.00182 0.00021 0.00031
Yb15 0.00113 -0.00039 0.00065
Yb16 0.00048 -0.00030 -0.00027
Sm1 -0.00066 0.00042 -0.00136
Sm2 -0.00082 -0.00084 0.00099
Sm3 -0.00249 -0.00130 0.00069
Sm4 -0.00052 0.00063 -0.00007
Sm5 0.00267 0.00089 0.00016
Sm6 0.00128 -0.00136 0.00042
Sm7 -0.00059 -0.00102 -0.00002
Sm8 0.00055 -0.00064 0.00105

Eu16 moved by -0.00424 -0.01439 0.00001
Eu1 -0.00088 -0.00777 -0.00141
Eu2 0.00049 -0.00023 -0.00131
Eu3 0.00153 0.00147 0.00071
Eu4 -0.00101 -0.01151 -0.00163
Eu5 -0.00037 -0.00067 -0.00083
Eu6 0.00324 -0.00192 0.00038
Eu7 -0.00102 -0.00021 0.00087
Eu8 0.00036 0.00047 0.00015
Eu9 0.00123 -0.00115 -0.00221
Eu10 -0.00382 -0.00288 0.00210
Eu11 -0.00036 0.00043 -0.00012
Eu12 0.00063 0.00101 0.00076
Eu13 0.00087 0.00038 -0.00028
Eu14 -0.00051 0.00054 0.00086
Eu15 -0.00085 -0.00040 -0.00217
Eu16 0.00457 0.02584 0.00089
Eu17 0.00100 0.00001 -0.00027
Eu18 -0.00086 -0.00084 -0.00072
Eu19 -0.00163 0.00138 -0.00030
Eu20 0.00066 0.00061 0.00013
Eu21 -0.00228 -0.00055 0.00158
Eu22 0.00048 0.00055 -0.00096
Eu23 0.00089 -0.00044 -0.00107
Eu24 0.00070 0.00204 -0.00018
Eu25 0.00154 0.00068 -0.00002
Eu26 -0.00009 0.00022 -0.00086
Eu27 0.00090 0.00018 0.00103
Eu28 -0.00036 0.00006 0.00082
Eu29 -0.00076 -0.00119 -0.00073
Eu30 -0.00250 -0.00189 0.00153
Yb1 0.00050 0.00065 -0.00032
Yb2 0.00018 -0.00146 -0.00052
Yb3 -0.00063 -0.00066 0.00139
Yb4 -0.00064 -0.00040 0.00008
Yb5 -0.00081 -0.00005 -0.00117
Yb6 -0.00059 0.00109 0.00109
Yb7 0.00019 -0.00071 -0.00061
Yb8 0.00037 0.00065 -0.00062
Yb9 0.00058 -0.00007 -0.00019
Yb10 -0.00095 0.00003 0.00072
Yb11 -0.00057 0.00106 0.00020
Yb12 -0.00143 0.00100 -0.00077
Yb13 -0.00050 -0.00052 0.00031
Yb14 -0.00234 -0.00031 0.00070
Yb15 0.00093 -0.00028 0.00101
Yb16 0.00065 -0.00027 -0.00009
Sm1 0.00011 -0.00027 -0.00135
Sm2 -0.00075 -0.00054 0.00058
Sm3 0.00065 -0.00018 0.00092
Sm4 0.00000 0.00019 -0.00014
Sm5 0.00119 -0.00018 0.00049
Sm6 0.00168 -0.00094 0.00033
Sm7 -0.00076 -0.00138 -0.00036
Sm8 0.00115 -0.00079 0.00167

Eu16 moved by 0.00122 0.00361 0.01451
Eu1 0.00069 0.00578 0.00086
Eu2 -0.00004 -0.00082 -0.00068
Eu3 0.00091 0.00057 0.00055
Eu4 0.00117 0.00434 0.00117
Eu5 -0.00043 0.00027 -0.00094
Eu6 0.00193 -0.00070 0.00065
Eu7 -0.00076 0.00022 0.00094
Eu8 0.00069 0.00100 0.00030
Eu9 -0.00156 0.00152 0.00107
Eu10 -0.00284 -0.00163 0.00207
Eu11 -0.00034 0.00066 -0.00010
Eu12 0.00410 0.00018 0.00867
Eu13 0.00057 0.00059 -0.00051
Eu14 -0.00038 -0.00027 0.00058
Eu15 0.00239 0.00059 0.00885
Eu16 -0.00385 -0.00861 -0.02634
Eu17 0.00026 0.00023 -0.00075
Eu18 0.00152 0.00043 0.00019
Eu19 -0.00122 0.00126 -0.00029
Eu20 0.00070 0.00065 0.00007
Eu21 -0.00154 -0.00103 0.00113
Eu22 0.00008 0.00073 -0.00126
Eu23 0.00108 0.00002 -0.00057
Eu24 0.00002 0.00084 -0.00043
Eu25 0.00051 0.00004 -0.00127
Eu26 -0.00055 -0.00011 -0.00047
Eu27 0.00053 -0.00072 0.00099
Eu28 0.00013 0.00026 0.00061
Eu29 -0.00153 -0.00080 -0.00081
Eu30 -0.00208 -0.00061 0.00122
Yb1 0.00045 -0.00032 0.00012
Yb2 -0.00017 -0.00204 -0.00037
Yb3 -0.00050 -0.00015 0.00135
Yb4 -0.00018 0.00022 0.00038
Yb5 -0.00039 0.00026 -0.00114
Yb6 -0.00066 0.00054 0.00069
Yb7 0.00035 -0.00023 -0.00027
Yb8 0.00059 0.00067 -0.00043
Yb9 0.00087 -0.00016 0.00009
Yb10 -0.00079 -0.00007 0.00069
Yb11 0.00006 0.00069 -0.00013
Yb12 -0.00086 0.00115 -0.00007
Yb13 -0.00064 -0.00027 0.00039
Yb14 -0.00167 -0.00008 0.00111
Yb15 0.00121 -0.00027 0.00075
Yb16 0.00042 -0.00027 -0.00014
Sm1 -0.00014 0.00008 -0.00125
Sm2 -0.00067 -0.00046 0.00055
Sm3 0.00059 -0.00164 -0.00030
Sm4 -0.00024 0.00022 0.00012
Sm5 0.00171 0.00043 0.00083
Sm6 0.00101 -0.00112 0.00039
Sm7 -0.00092 -0.00135 0.00019
Sm8 0.00042 -0.00080 0.00105

Eu16 moved by -0.00122 -0.00361 -0.01451
Eu1 -0.00033 -0.00267 -0.00035
Eu2 0.00057 -0.00074 -0.00161
Eu3 0.00161 0.00106 0.00033
Eu4 -0.00005 -0.00520 0.00028
Eu5 -0.00003 -0.00017 -0.00065
Eu6 0.00074 -0.00086 0.00002
Eu7 -0.00075 -0.00019 0.00047
Eu8 0.00037 0.00061 -0.00044
Eu9 0.00219 -0.00133 -0.00282
Eu10 0.00302 0.00143 -0.00354
Eu11 0.00004 0.00084 -0.00040
Eu12 -0.00218 0.00049 -0.00581
Eu13 0.00047 -0.00015 0.00040
Eu14 -0.00043 0.00043 0.00057
Eu15 -0.00314 -0.00142 -0.00931
Eu16 -0.00029 0.00676 0.02633
Eu17 0.00088 -0.00039 -0.00026
Eu18 -0.00062 -0.00058 -0.00128
Eu19 -0.00179 0.00182 -0.00025
Eu20 0.00046 0.00026 0.00023
Eu21 0.00331 0.00226 -0.00305
Eu22 0.00002 0.00077 -0.00034
Eu23 0.00063 -0.00021 -0.00072
Eu24 0.00096 0.00102 -0.00006
Eu25 0.00173 0.00060 -0.00008
Eu26 0.00039 0.00013 -0.00116
Eu27 0.00131 0.00008 0.00056
Eu28 0.00002 0.00016 0.00071
Eu29 -0.00015 -0.00129 -0.00068
Eu30 -0.00284 0.00039 -0.00082
Yb1 -0.00004 -0.00044 -0.00016
Yb2 -0.00036 -0.00204 -0.00022
Yb3 -0.00060 -0.00019 0.00142
Yb4 -0.00030 0.00037 -0.00034
Yb5 -0.00087 -0.00002 -0.00127
Yb6 -0.00072 0.00112 0.00084
Yb7 0.00028 -0.00049 -0.00045
Yb8 0.00006 0.00054 -0.00032
Yb9 0.00008 0.00023 0.00002
Yb10 -0.00122 -0.00001 0.00086
Yb11 -0.00099 0.00073 0.00011
Yb12 -0.00093 0.00032 -0.00026
Yb13 -0.00046 -0.00076 0.00057
Yb14 -0.00245 0.00003 -0.00009
Yb15 0.00087 -0.00040 0.00092
Yb16 0.00070 -0.00030 -0.00023
Sm1 -0.00040 0.00008 -0.00145
Sm2 -0.00094 -0.00093 0.00106
Sm3 -0.00241 0.00016 0.00188
Sm4 -0.00028 0.00059 -0.00033
Sm5 0.00214 0.00030 -0.00017
Sm6 0.00192 -0.00118 0.00038
Sm7 -0.00043 -0.00105 -0.00060
Sm8 0.00124 -0.00065 0.00164

Eu17 moved by 0.01500 0.00002 0.00007
Eu1 -0.00012 0.00143 0.00095
Eu2 0.00068 -0.00114 -0.00107
Eu3 0.00556 0.00355 -0.00331
Eu4 0.00072 -0.00050 0.00118
Eu5 0.00729 -0.00369 0.00023
Eu6 0.00205 -0.00077 0.00074
Eu7 -0.00165 0.00027 -0.00001
Eu8 0.00042 0.00078 -0.00022
Eu9 0.00039 -0.00004 -0.00115
Eu10 0.00022 0.00008 -0.00026
Eu11 0.00020 0.00060 -0.00061
Eu12 0.00119 0.00061 0.00175
Eu13 0.00061 0.00022 -0.00019
Eu14 -0.00039 0.00005 0.00082
Eu15 -0.00039 -0.00009 -0.00053
Eu16 -0.00191 -0.00138 -0.00019
Eu17 -0.03259 0.00096 -0.00011
Eu18 0.00108 -0.00012 -0.00061
Eu19 -0.00144 0.00154 -0.00031
Eu20 0.00046 0.00080 0.00038
Eu21 0.00053 0.00109 -0.00084
Eu22 0.00027 0.00054 -0.00055
Eu23 0.00239 0.00077 0.00001
Eu24 0.00007 0.00100 0.00001
Eu25 0.00106 0.00023 -0.00079
Eu26 0.00115 0.00000 -0.00076
Eu27 0.00085 -0.00046 0.00107
Eu28 0.00102 0.00058 0.00233
Eu29 -0.00098 -0.00156 -0.00093
Eu30 -0.00292 0.00016 -0.00008
Yb1 0.00016 -0.00019 -0.00018
Yb2 -0.00001 -0.00177 -0.00051
Yb3 -0.00058 -0.00018 0.00153
Yb4 0.00913 -0.00527 0.00155
Yb5 0.00061 0.00037 0.00174
Yb6 -0.00072 0.00093 0.00127
Yb7 0.00046 -0.00030 -0.00055
Yb8 0.00041 0.00051 -0.00069
Yb9 0.00570 0.00321 -0.00467
Yb10 -0.00105 -0.00022 0.00099
Yb11 -0.00012 0.00158 0.00003
Yb12 -0.00086 0.00076 -0.00034
Yb13 -0.00055 -0.00062 0.00030
Yb14 -0.00223 -0.00013 0.00042
Yb15 0.00097 -0.00034 0.00090
Yb16 0.00165 -0.00071 -0.00079
Sm1 -0.00051 -0.00021 -0.00153
Sm2 -0.00096 -0.00059 0.00071
Sm3 -0.00088 -0.00048 0.00096
Sm4 -0.00009 0.00147 0.00030
Sm5 0.00190 -0.00009 0.00049
Sm6 0.00161 -0.00106 0.00022
Sm7 -0.00076 -0.00122 -0.00035
Sm8 0.00092 -0.00100 0.00136

Eu17 moved by -0.01500 -0.00002 -0.00007
Eu1 0.00043 0.00167 -0.00042
Eu2 -0.00015 -0.00046 -0.00120
Eu3 -0.00301 -0.00190 0.00411
Eu4 0.00040 -0.00036 0.00027
Eu5 -0.00790 0.00388 -0.00184
Eu6 0.00056 -0.00072 -0.00006
Eu7 0.00012 -0.00023 0.00141
Eu8 0.00064 0.00083 0.00007
Eu9 0.00019 0.00024 -0.00057
Eu10 -0.00006 -0.00030 -0.00115
Eu11 -0.00051 0.00089 0.00011
Eu12 0.00077 0.00006 0.00118
Eu13 0.00042 0.00022 0.00008
Eu14 -0.00043 0.00012 0.00032
Eu15 -0.00039 -0.00076 -0.00013
Eu16 -0.00220 -0.00037 0.00025
Eu17 0.03384 -0.00108 -0.00093
Eu18 -0.00018 -0.00004 -0.00047
Eu19 -0.00157 0.00152 -0.00024
Eu20 0.00070 0.00011 -0.00008
Eu21 0.00121 0.00016 -0.00110
Eu22 -0.00019 0.00096 -0.00101
Eu23 -0.00065 -0.00093 -0.00127
Eu24 0.00093 0.00087 -0.00050
Eu25 0.00116 0.00042 -0.00057
Eu26 -0.00130 0.00005 -0.00090
Eu27 0.00099 -0.00020 0.00048
Eu28 -0.00087 -0.00015 -0.00099
Eu29 -0.00070 -0.00051 -0.00055
Eu30 -0.00195 -0.00041 0.00050
Yb1 0.00025 -0.00055 0.00014
Yb2 -0.00052 -0.00231 -0.00008
Yb3 -0.00051 -0.00017 0.00123
Yb4 -0.00937 0.00567 -0.00153
Yb5 -0.00188 -0.00012 -0.00416
Yb6 -0.00066 0.00075 0.00025
Yb7 0.00018 -0.00041 -0.00017
Yb8 0.00025 0.00070 -0.00007
Yb9 -0.00482 -0.00321 0.00488
Yb10 -0.00096 0.00014 0.00056
Yb11 -0.00080 -0.00015 -0.00005
Yb12 -0.00093 0.00069 -0.00001
Yb13 -0.00055 -0.00041 0.00067
Yb14 -0.00185 0.00007 0.00060
Yb15 0.00110 -0.00033 0.00076
Yb16 -0.00053 0.00016 0.00044
Sm1 -0.00005 0.00037 -0.00117
Sm2 -0.00064 -0.00078 0.00088
Sm3 -0.00095 -0.00100 0.00063
Sm4 -0.00045 -0.00066 -0.00052
Sm5 0.00194 0.00079 0.00017
Sm6 0.00133 -0.00122 0.00053
Sm7 -0.00056 -0.00120 -0.00002
Sm8 0.00073 -0.00046 0.00133

Eu17 moved by 0.00424 0.01439 -0.00001
Eu1 0.00022 0.00103 0.00033
Eu2 0.00011 0.00031 -0.00195
Eu3 0.00462 0.00292 -0.00285
Eu4 0.00048 -0.00042 0.00069
Eu5 -0.00216 0.00072 -0.00126
Eu6 0.00141 0.00040 0.00032
Eu7 -0.00074 0.00015 0.00057
Eu8 0.00032 0.00072 -0.00026
Eu9 0.00021 0.00004 -0.00074
Eu10 0.00041 -0.00016 -0.00029
Eu11 -0.00025 0.00082 -0.00023
Eu12 0.00116 0.00057 0.00140
Eu13 0.00049 0.00016 -0.00010
Eu14 -0.00055 0.00059 0.00089
Eu15 -0.00005 -0.00032 -0.00051
Eu16 -0.00211 -0.00110 0.00030
Eu17 -0.00778 -0.02691 0.00126
Eu18 0.00056 0.00071 -0.00052
Eu19 -0.00130 0.00136 -0.00045
Eu20 0.00075 0.00162 0.00040
Eu21 0.00099 -0.00032 -0.00113
Eu22 -0.00010 0.00072 -0.00107
Eu23 0.00174 0.00087 0.00013
Eu24 0.00054 0.00075 0.00007
Eu25 0.00107 0.00016 -0.00071
Eu26 0.00013 0.00051 -0.00109
Eu27 0.00071 -0.00037 0.00092
Eu28 0.00043 0.00037 0.00158
Eu29 -0.00128 -0.00234 -0.00095
Eu30 -0.00185 -0.00107 -0.00001
Yb1 0.00041 -0.00027 0.00006
Yb2 0.00017 -0.00170 -0.00042
Yb3 -0.00084 -0.00010 0.00154
Yb4 -0.00253 0.00109 -0.00029
Yb5 0.00005 0.00039 0.00089
Yb6 -0.00060 0.00077 0.00098
Yb7 0.00037 -0.00032 -0.00041
Yb8 0.00031 0.00073 -0.00039
Yb9 0.00497 0.00290 -0.00381
Yb10 -0.00112 -0.00016 0.00059
Yb11 0.00052 0.00905 0.00142
Yb12 -0.00104 0.00055 -0.00031
Yb13 -0.00061 -0.00085 0.00017
Yb14 -0.00214 0.00021 0.00079
Yb15 0.00084 -0.00036 0.00069
Yb16 0.00054 0.00045 0.00030
Sm1 -0.00048 -0.00032 -0.00130
Sm2 -0.00107 -0.00135 0.00048
Sm3 -0.00064 0.00030 0.00069
Sm4 0.00101 0.00990 0.00221
Sm5 0.00142 -0.00045 0.00024
Sm6 0.00167 -0.00110 0.00033
Sm7 -0.00065 -0.00108 -0.00016
Sm8 0.00127 -0.00082 0.00108

Eu17 moved by -0.00424 -0.01439 0.00001
Eu1 0.00009 0.00207 0.00019
Eu2 0.00039 -0.00190 -0.00038
Eu3 -0.00207 -0.00127 0.00370
Eu4 0.00063 -0.00045 0.00077
Eu5 0.00174 -0.00061 -0.00034
Eu6 0.00120 -0.00190 0.00037
Eu7 -0.00077 -0.00013 0.00083
Eu8 0.00073 0.00090 0.00013
Eu9 0.00039 0.00017 -0.00098
Eu10 -0.00024 -0.00008 -0.00113
Eu11 -0.00007 0.00070 -0.00028
Eu12 0.00082 0.00010 0.00157
Eu13 0.00053 0.00028 -0.00001
Eu14 -0.00027 -0.00042 0.00027
Eu15 -0.00076 -0.00053 -0.00016
Eu16 -0.00204 -0.00067 -0.00024
Eu17 0.00897 0.02685 -0.00228
Eu18 0.00038 -0.00085 -0.00056
Eu19 -0.00171 0.00171 -0.00010
Eu20 0.00040 -0.00071 -0.00009
Eu21 0.00079 0.00156 -0.00083
Eu22 0.00019 0.00077 -0.00050
Eu23 -0.00002 -0.00109 -0.00139
Eu24 0.00045 0.00111 -0.00055
Eu25 0.00116 0.00049 -0.00065
Eu26 -0.00028 -0.00051 -0.00052
Eu27 0.00113 -0.00029 0.00063
Eu28 -0.00028 0.00001 -0.00025
Eu29 -0.00039 0.00026 -0.00053
Eu30 -0.00307 0.00081 0.00041
Yb1 0.00000 -0.00048 -0.00011
Yb2 -0.00071 -0.00238 -0.00018
Yb3 -0.00024 -0.00024 0.00124
Yb4 0.00210 -0.00051 0.00027
Yb5 -0.00131 -0.00014 -0.00332
Yb6 -0.00079 0.00090 0.00054
Yb7 0.00028 -0.00039 -0.00031
Yb8 0.00035 0.00048 -0.00037
Yb9 -0.00408 -0.00286 0.00398
Yb10 -0.00089 0.00008 0.00097
Yb11 -0.00148 -0.00789 -0.00152
Yb12 -0.00074 0.00091 -0.00003
Yb13 -0.00049 -0.00018 0.00078
Yb14 -0.00195 -0.00027 0.00024
Yb15 0.00122 -0.00031 0.00097
Yb16 0.00059 -0.00101 -0.00066
Sm1 -0.00009 0.00046 -0.00141
Sm2 -0.00052 -0.00004 0.00109
Sm3 -0.00120 -0.00178 0.00091
Sm4 -0.00149 -0.00887 -0.00237
Sm5 0.00242 0.00121 0.00042
Sm6 0.00128 -0.00118 0.00044
Sm7 -0.00069 -0.00131 -0.00021
Sm8 0.00040 -0.00063 0.00161

Eu17 moved by 0.00122 0.00361 0.01451
Eu1 0.00058 0.00170 0.00017
Eu2 0.00043 -0.00179 -0.00071
Eu3 -0.00193 -0.00125 0.00285
Eu4 0.00107 -0.00041 0.00054
Eu5 0.00102 -0.00047 -0.00062
Eu6 0.00132 -0.00013 0.00098
Eu7 -0.00134 0.00019 0.00003
Eu8 0.00051 0.00056 -0.00032
Eu9 -0.00011 -0.00001 -0.00080
Eu10 0.00042 -0.00010 -0.00028
Eu11 -0.00028 0.00071 -0.00021
Eu12 0.00112 0.00011 0.00167
Eu13 0.00024 0.00046 0.00020
Eu14 -0.00052 0.00034 0.00077
Eu15 -0.00033 -0.00063 -0.00038
Eu16 -0.00244 -0.00105 -0.00007
Eu17 -0.00137 -0.00522 -0.02771
Eu18 0.00039 0.00012 0.00034
Eu19 -0.00161 0.00108 -0.00031
Eu20 0.00060 0.00077 0.00025
Eu21 0.00121 0.00011 -0.00114
Eu22 0.00021 0.00050 -0.00092
Eu23 0.00188 0.00055 0.00050
Eu24 0.00095 0.00121 -0.00016
Eu25 0.00112 0.00029 -0.00083
Eu26 0.00004 0.00005 0.00044
Eu27 0.00106 -0.00011 -0.00042
Eu28 0.00266 0.00100 0.00704
Eu29 -0.00091 -0.00123 -0.00067
Eu30 -0.00256 -0.00031 0.00055
Yb1 0.00014 -0.00034 -0.00048
Yb2 -0.00025 -0.00187 -0.00024
Yb3 -0.00065 -0.00020 0.00138
Yb4 0.00047 -0.00038 0.00014
Yb5 0.00224 0.00106 0.00889
Yb6 -0.00021 0.00089 0.00071
Yb7 0.00024 -0.00041 -0.00026
Yb8 0.00010 0.00087 -0.00002
Yb9 -0.00287 -0.00187 0.00323
Yb10 -0.00094 -0.00025 0.00089
Yb11 -0.00009 0.00491 0.00106
Yb12 -0.00108 0.00053 -0.00007
Yb13 -0.00057 -0.00084 0.00026
Yb14 -0.00201 0.00036 0.00059
Yb15 0.00096 -0.00039 0.00116
Yb16 0.00013 0.00047 0.00126
Sm1 -0.00047 0.00005 -0.00173
Sm2 -0.00094 -0.00080 -0.00038
Sm3 -0.00103 -0.00053 0.00051
Sm4 0.00013 0.00440 0.00036
Sm5 0.00171 0.00010 0.00043
Sm6 0.00150 -0.00109 0.00031
Sm7 -0.00069 -0.00113 -0.00024
Sm8 0.00071 -0.00060 0.00151

Eu17 moved by -0.00122 -0.00361 -0.01451
Eu1 -0.00026 0.00139 0.00036
Eu2 0.00010 0.00023 -0.00156
Eu3 0.00444 0.00288 -0.00198
Eu4 0.00004 -0.00045 0.00092
Eu5 -0.00142 0.00053 -0.00096
Eu6 0.00131 -0.00139 -0.00029
Eu7 -0.00016 -0.00015 0.00136
Eu8 0.00054 0.00107 0.00017
Eu9 0.00070 0.00023 -0.00092
Eu10 -0.00026 -0.00012 -0.00113
Eu11 -0.00003 0.00078 -0.00029
Eu12 0.00084 0.00055 0.00124
Eu13 0.00078 -0.00003 -0.00032
Eu14 -0.00030 -0.00017 0.00037
Eu15 -0.00045 -0.00022 -0.00029
Eu16 -0.00166 -0.00070 0.00015
Eu17 0.00249 0.00501 0.02653
Eu18 0.00057 -0.00023 -0.00139
Eu19 -0.00139 0.00199 -0.00024
Eu20 0.00056 0.00015 0.00004
Eu21 0.00055 0.00114 -0.00079
Eu22 -0.00011 0.00100 -0.00064
Eu23 -0.00019 -0.00076 -0.00181
Eu24 0.00003 0.00064 -0.00031
Eu25 0.00110 0.00037 -0.00052
Eu26 -0.00020 -0.00003 -0.00208
Eu27 0.00076 -0.00054 0.00196
Eu28 -0.00257 -0.00062 -0.00588
Eu29 -0.00077 -0.00085 -0.00080
Eu30 -0.00232 0.00006 -0.00013
Yb1 0.00028 -0.00040 0.00044
Yb2 -0.00029 -0.00220 -0.00036
Yb3 -0.00044 -0.00014 0.00139
Yb4 -0.00094 0.00096 -0.00016
Yb5 -0.00340 -0.00076 -0.01099
Yb6 -0.00117 0.00078 0.00079
Yb7 0.00040 -0.00030 -0.00046
Yb8 0.00057 0.00033 -0.00074
Yb9 0.00379 0.00190 -0.00311
Yb10 -0.00106 0.00016 0.00065
Yb11 -0.00083 -0.00352 -0.00110
Yb12 -0.00070 0.00092 -0.00027
Yb13 -0.00054 -0.00021 0.00069
Yb14 -0.00207 -0.00041 0.00044
Yb15 0.00110 -0.00029 0.00048
Yb16 0.00094 -0.00099 -0.00156
Sm1 -0.00009 0.00012 -0.00096
Sm2 -0.00066 -0.00059 0.00194
Sm3 -0.00080 -0.00094 0.00108
Sm4 -0.00066 -0.00355 -0.00056
Sm5 0.00213 0.00061 0.00023
Sm6 0.00144 -0.00118 0.00044
Sm7 -0.00064 -0.00126 -0.00016
Sm8 0.00094 -0.00085 0.00116

Eu18 moved by 0.01500 0.00002 0.00007
Eu1 0.00611 -0.00200 0.00191
Eu2 0.00056 -0.00110 -0.00073
Eu3 0.00141 0.00102 0.00006
Eu4 0.00026 -0.00016 0.00065
Eu5 -0.00006 0.00097 -0.00064
Eu6 0.00041 -0.00077 0.00087
Eu7 -0.00064 -0.00001 0.00045
Eu8 0.00055 0.00065 0.00031
Eu9 0.00062 -0.00009 -0.00134
Eu10 0.00101 0.00019 0.00255
Eu11 -0.00025 0.00062 -0.00018
Eu12 0.00076 0.00033 0.00187
Eu13 0.00071 0.00018 -0.00046
Eu14 -0.00047 0.00029 0.00031
Eu15 0.00421 0.00222 -0.00461
Eu16 -0.00004 -0.00009 0.00078
Eu17 0.00122 -0.00016 -0.00061
Eu18 -0.03015 0.00035 -0.00197
Eu19 -0.00157 0.00156 -0.00024
Eu20 0.00076 0.00026 0.00029
Eu21 0.00090 0.00090 -0.00130
Eu22 0.00017 0.00079 -0.00066
Eu23 0.00124 -0.00030 -0.00093
Eu24 0.00111 0.00106 -0.00043
Eu25 0.00102 0.00028 -0.00070
Eu26 -0.00063 0.00029 -0.00164
Eu27 0.00066 -0.00039 0.00054
Eu28 0.00409 0.00305 -0.00365
Eu29 -0.00024 -0.00160 -0.00048
Eu30 -0.00235 -0.00070 0.00059
Yb1 0.00065 -0.00026 -0.00022
Yb2 -0.00032 -0.00211 -0.00039
Yb3 -0.00048 -0.00021 0.00135
Yb4 0.00002 0.00037 0.00009
Yb5 -0.00067 0.00028 -0.00067
Yb6 -0.00066 0.00087 0.00078
Yb7 0.00020 -0.00043 -0.00014
Yb8 0.00024 0.00058 -0.00031
Yb9 0.00135 0.00038 0.00242
Yb10 -0.00091 -0.00007 0.00097
Yb11 0.01023 -0.00484 0.00204
Yb12 -0.00100 0.00091 -0.00022
Yb13 -0.00048 -0.00055 0.00034
Yb14 -0.00165 -0.00049 0.00028
Yb15 0.00096 -0.00023 0.00082
Yb16 0.00044 -0.00030 -0.00028
Sm1 -0.00043 0.00005 -0.00105
Sm2 0.00010 -0.00109 0.00106
Sm3 -0.00184 0.00080 0.00108
Sm4 -0.00050 0.00100 -0.00008
Sm5 0.00175 0.00068 0.00064
Sm6 0.00138 -0.00115 0.00026
Sm7 -0.00052 -0.00115 -0.00065
Sm8 0.00071 -0.00076 0.00137

Eu18 moved by -0.01500 -0.00002 -0.00007
Eu1 -0.00591 0.00519 -0.00143
Eu2 -0.00004 -0.00046 -0.00156
Eu3 0.00109 0.00058 0.00081
Eu4 0.00086 -0.00072 0.00080
Eu5 -0.00040 -0.00093 -0.00095
Eu6 0.00215 -0.00072 -0.00019
Eu7 -0.00087 0.00004 0.00094
Eu8 0.00051 0.00098 -0.00046
Eu9 -0.00004 0.00032 -0.00038
Eu10 -0.00082 -0.00039 -0.00392
Eu11 -0.00005 0.00086 -0.00033
Eu12 0.00120 0.00032 0.00102
Eu13 0.00032 0.00024 0.00034
Eu14 -0.00035 -0.00014 0.00082
Eu15 -0.00504 -0.00308 0.00401
Eu16 -0.00405 -0.00169 -0.00071
Eu17 -0.00004 0.00002 -0.00038
Eu18 0.03103 -0.00043 0.00088
Eu19 -0.00143 0.00152 -0.00030
Eu20 0.00040 0.00065 0.00000
Eu21 0.00084 0.00033 -0.00065
Eu22 -0.00008 0.00071 -0.00089
Eu23 0.00045 0.00010 -0.00036
Eu24 -0.00013 0.00080 -0.00004
Eu25 0.00120 0.00038 -0.00066
Eu26 0.00045 -0.00026 0.00002
Eu27 0.00117 -0.00027 0.00102
Eu28 -0.00391 -0.00260 0.00492
Eu29 -0.00145 -0.00047 -0.00102
Eu30 -0.00253 0.00047 -0.00017
Yb1 -0.00025 -0.00050 0.00018
Yb2 -0.00022 -0.00197 -0.00020
Yb3 -0.00062 -0.00015 0.00141
Yb4 -0.00044 0.00019 -0.00010
Yb5 -0.00058 -0.00002 -0.00172
Yb6 -0.00073 0.00079 0.00073
Yb7 0.00043 -0.00028 -0.00056
Yb8 0.00042 0.00062 -0.00044
Yb9 -0.00042 -0.00032 -0.00231
Yb10 -0.00109 -0.00001 0.00057
Yb11 -0.01093 0.00609 -0.00202
Yb12 -0.00078 0.00053 -0.00011
Yb13 -0.00062 -0.00048 0.00063
Yb14 -0.00242 0.00045 0.00075
Yb15 0.00112 -0.00045 0.00084
Yb16 0.00068 -0.00028 -0.00008
Sm1 -0.00013 0.00012 -0.00165
Sm2 -0.00171 -0.00030 0.00053
Sm3 0.00001 -0.00225 0.00051
Sm4 -0.00005 -0.00018 -0.00013
Sm5 0.00207 0.00007 0.00002
Sm6 0.00155 -0.00114 0.00048
Sm7 -0.00080 -0.00124 0.00027
Sm8 0.00092 -0.00068 0.00129

Eu18 moved by 0.00424 0.01439 -0.00001
Eu1 -0.00167 0.00268 0.00032
Eu2 0.00026 -0.00172 -0.00108
Eu3 0.00154 0.00123 0.00047
Eu4 0.00071 0.00041 0.00055
Eu5 0.00073 0.00922 0.00105
Eu6 0.00099 -0.00114 0.00046
Eu7 -0.00081 -0.00024 0.00061
Eu8 0.00046 0.00098 0.00022
Eu9 0.00040 -0.00075 -0.00142
Eu10 0.00061 -0.00054 0.00100
Eu11 -0.00016 0.00109 0.00006
Eu12 0.00100 0.00027 0.00188
Eu13 0.00076 0.00016 -0.00011
Eu14 -0.00024 0.00019 0.00047
Eu15 0.00319 0.00134 -0.00350
Eu16 -0.00047 -0.00021 0.00051
Eu17 0.00071 0.00068 -0.00056
Eu18 -0.00776 -0.02993 0.00026
Eu19 -0.00154 0.00154 -0.00029
Eu20 0.00059 0.00046 0.00006
Eu21 0.00105 0.00084 -0.00124
Eu22 0.00003 0.00087 -0.00076
Eu23 0.00048 -0.00003 -0.00081
Eu24 0.00057 0.00104 -0.00068
Eu25 0.00122 0.00010 -0.00038
Eu26 -0.00016 0.00013 -0.00091
Eu27 0.00076 -0.00027 0.00096
Eu28 0.00423 0.00218 -0.00370
Eu29 -0.00116 0.00107 -0.00226
Eu30 -0.00285 -0.00124 0.00055
Yb1 0.00033 -0.00020 0.00023
Yb2 -0.00059 -0.00258 -0.00033
Yb3 -0.00037 -0.00014 0.00147
Yb4 0.00001 0.00005 0.00027
Yb5 -0.00054 0.00016 -0.00101
Yb6 -0.00056 0.00100 0.00075
Yb7 0.00019 -0.00045 -0.00065
Yb8 0.00039 0.00044 -0.00033
Yb9 0.00113 0.00042 0.00222
Yb10 -0.00097 0.00004 0.00080
Yb11 -0.00258 0.00140 -0.00033
Yb12 -0.00080 0.00066 -0.00021
Yb13 -0.00057 -0.00047 0.00041
Yb14 -0.00211 0.00015 0.00071
Yb15 0.00115 -0.00020 0.00082
Yb16 0.00045 -0.00063 -0.00045
Sm1 -0.00032 0.00014 -0.00116
Sm2 -0.00112 -0.00023 0.00100
Sm3 0.00020 0.01187 0.00229
Sm4 -0.00023 0.00133 -0.00025
Sm5 0.00237 -0.00036 0.00040
Sm6 0.00138 -0.00124 0.00060
Sm7 -0.00079 -0.00126 -0.00027
Sm8 0.00042 -0.00033 0.00135

Eu18 moved by -0.00424 -0.01439 0.00001
Eu1 0.00203 0.00042 0.00022
Eu2 0.00027 0.00013 -0.00121
Eu3 0.00100 0.00039 0.00041
Eu4 0.00039 -0.00127 0.00091
Eu5 -0.00117 -0.00891 -0.00258
Eu6 0.00162 -0.00039 0.00021
Eu7 -0.00071 0.00024 0.00081
Eu8 0.00060 0.00066 -0.00037
Eu9 0.00019 0.00098 -0.00030
Eu10 -0.00042 0.00032 -0.00239
Eu11 -0.00015 0.00044 -0.00056
Eu12 0.00098 0.00038 0.00109
Eu13 0.00028 0.00027 0.00000
Eu14 -0.00057 -0.00002 0.00068
Eu15 -0.00403 -0.00218 0.00287
Eu16 -0.00373 -0.00155 -0.00047
Eu17 0.00043 -0.00084 -0.00045
Eu18 0.00869 0.02994 -0.00137
Eu19 -0.00146 0.00154 -0.00026
Eu20 0.00056 0.00045 0.00024
Eu21 0.00072 0.00039 -0.00071
Eu22 0.00006 0.00064 -0.00081
Eu23 0.00121 -0.00015 -0.00049
Eu24 0.00043 0.00078 0.00016
Eu25 0.00100 0.00055 -0.00097
Eu26 -0.00002 -0.00012 -0.00073
Eu27 0.00107 -0.00038 0.00058
Eu28 -0.00404 -0.00178 0.00500
Eu29 -0.00051 -0.00321 0.00082
Eu30 -0.00207 0.00101 -0.00014
Yb1 0.00006 -0.00055 -0.00029
Yb2 0.00004 -0.00153 -0.00027
Yb3 -0.00072 -0.00020 0.00131
Yb4 -0.00044 0.00051 -0.00028
Yb5 -0.00072 0.00009 -0.00139
Yb6 -0.00083 0.00068 0.00077
Yb7 0.00045 -0.00026 -0.00008
Yb8 0.00026 0.00077 -0.00042
Yb9 -0.00019 -0.00037 -0.00212
Yb10 -0.00104 -0.00012 0.00075
Yb11 0.00162 0.00004 0.00028
Yb12 -0.00099 0.00081 -0.00012
Yb13 -0.00053 -0.00055 0.00055
Yb14 -0.00199 -0.00020 0.00031
Yb15 0.00092 -0.00047 0.00085
Yb16 0.00067 0.00004 0.00008
Sm1 -0.00022 0.00002 -0.00154
Sm2 -0.00046 -0.00116 0.00061
Sm3 -0.00203 -0.01368 -0.00075
Sm4 -0.00028 -0.00048 0.00005
Sm5 0.00144 0.00113 0.00024
Sm6 0.00156 -0.00106 0.00016
Sm7 -0.00054 -0.00113 -0.00012
Sm8 0.00125 -0.00112 0.00134

Eu18 moved by 0.00122 0.00361 0.01451
Eu1 0.00097 0.00165 0.00043
Eu2 0.00039 -0.00101 -0.00103
Eu3 0.00116 0.00085 0.00032
Eu4 0.00050 -0.00022 0.00064
Eu5 0.00016 0.00408 -0.00028
Eu6 0.00152 -0.00049 0.00003
Eu7 -0.00099 -0.00022 0.00100
Eu8 0.00061 0.00120 -0.00141
Eu9 -0.00013 -0.00009 -0.00161
Eu10 0.00349 0.00029 0.00965
Eu11 0.00001 0.00106 -0.00020
Eu12 0.00142 0.00037 0.00136
Eu13 0.00042 0.00030 0.00034
Eu14 -0.00049 0.00004 0.00079
Eu15 -0.00330 -0.00187 0.00223
Eu16 -0.00078 -0.00074 0.00085
Eu17 0.00052 0.00016 0.00035
Eu18 -0.00318 -0.00642 -0.02914
Eu19 -0.00160 0.00131 -0.00027
Eu20 0.00083 0.00023 0.00018
Eu21 0.00061 0.00039 -0.00106
Eu22 0.00002 0.00092 -0.00074
Eu23 0.00064 0.00009 -0.00079
Eu24 0.00044 0.00010 0.00021
Eu25 0.00092 0.00019 -0.00067
Eu26 -0.00082 0.00015 -0.00128
Eu27 0.00052 -0.00035 0.00094
Eu28 -0.00273 -0.00201 0.00319
Eu29 -0.00044 -0.00273 0.00067
Eu30 -0.00225 -0.00051 0.00025
Yb1 0.00018 0.00012 0.00020
Yb2 -0.00051 -0.00220 -0.00023
Yb3 -0.00037 -0.00037 0.00148
Yb4 0.00016 0.00033 -0.00004
Yb5 -0.00026 0.00028 -0.00106
Yb6 -0.00053 0.00081 0.00069
Yb7 0.00036 -0.00050 -0.00031
Yb8 0.00060 0.00054 -0.00057
Yb9 0.00320 0.00171 0.00925
Yb10 -0.00079 -0.00011 0.00072
Yb11 0.00081 0.00000 0.00014
Yb12 -0.00093 0.00064 -0.00023
Yb13 -0.00064 -0.00053 0.00060
Yb14 -0.00211 0.00015 0.00057
Yb15 0.00098 -0.00054 0.00093
Yb16 0.00039 -0.00069 -0.00056
Sm1 -0.00029 0.00021 -0.00142
Sm2 -0.00086 -0.00011 0.00143
Sm3 -0.00065 0.00532 0.00145
Sm4 -0.00043 0.00069 -0.00026
Sm5 0.00211 0.00024 0.00035
Sm6 0.00144 -0.00084 0.00043
Sm7 -0.00098 -0.00130 0.00022
Sm8 0.00069 -0.00061 0.00132

Eu18 moved by -0.00122 -0.00361 -0.01451
Eu1 -0.00061 0.00144 0.00007
Eu2 0.00014 -0.00055 -0.00126
Eu3 0.00133 0.00075 0.00056
Eu4 0.00063 -0.00065 0.00078
Eu5 -0.00059 -0.00395 -0.00128
Eu6 0.00107 -0.00104 0.00065
Eu7 -0.00050 0.00023 0.00039
Eu8 0.00044 0.00041 0.00123
Eu9 0.00071 0.00032 -0.00009
Eu10 -0.00340 -0.00049 -0.01128
Eu11 -0.00030 0.00045 -0.00029
Eu12 0.00054 0.00029 0.00160
Eu13 0.00062 0.00015 -0.00045
Eu14 -0.00033 0.00014 0.00034
Eu15 0.00252 0.00100 -0.00288
Eu16 -0.00333 -0.00101 -0.00079
Eu17 0.00059 -0.00033 -0.00135
Eu18 0.00410 0.00628 0.02808
Eu19 -0.00141 0.00174 -0.00027
Eu20 0.00032 0.00067 0.00010
Eu21 0.00114 0.00085 -0.00091
Eu22 0.00010 0.00057 -0.00083
Eu23 0.00104 -0.00028 -0.00050
Eu24 0.00054 0.00176 -0.00068
Eu25 0.00132 0.00046 -0.00068
Eu26 0.00064 -0.00012 -0.00035
Eu27 0.00128 -0.00029 0.00061
Eu28 0.00290 0.00243 -0.00189
Eu29 -0.00123 0.00063 -0.00216
Eu30 -0.00258 0.00027 0.00017
Yb1 0.00021 -0.00085 -0.00026
Yb2 -0.00002 -0.00188 -0.00036
Yb3 -0.00074 0.00000 0.00127
Yb4 -0.00059 0.00023 0.00002
Yb5 -0.00099 -0.00003 -0.00131
Yb6 -0.00085 0.00084 0.00082
Yb7 0.00027 -0.00021 -0.00038
Yb8 0.00004 0.00066 -0.00017
Yb9 -0.00216 -0.00160 -0.00885
Yb10 -0.00121 0.00003 0.00081
Yb11 -0.00177 0.00143 -0.00016
Yb12 -0.00085 0.00081 -0.00010
Yb13 -0.00046 -0.00049 0.00036
Yb14 -0.00195 -0.00019 0.00046
Yb15 0.00109 -0.00015 0.00073
Yb16 0.00074 0.00010 0.00018
Sm1 -0.00026 -0.00004 -0.00127
Sm2 -0.00069 -0.00131 0.00013
Sm3 -0.00119 -0.00682 0.00015
Sm4 -0.00010 0.00011 0.00004
Sm5 0.00171 0.00050 0.00030
Sm6 0.00146 -0.00144 0.00033
Sm7 -0.00033 -0.00108 -0.00059
Sm8 0.00095 -0.00083 0.00132

Eu19 moved by 0.01500 0.00002 0.00007
Eu1 0.00035 0.00160 0.00017
Eu2 -0.00005 -0.00089 -0.00074
Eu3 0.00124 0.00078 0.00059
Eu4 0.00052 -0.00042 0.00050
Eu5 -0.00019 0.00008 -0.00075
Eu6 0.00138 -0.00078 0.00026
Eu7 -0.00031 0.00023 0.00047
Eu8 0.00682 -0.00246 0.00101
Eu9 0.00097 -0.00049 -0.00200
Eu10 0.00005 -0.00024 -0.00046
Eu11 0.00038 0.00024 -0.00041
Eu12 0.00120 -0.00008 0.00107
Eu13 0.00032 0.00020 -0.00031
Eu14 0.00098 0.00043 0.00036
Eu15 -0.00084 -0.00027 -0.00074
Eu16 -0.00169 -0.00083 0.00030
Eu17 0.00063 0.00011 -0.00067
Eu18 0.00040 -0.00010 -0.00062
Eu19 -0.03583 0.00198 -0.00033
Eu20 0.00144 0.00014 -0.00066
Eu21 0.00090 0.00038 -0.00140
Eu22 -0.00026 0.00089 -0.00028
Eu23 0.00082 -0.00016 -0.00053
Eu24 0.00051 0.00074 0.00011
Eu25 0.00103 0.00030 -0.00060
Eu26 0.00489 0.00273 -0.00533
Eu27 0.00124 0.00091 0.00077
Eu28 -0.00002 0.00032 0.00080
Eu29 -0.00026 -0.00055 0.00283
Eu30 -0.00253 -0.00002 0.00064
Yb1 0.00007 -0.00048 0.00011
Yb2 -0.00012 -0.00199 -0.00018
Yb3 -0.00058 -0.00010 0.00130
Yb4 -0.00049 0.00025 0.00024
Yb5 -0.00073 -0.00019 -0.00130
Yb6 -0.00092 0.00105 0.00066
Yb7 0.00017 0.00006 -0.00043
Yb8 0.00013 0.00014 -0.00019
Yb9 0.00109 0.00006 0.00007
Yb10 0.00053 0.00061 0.00140
Yb11 -0.00040 0.00076 -0.00005
Yb12 -0.00063 0.00060 0.00007
Yb13 -0.00017 0.00061 0.00065
Yb14 -0.00189 0.00018 0.00089
Yb15 0.00662 0.00310 -0.00389
Yb16 0.00063 -0.00002 -0.00008
Sm1 0.00024 -0.00041 -0.00118
Sm2 -0.00068 -0.00097 0.00057
Sm3 -0.00114 -0.00070 0.00050
Sm4 -0.00042 -0.00008 -0.00013
Sm5 0.00198 0.00060 -0.00020
Sm6 0.01174 -0.00707 0.00215
Sm7 -0.00065 -0.00055 -0.00024
Sm8 0.00155 -0.00030 0.00529

Eu19 moved by -0.01500 -0.00002 -0.00007
Eu1 -0.00001 0.00149 0.00033
Eu2 0.00057 -0.00068 -0.00155
Eu3 0.00127 0.00082 0.00027
Eu4 0.00059 -0.00045 0.00095
Eu5 -0.00025 0.00002 -0.00081
Eu6 0.00123 -0.00072 0.00040
Eu7 -0.00119 -0.00021 0.00092
Eu8 -0.00590 0.00419 -0.00117
Eu9 -0.00040 0.00071 0.00027
Eu10 0.00012 0.00003 -0.00094
Eu11 -0.00068 0.00126 -0.00009
Eu12 0.00077 0.00074 0.00185
Eu13 0.00071 0.00022 0.00020
Eu14 -0.00187 -0.00032 0.00075
Eu15 0.00006 -0.00058 0.00006
Eu16 -0.00241 -0.00092 -0.00023
Eu17 0.00051 -0.00028 -0.00032
Eu18 0.00054 -0.00005 -0.00044
Eu19 0.03285 0.00112 -0.00024
Eu20 -0.00028 0.00076 0.00095
Eu21 0.00086 0.00085 -0.00056
Eu22 0.00032 0.00059 -0.00126
Eu23 0.00088 -0.00005 -0.00075
Eu24 0.00048 0.00112 -0.00059
Eu25 0.00121 0.00035 -0.00077
Eu26 -0.00502 -0.00265 0.00363
Eu27 0.00056 -0.00159 0.00077
Eu28 0.00017 0.00009 0.00052
Eu29 -0.00140 -0.00151 -0.00431
Eu30 -0.00235 -0.00023 -0.00023
Yb1 0.00033 -0.00027 -0.00016
Yb2 -0.00042 -0.00208 -0.00041
Yb3 -0.00052 -0.00025 0.00147
Yb4 0.00005 0.00031 -0.00024
Yb5 -0.00052 0.00043 -0.00111
Yb6 -0.00047 0.00064 0.00087
Yb7 0.00046 -0.00078 -0.00028
Yb8 0.00053 0.00108 -0.00057
Yb9 -0.00015 0.00000 0.00005
Yb10 -0.00244 -0.00062 0.00018
Yb11 -0.00052 0.00064 0.00002
Yb12 -0.00116 0.00084 -0.00041
Yb13 -0.00092 -0.00160 0.00034
Yb14 -0.00218 -0.00023 0.00014
Yb15 -0.00463 -0.00385 0.00564
Yb16 0.00050 -0.00055 -0.00029
Sm1 -0.00083 0.00060 -0.00156
Sm2 -0.00090 -0.00041 0.00102
Sm3 -0.00071 -0.00077 0.00109
Sm4 -0.00011 0.00090 -0.00007
Sm5 0.00185 0.00011 0.00085
Sm6 -0.00858 0.00465 -0.00135
Sm7 -0.00067 -0.00186 -0.00015
Sm8 0.00007 -0.00116 -0.00259

Eu19 moved by 0.00424 0.01439 -0.00001
Eu1 0.00024 0.00156 0.00023
Eu2 0.00008 -0.00097 -0.00101
Eu3 0.00126 0.00084 0.00011
Eu4 0.00037 -0.00061 0.00055
Eu5 -0.00030 -0.00009 -0.00087
Eu6 0.00132 -0.00079 0.00025
Eu7 -0.00034 0.00014 0.00071
Eu8 -0.00103 0.00185 -0.00036
Eu9 0.00010 0.00119 -0.00030
Eu10 -0.00023 -0.00009 -0.00056
Eu11 -0.00004 0.00095 -0.00025
Eu12 0.00089 0.00036 0.00161
Eu13 0.00054 -0.00016 -0.00003
Eu14 -0.00013 0.00091 0.00042
Eu15 -0.00038 -0.00021 -0.00028
Eu16 -0.00194 -0.00070 -0.00022
Eu17 0.00060 -0.00021 -0.00096
Eu18 0.00047 -0.00009 -0.00076
Eu19 -0.01074 -0.02866 0.00005
Eu20 0.00022 0.00133 0.00065
Eu21 0.00083 0.00025 -0.00112
Eu22 0.00010 0.00074 -0.00032
Eu23 0.00078 0.00039 -0.00042
Eu24 0.00030 0.00078 -0.00035
Eu25 0.00090 -0.00002 -0.00065
Eu26 0.00395 0.00280 -0.00472
Eu27 0.00162 0.00813 0.00207
Eu28 0.00037 0.00057 0.00047
Eu29 -0.00041 -0.00161 0.00092
Eu30 -0.00264 -0.00008 0.00045
Yb1 -0.00009 -0.00044 0.00008
Yb2 -0.00018 -0.00206 -0.00036
Yb3 -0.00058 -0.00004 0.00129
Yb4 -0.00040 0.00047 0.00012
Yb5 -0.00080 -0.00039 -0.00133
Yb6 -0.00059 0.00031 0.00093
Yb7 0.00085 -0.00003 -0.00052
Yb8 -0.00010 -0.00043 -0.00031
Yb9 0.00098 0.00007 0.00058
Yb10 0.00002 0.00076 0.00138
Yb11 -0.00056 0.00085 0.00010
Yb12 -0.00099 0.00090 -0.00029
Yb13 0.00101 0.00914 0.00279
Yb14 -0.00207 0.00007 0.00062
Yb15 0.00599 0.00256 -0.00300
Yb16 0.00069 0.00041 -0.00002
Sm1 -0.00068 0.00252 -0.00239
Sm2 -0.00079 -0.00163 0.00085
Sm3 -0.00077 -0.00072 0.00076
Sm4 -0.00048 0.00006 -0.00035
Sm5 0.00208 0.00079 0.00011
Sm6 -0.00035 -0.00074 -0.00005
Sm7 -0.00061 0.00008 -0.00035
Sm8 0.00165 -0.00109 0.00412

Eu19 moved by -0.00424 -0.01439 0.00001
Eu1 0.00011 0.00155 0.00029
Eu2 0.00045 -0.00060 -0.00130
Eu3 0.00126 0.00077 0.00077
Eu4 0.00074 -0.00025 0.00091
Eu5 -0.00015 0.00018 -0.00071
Eu6 0.00130 -0.00072 0.00042
Eu7 -0.00116 -0.00013 0.00069
Eu8 0.00210 -0.00023 0.00023
Eu9 0.00048 -0.00100 -0.00146
Eu10 0.00041 -0.00013 -0.00085
Eu11 -0.00026 0.00054 -0.00026
Eu12 0.00107 0.00030 0.00133
Eu13 0.00049 0.00058 -0.00008
Eu14 -0.00071 -0.00076 0.00072
Eu15 -0.00042 -0.00064 -0.00038
Eu16 -0.00220 -0.00106 0.00028
Eu17 0.00055 0.00004 -0.00004
Eu18 0.00047 -0.00005 -0.00030
Eu19 0.00775 0.03181 -0.00059
Eu20 0.00094 -0.00041 -0.00034
Eu21 0.00094 0.00098 -0.00084
Eu22 -0.00001 0.00077 -0.00124
Eu23 0.00094 -0.00060 -0.00087
Eu24 0.00067 0.00109 -0.00012
Eu25 0.00134 0.00068 -0.00071
Eu26 -0.00405 -0.00277 0.00303
Eu27 0.00022 -0.00855 -0.00048
Eu28 -0.00022 -0.00015 0.00087
Eu29 -0.00126 -0.00047 -0.00237
Eu30 -0.00227 -0.00017 -0.00003
Yb1 0.00050 -0.00031 -0.00013
Yb2 -0.00036 -0.00202 -0.00023
Yb3 -0.00052 -0.00031 0.00148
Yb4 -0.00004 0.00009 -0.00013
Yb5 -0.00046 0.00064 -0.00106
Yb6 -0.00082 0.00138 0.00059
Yb7 -0.00021 -0.00068 -0.00020
Yb8 0.00078 0.00166 -0.00045
Yb9 -0.00004 0.00003 -0.00050
Yb10 -0.00196 -0.00082 0.00019
Yb11 -0.00036 0.00056 -0.00014
Yb12 -0.00081 0.00055 -0.00004
Yb13 -0.00214 -0.01047 -0.00190
Yb14 -0.00202 -0.00011 0.00040
Yb15 -0.00399 -0.00325 0.00471
Yb16 0.00044 -0.00098 -0.00034
Sm1 0.00016 -0.00242 -0.00028
Sm2 -0.00080 0.00025 0.00073
Sm3 -0.00106 -0.00076 0.00083
Sm4 -0.00006 0.00078 0.00015
Sm5 0.00175 -0.00007 0.00053
Sm6 0.00328 -0.00154 0.00079
Sm7 -0.00072 -0.00249 -0.00004
Sm8 -0.00001 -0.00036 -0.00143

Eu19 moved by 0.00122 0.00361 0.01451
Eu1 0.00009 0.00162 0.00021
Eu2 0.00071 -0.00064 -0.00237
Eu3 0.00141 0.00063 0.00064
Eu4 0.00015 -0.00059 0.00090
Eu5 -0.00022 -0.00011 -0.00081
Eu6 0.00115 -0.00060 0.00029
Eu7 -0.00080 -0.00004 0.00070
Eu8 0.00138 0.00047 -0.00021
Eu9 -0.00083 0.00119 0.00098
Eu10 0.00007 0.00013 -0.00065
Eu11 0.00004 0.00079 -0.00034
Eu12 0.00079 0.00042 0.00143
Eu13 0.00046 -0.00025 -0.00005
Eu14 0.00046 0.00057 0.00133
Eu15 -0.00119 -0.00018 -0.00066
Eu16 -0.00169 -0.00090 -0.00005
Eu17 0.00054 -0.00027 -0.00061
Eu18 0.00050 -0.00010 -0.00058
Eu19 -0.00408 -0.00574 -0.03244
Eu20 -0.00072 0.00156 0.00167
Eu21 0.00054 0.00052 -0.00078
Eu22 0.00014 0.00100 -0.00074
Eu23 0.00078 0.00016 -0.00042
Eu24 0.00065 0.00077 -0.00021
Eu25 0.00159 0.00048 -0.00087
Eu26 -0.00282 -0.00171 0.00182
Eu27 0.00121 0.00355 0.00163
Eu28 -0.00006 0.00011 0.00095
Eu29 0.00244 0.00002 0.00894
Eu30 -0.00236 0.00002 0.00032
Yb1 0.00011 -0.00032 -0.00009
Yb2 -0.00029 -0.00216 -0.00028
Yb3 -0.00063 -0.00017 0.00129
Yb4 0.00001 0.00031 -0.00017
Yb5 -0.00074 0.00001 -0.00122
Yb6 -0.00065 0.00062 0.00078
Yb7 0.00022 -0.00022 -0.00033
Yb8 0.00028 0.00042 -0.00037
Yb9 0.00030 0.00055 0.00009
Yb10 -0.00031 0.00042 0.00123
Yb11 -0.00038 0.00078 -0.00043
Yb12 -0.00066 0.00051 -0.00005
Yb13 0.00026 0.00437 0.00175
Yb14 -0.00155 0.00016 0.00075
Yb15 -0.00264 -0.00240 0.00391
Yb16 0.00055 -0.00014 -0.00018
Sm1 0.00005 -0.00126 -0.00039
Sm2 -0.00118 -0.00131 0.00048
Sm3 -0.00112 -0.00045 0.00046
Sm4 -0.00069 -0.00019 -0.00031
Sm5 0.00160 0.00052 0.00025
Sm6 0.00270 -0.00225 0.00029
Sm7 -0.00057 -0.00090 -0.00040
Sm8 0.00502 0.00018 0.01298

Eu19 moved by -0.00122 -0.00361 -0.01451
Eu1 0.00024 0.00147 0.00029
Eu2 -0.00017 -0.00090 0.00006
Eu3 0.00107 0.00096 0.00023
Eu4 0.00097 -0.00028 0.00052
Eu5 -0.00021 0.00022 -0.00072
Eu6 0.00144 -0.00090 0.00038
Eu7 -0.00067 0.00007 0.00068
Eu8 -0.00032 0.00114 0.00006
Eu9 0.00135 -0.00094 -0.00266
Eu10 0.00010 -0.00033 -0.00074
Eu11 -0.00033 0.00069 -0.00016
Eu12 0.00116 0.00023 0.00148
Eu13 0.00057 0.00068 -0.00007
Eu14 -0.00129 -0.00041 -0.00022
Eu15 0.00043 -0.00070 -0.00001
Eu16 -0.00239 -0.00085 0.00013
Eu17 0.00059 0.00012 -0.00037
Eu18 0.00044 -0.00005 -0.00047
Eu19 0.00107 0.00884 0.03197
Eu20 0.00191 -0.00069 -0.00144
Eu21 0.00122 0.00073 -0.00118
Eu22 -0.00004 0.00049 -0.00084
Eu23 0.00092 -0.00036 -0.00086
Eu24 0.00035 0.00109 -0.00025
Eu25 0.00065 0.00017 -0.00049
Eu26 0.00268 0.00176 -0.00342
Eu27 0.00058 -0.00418 -0.00011
Eu28 0.00023 0.00031 0.00036
Eu29 -0.00419 -0.00209 -0.01068
Eu30 -0.00246 -0.00027 0.00011
Yb1 0.00028 -0.00042 0.00004
Yb2 -0.00024 -0.00190 -0.00030
Yb3 -0.00049 -0.00021 0.00145
Yb4 -0.00046 0.00025 0.00015
Yb5 -0.00052 0.00024 -0.00115
Yb6 -0.00073 0.00102 0.00072
Yb7 0.00040 -0.00049 -0.00036
Yb8 0.00037 0.00078 -0.00038
Yb9 0.00064 -0.00047 0.00001
Yb10 -0.00166 -0.00048 0.00028
Yb11 -0.00054 0.00061 0.00042
Yb12 -0.00114 0.00093 -0.00027
Yb13 -0.00137 -0.00545 -0.00077
Yb14 -0.00249 -0.00022 0.00029
Yb15 0.00471 0.00171 -0.00227
Yb16 0.00059 -0.00044 -0.00020
Sm1 -0.00060 0.00141 -0.00230
Sm2 -0.00041 -0.00009 0.00112
Sm3 -0.00071 -0.00101 0.00111
Sm4 0.00016 0.00100 0.00012
Sm5 0.00222 0.00021 0.00040
Sm6 0.00013 0.00001 0.00043
Sm7 -0.00073 -0.00148 0.00001
Sm8 -0.00329 -0.00160 -0.01008

Eu20 moved by 0.01500 0.00002 0.00007
Eu1 -0.00009 0.00151 0.00037
Eu2 0.00025 -0.00066 -0.00080
Eu3 0.00147 0.00060 0.00013
Eu4 0.00080 -0.00044 0.00043
Eu5 0.00022 0.00000 -0.00103
Eu6 0.00111 -0.00032 0.00010
Eu7 -0.00071 0.00037 0.00070
Eu8 0.00057 0.00056 -0.00030
Eu9 0.00052 0.00012 -0.00076
Eu10 0.00005 -0.00018 -0.00063
Eu11 0.00850 -0.00370 0.00113
Eu12 0.00104 0.00032 0.00125
Eu13 0.00058 0.00023 0.00020
Eu14 -0.00109 0.00010 0.00092
Eu15 -0.00037 0.00009 -0.00042
Eu16 -0.00188 -0.00101 0.00018
Eu17 0.00044 0.00014 -0.00052
Eu18 0.00065 -0.00011 -0.00027
Eu19 -0.00064 0.00091 -0.00154
Eu20 -0.03556 0.00123 0.00042
Eu21 0.00526 0.00311 -0.00517
Eu22 0.00167 0.00156 -0.00019
Eu23 0.00103 0.00116 -0.00049
Eu24 0.00009 0.00085 -0.00048
Eu25 0.00121 0.00049 -0.00046
Eu26 0.00016 0.00101 -0.00063
Eu27 0.00091 -0.00054 0.00082
Eu28 0.00022 0.00018 0.00075
Eu29 0.00947 -0.00712 0.00075
Eu30 -0.00252 -0.00009 0.00054
Yb1 0.00030 -0.00024 0.00012
Yb2 0.00038 -0.00196 -0.00057
Yb3 -0.00063 -0.00016 0.00122
Yb4 -0.00028 -0.00027 0.00013
Yb5 -0.00099 -0.00029 -0.00111
Yb6 -0.00006 0.00061 0.00098
Yb7 0.00001 -0.00023 -0.00077
Yb8 0.00027 0.00044 -0.00025
Yb9 0.00035 0.00047 0.00006
Yb10 -0.00101 -0.00023 0.00063
Yb11 0.00009 0.00070 -0.00005
Yb12 -0.00098 0.00061 -0.00010
Yb13 0.00519 0.00281 -0.00428
Yb14 -0.00201 -0.00007 0.00052
Yb15 0.00127 -0.00038 0.00056
Yb16 0.00067 0.00018 -0.00030
Sm1 -0.00048 -0.00009 -0.00114
Sm2 -0.00087 -0.00068 0.00112
Sm3 -0.00111 -0.00081 0.00022
Sm4 0.00179 0.00137 0.00018
Sm5 0.00198 0.00062 0.00341
Sm6 0.00236 -0.00084 0.00361
Sm7 -0.00060 -0.00119 -0.00040
Sm8 0.00100 -0.00080 0.00127

Eu20 moved by -0.01500 -0.00002 -0.00007
Eu1 0.00043 0.00158 0.00013
Eu2 0.00027 -0.00091 -0.00149
Eu3 0.00105 0.00101 0.00074
Eu4 0.00032 -0.00043 0.00102
Eu5 -0.00066 0.00009 -0.00055
Eu6 0.00150 -0.00118 0.00057
Eu7 -0.00080 -0.00037 0.00070
Eu8 0.00049 0.00106 0.00015
Eu9 0.00006 0.00010 -0.00097
Eu10 0.00012 -0.00004 -0.00078
Eu11 -0.00864 0.00510 -0.00161
Eu12 0.00092 0.00033 0.00168
Eu13 0.00046 0.00020 -0.00031
Eu14 0.00030 0.00007 0.00020
Eu15 -0.00041 -0.00094 -0.00025
Eu16 -0.00224 -0.00074 -0.00011
Eu17 0.00069 -0.00031 -0.00048
Eu18 0.00029 -0.00003 -0.00078
Eu19 -0.00237 0.00217 0.00100
Eu20 0.03686 -0.00030 -0.00013
Eu21 -0.00347 -0.00184 0.00316
Eu22 -0.00153 0.00000 -0.00133
Eu23 0.00069 -0.00130 -0.00079
Eu24 0.00090 0.00101 -0.00001
Eu25 0.00101 0.00016 -0.00090
Eu26 -0.00032 -0.00102 -0.00101
Eu27 0.00091 -0.00012 0.00073
Eu28 -0.00007 0.00024 0.00059
Eu29 -0.01133 0.00519 -0.00227
Eu30 -0.00238 -0.00015 -0.00012
Yb1 0.00011 -0.00051 -0.00016
Yb2 -0.00093 -0.00213 -0.00004
Yb3 -0.00046 -0.00019 0.00155
Yb4 -0.00016 0.00082 -0.00013
Yb5 -0.00026 0.00055 -0.00128
Yb6 -0.00133 0.00108 0.00053
Yb7 0.00061 -0.00048 0.00005
Yb8 0.00039 0.00076 -0.00050
Yb9 0.00060 -0.00041 0.00005
Yb10 -0.00100 0.00015 0.00091
Yb11 -0.00102 0.00070 0.00002
Yb12 -0.00081 0.00085 -0.00024
Yb13 -0.00637 -0.00390 0.00536
Yb14 -0.00207 0.00002 0.00051
Yb15 0.00080 -0.00029 0.00109
Yb16 0.00046 -0.00076 -0.00006
Sm1 -0.00008 0.00025 -0.00158
Sm2 -0.00071 -0.00069 0.00046
Sm3 -0.00072 -0.00066 0.00139
Sm4 -0.00247 -0.00061 -0.00045
Sm5 0.00186 0.00010 -0.00277
Sm6 0.00057 -0.00145 -0.00285
Sm7 -0.00072 -0.00121 0.00002
Sm8 0.00066 -0.00064 0.00142

Eu20 moved by 0.00424 0.01439 -0.00001
Eu1 -0.00006 0.00219 0.00062
Eu2 0.00019 -0.00064 -0.00081
Eu3 0.00118 0.00006 0.00017
Eu4 0.00070 -0.00058 0.00044
Eu5 -0.00034 0.00034 -0.00085
Eu6 0.00151 -0.00047 0.00023
Eu7 -0.00057 0.00090 0.00067
Eu8 0.00045 0.00090 -0.00017
Eu9 0.00035 0.00017 -0.00071
Eu10 0.00008 -0.00020 -0.00073
Eu11 -0.00214 0.00194 -0.00070
Eu12 0.00101 0.00020 0.00148
Eu13 0.00042 0.00037 0.00000
Eu14 -0.00054 -0.00017 0.00060
Eu15 -0.00017 -0.00022 -0.00028
Eu16 -0.00238 -0.00097 0.00031
Eu17 0.00086 0.00104 -0.00049
Eu18 0.00034 -0.00001 -0.00068
Eu19 -0.00155 0.00230 0.00026
Eu20 -0.00885 -0.03104 0.00056
Eu21 0.00437 0.00307 -0.00472
Eu22 0.00137 0.00192 -0.00044
Eu23 0.00229 0.01058 0.00149
Eu24 0.00046 0.00041 -0.00031
Eu25 0.00119 0.00022 -0.00036
Eu26 0.00120 0.00851 0.00073
Eu27 0.00068 0.00000 0.00092
Eu28 0.00013 0.00019 0.00075
Eu29 -0.00395 -0.00032 -0.00134
Eu30 -0.00227 -0.00038 0.00059
Yb1 0.00030 -0.00022 -0.00004
Yb2 0.00026 -0.00136 -0.00030
Yb3 -0.00069 -0.00003 0.00131
Yb4 -0.00055 -0.00083 0.00014
Yb5 -0.00117 -0.00109 -0.00113
Yb6 -0.00050 0.00196 0.00002
Yb7 0.00028 -0.00030 -0.00030
Yb8 0.00011 0.00066 -0.00025
Yb9 0.00065 -0.00047 0.00004
Yb10 -0.00102 -0.00036 0.00063
Yb11 0.00004 0.00097 0.00004
Yb12 -0.00106 0.00068 -0.00040
Yb13 0.00431 0.00235 -0.00369
Yb14 -0.00194 -0.00012 0.00045
Yb15 0.00108 -0.00042 0.00068
Yb16 0.00107 -0.00002 -0.00029
Sm1 -0.00046 0.00003 -0.00077
Sm2 -0.00100 -0.00084 0.00065
Sm3 -0.00083 -0.00050 0.00089
Sm4 0.00070 0.00150 0.00004
Sm5 0.00212 0.00044 0.00229
Sm6 0.00185 -0.00126 0.00225
Sm7 -0.00037 -0.00095 -0.00070
Sm8 0.00088 -0.00023 0.00129

Eu20 moved by -0.00424 -0.01439 0.00001
Eu1 0.00041 0.00090 -0.00012
Eu2 0.00033 -0.00092 -0.00149
Eu3 0.00133 0.00156 0.00070
Eu4 0.00042 -0.00029 0.00101
Eu5 -0.00010 -0.00024 -0.00073
Eu6 0.00110 -0.00103 0.00045
Eu7 -0.00093 -0.00087 0.00072
Eu8 0.00060 0.00073 0.00003
Eu9 0.00022 0.00005 -0.00101
Eu10 0.00009 -0.00001 -0.00066
Eu11 0.00181 -0.00041 0.00019
Eu12 0.00095 0.00045 0.00143
Eu13 0.00061 0.00006 -0.00012
Eu14 -0.00028 0.00034 0.00054
Eu15 -0.00061 -0.00063 -0.00040
Eu16 -0.00172 -0.00077 -0.00023
Eu17 0.00027 -0.00120 -0.00050
Eu18 0.00060 -0.00013 -0.00039
Eu19 -0.00144 0.00074 -0.00083
Eu20 0.01006 0.03194 -0.00029
Eu21 -0.00259 -0.00182 0.00273
Eu22 -0.00123 -0.00042 -0.00109
Eu23 -0.00061 -0.01102 -0.00284
Eu24 0.00053 0.00144 -0.00017
Eu25 0.00103 0.00042 -0.00100
Eu26 -0.00134 -0.00828 -0.00231
Eu27 0.00114 -0.00066 0.00063
Eu28 0.00003 0.00022 0.00058
Eu29 0.00228 -0.00178 -0.00014
Eu30 -0.00261 0.00014 -0.00017
Yb1 0.00010 -0.00052 0.00000
Yb2 -0.00081 -0.00272 -0.00029
Yb3 -0.00040 -0.00033 0.00146
Yb4 0.00010 0.00138 -0.00014
Yb5 -0.00007 0.00136 -0.00127
Yb6 -0.00087 -0.00034 0.00155
Yb7 0.00036 -0.00041 -0.00041
Yb8 0.00054 0.00055 -0.00051
Yb9 0.00031 0.00053 0.00007
Yb10 -0.00098 0.00027 0.00090
Yb11 -0.00096 0.00048 -0.00011
Yb12 -0.00073 0.00077 0.00007
Yb13 -0.00548 -0.00340 0.00473
Yb14 -0.00214 0.00007 0.00058
Yb15 0.00099 -0.00025 0.00098
Yb16 0.00006 -0.00055 -0.00008
Sm1 -0.00010 0.00014 -0.00194
Sm2 -0.00059 -0.00052 0.00093
Sm3 -0.00100 -0.00097 0.00070
Sm4 -0.00130 -0.00069 -0.00027
Sm5 0.00173 0.00025 -0.00163
Sm6 0.00108 -0.00102 -0.00150
Sm7 -0.00095 -0.00145 0.00032
Sm8 0.00077 -0.00121 0.00140

Eu20 moved by 0.00122 0.00361 0.01451
Eu1 0.00016 0.00176 0.00049
Eu2 0.00082 -0.00087 -0.00106
Eu3 0.00119 0.00072 0.00038
Eu4 0.00048 -0.00032 0.00089
Eu5 -0.00058 0.00015 -0.00091
Eu6 0.00141 -0.00097 0.00026
Eu7 -0.00085 0.00022 0.00067
Eu8 0.00023 0.00095 0.00001
Eu9 0.00050 -0.00007 -0.00084
Eu10 -0.00004 -0.00014 -0.00089
Eu11 0.00031 0.00055 -0.00034
Eu12 0.00100 0.00028 0.00179
Eu13 0.00068 0.00015 0.00011
Eu14 -0.00002 0.00015 0.00060
Eu15 -0.00064 -0.00022 -0.00046
Eu16 -0.00224 -0.00084 0.00001
Eu17 0.00087 0.00039 -0.00045
Eu18 0.00059 -0.00019 -0.00050
Eu19 -0.00231 0.00247 0.00131
Eu20 -0.00177 -0.00713 -0.02718
Eu21 -0.00198 -0.00121 0.00144
Eu22 0.00102 0.00127 -0.00050
Eu23 0.00159 0.00550 0.00026
Eu24 0.00039 0.00069 -0.00022
Eu25 0.00172 0.00062 -0.00061
Eu26 0.00026 0.00363 -0.00014
Eu27 0.00108 -0.00006 0.00070
Eu28 -0.00006 0.00038 0.00069
Eu29 0.00078 -0.00249 -0.00167
Eu30 -0.00260 -0.00002 0.00018
Yb1 0.00035 -0.00049 -0.00009
Yb2 -0.00027 -0.00164 0.00024
Yb3 -0.00083 -0.00002 0.00141
Yb4 -0.00017 -0.00001 0.00008
Yb5 -0.00084 -0.00006 -0.00124
Yb6 -0.00057 0.00040 0.00179
Yb7 0.00020 -0.00042 -0.00076
Yb8 0.00041 0.00071 -0.00036
Yb9 0.00047 -0.00003 0.00003
Yb10 -0.00122 -0.00016 0.00060
Yb11 -0.00050 0.00073 0.00037
Yb12 -0.00082 0.00046 0.00008
Yb13 -0.00436 -0.00289 0.00373
Yb14 -0.00211 0.00002 0.00034
Yb15 0.00071 -0.00034 0.00105
Yb16 0.00044 -0.00024 -0.00016
Sm1 -0.00044 0.00001 -0.00255
Sm2 -0.00029 -0.00116 0.00110
Sm3 -0.00129 -0.00061 0.00071
Sm4 0.00097 0.00124 0.00060
Sm5 0.00413 0.00096 0.00869
Sm6 0.00421 -0.00012 0.00876
Sm7 -0.00063 -0.00140 -0.00011
Sm8 0.00045 -0.00032 0.00176

Eu20 moved by -0.00122 -0.00361 -0.01451
Eu1 0.00018 0.00135 0.00003
Eu2 -0.00029 -0.00071 -0.00124
Eu3 0.00133 0.00091 0.00052
Eu4 0.00063 -0.00054 0.00057
Eu5 0.00013 -0.00003 -0.00067
Eu6 0.00123 -0.00057 0.00040
Eu7 -0.00066 -0.00020 0.00072
Eu8 0.00082 0.00070 -0.00014
Eu9 0.00009 0.00029 -0.00091
Eu10 0.00021 -0.00008 -0.00055
Eu11 -0.00067 0.00098 -0.00017
Eu12 0.00098 0.00038 0.00119
Eu13 0.00035 0.00029 -0.00022
Eu14 -0.00080 0.00002 0.00053
Eu15 -0.00016 -0.00063 -0.00020
Eu16 -0.00195 -0.00093 0.00003
Eu17 0.00028 -0.00055 -0.00054
Eu18 0.00036 0.00007 -0.00058
Eu19 -0.00073 0.00063 -0.00180
Eu20 0.00293 0.00807 0.02750
Eu21 0.00378 0.00248 -0.00341
Eu22 -0.00093 0.00024 -0.00108
Eu23 0.00011 -0.00573 -0.00153
Eu24 0.00059 0.00117 -0.00025
Eu25 0.00051 0.00002 -0.00074
Eu26 -0.00042 -0.00359 -0.00148
Eu27 0.00074 -0.00058 0.00085
Eu28 0.00021 0.00003 0.00065
Eu29 -0.00242 0.00039 0.00019
Eu30 -0.00231 -0.00023 0.00024
Yb1 0.00005 -0.00027 0.00004
Yb2 -0.00023 -0.00249 -0.00090
Yb3 -0.00027 -0.00033 0.00135
Yb4 -0.00027 0.00057 -0.00008
Yb5 -0.00041 0.00030 -0.00116
Yb6 -0.00082 0.00125 -0.00026
Yb7 0.00043 -0.00030 0.00004
Yb8 0.00023 0.00049 -0.00040
Yb9 0.00048 0.00009 0.00008
Yb10 -0.00079 0.00006 0.00094
Yb11 -0.00044 0.00070 -0.00041
Yb12 -0.00097 0.00100 -0.00041
Yb13 0.00324 0.00184 -0.00277
Yb14 -0.00199 -0.00008 0.00070
Yb15 0.00136 -0.00033 0.00061
Yb16 0.00070 -0.00033 -0.00020
Sm1 -0.00011 0.00016 -0.00018
Sm2 -0.00128 -0.00022 0.00049
Sm3 -0.00052 -0.00089 0.00090
Sm4 -0.00152 -0.00043 -0.00080
Sm5 -0.00037 -0.00025 -0.00831
Sm6 -0.00119 -0.00214 -0.00775
Sm7 -0.00069 -0.00099 -0.00028
Sm8 0.00122 -0.00111 0.00094

Eu21 moved by 0.01500 0.00002 0.00007
Eu1 -0.00016 0.00114 0.00077
Eu2 0.00082 -0.00122 -0.00152
Eu3 0.00132 0.00130 0.00071
Eu4 0.00179 -0.00072 0.00029
Eu5 -0.00085 0.00024 -0.00096
Eu6 0.00232 -0.00062 -0.00006
Eu7 -0.00080 -0.00021 0.00052
Eu8 0.00026 0.00082 0.00064
Eu9 0.00045 0.00016 -0.00132
Eu10 0.00012 -0.00027 -0.00123
Eu11 -0.00027 0.00069 -0.00032
Eu12 0.00084 0.00007 0.00202
Eu13 0.00064 0.00017 -0.00008
Eu14 -0.00061 0.00047 0.00069
Eu15 0.00020 -0.00026 -0.00048
Eu16 0.00184 0.00127 -0.00337
Eu17 0.00024 0.00011 -0.00018
Eu18 0.00051 0.00009 -0.00084
Eu19 -0.00148 0.00148 -0.00062
Eu20 0.00491 0.00278 -0.00374
Eu21 -0.02681 -0.00017 -0.00152
Eu22 0.00052 0.00085 0.00120
Eu23 0.00061 -0.00035 -0.00017
Eu24 0.00033 0.00163 -0.00033
Eu25 0.00121 0.00052 -0.00098
Eu26 0.00015 0.00038 -0.00067
Eu27 0.00110 -0.00021 0.00081
Eu28 0.00013 0.00004 0.00104
Eu29 -0.00186 -0.00112 -0.00049
Eu30 0.00340 -0.00340 0.00062
Yb1 0.00024 -0.00071 -0.00027
Yb2 -0.00045 -0.00064 0.00035
Yb3 -0.00060 -0.00019 0.00140
Yb4 -0.00022 0.00169 0.00050
Yb5 -0.00067 -0.00024 -0.00138
Yb6 -0.00069 0.00103 0.00080
Yb7 0.00037 -0.00036 -0.00044
Yb8 0.00025 0.00060 -0.00028
Yb9 0.00088 -0.00013 -0.00022
Yb10 -0.00100 0.00004 0.00033
Yb11 0.00916 -0.00403 0.00140
Yb12 -0.00098 0.00098 -0.00015
Yb13 -0.00073 -0.00053 0.00056
Yb14 -0.00124 0.00070 0.00367
Yb15 0.00102 -0.00021 0.00098
Yb16 0.00069 -0.00044 0.00010
Sm1 0.00013 -0.00038 -0.00206
Sm2 -0.00169 -0.00031 -0.00022
Sm3 -0.00067 -0.00095 0.00113
Sm4 0.00015 0.00080 -0.00029
Sm5 0.00341 0.00013 0.00086
Sm6 0.00144 -0.00117 0.00074
Sm7 -0.00076 -0.00122 0.00005
Sm8 0.00111 -0.00019 0.00208

Eu21 moved by -0.01500 -0.00002 -0.00007
Eu1 0.00049 0.00196 -0.00025
Eu2 -0.00027 -0.00036 -0.00079
Eu3 0.00121 0.00034 0.00018
Eu4 -0.00071 -0.00015 0.00117
Eu5 0.00037 -0.00015 -0.00064
Eu6 0.00034 -0.00095 0.00076
Eu7 -0.00072 0.00022 0.00087
Eu8 0.00081 0.00082 -0.00077
Eu9 0.00015 0.00005 -0.00041
Eu10 0.00004 0.00006 -0.00021
Eu11 -0.00004 0.00087 -0.00023
Eu12 0.00114 0.00060 0.00097
Eu13 0.00040 0.00026 -0.00003
Eu14 -0.00021 -0.00030 0.00047
Eu15 -0.00100 -0.00054 -0.00017
Eu16 -0.00597 -0.00302 0.00337
Eu17 0.00092 -0.00028 -0.00083
Eu18 0.00044 -0.00022 -0.00023
Eu19 -0.00152 0.00160 0.00007
Eu20 -0.00381 -0.00188 0.00409
Eu21 0.02855 0.00138 -0.00039
Eu22 -0.00043 0.00065 -0.00277
Eu23 0.00111 0.00014 -0.00114
Eu24 0.00064 0.00023 -0.00015
Eu25 0.00102 0.00012 -0.00038
Eu26 -0.00028 -0.00038 -0.00097
Eu27 0.00074 -0.00044 0.00073
Eu28 0.00002 0.00038 0.00029
Eu29 0.00016 -0.00099 -0.00100
Eu30 -0.00817 0.00307 -0.00018
Yb1 0.00017 -0.00005 0.00021
Yb2 -0.00005 -0.00342 -0.00092
Yb3 -0.00047 -0.00014 0.00138
Yb4 -0.00023 -0.00115 -0.00052
Yb5 -0.00058 0.00049 -0.00103
Yb6 -0.00071 0.00065 0.00073
Yb7 0.00027 -0.00035 -0.00029
Yb8 0.00040 0.00062 -0.00048
Yb9 0.00007 0.00020 0.00033
Yb10 -0.00102 -0.00012 0.00122
Yb11 -0.01028 0.00559 -0.00147
Yb12 -0.00080 0.00049 -0.00019
Yb13 -0.00037 -0.00050 0.00040
Yb14 -0.00285 -0.00074 -0.00266
Yb15 0.00104 -0.00045 0.00069
Yb16 0.00044 -0.00014 -0.00046
Sm1 -0.00070 0.00053 -0.00062
Sm2 0.00015 -0.00108 0.00182
Sm3 -0.00118 -0.00052 0.00048
Sm4 -0.00065 0.00004 0.00008
Sm5 0.00034 0.00053 -0.00025
Sm6 0.00152 -0.00114 0.00004
Sm7 -0.00058 -0.00118 -0.00045
Sm8 0.00059 -0.00127 0.00061

Eu21 moved by 0.00424 0.01439 -0.00001
Eu1 -0.00057 0.00028 0.00077
Eu2 0.00021 -0.00043 -0.00120
Eu3 0.00171 0.00184 0.00050
Eu4 0.00091 0.00061 0.00098
Eu5 0.00018 -0.00092 -0.00062
Eu6 0.00163 0.00007 0.00001
Eu7 -0.00111 -0.00096 0.00015
Eu8 0.00049 0.00075 0.00039
Eu9 0.00047 -0.00011 -0.00119
Eu10 0.00004 0.00022 -0.00085
Eu11 -0.00015 0.00164 -0.00070
Eu12 0.00081 0.00027 0.00226
Eu13 0.00067 0.00016 -0.00017
Eu14 -0.00015 0.00006 0.00041
Eu15 0.00033 0.00031 -0.00019
Eu16 0.00063 0.00042 -0.00288
Eu17 0.00093 -0.00110 -0.00068
Eu18 0.00076 0.00012 -0.00093
Eu19 -0.00172 0.00123 -0.00037
Eu20 0.00418 0.00284 -0.00341
Eu21 -0.00762 -0.02756 -0.00221
Eu22 0.00038 0.00065 0.00057
Eu23 0.00027 -0.00149 -0.00076
Eu24 0.00066 0.00176 -0.00054
Eu25 0.00124 0.00066 -0.00035
Eu26 0.00015 0.00080 -0.00066
Eu27 0.00124 -0.00023 0.00069
Eu28 -0.00023 0.00022 0.00052
Eu29 -0.00085 -0.00102 -0.00069
Eu30 -0.00396 0.00026 0.00007
Yb1 0.00012 -0.00006 0.00009
Yb2 0.00133 0.00896 0.00268
Yb3 -0.00064 -0.00070 0.00083
Yb4 0.00073 0.01084 0.00220
Yb5 -0.00076 0.00040 -0.00098
Yb6 -0.00027 0.00099 0.00060
Yb7 0.00007 -0.00067 -0.00060
Yb8 0.00029 0.00050 -0.00039
Yb9 0.00021 0.00014 0.00010
Yb10 -0.00090 -0.00002 0.00100
Yb11 -0.00283 0.00163 -0.00027
Yb12 -0.00074 0.00103 -0.00046
Yb13 -0.00078 -0.00052 0.00070
Yb14 -0.00153 -0.00002 0.00267
Yb15 0.00100 -0.00025 0.00095
Yb16 0.00031 -0.00021 -0.00019
Sm1 -0.00028 -0.00005 -0.00157
Sm2 -0.00096 -0.00093 0.00075
Sm3 -0.00006 -0.00077 0.00092
Sm4 0.00031 0.00068 -0.00025
Sm5 0.00224 0.00084 0.00098
Sm6 0.00147 -0.00115 0.00000
Sm7 -0.00084 -0.00142 -0.00048
Sm8 0.00098 -0.00067 0.00189

Eu21 moved by -0.00424 -0.01439 0.00001
Eu1 0.00094 0.00283 -0.00025
Eu2 0.00035 -0.00116 -0.00111
Eu3 0.00081 -0.00020 0.00037
Eu4 0.00018 -0.00147 0.00051
Eu5 -0.00065 0.00104 -0.00098
Eu6 0.00101 -0.00161 0.00066
Eu7 -0.00039 0.00096 0.00123
Eu8 0.00057 0.00088 -0.00051
Eu9 0.00012 0.00032 -0.00056
Eu10 0.00013 -0.00044 -0.00059
Eu11 -0.00013 -0.00013 0.00020
Eu12 0.00117 0.00040 0.00073
Eu13 0.00037 0.00028 0.00006
Eu14 -0.00067 0.00010 0.00075
Eu15 -0.00114 -0.00117 -0.00045
Eu16 -0.00477 -0.00217 0.00292
Eu17 0.00022 0.00092 -0.00031
Eu18 0.00019 -0.00026 -0.00015
Eu19 -0.00128 0.00185 -0.00018
Eu20 -0.00306 -0.00196 0.00374
Eu21 0.00939 0.02874 0.00024
Eu22 -0.00028 0.00089 -0.00217
Eu23 0.00145 0.00130 -0.00052
Eu24 0.00031 0.00011 0.00008
Eu25 0.00099 -0.00001 -0.00101
Eu26 -0.00028 -0.00078 -0.00100
Eu27 0.00060 -0.00041 0.00085
Eu28 0.00037 0.00020 0.00081
Eu29 -0.00085 -0.00108 -0.00080
Eu30 -0.00101 -0.00050 0.00035
Yb1 0.00028 -0.00070 -0.00014
Yb2 -0.00190 -0.01333 -0.00336
Yb3 -0.00045 0.00036 0.00195
Yb4 -0.00116 -0.00998 -0.00213
Yb5 -0.00049 -0.00016 -0.00143
Yb6 -0.00112 0.00069 0.00093
Yb7 0.00057 -0.00003 -0.00014
Yb8 0.00036 0.00071 -0.00037
Yb9 0.00073 -0.00008 0.00001
Yb10 -0.00111 -0.00006 0.00055
Yb11 0.00193 -0.00023 0.00025
Yb12 -0.00105 0.00043 0.00012
Yb13 -0.00031 -0.00051 0.00026
Yb14 -0.00255 -0.00004 -0.00162
Yb15 0.00108 -0.00042 0.00072
Yb16 0.00081 -0.00037 -0.00017
Sm1 -0.00027 0.00021 -0.00112
Sm2 -0.00061 -0.00046 0.00085
Sm3 -0.00180 -0.00070 0.00069
Sm4 -0.00082 0.00016 0.00002
Sm5 0.00156 -0.00013 -0.00036
Sm6 0.00148 -0.00116 0.00077
Sm7 -0.00049 -0.00098 0.00009
Sm8 0.00069 -0.00077 0.00081

Eu21 moved by 0.00122 0.00361 0.01451
Eu1 0.00018 0.00115 0.00034
Eu2 -0.00015 -0.00041 -0.00103
Eu3 0.00129 0.00094 0.00018
Eu4 0.00019 0.00048 0.00179
Eu5 -0.00010 -0.00044 -0.00064
Eu6 0.00145 -0.00005 0.00118
Eu7 -0.00087 -0.00017 -0.00011
Eu8 0.00103 0.00062 -0.00020
Eu9 -0.00014 -0.00026 -0.00062
Eu10 -0.00013 0.00005 -0.00061
Eu11 -0.00028 0.00049 0.00032
Eu12 0.00142 0.00085 0.00037
Eu13 0.00028 0.00024 0.00001
Eu14 -0.00040 0.00014 0.00021
Eu15 0.00008 0.00013 0.00038
Eu16 -0.00426 -0.00224 0.00203
Eu17 0.00079 -0.00051 -0.00069
Eu18 0.00023 -0.00019 -0.00065
Eu19 -0.00197 0.00143 -0.00008
Eu20 -0.00252 -0.00149 0.00261
Eu21 -0.00197 -0.00755 -0.02731
Eu22 0.00195 0.00164 0.00635
Eu23 0.00092 -0.00048 -0.00106
Eu24 0.00044 0.00091 -0.00066
Eu25 0.00110 0.00036 0.00024
Eu26 -0.00033 0.00038 -0.00012
Eu27 0.00103 -0.00051 0.00084
Eu28 0.00017 0.00006 0.00040
Eu29 -0.00054 -0.00116 -0.00101
Eu30 -0.00144 -0.00080 0.00016
Yb1 0.00016 -0.00009 0.00015
Yb2 0.00037 0.00311 0.00115
Yb3 -0.00064 -0.00064 0.00094
Yb4 0.00058 0.00527 0.00081
Yb5 -0.00082 0.00042 -0.00103
Yb6 -0.00062 0.00063 0.00074
Yb7 0.00018 -0.00034 -0.00035
Yb8 0.00037 0.00050 -0.00055
Yb9 0.00017 0.00013 0.00010
Yb10 -0.00106 0.00007 0.00069
Yb11 0.00051 0.00002 0.00011
Yb12 -0.00082 0.00052 -0.00006
Yb13 -0.00053 -0.00037 0.00058
Yb14 0.00125 0.00157 0.01097
Yb15 0.00116 -0.00037 0.00082
Yb16 0.00064 -0.00017 -0.00018
Sm1 -0.00021 0.00017 -0.00119
Sm2 -0.00207 -0.00020 -0.00004
Sm3 -0.00053 -0.00079 0.00065
Sm4 -0.00002 0.00037 0.00007
Sm5 0.00195 0.00015 0.00138
Sm6 0.00175 -0.00107 0.00009
Sm7 -0.00051 -0.00168 0.00002
Sm8 0.00125 -0.00087 0.00161

Eu21 moved by -0.00122 -0.00361 -0.01451
Eu1 0.00015 0.00195 0.00020
Eu2 0.00072 -0.00118 -0.00127
Eu3 0.00123 0.00068 0.00071
Eu4 0.00093 -0.00136 -0.00032
Eu5 -0.00038 0.00053 -0.00095
Eu6 0.00120 -0.00150 -0.00051
Eu7 -0.00063 0.00020 0.00150
Eu8 0.00004 0.00102 0.00009
Eu9 0.00075 0.00048 -0.00112
Eu10 0.00031 -0.00027 -0.00084
Eu11 -0.00004 0.00102 -0.00085
Eu12 0.00058 -0.00018 0.00264
Eu13 0.00074 0.00018 -0.00013
Eu14 -0.00042 0.00002 0.00094
Eu15 -0.00094 -0.00100 -0.00105
Eu16 0.00005 0.00048 -0.00199
Eu17 0.00036 0.00035 -0.00032
Eu18 0.00071 0.00006 -0.00044
Eu19 -0.00104 0.00165 -0.00048
Eu20 0.00366 0.00236 -0.00228
Eu21 0.00375 0.00884 0.02543
Eu22 -0.00178 -0.00009 -0.00776
Eu23 0.00080 0.00027 -0.00023
Eu24 0.00054 0.00099 0.00018
Eu25 0.00114 0.00028 -0.00161
Eu26 0.00014 -0.00035 -0.00149
Eu27 0.00083 -0.00014 0.00071
Eu28 -0.00005 0.00035 0.00094
Eu29 -0.00115 -0.00093 -0.00048
Eu30 -0.00353 0.00057 0.00028
Yb1 0.00025 -0.00068 -0.00022
Yb2 -0.00090 -0.00723 -0.00172
Yb3 -0.00044 0.00032 0.00185
Yb4 -0.00101 -0.00468 -0.00082
Yb5 -0.00043 -0.00017 -0.00137
Yb6 -0.00077 0.00104 0.00079
Yb7 0.00044 -0.00036 -0.00037
Yb8 0.00028 0.00071 -0.00021
Yb9 0.00077 -0.00007 0.00001
Yb10 -0.00095 -0.00014 0.00088
Yb11 -0.00140 0.00137 -0.00014
Yb12 -0.00096 0.00094 -0.00029
Yb13 -0.00057 -0.00066 0.00039
Yb14 -0.00548 -0.00167 -0.01022
Yb15 0.00090 -0.00029 0.00085
Yb16 0.00049 -0.00041 -0.00018
Sm1 -0.00033 -0.00004 -0.00152
Sm2 0.00052 -0.00118 0.00164
Sm3 -0.00132 -0.00070 0.00097
Sm4 -0.00049 0.00046 -0.00029
Sm5 0.00191 0.00058 -0.00071
Sm6 0.00120 -0.00122 0.00067
Sm7 -0.00083 -0.00071 -0.00043
Sm8 0.00043 -0.00057 0.00108

Eu22 moved by 0.01500 0.00002 0.00007
Eu1 0.00007 0.00212 0.00007
Eu2 0.00038 -0.00055 -0.00097
Eu3 0.00118 0.00076 0.00035
Eu4 0.00049 -0.00044 0.00060
Eu5 -0.00038 -0.00016 -0.00066
Eu6 0.00113 -0.00092 0.00062
Eu7 -0.00064 0.00117 0.00087
Eu8 0.00087 0.00072 0.00019
Eu9 0.00017 0.00029 -0.00043
Eu10 0.00022 -0.00018 -0.00060
Eu11 -0.00023 0.00129 0.00007
Eu12 0.00107 0.00024 0.00105
Eu13 0.00029 0.00066 -0.00036
Eu14 0.00608 -0.00324 0.00114
Eu15 0.00395 0.00152 -0.00403
Eu16 -0.00235 -0.00125 0.00018
Eu17 0.00080 -0.00029 -0.00030
Eu18 0.00060 -0.00013 -0.00057
Eu19 -0.00177 0.00167 -0.00019
Eu20 0.00216 0.00132 0.00080
Eu21 0.00136 0.00084 0.00090
Eu22 -0.02751 0.00091 -0.00146
Eu23 0.00072 0.00019 -0.00050
Eu24 0.00049 0.00068 0.00022
Eu25 0.00172 0.00022 0.00286
Eu26 0.00794 -0.00523 0.00087
Eu27 0.00131 -0.00071 0.00056
Eu28 -0.00001 0.00002 0.00063
Eu29 -0.00114 -0.00091 -0.00056
Eu30 -0.00184 0.00027 0.00062
Yb1 0.00015 -0.00049 0.00017
Yb2 -0.00004 -0.00201 -0.00052
Yb3 -0.00058 -0.00028 0.00163
Yb4 0.00027 0.00055 -0.00038
Yb5 -0.00067 0.00029 -0.00119
Yb6 -0.00064 0.00036 0.00083
Yb7 0.00062 -0.00047 -0.00018
Yb8 0.00050 0.00041 -0.00024
Yb9 0.00031 0.00018 -0.00013
Yb10 -0.00030 -0.00021 0.00068
Yb11 -0.00083 0.00080 -0.00043
Yb12 -0.00091 0.00089 -0.00016
Yb13 -0.00054 -0.00001 0.00020
Yb14 -0.00216 0.00014 0.00042
Yb15 0.00090 -0.00015 0.00076
Yb16 0.00028 -0.00020 -0.00027
Sm1 -0.00050 -0.00022 -0.00085
Sm2 -0.00067 -0.00037 0.00070
Sm3 -0.00092 -0.00078 0.00043
Sm4 0.00003 0.00014 -0.00016
Sm5 0.00205 0.00037 0.00088
Sm6 0.00617 0.00236 -0.00478
Sm7 -0.00060 -0.00129 -0.00003
Sm8 0.00092 -0.00096 0.00071

Eu22 moved by -0.01500 -0.00002 -0.00007
Eu1 0.00028 0.00101 0.00045
Eu2 0.00014 -0.00101 -0.00133
Eu3 0.00134 0.00085 0.00054
Eu4 0.00063 -0.00044 0.00086
Eu5 -0.00008 0.00025 -0.00093
Eu6 0.00150 -0.00061 0.00004
Eu7 -0.00086 -0.00118 0.00051
Eu8 0.00020 0.00094 -0.00032
Eu9 0.00042 -0.00007 -0.00130
Eu10 -0.00004 -0.00005 -0.00083
Eu11 -0.00004 0.00025 -0.00056
Eu12 0.00091 0.00041 0.00191
Eu13 0.00074 -0.00021 0.00024
Eu14 -0.00677 0.00332 0.00003
Eu15 -0.00469 -0.00234 0.00332
Eu16 -0.00182 -0.00052 -0.00012
Eu17 0.00034 0.00013 -0.00070
Eu18 0.00034 0.00001 -0.00049
Eu19 -0.00120 0.00139 -0.00037
Eu20 -0.00104 -0.00045 -0.00052
Eu21 0.00040 0.00043 -0.00286
Eu22 0.02759 0.00058 -0.00015
Eu23 0.00100 -0.00040 -0.00079
Eu24 0.00047 0.00118 -0.00068
Eu25 0.00051 0.00042 -0.00424
Eu26 -0.00824 0.00534 -0.00254
Eu27 0.00050 0.00006 0.00098
Eu28 0.00016 0.00040 0.00070
Eu29 -0.00054 -0.00116 -0.00093
Eu30 -0.00308 -0.00050 -0.00019
Yb1 0.00025 -0.00026 -0.00022
Yb2 -0.00050 -0.00206 -0.00007
Yb3 -0.00051 -0.00007 0.00113
Yb4 -0.00071 -0.00001 0.00038
Yb5 -0.00058 -0.00005 -0.00120
Yb6 -0.00074 0.00132 0.00069
Yb7 0.00000 -0.00023 -0.00055
Yb8 0.00015 0.00080 -0.00052
Yb9 0.00064 -0.00012 0.00024
Yb10 -0.00170 0.00013 0.00088
Yb11 -0.00009 0.00060 0.00041
Yb12 -0.00089 0.00056 -0.00018
Yb13 -0.00056 -0.00102 0.00077
Yb14 -0.00193 -0.00019 0.00060
Yb15 0.00117 -0.00052 0.00090
Yb16 0.00084 -0.00037 -0.00009
Sm1 -0.00005 0.00038 -0.00185
Sm2 -0.00093 -0.00101 0.00089
Sm3 -0.00090 -0.00069 0.00115
Sm4 -0.00057 0.00069 -0.00005
Sm5 0.00178 0.00035 -0.00024
Sm6 -0.00332 -0.00472 0.00563
Sm7 -0.00072 -0.00110 -0.00036
Sm8 0.00074 -0.00048 0.00198

Eu22 moved by 0.00424 0.01439 -0.00001
Eu1 0.00029 0.00190 0.00036
Eu2 0.00048 -0.00066 -0.00125
Eu3 0.00130 0.00064 0.00058
Eu4 0.00063 -0.00031 0.00095
Eu5 -0.00047 0.00035 -0.00079
Eu6 0.00148 -0.00106 0.00054
Eu7 -0.00054 0.00858 0.00194
Eu8 0.00120 0.00124 0.00029
Eu9 0.00021 0.00004 -0.00061
Eu10 0.00028 0.00002 -0.00091
Eu11 0.00055 0.00981 0.00162
Eu12 0.00099 -0.00037 0.00140
Eu13 0.00070 0.00073 -0.00013
Eu14 -0.00176 0.00082 0.00062
Eu15 0.00283 0.00096 -0.00335
Eu16 -0.00265 -0.00063 0.00002
Eu17 0.00043 -0.00009 -0.00068
Eu18 0.00054 0.00000 -0.00039
Eu19 -0.00143 0.00150 0.00000
Eu20 0.00177 0.00164 0.00054
Eu21 0.00111 0.00054 0.00044
Eu22 -0.00750 -0.02572 -0.00108
Eu23 0.00127 0.00052 -0.00077
Eu24 0.00009 0.00014 -0.00020
Eu25 0.00159 0.00015 0.00151
Eu26 -0.00166 0.00076 -0.00140
Eu27 0.00064 -0.00004 0.00070
Eu28 -0.00006 -0.00002 0.00084
Eu29 -0.00119 -0.00089 -0.00072
Eu30 -0.00227 0.00025 0.00022
Yb1 0.00000 -0.00051 -0.00026
Yb2 -0.00027 -0.00244 -0.00028
Yb3 -0.00062 -0.00020 0.00141
Yb4 0.00001 0.00083 0.00001
Yb5 -0.00062 -0.00019 -0.00113
Yb6 -0.00099 0.00008 0.00100
Yb7 -0.00010 0.00108 -0.00098
Yb8 0.00008 0.00065 -0.00045
Yb9 0.00067 0.00016 -0.00010
Yb10 -0.00100 0.00043 0.00103
Yb11 -0.00041 0.00070 -0.00013
Yb12 -0.00078 0.00116 -0.00059
Yb13 0.00002 -0.00034 0.00042
Yb14 -0.00206 0.00012 0.00045
Yb15 0.00108 -0.00020 0.00076
Yb16 0.00040 -0.00057 -0.00033
Sm1 -0.00059 0.00039 -0.00100
Sm2 -0.00037 -0.00084 0.00085
Sm3 -0.00126 -0.00056 0.00094
Sm4 -0.00038 0.00044 -0.00008
Sm5 0.00231 0.00037 0.00083
Sm6 0.00604 0.00064 -0.00386
Sm7 -0.00085 -0.00090 -0.00007
Sm8 0.00083 -0.00111 0.00135

Eu22 moved by -0.00424 -0.01439 0.00001
Eu1 0.00004 0.00122 0.00014
Eu2 0.00005 -0.00091 -0.00105
Eu3 0.00122 0.00097 0.00030
Eu4 0.00048 -0.00055 0.00046
Eu5 0.00004 -0.00025 -0.00078
Eu6 0.00115 -0.00048 0.00013
Eu7 -0.00095 -0.00833 -0.00046
Eu8 -0.00013 0.00037 -0.00043
Eu9 0.00037 0.00017 -0.00111
Eu10 -0.00011 -0.00024 -0.00053
Eu11 -0.00087 -0.00851 -0.00218
Eu12 0.00099 0.00101 0.00157
Eu13 0.00034 -0.00026 0.00001
Eu14 0.00090 -0.00064 0.00049
Eu15 -0.00357 -0.00182 0.00266
Eu16 -0.00155 -0.00115 0.00004
Eu17 0.00071 -0.00006 -0.00031
Eu18 0.00039 -0.00014 -0.00067
Eu19 -0.00157 0.00155 -0.00056
Eu20 -0.00064 -0.00074 -0.00026
Eu21 0.00068 0.00069 -0.00239
Eu22 0.00764 0.02726 -0.00051
Eu23 0.00042 -0.00071 -0.00052
Eu24 0.00091 0.00174 -0.00026
Eu25 0.00063 0.00050 -0.00291
Eu26 0.00151 -0.00076 -0.00022
Eu27 0.00117 -0.00060 0.00085
Eu28 0.00022 0.00043 0.00048
Eu29 -0.00050 -0.00117 -0.00078
Eu30 -0.00262 -0.00047 0.00023
Yb1 0.00041 -0.00024 0.00020
Yb2 -0.00026 -0.00162 -0.00030
Yb3 -0.00048 -0.00016 0.00135
Yb4 -0.00047 -0.00024 -0.00004
Yb5 -0.00062 0.00043 -0.00126
Yb6 -0.00038 0.00160 0.00051
Yb7 0.00076 -0.00185 0.00031
Yb8 0.00056 0.00057 -0.00031
Yb9 0.00027 -0.00010 0.00021
Yb10 -0.00099 -0.00051 0.00051
Yb11 -0.00052 0.00071 0.00011
Yb12 -0.00102 0.00030 0.00025
Yb13 -0.00113 -0.00069 0.00055
Yb14 -0.00203 -0.00018 0.00057
Yb15 0.00099 -0.00046 0.00091
Yb16 0.00072 0.00002 -0.00004
Sm1 0.00004 -0.00024 -0.00170
Sm2 -0.00121 -0.00056 0.00074
Sm3 -0.00057 -0.00091 0.00063
Sm4 -0.00012 0.00037 -0.00013
Sm5 0.00150 0.00036 -0.00019
Sm6 -0.00320 -0.00294 0.00469
Sm7 -0.00047 -0.00148 -0.00030
Sm8 0.00083 -0.00032 0.00133

Eu22 moved by 0.00122 0.00361 0.01451
Eu1 0.00052 0.00150 0.00025
Eu2 0.00052 -0.00095 -0.00122
Eu3 0.00125 0.00098 0.00058
Eu4 0.00033 -0.00049 0.00117
Eu5 -0.00037 0.00035 -0.00099
Eu6 0.00149 -0.00111 0.00050
Eu7 -0.00064 0.00408 0.00138
Eu8 0.00091 0.00107 0.00001
Eu9 0.00092 0.00036 -0.00088
Eu10 -0.00008 -0.00011 -0.00039
Eu11 0.00035 0.00558 0.00015
Eu12 0.00060 0.00034 0.00088
Eu13 0.00043 0.00043 -0.00004
Eu14 0.00008 -0.00004 0.00068
Eu15 -0.00318 -0.00178 0.00171
Eu16 -0.00191 -0.00073 -0.00046
Eu17 0.00076 -0.00043 -0.00061
Eu18 0.00060 -0.00005 -0.00045
Eu19 -0.00101 0.00186 -0.00028
Eu20 0.00147 0.00093 0.00048
Eu21 0.00280 0.00142 0.00600
Eu22 -0.00266 -0.00604 -0.02584
Eu23 0.00106 0.00033 -0.00062
Eu24 0.00050 0.00030 -0.00018
Eu25 0.00471 0.00127 0.00911
Eu26 0.00131 -0.00067 -0.00082
Eu27 0.00063 -0.00038 0.00067
Eu28 0.00015 0.00047 0.00068
Eu29 -0.00053 -0.00126 -0.00065
Eu30 -0.00293 0.00031 0.00058
Yb1 0.00022 -0.00056 0.00016
Yb2 -0.00050 -0.00242 -0.00066
Yb3 -0.00026 0.00007 0.00085
Yb4 -0.00016 0.00035 0.00064
Yb5 -0.00070 0.00011 -0.00131
Yb6 -0.00071 0.00080 0.00084
Yb7 0.00076 -0.00076 0.00049
Yb8 0.00056 0.00051 -0.00051
Yb9 0.00057 0.00004 0.00012
Yb10 -0.00141 0.00019 0.00187
Yb11 -0.00078 0.00084 -0.00036
Yb12 -0.00097 0.00048 0.00012
Yb13 -0.00080 -0.00062 0.00043
Yb14 -0.00213 0.00011 0.00057
Yb15 0.00083 -0.00029 0.00060
Yb16 0.00046 -0.00032 -0.00016
Sm1 0.00009 0.00052 -0.00141
Sm2 -0.00029 -0.00097 0.00076
Sm3 -0.00109 -0.00093 0.00108
Sm4 -0.00081 0.00084 -0.00022
Sm5 0.00226 0.00040 0.00040
Sm6 -0.00261 -0.00434 0.00266
Sm7 -0.00088 -0.00108 -0.00006
Sm8 0.00030 -0.00060 0.00177

Eu22 moved by -0.00122 -0.00361 -0.01451
Eu1 -0.00020 0.00160 0.00025
Eu2 -0.00001 -0.00058 -0.00106
Eu3 0.00124 0.00060 0.00030
Eu4 0.00079 -0.00038 0.00024
Eu5 -0.00006 -0.00025 -0.00056
Eu6 0.00109 -0.00037 0.00015
Eu7 -0.00081 -0.00402 0.00000
Eu8 0.00013 0.00053 -0.00019
Eu9 -0.00034 -0.00015 -0.00081
Eu10 0.00025 -0.00011 -0.00101
Eu11 -0.00067 -0.00410 -0.00065
Eu12 0.00136 0.00032 0.00200
Eu13 0.00060 0.00002 -0.00007
Eu14 -0.00095 0.00025 0.00043
Eu15 0.00240 0.00089 -0.00237
Eu16 -0.00216 -0.00102 0.00057
Eu17 0.00037 0.00031 -0.00038
Eu18 0.00034 -0.00011 -0.00062
Eu19 -0.00199 0.00119 -0.00027
Eu20 -0.00028 -0.00001 -0.00016
Eu21 -0.00110 -0.00019 -0.00813
Eu22 0.00277 0.00751 0.02415
Eu23 0.00062 -0.00054 -0.00066
Eu24 0.00048 0.00157 -0.00029
Eu25 -0.00241 -0.00060 -0.01027
Eu26 -0.00145 0.00066 -0.00080
Eu27 0.00119 -0.00027 0.00088
Eu28 0.00001 -0.00007 0.00064
Eu29 -0.00114 -0.00080 -0.00085
Eu30 -0.00186 -0.00057 -0.00016
Yb1 0.00018 -0.00017 -0.00021
Yb2 -0.00003 -0.00163 0.00010
Yb3 -0.00084 -0.00044 0.00189
Yb4 -0.00028 0.00020 -0.00065
Yb5 -0.00054 0.00015 -0.00107
Yb6 -0.00066 0.00085 0.00067
Yb7 -0.00012 0.00003 -0.00118
Yb8 0.00009 0.00070 -0.00024
Yb9 0.00037 0.00003 0.00000
Yb10 -0.00063 -0.00023 -0.00028
Yb11 -0.00013 0.00055 0.00034
Yb12 -0.00083 0.00096 -0.00044
Yb13 -0.00031 -0.00042 0.00054
Yb14 -0.00192 -0.00017 0.00047
Yb15 0.00124 -0.00039 0.00105
Yb16 0.00067 -0.00025 -0.00022
Sm1 -0.00063 -0.00037 -0.00126
Sm2 -0.00131 -0.00041 0.00083
Sm3 -0.00074 -0.00053 0.00048
Sm4 0.00029 -0.00005 0.00002
Sm5 0.00155 0.00032 0.00023
Sm6 0.00548 0.00203 -0.00190
Sm7 -0.00043 -0.00130 -0.00031
Sm8 0.00133 -0.00085 0.00089

Eu23 moved by 0.01500 0.00002 0.00007
Eu1 0.00076 0.00193 0.00013
Eu2 -0.00005 -0.00037 -0.00165
Eu3 0.00214 0.00117 0.00274
Eu4 0.00078 -0.00062 0.00109
Eu5 -0.00066 0.00015 -0.00068
Eu6 0.00148 -0.00111 0.00025
Eu7 -0.00030 -0.00042 0.00088
Eu8 0.00088 0.00059 0.00023
Eu9 0.00022 0.00015 -0.00099
Eu10 0.00009 0.00006 -0.00049
Eu11 0.00067 0.00118 -0.00021
Eu12 0.00103 0.00041 0.00154
Eu13 -0.00003 0.00045 -0.00037
Eu14 0.00003 -0.00032 0.00046
Eu15 -0.00113 -0.00048 -0.00052
Eu16 -0.00239 -0.00082 0.00028
Eu17 0.00208 0.00038 0.00031
Eu18 0.00087 -0.00057 -0.00064
Eu19 -0.00153 0.00147 -0.00033
Eu20 0.00074 0.00192 0.00054
Eu21 0.00062 0.00006 -0.00076
Eu22 -0.00008 0.00124 -0.00066
Eu23 -0.03212 0.00003 0.00020
Eu24 0.00862 -0.00303 0.00133
Eu25 0.00114 0.00036 -0.00085
Eu26 -0.00021 -0.00066 -0.00067
Eu27 0.00101 -0.00056 0.00094
Eu28 -0.00009 0.00045 0.00112
Eu29 -0.00120 -0.00062 -0.00049
Eu30 -0.00283 0.00041 -0.00017
Yb1 0.00028 -0.00044 -0.00029
Yb2 0.00465 0.00098 -0.00518
Yb3 -0.00067 -0.00018 0.00139
Yb4 -0.00028 0.00111 0.00019
Yb5 0.00522 0.00359 -0.00668
Yb6 0.00015 0.00130 0.00339
Yb7 0.00037 -0.00017 -0.00005
Yb8 0.00045 0.00059 -0.00065
Yb9 0.00103 0.00013 -0.00017
Yb10 -0.00113 0.00014 0.00069
Yb11 -0.00040 0.00117 0.00006
Yb12 -0.00100 0.00074 -0.00018
Yb13 0.00012 -0.00065 -0.00006
Yb14 -0.00211 -0.00002 0.00037
Yb15 0.00129 -0.00037 0.00092
Yb16 -0.00028 -0.00020 0.00023
Sm1 -0.00028 0.00002 -0.00186
Sm2 -0.00062 -0.00050 0.00059
Sm3 -0.00057 -0.00111 0.00103
Sm4 0.01006 -0.00558 0.00106
Sm5 0.00184 0.00009 0.00036
Sm6 0.00157 -0.00147 0.00041
Sm7 -0.00089 -0.00151 0.00028
Sm8 0.00074 -0.00052 0.00165

Eu23 moved by -0.01500 -0.00002 -0.00007
Eu1 -0.00044 0.00119 0.00040
Eu2 0.00059 -0.00120 -0.00064
Eu3 0.00037 0.00045 -0.00187
Eu4 0.00033 -0.00024 0.00035
Eu5 0.00019 -0.00004 -0.00089
Eu6 0.00115 -0.00039 0.00045
Eu7 -0.00123 0.00048 0.00046
Eu8 0.00019 0.00104 -0.00037
Eu9 0.00036 0.00008 -0.00074
Eu10 0.00008 -0.00028 -0.00089
Eu11 -0.00094 0.00032 -0.00028
Eu12 0.00093 0.00024 0.00139
Eu13 0.00105 -0.00002 0.00026
Eu14 -0.00085 0.00048 0.00066
Eu15 0.00034 -0.00036 -0.00014
Eu16 -0.00172 -0.00093 -0.00020
Eu17 -0.00096 -0.00056 -0.00134
Eu18 0.00009 0.00043 -0.00042
Eu19 -0.00148 0.00160 -0.00023
Eu20 0.00039 -0.00105 -0.00027
Eu21 0.00112 0.00116 -0.00120
Eu22 0.00018 0.00025 -0.00089
Eu23 0.03397 -0.00023 -0.00154
Eu24 -0.00750 0.00482 -0.00177
Eu25 0.00108 0.00029 -0.00052
Eu26 0.00005 0.00069 -0.00096
Eu27 0.00081 -0.00009 0.00061
Eu28 0.00024 -0.00005 0.00019
Eu29 -0.00048 -0.00145 -0.00099
Eu30 -0.00204 -0.00065 0.00059
Yb1 0.00013 -0.00030 0.00023
Yb2 -0.00514 -0.00501 0.00449
Yb3 -0.00043 -0.00017 0.00137
Yb4 -0.00013 -0.00053 -0.00019
Yb5 -0.00655 -0.00341 0.00440
Yb6 -0.00157 0.00037 -0.00186
Yb7 0.00027 -0.00054 -0.00066
Yb8 0.00021 0.00062 -0.00011
Yb9 -0.00008 -0.00007 0.00029
Yb10 -0.00089 -0.00023 0.00086
Yb11 -0.00052 0.00023 -0.00009
Yb12 -0.00078 0.00071 -0.00015
Yb13 -0.00123 -0.00036 0.00106
Yb14 -0.00197 -0.00004 0.00066
Yb15 0.00078 -0.00030 0.00073
Yb16 0.00146 -0.00037 -0.00061
Sm1 -0.00028 0.00015 -0.00086
Sm2 -0.00096 -0.00088 0.00099
Sm3 -0.00126 -0.00037 0.00058
Sm4 -0.01075 0.00655 -0.00129
Sm5 0.00200 0.00062 0.00029
Sm6 0.00137 -0.00084 0.00036
Sm7 -0.00043 -0.00090 -0.00066
Sm8 0.00093 -0.00093 0.00105

Eu23 moved by 0.00424 0.01439 -0.00001
Eu1 0.00030 0.00257 0.00020
Eu2 0.00063 -0.00068 -0.00122
Eu3 0.00164 0.00059 0.00168
Eu4 0.00029 -0.00049 0.00071
Eu5 -0.00035 -0.00032 -0.00055
Eu6 0.00114 -0.00149 -0.00003
Eu7 -0.00045 0.00143 0.00037
Eu8 0.00045 0.00089 -0.00015
Eu9 0.00036 -0.00003 -0.00094
Eu10 0.00017 0.00006 -0.00088
Eu11 0.00026 0.00157 0.00004
Eu12 0.00079 0.00015 0.00121
Eu13 0.00058 0.00029 -0.00001
Eu14 -0.00072 0.00019 0.00063
Eu15 -0.00025 -0.00117 -0.00029
Eu16 -0.00211 -0.00055 0.00013
Eu17 0.00180 0.00080 0.00012
Eu18 0.00039 -0.00009 -0.00040
Eu19 -0.00156 0.00202 -0.00016
Eu20 0.00179 0.01144 0.00318
Eu21 0.00058 -0.00086 -0.00093
Eu22 0.00029 0.00141 -0.00047
Eu23 -0.00829 -0.03204 0.00019
Eu24 -0.00144 0.00183 -0.00026
Eu25 0.00105 0.00013 -0.00069
Eu26 -0.00082 -0.00130 -0.00074
Eu27 0.00074 -0.00032 0.00071
Eu28 0.00031 0.00010 0.00075
Eu29 -0.00022 -0.00157 -0.00073
Eu30 -0.00210 0.00031 0.00016
Yb1 0.00006 -0.00044 -0.00012
Yb2 0.00387 0.00035 -0.00466
Yb3 -0.00054 -0.00031 0.00171
Yb4 0.00083 0.01040 0.00185
Yb5 0.00434 0.00280 -0.00561
Yb6 -0.00009 0.00148 0.00257
Yb7 0.00048 -0.00031 -0.00033
Yb8 0.00037 0.00041 -0.00031
Yb9 0.00095 0.00022 -0.00007
Yb10 -0.00099 0.00010 0.00041
Yb11 -0.00027 0.00146 0.00012
Yb12 -0.00082 0.00076 -0.00010
Yb13 -0.00056 0.00033 0.00081
Yb14 -0.00179 0.00032 0.00040
Yb15 0.00111 -0.00025 0.00077
Yb16 0.00039 -0.00023 -0.00008
Sm1 -0.00027 0.00044 -0.00122
Sm2 -0.00084 -0.00051 0.00096
Sm3 -0.00131 -0.00079 0.00068
Sm4 -0.00330 0.00181 -0.00094
Sm5 0.00180 0.00088 0.00031
Sm6 0.00139 -0.00185 0.00037
Sm7 -0.00083 -0.00123 -0.00003
Sm8 0.00075 -0.00075 0.00092

Eu23 moved by -0.00424 -0.01439 0.00001
Eu1 0.00003 0.00055 0.00033
Eu2 -0.00011 -0.00088 -0.00109
Eu3 0.00089 0.00100 -0.00079
Eu4 0.00082 -0.00037 0.00074
Eu5 -0.00011 0.00043 -0.00103
Eu6 0.00148 -0.00001 0.00071
Eu7 -0.00104 -0.00142 0.00106
Eu8 0.00061 0.00073 0.00000
Eu9 0.00022 0.00024 -0.00079
Eu10 0.00000 -0.00028 -0.00052
Eu11 -0.00054 -0.00008 -0.00052
Eu12 0.00118 0.00051 0.00173
Eu13 0.00044 0.00016 -0.00010
Eu14 -0.00011 -0.00003 0.00050
Eu15 -0.00055 0.00034 -0.00038
Eu16 -0.00202 -0.00121 -0.00006
Eu17 -0.00068 -0.00095 -0.00113
Eu18 0.00057 -0.00006 -0.00067
Eu19 -0.00144 0.00104 -0.00040
Eu20 -0.00062 -0.01031 -0.00280
Eu21 0.00118 0.00210 -0.00102
Eu22 -0.00019 0.00007 -0.00108
Eu23 0.01005 0.03203 -0.00149
Eu24 0.00240 0.00004 -0.00023
Eu25 0.00118 0.00052 -0.00067
Eu26 0.00066 0.00135 -0.00090
Eu27 0.00109 -0.00034 0.00084
Eu28 -0.00017 0.00030 0.00057
Eu29 -0.00145 -0.00051 -0.00075
Eu30 -0.00279 -0.00056 0.00027
Yb1 0.00035 -0.00031 0.00007
Yb2 -0.00435 -0.00442 0.00400
Yb3 -0.00055 -0.00004 0.00107
Yb4 -0.00128 -0.01014 -0.00194
Yb5 -0.00566 -0.00256 0.00326
Yb6 -0.00131 0.00018 -0.00108
Yb7 0.00017 -0.00040 -0.00039
Yb8 0.00030 0.00079 -0.00045
Yb9 -0.00001 -0.00016 0.00018
Yb10 -0.00102 -0.00019 0.00114
Yb11 -0.00066 -0.00006 -0.00015
Yb12 -0.00096 0.00068 -0.00024
Yb13 -0.00054 -0.00137 0.00015
Yb14 -0.00229 -0.00037 0.00063
Yb15 0.00096 -0.00042 0.00089
Yb16 0.00075 -0.00034 -0.00029
Sm1 -0.00031 -0.00029 -0.00150
Sm2 -0.00076 -0.00086 0.00063
Sm3 -0.00054 -0.00069 0.00091
Sm4 0.00277 -0.00100 0.00074
Sm5 0.00202 -0.00014 0.00029
Sm6 0.00156 -0.00044 0.00038
Sm7 -0.00050 -0.00118 -0.00036
Sm8 0.00091 -0.00070 0.00177

Eu23 moved by 0.00122 0.00361 0.01451
Eu1 0.00053 0.00137 0.00064
Eu2 0.00017 -0.00100 -0.00179
Eu3 0.00350 0.00191 0.00958
Eu4 0.00042 -0.00040 0.00051
Eu5 0.00014 -0.00013 -0.00070
Eu6 0.00089 -0.00108 -0.00052
Eu7 -0.00055 -0.00006 0.00192
Eu8 0.00067 0.00066 -0.00013
Eu9 0.00008 0.00018 -0.00088
Eu10 0.00011 -0.00021 -0.00058
Eu11 -0.00016 0.00095 0.00065
Eu12 0.00097 -0.00005 0.00162
Eu13 -0.00019 0.00037 -0.00054
Eu14 -0.00063 0.00027 0.00037
Eu15 -0.00020 -0.00078 -0.00025
Eu16 -0.00171 -0.00049 0.00002
Eu17 0.00152 0.00073 0.00064
Eu18 0.00018 -0.00015 -0.00060
Eu19 -0.00142 0.00186 -0.00009
Eu20 0.00102 0.00535 0.00124
Eu21 0.00128 -0.00002 -0.00137
Eu22 0.00025 0.00076 -0.00065
Eu23 -0.00080 -0.00759 -0.02976
Eu24 0.00170 0.00038 -0.00013
Eu25 0.00106 0.00020 -0.00071
Eu26 -0.00034 0.00004 -0.00066
Eu27 0.00099 -0.00004 0.00057
Eu28 0.00045 0.00034 0.00069
Eu29 -0.00039 -0.00095 -0.00076
Eu30 -0.00239 0.00015 0.00041
Yb1 -0.00008 -0.00035 -0.00001
Yb2 -0.00374 -0.00419 0.00304
Yb3 -0.00034 -0.00019 0.00105
Yb4 0.00017 0.00562 0.00118
Yb5 -0.00475 -0.00231 0.00255
Yb6 0.00190 0.00192 0.00904
Yb7 0.00060 -0.00020 -0.00019
Yb8 0.00002 0.00062 0.00004
Yb9 0.00042 0.00015 -0.00009
Yb10 -0.00105 -0.00016 0.00070
Yb11 -0.00048 0.00090 -0.00006
Yb12 -0.00099 0.00075 -0.00009
Yb13 -0.00100 -0.00006 0.00174
Yb14 -0.00208 -0.00001 0.00080
Yb15 0.00097 -0.00031 0.00087
Yb16 0.00097 -0.00040 -0.00020
Sm1 -0.00060 0.00025 -0.00092
Sm2 -0.00077 -0.00091 0.00101
Sm3 -0.00098 -0.00102 0.00038
Sm4 0.00104 -0.00065 -0.00008
Sm5 0.00202 0.00087 0.00080
Sm6 0.00129 -0.00138 -0.00035
Sm7 -0.00054 -0.00082 -0.00139
Sm8 0.00086 -0.00073 0.00150

Eu23 moved by -0.00122 -0.00361 -0.01451
Eu1 -0.00018 0.00173 -0.00014
Eu2 0.00036 -0.00057 -0.00050
Eu3 -0.00104 -0.00031 -0.00891
Eu4 0.00069 -0.00046 0.00094
Eu5 -0.00060 0.00023 -0.00088
Eu6 0.00175 -0.00044 0.00120
Eu7 -0.00097 0.00009 -0.00054
Eu8 0.00039 0.00097 -0.00002
Eu9 0.00050 0.00003 -0.00086
Eu10 0.00005 0.00000 -0.00084
Eu11 -0.00017 0.00054 -0.00118
Eu12 0.00101 0.00071 0.00133
Eu13 0.00121 0.00008 0.00042
Eu14 -0.00019 -0.00011 0.00078
Eu15 -0.00060 -0.00007 -0.00042
Eu16 -0.00245 -0.00129 0.00004
Eu17 -0.00036 -0.00088 -0.00161
Eu18 0.00077 0.00002 -0.00047
Eu19 -0.00159 0.00121 -0.00047
Eu20 0.00014 -0.00443 -0.00095
Eu21 0.00049 0.00125 -0.00059
Eu22 -0.00015 0.00075 -0.00092
Eu23 0.00255 0.00738 0.02844
Eu24 -0.00074 0.00151 -0.00033
Eu25 0.00117 0.00046 -0.00065
Eu26 0.00017 -0.00001 -0.00098
Eu27 0.00084 -0.00061 0.00098
Eu28 -0.00030 0.00006 0.00063
Eu29 -0.00129 -0.00112 -0.00072
Eu30 -0.00252 -0.00040 0.00001
Yb1 0.00049 -0.00040 -0.00005
Yb2 0.00322 0.00013 -0.00363
Yb3 -0.00075 -0.00016 0.00173
Yb4 -0.00061 -0.00509 -0.00117
Yb5 0.00346 0.00253 -0.00494
Yb6 -0.00320 -0.00022 -0.00725
Yb7 0.00004 -0.00051 -0.00053
Yb8 0.00063 0.00059 -0.00080
Yb9 0.00053 -0.00009 0.00021
Yb10 -0.00096 0.00008 0.00085
Yb11 -0.00044 0.00051 0.00004
Yb12 -0.00080 0.00071 -0.00026
Yb13 -0.00015 -0.00092 -0.00071
Yb14 -0.00201 -0.00004 0.00022
Yb15 0.00109 -0.00036 0.00079
Yb16 0.00017 -0.00018 -0.00017
Sm1 0.00007 -0.00009 -0.00180
Sm2 -0.00081 -0.00049 0.00059
Sm3 -0.00086 -0.00045 0.00122
Sm4 -0.00154 0.00146 -0.00013
Sm5 0.00183 -0.00014 -0.00016
Sm6 0.00166 -0.00092 0.00108
Sm7 -0.00078 -0.00158 0.00099
Sm8 0.00080 -0.00072 0.00118

Eu24 moved by 0.01500 0.00002 0.00007
Eu1 0.00039 0.00151 0.00300
Eu2 0.00019 -0.00076 -0.00089
Eu3 0.00084 0.00109 -0.00009
Eu4 0.00056 -0.00022 0.00053
Eu5 0.00465 0.00322 -0.00496
Eu6 0.00097 -0.00073 0.00030
Eu7 0.00396 0.00271 -0.00349
Eu8 0.00081 0.00091 -0.00012
Eu9 0.00027 -0.00002 -0.00078
Eu10 0.00014 0.00020 -0.00078
Eu11 -0.00021 0.00199 0.00010
Eu12 0.00065 0.00010 0.00177
Eu13 0.00160 0.00067 0.00287
Eu14 -0.00049 0.00046 0.00053
Eu15 -0.00042 0.00050 -0.00010
Eu16 -0.00188 -0.00115 -0.00038
Eu17 0.00013 0.00011 -0.00003
Eu18 0.00108 -0.00017 -0.00060
Eu19 -0.00148 0.00133 -0.00007
Eu20 0.00018 0.00054 0.00005
Eu21 0.00073 0.00084 -0.00107
Eu22 0.00005 0.00033 -0.00067
Eu23 0.00885 -0.00442 0.00100
Eu24 -0.02727 0.00000 -0.00070
Eu25 0.00101 0.00065 -0.00080
Eu26 -0.00008 0.00023 -0.00091
Eu27 0.00032 -0.00020 0.00035
Eu28 0.00022 0.00011 0.00031
Eu29 -0.00102 -0.00055 -0.00062
Eu30 -0.00216 -0.00050 0.00056
Yb1 0.00013 -0.00053 0.00012
Yb2 0.00031 -0.00199 -0.00017
Yb3 -0.00071 -0.00031 0.00141
Yb4 0.00121 0.00065 0.00021
Yb5 -0.00081 0.00009 -0.00089
Yb6 -0.00015 0.00102 0.00103
Yb7 0.00012 -0.00059 -0.00032
Yb8 0.00025 0.00079 -0.00001
Yb9 0.00891 -0.00416 0.00165
Yb10 -0.00108 -0.00019 0.00087
Yb11 -0.00034 0.00047 -0.00031
Yb12 -0.00096 0.00088 -0.00026
Yb13 -0.00031 -0.00059 0.00054
Yb14 -0.00202 0.00000 0.00051
Yb15 0.00101 -0.00042 0.00083
Yb16 0.00059 -0.00086 -0.00070
Sm1 -0.00009 0.00014 -0.00131
Sm2 -0.00071 -0.00063 0.00117
Sm3 -0.00132 -0.00076 0.00069
Sm4 -0.00041 0.00108 -0.00061
Sm5 0.00219 0.00015 0.00047
Sm6 0.00141 -0.00125 0.00024
Sm7 -0.00059 -0.00114 -0.00061
Sm8 0.00074 -0.00069 0.00121

Eu24 moved by -0.01500 -0.00002 -0.00007
Eu1 -0.00005 0.00164 -0.00247
Eu2 0.00033 -0.00081 -0.00141
Eu3 0.00170 0.00051 0.00097
Eu4 0.00055 -0.00064 0.00092
Eu5 -0.00506 -0.00309 0.00330
Eu6 0.00167 -0.00080 0.00037
Eu7 -0.00552 -0.00272 0.00496
Eu8 0.00024 0.00076 -0.00006
Eu9 0.00031 0.00024 -0.00095
Eu10 0.00004 -0.00042 -0.00064
Eu11 -0.00011 -0.00053 -0.00063
Eu12 0.00132 0.00055 0.00117
Eu13 -0.00059 -0.00026 -0.00300
Eu14 -0.00032 -0.00030 0.00062
Eu15 -0.00036 -0.00132 -0.00053
Eu16 -0.00226 -0.00061 0.00046
Eu17 0.00099 -0.00027 -0.00096
Eu18 -0.00015 0.00005 -0.00044
Eu19 -0.00152 0.00174 -0.00047
Eu20 0.00098 0.00037 0.00025
Eu21 0.00104 0.00038 -0.00089
Eu22 0.00005 0.00120 -0.00089
Eu23 -0.00726 0.00432 -0.00233
Eu24 0.02807 0.00185 0.00020
Eu25 0.00121 0.00000 -0.00056
Eu26 -0.00007 -0.00021 -0.00072
Eu27 0.00151 -0.00045 0.00120
Eu28 -0.00006 0.00029 0.00101
Eu29 -0.00065 -0.00152 -0.00086
Eu30 -0.00275 0.00025 -0.00014
Yb1 0.00028 -0.00022 -0.00016
Yb2 -0.00086 -0.00212 -0.00042
Yb3 -0.00037 -0.00004 0.00137
Yb4 -0.00172 -0.00014 -0.00025
Yb5 -0.00043 0.00016 -0.00152
Yb6 -0.00128 0.00067 0.00051
Yb7 0.00052 -0.00010 -0.00040
Yb8 0.00042 0.00042 -0.00074
Yb9 -0.00773 0.00409 -0.00149
Yb10 -0.00093 0.00011 0.00067
Yb11 -0.00058 0.00094 0.00028
Yb12 -0.00083 0.00057 -0.00008
Yb13 -0.00079 -0.00045 0.00043
Yb14 -0.00207 -0.00004 0.00052
Yb15 0.00107 -0.00025 0.00082
Yb16 0.00062 0.00032 0.00035
Sm1 -0.00047 0.00001 -0.00142
Sm2 -0.00089 -0.00076 0.00043
Sm3 -0.00052 -0.00073 0.00091
Sm4 -0.00013 -0.00025 0.00040
Sm5 0.00166 0.00057 0.00018
Sm6 0.00154 -0.00105 0.00053
Sm7 -0.00073 -0.00127 0.00022
Sm8 0.00092 -0.00075 0.00148

Eu24 moved by 0.00424 0.01439 -0.00001
Eu1 0.00010 0.00166 0.00173
Eu2 0.00013 -0.00055 -0.00097
Eu3 0.00152 0.00096 0.00014
Eu4 0.00083 -0.00022 0.00066
Eu5 0.00387 0.00213 -0.00421
Eu6 0.00135 -0.00116 0.00033
Eu7 0.00302 0.00219 -0.00253
Eu8 0.00055 0.00038 -0.00008
Eu9 0.00030 -0.00023 -0.00109
Eu10 0.00030 0.00022 -0.00061
Eu11 0.00115 0.01034 0.00226
Eu12 0.00051 0.00077 0.00196
Eu13 0.00157 0.00025 0.00166
Eu14 -0.00027 0.00089 0.00068
Eu15 0.00005 0.00877 0.00174
Eu16 -0.00263 -0.00187 0.00011
Eu17 0.00050 -0.00024 -0.00003
Eu18 0.00077 -0.00001 -0.00139
Eu19 -0.00169 0.00139 -0.00034
Eu20 0.00039 -0.00002 0.00001
Eu21 0.00150 0.00130 -0.00127
Eu22 -0.00018 -0.00010 -0.00115
Eu23 -0.00063 0.00068 -0.00091
Eu24 -0.00818 -0.02496 -0.00047
Eu25 0.00121 0.00074 -0.00069
Eu26 0.00007 0.00049 -0.00095
Eu27 0.00147 -0.00004 0.00090
Eu28 0.00006 -0.00009 0.00080
Eu29 -0.00057 -0.00144 -0.00076
Eu30 -0.00278 -0.00081 0.00037
Yb1 0.00006 -0.00028 0.00003
Yb2 0.00012 -0.00139 -0.00032
Yb3 -0.00071 -0.00030 0.00104
Yb4 0.00021 0.00122 0.00030
Yb5 -0.00064 -0.00011 -0.00108
Yb6 -0.00062 0.00136 0.00108
Yb7 0.00004 -0.00069 -0.00057
Yb8 0.00027 0.00074 -0.00020
Yb9 -0.00063 0.00081 0.00006
Yb10 -0.00128 -0.00001 0.00072
Yb11 -0.00054 0.00072 0.00004
Yb12 -0.00077 0.00076 -0.00002
Yb13 -0.00054 -0.00037 0.00033
Yb14 -0.00208 -0.00027 0.00050
Yb15 0.00092 -0.00020 0.00081
Yb16 0.00025 -0.00003 -0.00037
Sm1 0.00009 -0.00006 -0.00155
Sm2 -0.00087 -0.00036 0.00074
Sm3 -0.00084 -0.00043 0.00063
Sm4 0.00025 0.00035 -0.00029
Sm5 0.00141 0.00019 0.00046
Sm6 0.00128 -0.00084 0.00055
Sm7 -0.00073 -0.00160 -0.00039
Sm8 0.00110 -0.00075 0.00165

Eu24 moved by -0.00424 -0.01439 0.00001
Eu1 0.00026 0.00144 -0.00118
Eu2 0.00039 -0.00101 -0.00134
Eu3 0.00099 0.00065 0.00072
Eu4 0.00029 -0.00065 0.00077
Eu5 -0.00428 -0.00199 0.00259
Eu6 0.00127 -0.00035 0.00034
Eu7 -0.00454 -0.00221 0.00396
Eu8 0.00052 0.00126 -0.00006
Eu9 0.00027 0.00045 -0.00064
Eu10 -0.00013 -0.00043 -0.00080
Eu11 -0.00142 -0.00865 -0.00272
Eu12 0.00144 -0.00011 0.00097
Eu13 -0.00055 0.00017 -0.00179
Eu14 -0.00054 -0.00073 0.00046
Eu15 -0.00084 -0.00985 -0.00245
Eu16 -0.00147 0.00012 -0.00003
Eu17 0.00063 0.00007 -0.00095
Eu18 0.00016 -0.00012 0.00037
Eu19 -0.00132 0.00169 -0.00021
Eu20 0.00076 0.00091 0.00028
Eu21 0.00023 -0.00008 -0.00072
Eu22 0.00029 0.00162 -0.00038
Eu23 0.00237 -0.00085 -0.00037
Eu24 0.00912 0.02671 0.00002
Eu25 0.00102 -0.00010 -0.00066
Eu26 -0.00024 -0.00046 -0.00067
Eu27 0.00036 -0.00060 0.00064
Eu28 0.00012 0.00050 0.00051
Eu29 -0.00110 -0.00065 -0.00072
Eu30 -0.00210 0.00054 0.00005
Yb1 0.00035 -0.00046 -0.00006
Yb2 -0.00067 -0.00267 -0.00031
Yb3 -0.00039 -0.00006 0.00173
Yb4 -0.00069 -0.00066 -0.00033
Yb5 -0.00060 0.00036 -0.00131
Yb6 -0.00079 0.00032 0.00045
Yb7 0.00059 -0.00002 -0.00015
Yb8 0.00039 0.00046 -0.00056
Yb9 0.00154 -0.00074 0.00005
Yb10 -0.00072 -0.00008 0.00082
Yb11 -0.00037 0.00069 -0.00008
Yb12 -0.00101 0.00069 -0.00032
Yb13 -0.00056 -0.00066 0.00064
Yb14 -0.00199 0.00021 0.00052
Yb15 0.00116 -0.00047 0.00085
Yb16 0.00094 -0.00053 0.00001
Sm1 -0.00066 0.00022 -0.00117
Sm2 -0.00073 -0.00102 0.00086
Sm3 -0.00098 -0.00105 0.00096
Sm4 -0.00080 0.00050 0.00007
Sm5 0.00241 0.00053 0.00019
Sm6 0.00165 -0.00146 0.00022
Sm7 -0.00059 -0.00080 0.00002
Sm8 0.00056 -0.00070 0.00103

Eu24 moved by 0.00122 0.00361 0.01451
Eu1 0.00238 0.00249 0.00854
Eu2 0.00023 -0.00084 -0.00100
Eu3 0.00111 0.00087 0.00003
Eu4 0.00073 -0.00039 0.00075
Eu5 -0.00299 -0.00177 0.00186
Eu6 0.00178 -0.00082 0.00027
Eu7 -0.00428 -0.00162 0.00347
Eu8 0.00071 0.00051 0.00108
Eu9 0.00021 -0.00039 -0.00081
Eu10 0.00019 0.00008 -0.00020
Eu11 0.00043 0.00473 0.00028
Eu12 0.00097 0.00067 0.00068
Eu13 0.00391 0.00171 0.00907
Eu14 -0.00052 0.00029 0.00038
Eu15 0.00003 0.00374 -0.00005
Eu16 -0.00261 -0.00106 -0.00010
Eu17 0.00080 0.00011 -0.00038
Eu18 0.00038 -0.00043 -0.00020
Eu19 -0.00121 0.00128 -0.00024
Eu20 0.00030 0.00034 0.00015
Eu21 0.00095 0.00050 -0.00139
Eu22 0.00043 0.00044 -0.00081
Eu23 0.00209 -0.00042 -0.00062
Eu24 -0.00231 -0.00573 -0.02604
Eu25 0.00089 0.00018 -0.00058
Eu26 -0.00040 0.00016 -0.00081
Eu27 0.00066 -0.00035 0.00040
Eu28 -0.00039 0.00011 0.00086
Eu29 -0.00058 -0.00108 -0.00070
Eu30 -0.00215 -0.00024 0.00045
Yb1 0.00029 -0.00013 -0.00048
Yb2 -0.00026 -0.00151 0.00005
Yb3 -0.00054 -0.00043 0.00140
Yb4 0.00026 0.00096 0.00096
Yb5 -0.00028 -0.00003 -0.00119
Yb6 -0.00075 0.00094 0.00127
Yb7 0.00021 -0.00061 -0.00056
Yb8 0.00059 0.00085 -0.00028
Yb9 0.00145 -0.00026 0.00016
Yb10 -0.00087 0.00009 0.00047
Yb11 -0.00063 0.00078 -0.00006
Yb12 -0.00102 0.00080 0.00006
Yb13 -0.00064 -0.00031 0.00039
Yb14 -0.00227 -0.00012 0.00061
Yb15 0.00096 -0.00015 0.00081
Yb16 0.00032 -0.00040 0.00014
Sm1 -0.00019 -0.00004 -0.00150
Sm2 -0.00062 -0.00074 0.00074
Sm3 -0.00072 -0.00076 0.00070
Sm4 -0.00052 0.00048 -0.00033
Sm5 0.00207 0.00021 0.00057
Sm6 0.00131 -0.00071 0.00050
Sm7 -0.00083 -0.00155 -0.00003
Sm8 0.00093 -0.00048 0.00133

Eu24 moved by -0.00122 -0.00361 -0.01451
Eu1 -0.00209 0.00061 -0.00821
Eu2 0.00029 -0.00072 -0.00131
Eu3 0.00141 0.00074 0.00084
Eu4 0.00040 -0.00048 0.00071
Eu5 0.00251 0.00186 -0.00347
Eu6 0.00084 -0.00071 0.00042
Eu7 0.00275 0.00160 -0.00206
Eu8 0.00035 0.00113 -0.00125
Eu9 0.00037 0.00060 -0.00092
Eu10 -0.00001 -0.00029 -0.00118
Eu11 -0.00072 -0.00323 -0.00079
Eu12 0.00098 -0.00003 0.00225
Eu13 -0.00279 -0.00125 -0.00899
Eu14 -0.00029 -0.00013 0.00077
Eu15 -0.00083 -0.00457 -0.00060
Eu16 -0.00150 -0.00068 0.00020
Eu17 0.00034 -0.00029 -0.00061
Eu18 0.00058 0.00030 -0.00086
Eu19 -0.00179 0.00179 -0.00031
Eu20 0.00086 0.00058 0.00015
Eu21 0.00079 0.00073 -0.00059
Eu22 -0.00032 0.00109 -0.00072
Eu23 -0.00031 0.00021 -0.00070
Eu24 0.00325 0.00757 0.02550
Eu25 0.00133 0.00047 -0.00078
Eu26 0.00024 -0.00014 -0.00080
Eu27 0.00117 -0.00032 0.00114
Eu28 0.00055 0.00031 0.00045
Eu29 -0.00109 -0.00102 -0.00078
Eu30 -0.00275 -0.00002 -0.00003
Yb1 0.00011 -0.00062 0.00045
Yb2 -0.00029 -0.00257 -0.00066
Yb3 -0.00055 0.00007 0.00138
Yb4 -0.00069 -0.00040 -0.00097
Yb5 -0.00097 0.00028 -0.00121
Yb6 -0.00071 0.00078 0.00031
Yb7 0.00043 -0.00009 -0.00016
Yb8 0.00007 0.00036 -0.00048
Yb9 -0.00053 0.00033 -0.00005
Yb10 -0.00113 -0.00018 0.00108
Yb11 -0.00029 0.00063 0.00002
Yb12 -0.00077 0.00066 -0.00041
Yb13 -0.00045 -0.00072 0.00057
Yb14 -0.00181 0.00008 0.00042
Yb15 0.00112 -0.00052 0.00085
Yb16 0.00084 -0.00017 -0.00051
Sm1 -0.00037 0.00021 -0.00123
Sm2 -0.00098 -0.00063 0.00085
Sm3 -0.00111 -0.00074 0.00090
Sm4 -0.00006 0.00037 0.00010
Sm5 0.00176 0.00050 0.00009
Sm6 0.00162 -0.00161 0.00026
Sm7 -0.00049 -0.00086 -0.00035
Sm8 0.00073 -0.00097 0.00136

Eu25 moved by 0.01500 0.00002 0.00007
Eu1 0.00020 0.00197 0.00032
Eu2 -0.00022 -0.00069 -0.00195
Eu3 0.00119 0.00075 0.00067
Eu4 0.00143 -0.00016 0.00498
Eu5 -0.00031 0.00005 -0.00068
Eu6 0.00116 -0.00107 0.00047
Eu7 -0.00037 0.00000 0.00074
Eu8 0.00451 0.00351 -0.00400
Eu9 0.00097 -0.00022 -0.00053
Eu10 0.00022 0.00017 -0.00096
Eu11 -0.00025 0.00054 -0.00035
Eu12 0.00096 0.00077 0.00155
Eu13 0.00054 0.00016 0.00012
Eu14 0.00039 -0.00029 0.00038
Eu15 -0.00064 -0.00060 -0.00017
Eu16 -0.00218 -0.00129 -0.00050
Eu17 0.00052 -0.00011 -0.00047
Eu18 0.00038 0.00007 -0.00076
Eu19 -0.00159 0.00133 0.00027
Eu20 0.00068 0.00051 0.00076
Eu21 0.00099 0.00071 -0.00102
Eu22 0.00066 0.00110 0.00280
Eu23 0.00089 -0.00017 -0.00068
Eu24 0.00039 0.00107 -0.00047
Eu25 -0.02868 0.00001 -0.00070
Eu26 -0.00067 0.00027 -0.00145
Eu27 0.00128 0.00023 0.00056
Eu28 0.00009 0.00022 0.00088
Eu29 -0.00088 -0.00093 -0.00085
Eu30 -0.00275 0.00008 0.00012
Yb1 0.00103 -0.00075 0.00013
Yb2 -0.00042 -0.00209 -0.00001
Yb3 0.00604 0.00371 -0.00420
Yb4 -0.00023 0.00006 0.00013
Yb5 -0.00054 -0.00018 -0.00103
Yb6 -0.00066 0.00099 0.00084
Yb7 0.00054 0.00063 -0.00005
Yb8 -0.00004 0.00092 -0.00030
Yb9 0.00046 0.00010 -0.00004
Yb10 0.00738 -0.00455 0.00187
Yb11 -0.00036 0.00079 0.00003
Yb12 -0.00136 0.00036 -0.00020
Yb13 0.00006 -0.00068 0.00043
Yb14 -0.00084 -0.00007 0.00006
Yb15 0.00825 -0.00452 0.00203
Yb16 0.00049 -0.00040 -0.00015
Sm1 0.00002 0.00063 -0.00170
Sm2 -0.00021 -0.00131 0.00068
Sm3 -0.00123 -0.00053 0.00128
Sm4 -0.00030 0.00038 -0.00015
Sm5 0.00220 0.00033 -0.00030
Sm6 0.00268 -0.00060 -0.00008
Sm7 -0.00109 -0.00072 -0.00021
Sm8 -0.00080 -0.00051 0.00196

Eu25 moved by -0.01500 -0.00002 -0.00007
Eu1 0.00014 0.00113 0.00018
Eu2 0.00073 -0.00089 -0.00036
Eu3 0.00133 0.00086 0.00021
Eu4 -0.00034 -0.00072 -0.00355
Eu5 -0.00014 0.00005 -0.00090
Eu6 0.00148 -0.00046 0.00019
Eu7 -0.00113 -0.00001 0.00068
Eu8 -0.00341 -0.00184 0.00378
Eu9 -0.00034 0.00046 -0.00118
Eu10 -0.00005 -0.00037 -0.00048
Eu11 -0.00005 0.00098 -0.00016
Eu12 0.00102 -0.00012 0.00140
Eu13 0.00048 0.00027 -0.00023
Eu14 -0.00121 0.00046 0.00078
Eu15 -0.00016 -0.00026 -0.00049
Eu16 -0.00199 -0.00047 0.00054
Eu17 0.00062 -0.00004 -0.00052
Eu18 0.00056 -0.00021 -0.00030
Eu19 -0.00142 0.00174 -0.00082
Eu20 0.00048 0.00039 -0.00046
Eu21 0.00078 0.00052 -0.00093
Eu22 -0.00055 0.00042 -0.00436
Eu23 0.00082 -0.00002 -0.00060
Eu24 0.00059 0.00081 0.00001
Eu25 0.03096 0.00065 -0.00068
Eu26 0.00051 -0.00026 -0.00017
Eu27 0.00056 -0.00088 0.00099
Eu28 0.00006 0.00019 0.00044
Eu29 -0.00080 -0.00115 -0.00063
Eu30 -0.00215 -0.00034 0.00030
Yb1 -0.00064 0.00002 -0.00021
Yb2 -0.00013 -0.00199 -0.00058
Yb3 -0.00721 -0.00411 0.00707
Yb4 -0.00022 0.00051 -0.00013
Yb5 -0.00071 0.00043 -0.00137
Yb6 -0.00072 0.00068 0.00068
Yb7 0.00012 -0.00130 -0.00065
Yb8 0.00069 0.00030 -0.00045
Yb9 0.00049 -0.00003 0.00015
Yb10 -0.00959 0.00460 -0.00035
Yb11 -0.00057 0.00063 -0.00007
Yb12 -0.00043 0.00111 -0.00013
Yb13 -0.00115 -0.00034 0.00054
Yb14 -0.00328 0.00003 0.00098
Yb15 -0.00598 0.00374 -0.00035
Yb16 0.00064 -0.00018 -0.00021
Sm1 -0.00058 -0.00048 -0.00100
Sm2 -0.00138 -0.00007 0.00091
Sm3 -0.00060 -0.00094 0.00033
Sm4 -0.00022 0.00045 -0.00005
Sm5 0.00163 0.00039 0.00094
Sm6 0.00016 -0.00176 0.00084
Sm7 -0.00022 -0.00167 -0.00018
Sm8 0.00252 -0.00092 0.00073

Eu25 moved by 0.00424 0.01439 -0.00001
Eu1 0.00034 0.00200 0.00035
Eu2 0.00012 -0.00073 -0.00143
Eu3 0.00110 0.00092 0.00061
Eu4 0.00127 -0.00060 0.00326
Eu5 -0.00031 0.00000 -0.00071
Eu6 0.00080 -0.00066 0.00080
Eu7 -0.00112 0.00010 0.00079
Eu8 0.00436 0.00289 -0.00347
Eu9 0.00034 0.00020 -0.00071
Eu10 0.00050 0.00054 -0.00068
Eu11 -0.00041 -0.00007 -0.00070
Eu12 0.00135 0.00804 0.00261
Eu13 0.00028 -0.00056 -0.00006
Eu14 -0.00005 0.00084 0.00052
Eu15 -0.00056 -0.00055 -0.00009
Eu16 -0.00176 -0.00148 -0.00032
Eu17 0.00047 -0.00023 -0.00049
Eu18 0.00039 -0.00024 -0.00068
Eu19 -0.00156 0.00113 0.00011
Eu20 0.00076 0.00033 0.00063
Eu21 0.00112 0.00093 -0.00104
Eu22 0.00012 0.00069 0.00120
Eu23 0.00089 -0.00033 -0.00073
Eu24 0.00077 0.00130 -0.00057
Eu25 -0.00755 -0.02945 -0.00094
Eu26 0.00015 0.00012 -0.00081
Eu27 0.00159 -0.00010 0.00078
Eu28 0.00018 0.00025 0.00059
Eu29 -0.00095 -0.00087 -0.00064
Eu30 -0.00226 0.00005 0.00047
Yb1 0.00028 0.00131 -0.00091
Yb2 -0.00046 -0.00216 -0.00008
Yb3 0.00484 0.00308 -0.00323
Yb4 -0.00027 0.00006 -0.00025
Yb5 -0.00074 0.00025 -0.00119
Yb6 -0.00065 0.00145 0.00100
Yb7 0.00147 0.01173 0.00273
Yb8 0.00043 0.00000 -0.00029
Yb9 0.00035 0.00003 0.00004
Yb10 -0.00305 0.00101 0.00044
Yb11 -0.00025 0.00069 -0.00010
Yb12 -0.00158 -0.00036 -0.00013
Yb13 -0.00042 -0.00043 0.00074
Yb14 -0.00214 0.00098 0.00089
Yb15 -0.00033 0.00053 0.00048
Yb16 0.00036 0.00008 -0.00003
Sm1 0.00053 0.00051 -0.00165
Sm2 -0.00089 -0.00060 0.00080
Sm3 -0.00104 -0.00070 0.00105
Sm4 -0.00017 0.00044 0.00002
Sm5 0.00179 0.00024 -0.00003
Sm6 0.00180 0.00040 -0.00014
Sm7 -0.00054 -0.00211 -0.00015
Sm8 0.00028 -0.00093 0.00140

Eu25 moved by -0.00424 -0.01439 0.00001
Eu1 0.00000 0.00111 0.00016
Eu2 0.00041 -0.00086 -0.00089
Eu3 0.00142 0.00068 0.00028
Eu4 -0.00016 -0.00025 -0.00185
Eu5 -0.00014 0.00010 -0.00088
Eu6 0.00185 -0.00088 -0.00013
Eu7 -0.00039 -0.00011 0.00060
Eu8 -0.00326 -0.00122 0.00330
Eu9 0.00026 0.00000 -0.00103
Eu10 -0.00032 -0.00076 -0.00077
Eu11 0.00011 0.00160 0.00019
Eu12 0.00064 -0.00720 0.00042
Eu13 0.00076 0.00098 -0.00005
Eu14 -0.00078 -0.00064 0.00066
Eu15 -0.00026 -0.00030 -0.00056
Eu16 -0.00243 -0.00032 0.00035
Eu17 0.00067 0.00007 -0.00050
Eu18 0.00054 0.00011 -0.00038
Eu19 -0.00146 0.00195 -0.00066
Eu20 0.00039 0.00058 -0.00033
Eu21 0.00067 0.00030 -0.00091
Eu22 0.00000 0.00082 -0.00274
Eu23 0.00081 0.00014 -0.00056
Eu24 0.00022 0.00056 0.00008
Eu25 0.00982 0.03028 -0.00043
Eu26 -0.00031 -0.00012 -0.00082
Eu27 0.00023 -0.00054 0.00077
Eu28 -0.00003 0.00018 0.00075
Eu29 -0.00074 -0.00121 -0.00084
Eu30 -0.00265 -0.00029 -0.00006
Yb1 0.00013 -0.00212 0.00090
Yb2 -0.00008 -0.00193 -0.00051
Yb3 -0.00599 -0.00344 0.00607
Yb4 -0.00017 0.00051 0.00025
Yb5 -0.00052 0.00000 -0.00122
Yb6 -0.00074 0.00022 0.00052
Yb7 -0.00084 -0.01275 -0.00355
Yb8 0.00021 0.00122 -0.00046
Yb9 0.00060 0.00004 0.00007
Yb10 0.00109 -0.00111 0.00111
Yb11 -0.00068 0.00072 0.00006
Yb12 -0.00020 0.00186 -0.00022
Yb13 -0.00066 -0.00060 0.00022
Yb14 -0.00196 -0.00103 0.00012
Yb15 0.00239 -0.00117 0.00118
Yb16 0.00077 -0.00066 -0.00034
Sm1 -0.00109 -0.00035 -0.00104
Sm2 -0.00070 -0.00079 0.00078
Sm3 -0.00078 -0.00078 0.00057
Sm4 -0.00035 0.00039 -0.00023
Sm5 0.00202 0.00048 0.00067
Sm6 0.00109 -0.00274 0.00092
Sm7 -0.00079 -0.00027 -0.00024
Sm8 0.00140 -0.00051 0.00130

Eu25 moved by 0.00122 0.00361 0.01451
Eu1 0.00007 0.00149 0.00026
Eu2 -0.00029 -0.00069 -0.00168
Eu3 0.00137 0.00071 0.00044
Eu4 0.00379 0.00093 0.01156
Eu5 0.00020 -0.00051 -0.00042
Eu6 0.00139 -0.00067 0.00051
Eu7 -0.00061 -0.00014 0.00121
Eu8 -0.00231 -0.00110 0.00216
Eu9 0.00037 -0.00007 -0.00027
Eu10 0.00041 0.00015 -0.00100
Eu11 -0.00040 0.00005 -0.00086
Eu12 0.00123 0.00389 0.00229
Eu13 0.00064 -0.00004 -0.00020
Eu14 -0.00072 0.00076 0.00131
Eu15 -0.00021 -0.00060 -0.00035
Eu16 -0.00248 -0.00154 -0.00047
Eu17 0.00044 -0.00011 -0.00064
Eu18 0.00043 0.00019 -0.00065
Eu19 -0.00143 0.00144 -0.00035
Eu20 0.00084 0.00068 0.00027
Eu21 0.00065 0.00110 -0.00013
Eu22 0.00342 0.00195 0.00875
Eu23 0.00071 -0.00012 -0.00069
Eu24 0.00044 0.00105 -0.00021
Eu25 -0.00122 -0.00747 -0.03343
Eu26 -0.00030 0.00008 -0.00161
Eu27 0.00081 -0.00021 0.00068
Eu28 0.00012 -0.00008 0.00067
Eu29 -0.00090 -0.00104 -0.00073
Eu30 -0.00217 0.00000 0.00079
Yb1 0.00025 -0.00104 0.00127
Yb2 -0.00005 -0.00193 -0.00101
Yb3 -0.00469 -0.00251 0.00480
Yb4 -0.00020 0.00012 0.00006
Yb5 -0.00045 0.00004 -0.00110
Yb6 -0.00068 0.00096 0.00073
Yb7 0.00076 0.00580 0.00107
Yb8 0.00043 0.00024 -0.00040
Yb9 0.00051 0.00008 0.00000
Yb10 0.00008 -0.00059 0.00070
Yb11 -0.00021 0.00066 0.00011
Yb12 -0.00095 0.00051 -0.00019
Yb13 -0.00068 -0.00036 0.00057
Yb14 -0.00262 0.00047 0.00192
Yb15 0.00162 -0.00041 0.00109
Yb16 0.00061 0.00015 -0.00006
Sm1 -0.00035 0.00015 -0.00124
Sm2 -0.00138 -0.00050 0.00103
Sm3 -0.00057 -0.00048 0.00081
Sm4 -0.00006 0.00024 0.00011
Sm5 0.00155 0.00048 0.00060
Sm6 0.00186 -0.00006 0.00122
Sm7 -0.00049 -0.00137 -0.00023
Sm8 0.00149 -0.00081 0.00096

Eu25 moved by -0.00122 -0.00361 -0.01451
Eu1 0.00027 0.00159 0.00024
Eu2 0.00081 -0.00088 -0.00062
Eu3 0.00113 0.00090 0.00043
Eu4 -0.00261 -0.00179 -0.00990
Eu5 -0.00065 0.00060 -0.00115
Eu6 0.00124 -0.00083 0.00014
Eu7 -0.00089 0.00018 0.00022
Eu8 0.00340 0.00275 -0.00233
Eu9 0.00021 0.00026 -0.00147
Eu10 -0.00024 -0.00036 -0.00041
Eu11 0.00010 0.00146 0.00036
Eu12 0.00075 -0.00320 0.00062
Eu13 0.00036 0.00045 0.00009
Eu14 -0.00008 -0.00062 -0.00019
Eu15 -0.00058 -0.00025 -0.00032
Eu16 -0.00162 -0.00021 0.00056
Eu17 0.00070 -0.00003 -0.00035
Eu18 0.00051 -0.00033 -0.00042
Eu19 -0.00158 0.00163 -0.00019
Eu20 0.00032 0.00023 0.00004
Eu21 0.00112 0.00012 -0.00180
Eu22 -0.00342 -0.00050 -0.01052
Eu23 0.00100 -0.00008 -0.00058
Eu24 0.00054 0.00082 -0.00026
Eu25 0.00348 0.00814 0.03201
Eu26 0.00014 -0.00006 -0.00001
Eu27 0.00103 -0.00045 0.00087
Eu28 0.00003 0.00050 0.00065
Eu29 -0.00077 -0.00103 -0.00075
Eu30 -0.00271 -0.00025 -0.00038
Yb1 0.00016 0.00027 -0.00132
Yb2 -0.00049 -0.00215 0.00041
Yb3 0.00358 0.00214 -0.00204
Yb4 -0.00024 0.00045 -0.00007
Yb5 -0.00080 0.00021 -0.00132
Yb6 -0.00071 0.00071 0.00078
Yb7 -0.00011 -0.00655 -0.00178
Yb8 0.00023 0.00097 -0.00036
Yb9 0.00044 -0.00002 0.00011
Yb10 -0.00207 0.00049 0.00083
Yb11 -0.00070 0.00074 -0.00016
Yb12 -0.00084 0.00094 -0.00014
Yb13 -0.00041 -0.00067 0.00040
Yb14 -0.00153 -0.00047 -0.00083
Yb15 0.00042 -0.00024 0.00055
Yb16 0.00052 -0.00072 -0.00031
Sm1 -0.00021 0.00002 -0.00146
Sm2 -0.00022 -0.00087 0.00054
Sm3 -0.00127 -0.00099 0.00078
Sm4 -0.00049 0.00058 -0.00031
Sm5 0.00228 0.00023 0.00004
Sm6 0.00108 -0.00224 -0.00045
Sm7 -0.00083 -0.00102 -0.00015
Sm8 0.00018 -0.00065 0.00174

Eu26 moved by 0.01500 0.00002 0.00007
Eu1 0.00002 0.00142 0.00051
Eu2 0.00036 -0.00078 -0.00122
Eu3 0.00129 0.00097 0.00028
Eu4 0.00072 -0.00013 0.00089
Eu5 -0.00023 -0.00006 -0.00053
Eu6 0.00122 -0.00097 0.00081
Eu7 0.00186 0.00077 0.00125
Eu8 -0.00005 0.00080 0.00019
Eu9 0.00043 0.00005 -0.00122
Eu10 0.00008 0.00019 -0.00041
Eu11 -0.00052 0.00077 -0.00053
Eu12 0.00082 0.00054 0.00218
Eu13 0.00061 -0.00028 -0.00035
Eu14 -0.00019 0.00037 0.00048
Eu15 -0.00124 -0.00008 0.00007
Eu16 -0.00210 -0.00089 -0.00048
Eu17 0.00181 -0.00025 -0.00043
Eu18 -0.00007 0.00002 -0.00127
Eu19 0.00344 0.00421 -0.00416
Eu20 0.00083 0.00175 0.00018
Eu21 0.00110 0.00080 -0.00129
Eu22 0.00821 -0.00334 0.00099
Eu23 0.00072 -0.00084 -0.00071
Eu24 0.00049 0.00110 -0.00062
Eu25 0.00052 0.00073 -0.00096
Eu26 -0.03537 -0.00102 -0.00092
Eu27 0.00246 -0.00059 0.00020
Eu28 -0.00013 0.00006 0.00081
Eu29 0.00196 0.00048 0.00062
Eu30 -0.00200 -0.00038 0.00003
Yb1 0.00015 -0.00032 -0.00012
Yb2 -0.00035 -0.00216 -0.00021
Yb3 -0.00062 -0.00032 0.00134
Yb4 0.00503 0.00330 -0.00505
Yb5 -0.00034 0.00128 -0.00112
Yb6 -0.00065 0.00125 0.00079
Yb7 0.00040 -0.00051 -0.00025
Yb8 0.00038 0.00050 -0.00037
Yb9 0.00952 -0.00493 0.00179
Yb10 -0.00016 0.00001 0.00336
Yb11 0.00085 0.00085 0.00246
Yb12 -0.00084 0.00075 -0.00025
Yb13 -0.00076 -0.00070 0.00052
Yb14 -0.00205 -0.00008 0.00043
Yb15 0.00083 -0.00053 0.00085
Yb16 0.00022 0.00026 -0.00015
Sm1 -0.00022 0.00032 -0.00146
Sm2 -0.00086 -0.00069 0.00061
Sm3 -0.00062 -0.00051 0.00123
Sm4 -0.00028 0.00061 0.00001
Sm5 0.00169 -0.00007 -0.00006
Sm6 0.00202 -0.00107 0.00054
Sm7 -0.00097 -0.00182 -0.00059
Sm8 0.00060 -0.00088 0.00137

Eu26 moved by -0.01500 -0.00002 -0.00007
Eu1 0.00032 0.00168 0.00000
Eu2 0.00016 -0.00078 -0.00108
Eu3 0.00123 0.00064 0.00059
Eu4 0.00040 -0.00074 0.00056
Eu5 -0.00022 0.00015 -0.00105
Eu6 0.00141 -0.00055 -0.00013
Eu7 -0.00330 -0.00071 0.00018
Eu8 0.00113 0.00084 -0.00033
Eu9 0.00015 0.00017 -0.00051
Eu10 0.00009 -0.00041 -0.00100
Eu11 0.00022 0.00075 0.00003
Eu12 0.00116 0.00012 0.00078
Eu13 0.00041 0.00071 0.00022
Eu14 -0.00063 -0.00021 0.00067
Eu15 0.00042 -0.00077 -0.00072
Eu16 -0.00204 -0.00087 0.00053
Eu17 -0.00065 0.00005 -0.00055
Eu18 0.00101 -0.00017 0.00021
Eu19 -0.00647 -0.00119 0.00368
Eu20 0.00036 -0.00080 0.00014
Eu21 0.00065 0.00046 -0.00067
Eu22 -0.00796 0.00473 -0.00252
Eu23 0.00098 0.00063 -0.00058
Eu24 0.00050 0.00077 0.00014
Eu25 0.00169 -0.00007 -0.00041
Eu26 0.03537 0.00105 -0.00064
Eu27 -0.00060 -0.00007 0.00136
Eu28 0.00027 0.00036 0.00051
Eu29 -0.00374 -0.00264 -0.00216
Eu30 -0.00290 0.00013 0.00039
Yb1 0.00025 -0.00043 0.00008
Yb2 -0.00019 -0.00192 -0.00038
Yb3 -0.00047 -0.00004 0.00142
Yb4 -0.00540 -0.00269 0.00492
Yb5 -0.00093 -0.00105 -0.00130
Yb6 -0.00073 0.00043 0.00073
Yb7 0.00022 -0.00019 -0.00047
Yb8 0.00028 0.00070 -0.00038
Yb9 -0.00881 0.00515 -0.00174
Yb10 -0.00186 -0.00010 -0.00182
Yb11 -0.00177 0.00057 -0.00251
Yb12 -0.00095 0.00071 -0.00009
Yb13 -0.00034 -0.00032 0.00045
Yb14 -0.00205 0.00003 0.00060
Yb15 0.00125 -0.00014 0.00081
Yb16 0.00090 -0.00083 -0.00022
Sm1 -0.00033 -0.00016 -0.00125
Sm2 -0.00073 -0.00069 0.00097
Sm3 -0.00122 -0.00097 0.00037
Sm4 -0.00024 0.00023 -0.00021
Sm5 0.00214 0.00078 0.00070
Sm6 0.00092 -0.00121 0.00023
Sm7 -0.00037 -0.00060 0.00021
Sm8 0.00107 -0.00058 0.00132

Eu26 moved by 0.00424 0.01439 -0.00001
Eu1 -0.00003 0.00152 0.00019
Eu2 0.00015 -0.00076 -0.00131
Eu3 0.00151 0.00089 0.00014
Eu4 0.00090 -0.00034 0.00061
Eu5 -0.00028 -0.00004 -0.00064
Eu6 0.00110 -0.00083 0.00071
Eu7 0.00081 0.00147 0.00132
Eu8 0.00055 0.00040 0.00022
Eu9 0.00016 -0.00006 -0.00105
Eu10 0.00020 0.00001 -0.00064
Eu11 -0.00022 0.00007 -0.00001
Eu12 0.00098 0.00019 0.00153
Eu13 0.00028 0.00028 -0.00015
Eu14 -0.00003 0.00014 0.00050
Eu15 -0.00076 -0.00058 -0.00013
Eu16 -0.00207 -0.00109 -0.00018
Eu17 0.00089 0.00039 -0.00058
Eu18 0.00058 0.00000 -0.00065
Eu19 0.00247 0.00431 -0.00381
Eu20 0.00158 0.00883 0.00162
Eu21 0.00130 0.00136 -0.00091
Eu22 -0.00274 0.00186 -0.00108
Eu23 0.00018 -0.00145 -0.00030
Eu24 0.00071 0.00139 -0.00032
Eu25 0.00121 0.00048 -0.00072
Eu26 -0.01099 -0.02879 -0.00069
Eu27 0.00096 0.00014 0.00137
Eu28 -0.00006 -0.00006 0.00044
Eu29 0.00155 0.00085 0.00036
Eu30 -0.00245 0.00003 0.00007
Yb1 0.00015 -0.00035 -0.00004
Yb2 -0.00044 -0.00182 -0.00008
Yb3 -0.00057 -0.00037 0.00117
Yb4 0.00415 0.00289 -0.00413
Yb5 0.00058 0.01003 0.00047
Yb6 -0.00060 0.00160 0.00082
Yb7 0.00004 -0.00038 -0.00029
Yb8 0.00041 0.00080 -0.00024
Yb9 -0.00119 0.00102 -0.00021
Yb10 -0.00064 0.00045 0.00186
Yb11 0.00020 0.00137 0.00208
Yb12 -0.00094 0.00057 -0.00013
Yb13 -0.00083 -0.00126 0.00038
Yb14 -0.00197 0.00004 0.00064
Yb15 0.00089 -0.00031 0.00100
Yb16 0.00083 -0.00094 -0.00016
Sm1 0.00031 0.00028 -0.00189
Sm2 -0.00105 -0.00046 0.00089
Sm3 -0.00063 -0.00074 0.00087
Sm4 0.00002 0.00125 0.00010
Sm5 0.00145 -0.00075 -0.00038
Sm6 0.00196 -0.00043 0.00011
Sm7 -0.00095 -0.00229 -0.00046
Sm8 0.00043 -0.00094 0.00178

Eu26 moved by -0.00424 -0.01439 0.00001
Eu1 0.00038 0.00157 0.00032
Eu2 0.00038 -0.00080 -0.00099
Eu3 0.00100 0.00073 0.00072
Eu4 0.00023 -0.00052 0.00085
Eu5 -0.00017 0.00013 -0.00094
Eu6 0.00152 -0.00068 -0.00002
Eu7 -0.00230 -0.00142 0.00009
Eu8 0.00051 0.00124 -0.00037
Eu9 0.00041 0.00028 -0.00068
Eu10 -0.00003 -0.00021 -0.00076
Eu11 -0.00009 0.00143 -0.00050
Eu12 0.00098 0.00045 0.00140
Eu13 0.00073 0.00014 0.00003
Eu14 -0.00079 0.00002 0.00064
Eu15 -0.00005 -0.00027 -0.00054
Eu16 -0.00204 -0.00066 0.00025
Eu17 0.00025 -0.00054 -0.00044
Eu18 0.00036 -0.00014 -0.00042
Eu19 -0.00552 -0.00126 0.00330
Eu20 -0.00045 -0.00811 -0.00135
Eu21 0.00044 -0.00009 -0.00105
Eu22 0.00282 -0.00036 -0.00049
Eu23 0.00154 0.00122 -0.00098
Eu24 0.00027 0.00048 -0.00015
Eu25 0.00102 0.00017 -0.00064
Eu26 0.01090 0.02875 -0.00091
Eu27 0.00091 -0.00084 0.00015
Eu28 0.00021 0.00046 0.00087
Eu29 -0.00331 -0.00295 -0.00188
Eu30 -0.00244 -0.00028 0.00035
Yb1 0.00026 -0.00040 -0.00001
Yb2 -0.00009 -0.00226 -0.00051
Yb3 -0.00053 0.00002 0.00159
Yb4 -0.00454 -0.00232 0.00406
Yb5 -0.00181 -0.00947 -0.00281
Yb6 -0.00078 0.00007 0.00069
Yb7 0.00059 -0.00033 -0.00042
Yb8 0.00026 0.00040 -0.00052
Yb9 0.00216 -0.00097 0.00034
Yb10 -0.00138 -0.00052 -0.00033
Yb11 -0.00111 0.00005 -0.00211
Yb12 -0.00086 0.00089 -0.00021
Yb13 -0.00027 0.00022 0.00059
Yb14 -0.00211 -0.00009 0.00039
Yb15 0.00119 -0.00037 0.00066
Yb16 0.00029 0.00036 -0.00021
Sm1 -0.00087 -0.00011 -0.00080
Sm2 -0.00055 -0.00090 0.00070
Sm3 -0.00121 -0.00074 0.00073
Sm4 -0.00056 -0.00041 -0.00031
Sm5 0.00240 0.00146 0.00103
Sm6 0.00099 -0.00189 0.00070
Sm7 -0.00038 -0.00013 0.00007
Sm8 0.00123 -0.00051 0.00092

Eu26 moved by 0.00122 0.00361 0.01451
Eu1 0.00029 0.00135 -0.00007
Eu2 -0.00008 -0.00073 -0.00119
Eu3 0.00139 0.00064 0.00030
Eu4 0.00074 -0.00033 0.00079
Eu5 -0.00004 -0.00015 -0.00065
Eu6 0.00151 -0.00065 -0.00047
Eu7 0.00028 0.00084 0.00185
Eu8 0.00087 0.00104 -0.00019
Eu9 -0.00019 0.00005 -0.00072
Eu10 0.00006 -0.00028 -0.00049
Eu11 -0.00022 0.00049 -0.00015
Eu12 0.00140 0.00045 0.00133
Eu13 0.00003 0.00031 -0.00020
Eu14 -0.00050 -0.00005 0.00050
Eu15 0.00016 -0.00014 -0.00054
Eu16 -0.00209 -0.00087 0.00031
Eu17 0.00072 -0.00028 0.00081
Eu18 -0.00031 0.00010 -0.00099
Eu19 -0.00480 -0.00037 0.00243
Eu20 0.00101 0.00407 0.00082
Eu21 0.00113 0.00093 -0.00033
Eu22 0.00107 -0.00008 -0.00071
Eu23 0.00082 -0.00040 -0.00043
Eu24 0.00046 0.00091 -0.00024
Eu25 0.00051 0.00056 -0.00149
Eu26 -0.00320 -0.00714 -0.02822
Eu27 0.00041 0.00010 0.00249
Eu28 0.00025 -0.00011 0.00100
Eu29 0.00077 0.00007 0.00048
Eu30 -0.00255 -0.00009 -0.00004
Yb1 0.00016 -0.00028 -0.00001
Yb2 -0.00041 -0.00174 -0.00016
Yb3 -0.00045 -0.00048 0.00170
Yb4 -0.00417 -0.00171 0.00332
Yb5 -0.00018 0.00454 -0.00020
Yb6 -0.00058 0.00098 0.00054
Yb7 0.00051 -0.00039 -0.00029
Yb8 0.00040 0.00082 -0.00030
Yb9 0.00195 -0.00048 0.00046
Yb10 0.00184 0.00106 0.00968
Yb11 0.00186 0.00167 0.00819
Yb12 -0.00098 0.00058 -0.00010
Yb13 -0.00067 -0.00067 0.00037
Yb14 -0.00224 0.00024 0.00075
Yb15 0.00126 -0.00031 0.00073
Yb16 0.00065 -0.00046 -0.00030
Sm1 -0.00045 0.00003 -0.00144
Sm2 -0.00096 -0.00036 0.00095
Sm3 -0.00016 -0.00076 0.00081
Sm4 -0.00007 0.00072 -0.00001
Sm5 0.00145 -0.00033 -0.00072
Sm6 0.00123 -0.00041 0.00076
Sm7 -0.00097 -0.00204 -0.00105
Sm8 0.00105 -0.00051 0.00038

Eu26 moved by -0.00122 -0.00361 -0.01451
Eu1 0.00006 0.00175 0.00059
Eu2 0.00061 -0.00084 -0.00110
Eu3 0.00113 0.00097 0.00057
Eu4 0.00037 -0.00053 0.00067
Eu5 -0.00041 0.00024 -0.00093
Eu6 0.00111 -0.00087 0.00116
Eu7 -0.00182 -0.00084 -0.00046
Eu8 0.00019 0.00060 0.00004
Eu9 0.00076 0.00017 -0.00102
Eu10 0.00012 0.00006 -0.00093
Eu11 -0.00008 0.00103 -0.00036
Eu12 0.00058 0.00020 0.00162
Eu13 0.00099 0.00012 0.00009
Eu14 -0.00032 0.00021 0.00064
Eu15 -0.00097 -0.00070 -0.00013
Eu16 -0.00206 -0.00088 -0.00027
Eu17 0.00042 0.00010 -0.00181
Eu18 0.00125 -0.00023 -0.00005
Eu19 0.00180 0.00343 -0.00300
Eu20 0.00013 -0.00317 -0.00051
Eu21 0.00065 0.00030 -0.00165
Eu22 -0.00102 0.00161 -0.00084
Eu23 0.00088 0.00020 -0.00086
Eu24 0.00053 0.00093 -0.00025
Eu25 0.00171 0.00009 0.00013
Eu26 0.00305 0.00714 0.02663
Eu27 0.00140 -0.00074 -0.00091
Eu28 -0.00009 0.00054 0.00031
Eu29 -0.00248 -0.00216 -0.00196
Eu30 -0.00235 -0.00016 0.00046
Yb1 0.00025 -0.00047 -0.00004
Yb2 -0.00013 -0.00234 -0.00043
Yb3 -0.00064 0.00013 0.00107
Yb4 0.00377 0.00229 -0.00336
Yb5 -0.00107 -0.00426 -0.00219
Yb6 -0.00080 0.00069 0.00096
Yb7 0.00012 -0.00032 -0.00043
Yb8 0.00025 0.00040 -0.00046
Yb9 -0.00098 0.00053 -0.00034
Yb10 -0.00376 -0.00111 -0.00786
Yb11 -0.00287 -0.00029 -0.00849
Yb12 -0.00082 0.00088 -0.00024
Yb13 -0.00042 -0.00036 0.00059
Yb14 -0.00185 -0.00029 0.00026
Yb15 0.00082 -0.00036 0.00094
Yb16 0.00047 -0.00012 -0.00007
Sm1 -0.00010 0.00012 -0.00127
Sm2 -0.00063 -0.00099 0.00066
Sm3 -0.00167 -0.00072 0.00079
Sm4 -0.00045 0.00012 -0.00019
Sm5 0.00240 0.00104 0.00138
Sm6 0.00170 -0.00188 0.00001
Sm7 -0.00036 -0.00036 0.00065
Sm8 0.00062 -0.00094 0.00229

Eu27 moved by 0.01500 0.00002 0.00007
Eu1 0.00022 0.00161 0.00035
Eu2 -0.00013 -0.00062 -0.00103
Eu3 0.00151 0.00068 0.00011
Eu4 0.00069 -0.00034 0.00097
Eu5 -0.00031 0.00003 -0.00095
Eu6 0.00167 -0.00051 0.00079
Eu7 -0.00192 0.00002 0.00114
Eu8 0.00132 0.00055 0.00043
Eu9 0.00417 0.00308 -0.00518
Eu10 0.00120 -0.00104 -0.00177
Eu11 -0.00017 0.00061 -0.00005
Eu12 0.00146 0.00069 0.00185
Eu13 0.00663 -0.00330 0.00170
Eu14 -0.00031 0.00025 0.00074
Eu15 -0.00063 -0.00030 0.00008
Eu16 -0.00208 -0.00087 -0.00037
Eu17 0.00050 -0.00028 -0.00029
Eu18 0.00022 -0.00014 -0.00088
Eu19 -0.00116 0.00221 -0.00015
Eu20 0.00057 0.00023 0.00037
Eu21 0.00107 0.00090 -0.00096
Eu22 0.00044 0.00037 -0.00101
Eu23 0.00097 -0.00032 -0.00052
Eu24 -0.00011 0.00168 -0.00065
Eu25 0.00147 0.00092 -0.00097
Eu26 0.00145 -0.00039 -0.00134
Eu27 -0.03156 -0.00045 0.00194
Eu28 -0.00003 0.00016 0.00039
Eu29 -0.00103 -0.00119 -0.00090
Eu30 -0.00261 -0.00008 0.00009
Yb1 0.00022 -0.00050 0.00008
Yb2 -0.00032 -0.00210 -0.00041
Yb3 -0.00055 -0.00033 0.00175
Yb4 -0.00015 0.00027 -0.00042
Yb5 0.00471 0.00339 -0.00623
Yb6 -0.00029 0.00150 0.00047
Yb7 0.00018 -0.00010 -0.00054
Yb8 0.00060 0.00166 -0.00040
Yb9 0.00149 0.00050 0.00287
Yb10 0.00820 -0.00513 0.00275
Yb11 -0.00056 0.00068 -0.00036
Yb12 -0.00064 0.00047 -0.00023
Yb13 -0.00064 -0.00090 0.00054
Yb14 -0.00255 -0.00008 0.00006
Yb15 0.00106 -0.00056 0.00089
Yb16 0.00107 -0.00017 -0.00009
Sm1 0.00004 0.00037 -0.00133
Sm2 -0.00070 -0.00065 0.00382
Sm3 -0.00078 -0.00101 0.00085
Sm4 -0.00038 0.00065 -0.00003
Sm5 0.00194 -0.00018 0.00034
Sm6 0.00102 -0.00087 0.00031
Sm7 0.00157 -0.00052 0.00018
Sm8 0.00199 -0.00062 0.00130

Eu27 moved by -0.01500 -0.00002 -0.00007
Eu1 0.00012 0.00151 0.00016
Eu2 0.00064 -0.00094 -0.00127
Eu3 0.00101 0.00093 0.00076
Eu4 0.00044 -0.00053 0.00049
Eu5 -0.00015 0.00007 -0.00064
Eu6 0.00098 -0.00102 -0.00013
Eu7 0.00037 -0.00001 0.00026
Eu8 -0.00031 0.00104 -0.00059
Eu9 -0.00363 -0.00291 0.00350
Eu10 -0.00096 0.00083 0.00033
Eu11 -0.00014 0.00088 -0.00046
Eu12 0.00052 -0.00004 0.00112
Eu13 -0.00575 0.00383 -0.00186
Eu14 -0.00050 -0.00009 0.00042
Eu15 -0.00017 -0.00054 -0.00074
Eu16 -0.00210 -0.00090 0.00045
Eu17 0.00064 0.00011 -0.00071
Eu18 0.00072 0.00002 -0.00020
Eu19 -0.00184 0.00092 -0.00038
Eu20 0.00059 0.00068 -0.00007
Eu21 0.00071 0.00034 -0.00099
Eu22 -0.00035 0.00115 -0.00054
Eu23 0.00077 0.00011 -0.00077
Eu24 0.00109 0.00018 0.00018
Eu25 0.00076 -0.00027 -0.00038
Eu26 -0.00162 0.00044 -0.00029
Eu27 0.03347 -0.00013 -0.00036
Eu28 0.00017 0.00025 0.00094
Eu29 -0.00065 -0.00090 -0.00058
Eu30 -0.00232 -0.00017 0.00033
Yb1 0.00018 -0.00025 -0.00012
Yb2 -0.00023 -0.00199 -0.00018
Yb3 -0.00055 -0.00001 0.00102
Yb4 -0.00028 0.00029 0.00041
Yb5 -0.00591 -0.00307 0.00371
Yb6 -0.00108 0.00018 0.00105
Yb7 0.00045 -0.00063 -0.00019
Yb8 0.00003 -0.00049 -0.00039
Yb9 -0.00053 -0.00043 -0.00275
Yb10 -0.01003 0.00490 -0.00113
Yb11 -0.00037 0.00073 0.00032
Yb12 -0.00117 0.00098 -0.00011
Yb13 -0.00046 -0.00014 0.00042
Yb14 -0.00155 0.00003 0.00097
Yb15 0.00103 -0.00010 0.00078
Yb16 0.00006 -0.00041 -0.00027
Sm1 -0.00057 -0.00019 -0.00138
Sm2 -0.00091 -0.00079 -0.00224
Sm3 -0.00104 -0.00049 0.00075
Sm4 -0.00016 0.00018 -0.00019
Sm5 0.00190 0.00089 0.00030
Sm6 0.00192 -0.00142 0.00043
Sm7 -0.00286 -0.00186 -0.00052
Sm8 -0.00033 -0.00082 0.00141

Eu27 moved by 0.00424 0.01439 -0.00001
Eu1 0.00031 0.00180 0.00024
Eu2 0.00041 -0.00069 -0.00139
Eu3 0.00126 0.00078 0.00055
Eu4 0.00053 -0.00016 0.00083
Eu5 -0.00033 0.00003 -0.00097
Eu6 0.00148 -0.00097 0.00046
Eu7 -0.00082 -0.00040 0.00081
Eu8 0.00066 0.00093 -0.00004
Eu9 0.00418 0.00303 -0.00448
Eu10 -0.00008 0.00098 -0.00049
Eu11 -0.00036 0.00067 -0.00024
Eu12 0.00124 0.00016 0.00238
Eu13 -0.00092 0.00103 -0.00032
Eu14 -0.00012 0.00064 0.00073
Eu15 -0.00049 -0.00066 -0.00009
Eu16 -0.00241 -0.00126 -0.00033
Eu17 0.00043 -0.00014 -0.00021
Eu18 0.00034 -0.00003 -0.00068
Eu19 -0.00024 0.00960 0.00150
Eu20 0.00038 0.00078 0.00039
Eu21 0.00104 0.00075 -0.00118
Eu22 -0.00021 0.00103 -0.00095
Eu23 0.00066 -0.00009 -0.00032
Eu24 0.00044 0.00139 -0.00043
Eu25 0.00174 0.00056 -0.00071
Eu26 0.00010 0.00048 -0.00066
Eu27 -0.00835 -0.03011 0.00114
Eu28 -0.00018 -0.00076 0.00011
Eu29 -0.00094 -0.00138 -0.00130
Eu30 -0.00256 -0.00017 0.00022
Yb1 0.00000 0.00005 0.00018
Yb2 -0.00021 -0.00226 -0.00033
Yb3 -0.00079 -0.00006 0.00138
Yb4 -0.00030 0.00015 0.00005
Yb5 0.00395 0.00305 -0.00566
Yb6 -0.00007 0.00115 0.00070
Yb7 0.00038 -0.00087 -0.00052
Yb8 0.00117 0.01180 0.00142
Yb9 0.00121 0.00076 0.00176
Yb10 -0.00382 0.00117 0.00033
Yb11 -0.00051 0.00080 0.00002
Yb12 -0.00080 0.00074 -0.00009
Yb13 -0.00097 -0.00144 0.00056
Yb14 -0.00211 -0.00021 0.00047
Yb15 0.00097 -0.00103 0.00076
Yb16 0.00122 -0.00033 0.00039
Sm1 0.00026 0.00123 -0.00111
Sm2 -0.00061 -0.00097 0.00253
Sm3 -0.00086 -0.00070 0.00087
Sm4 0.00007 0.00070 -0.00054
Sm5 0.00177 0.00049 0.00013
Sm6 0.00134 -0.00189 0.00032
Sm7 0.00067 0.00093 0.00010
Sm8 0.00086 -0.00107 0.00177

Eu27 moved by -0.00424 -0.01439 0.00001
Eu1 0.00003 0.00128 0.00026
Eu2 0.00009 -0.00088 -0.00090
Eu3 0.00124 0.00082 0.00030
Eu4 0.00059 -0.00070 0.00061
Eu5 -0.00011 0.00006 -0.00060
Eu6 0.00113 -0.00050 0.00021
Eu7 -0.00066 0.00044 0.00060
Eu8 0.00037 0.00071 -0.00011
Eu9 -0.00367 -0.00283 0.00280
Eu10 0.00026 -0.00123 -0.00093
Eu11 0.00005 0.00081 -0.00025
Eu12 0.00073 0.00049 0.00049
Eu13 0.00194 -0.00061 0.00021
Eu14 -0.00071 -0.00048 0.00041
Eu15 -0.00029 -0.00018 -0.00060
Eu16 -0.00164 -0.00047 0.00045
Eu17 0.00071 -0.00002 -0.00079
Eu18 0.00060 -0.00013 -0.00038
Eu19 -0.00278 -0.00675 -0.00208
Eu20 0.00078 0.00013 -0.00010
Eu21 0.00070 0.00047 -0.00076
Eu22 0.00031 0.00047 -0.00059
Eu23 0.00106 -0.00011 -0.00096
Eu24 0.00054 0.00047 -0.00002
Eu25 0.00047 0.00011 -0.00066
Eu26 -0.00026 -0.00042 -0.00095
Eu27 0.01023 0.02944 0.00046
Eu28 0.00032 0.00115 0.00121
Eu29 -0.00073 -0.00069 -0.00016
Eu30 -0.00230 -0.00007 0.00020
Yb1 0.00040 -0.00078 -0.00022
Yb2 -0.00034 -0.00181 -0.00026
Yb3 -0.00031 -0.00030 0.00139
Yb4 -0.00015 0.00041 -0.00006
Yb5 -0.00513 -0.00274 0.00317
Yb6 -0.00132 0.00052 0.00082
Yb7 0.00027 0.00015 -0.00019
Yb8 -0.00050 -0.01028 -0.00215
Yb9 -0.00024 -0.00069 -0.00163
Yb10 0.00177 -0.00123 0.00121
Yb11 -0.00041 0.00060 -0.00006
Yb12 -0.00100 0.00070 -0.00024
Yb13 -0.00014 0.00040 0.00042
Yb14 -0.00197 0.00015 0.00056
Yb15 0.00112 0.00036 0.00089
Yb16 -0.00009 -0.00020 -0.00080
Sm1 -0.00083 -0.00104 -0.00160
Sm2 -0.00100 -0.00039 -0.00098
Sm3 -0.00097 -0.00078 0.00070
Sm4 -0.00062 0.00012 0.00034
Sm5 0.00205 0.00021 0.00052
Sm6 0.00160 -0.00041 0.00043
Sm7 -0.00199 -0.00335 -0.00047
Sm8 0.00082 -0.00040 0.00096

Eu27 moved by 0.00122 0.00361 0.01451
Eu1 0.00049 0.00138 0.00016
Eu2 0.00013 -0.00080 -0.00109
Eu3 0.00108 0.00081 0.00048
Eu4 0.00076 -0.00015 0.00062
Eu5 -0.00011 -0.00038 -0.00060
Eu6 0.00199 -0.00051 0.00038
Eu7 -0.00025 0.00004 0.00053
Eu8 0.00057 0.00045 0.00040
Eu9 -0.00299 -0.00179 0.00205
Eu10 -0.00135 0.00136 0.00065
Eu11 -0.00001 0.00055 -0.00010
Eu12 0.00170 0.00082 0.00131
Eu13 0.00128 -0.00007 0.00021
Eu14 -0.00020 0.00008 0.00066
Eu15 -0.00018 -0.00040 -0.00028
Eu16 -0.00251 -0.00116 0.00021
Eu17 0.00083 -0.00004 -0.00164
Eu18 0.00020 0.00021 -0.00046
Eu19 -0.00118 0.00487 0.00072
Eu20 0.00057 0.00067 0.00011
Eu21 0.00098 0.00056 -0.00095
Eu22 -0.00022 0.00080 -0.00091
Eu23 0.00098 -0.00022 -0.00075
Eu24 0.00005 0.00132 -0.00068
Eu25 0.00107 0.00046 -0.00078
Eu26 -0.00056 0.00089 0.00076
Eu27 -0.00047 -0.00780 -0.02909
Eu28 -0.00048 -0.00022 -0.00043
Eu29 -0.00107 -0.00147 -0.00122
Eu30 -0.00270 -0.00008 0.00023
Yb1 0.00028 -0.00004 0.00016
Yb2 -0.00037 -0.00203 -0.00040
Yb3 -0.00038 -0.00025 0.00153
Yb4 -0.00060 0.00027 0.00039
Yb5 -0.00423 -0.00224 0.00223
Yb6 -0.00082 0.00100 0.00087
Yb7 0.00047 -0.00063 -0.00057
Yb8 0.00070 0.00542 0.00053
Yb9 0.00311 0.00118 0.00898
Yb10 0.00003 -0.00089 0.00092
Yb11 -0.00059 0.00080 0.00014
Yb12 -0.00092 0.00065 -0.00022
Yb13 -0.00072 -0.00043 0.00045
Yb14 -0.00240 0.00000 0.00013
Yb15 0.00109 -0.00044 0.00068
Yb16 0.00047 0.00039 0.00036
Sm1 -0.00007 0.00044 -0.00151
Sm2 0.00291 -0.00069 0.01122
Sm3 -0.00076 -0.00075 0.00017
Sm4 -0.00053 0.00009 0.00009
Sm5 0.00221 0.00020 0.00069
Sm6 0.00161 -0.00134 0.00053
Sm7 0.00023 -0.00039 0.00071
Sm8 0.00091 -0.00058 0.00154

Eu27 moved by -0.00122 -0.00361 -0.01451
Eu1 -0.00016 0.00171 0.00036
Eu2 0.00039 -0.00074 -0.00120
Eu3 0.00141 0.00080 0.00039
Eu4 0.00038 -0.00070 0.00082
Eu5 -0.00032 0.00050 -0.00097
Eu6 0.00063 -0.00101 0.00027
Eu7 -0.00125 0.00000 0.00086
Eu8 0.00048 0.00120 -0.00053
Eu9 0.00357 0.00201 -0.00376
Eu10 0.00149 -0.00156 -0.00208
Eu11 -0.00031 0.00093 -0.00038
Eu12 0.00028 -0.00017 0.00161
Eu13 -0.00023 0.00049 -0.00034
Eu14 -0.00062 0.00008 0.00046
Eu15 -0.00062 -0.00050 -0.00039
Eu16 -0.00163 -0.00060 -0.00013
Eu17 0.00031 -0.00011 0.00068
Eu18 0.00074 -0.00036 -0.00062
Eu19 -0.00182 -0.00183 -0.00127
Eu20 0.00058 0.00024 0.00019
Eu21 0.00079 0.00070 -0.00101
Eu22 0.00032 0.00069 -0.00066
Eu23 0.00074 0.00001 -0.00053
Eu24 0.00093 0.00056 0.00022
Eu25 0.00117 0.00020 -0.00057
Eu26 0.00045 -0.00088 -0.00241
Eu27 0.00235 0.00724 0.03085
Eu28 0.00063 0.00059 0.00172
Eu29 -0.00060 -0.00058 -0.00026
Eu30 -0.00214 -0.00016 0.00019
Yb1 0.00012 -0.00069 -0.00021
Yb2 -0.00016 -0.00204 -0.00019
Yb3 -0.00073 -0.00013 0.00122
Yb4 0.00016 0.00029 -0.00040
Yb5 0.00300 0.00252 -0.00463
Yb6 -0.00056 0.00065 0.00064
Yb7 0.00014 -0.00011 -0.00013
Yb8 -0.00007 -0.00421 -0.00132
Yb9 -0.00225 -0.00114 -0.00912
Yb10 -0.00208 0.00083 0.00060
Yb11 -0.00034 0.00059 -0.00018
Yb12 -0.00089 0.00080 -0.00011
Yb13 -0.00038 -0.00060 0.00051
Yb14 -0.00169 -0.00006 0.00090
Yb15 0.00099 -0.00024 0.00098
Yb16 0.00066 -0.00094 -0.00075
Sm1 -0.00048 -0.00025 -0.00119
Sm2 -0.00440 -0.00072 -0.00935
Sm3 -0.00105 -0.00072 0.00141
Sm4 0.00000 0.00071 -0.00031
Sm5 0.00163 0.00051 -0.00004
Sm6 0.00129 -0.00095 0.00020
Sm7 -0.00159 -0.00204 -0.00111
Sm8 0.00074 -0.00088 0.00115

Eu28 moved by 0.01500 0.00002 0.00007
Eu1 -0.00013 0.00185 0.00064
Eu2 0.00024 0.00027 -0.00119
Eu3 0.00237 0.00105 0.00119
Eu4 0.00006 -0.00014 0.00068
Eu5 0.00043 -0.00021 -0.00112
Eu6 0.00902 -0.00542 0.00182
Eu7 -0.00070 0.00015 0.00098
Eu8 0.00051 0.00066 -0.00035
Eu9 0.00009 0.00016 -0.00087
Eu10 0.00275 0.00082 0.00009
Eu11 -0.00006 0.00091 -0.00023
Eu12 0.00112 -0.00020 0.00114
Eu13 0.00056 0.00045 0.00040
Eu14 -0.00048 0.00010 0.00077
Eu15 -0.00028 -0.00040 -0.00025
Eu16 -0.00189 -0.00049 -0.00002
Eu17 0.00151 0.00002 0.00213
Eu18 0.00445 0.00303 -0.00452
Eu19 -0.00159 0.00187 -0.00049
Eu20 0.00072 0.00045 0.00000
Eu21 0.00094 0.00028 -0.00079
Eu22 -0.00003 0.00062 -0.00066
Eu23 0.00069 0.00021 -0.00032
Eu24 0.00063 0.00086 -0.00071
Eu25 0.00113 0.00043 -0.00066
Eu26 -0.00028 -0.00008 -0.00059
Eu27 0.00083 -0.00056 0.00028
Eu28 -0.02942 0.00042 0.00171
Eu29 -0.00076 -0.00125 -0.00062
Eu30 -0.00264 -0.00027 0.00025
Yb1 0.00690 -0.00406 0.00121
Yb2 -0.00004 -0.00227 -0.00052
Yb3 -0.00061 -0.00002 0.00139
Yb4 -0.00053 0.00061 -0.00033
Yb5 -0.00060 0.00015 -0.00136
Yb6 -0.00042 0.00060 0.00025
Yb7 -0.00007 -0.00027 -0.00090
Yb8 0.00142 0.00088 0.00302
Yb9 0.00042 -0.00002 0.00014
Yb10 -0.00106 -0.00035 0.00059
Yb11 0.00029 0.00079 -0.00023
Yb12 -0.00094 0.00078 0.00016
Yb13 -0.00065 -0.00052 0.00056
Yb14 -0.00199 0.00003 0.00065
Yb15 0.00153 -0.00056 0.00102
Yb16 0.00052 -0.00030 -0.00034
Sm1 0.00422 0.00367 -0.00699
Sm2 -0.00158 -0.00008 0.00132
Sm3 -0.00076 -0.00107 0.00085
Sm4 -0.00045 0.00057 -0.00018
Sm5 0.00161 0.00073 0.00038
Sm6 0.00116 -0.00142 0.00065
Sm7 0.00064 -0.00277 -0.00148
Sm8 0.00114 -0.00074 0.00152

Eu28 moved by -0.01500 -0.00002 -0.00007
Eu1 0.00049 0.00123 -0.00014
Eu2 0.00026 -0.00189 -0.00113
Eu3 0.00018 0.00061 -0.00029
Eu4 0.00106 -0.00074 0.00077
Eu5 -0.00087 0.00029 -0.00047
Eu6 -0.00624 0.00382 -0.00110
Eu7 -0.00080 -0.00013 0.00042
Eu8 0.00054 0.00097 0.00022
Eu9 0.00048 0.00006 -0.00086
Eu10 -0.00261 -0.00107 -0.00153
Eu11 -0.00025 0.00060 -0.00029
Eu12 0.00085 0.00087 0.00179
Eu13 0.00048 -0.00003 -0.00052
Eu14 -0.00034 0.00006 0.00037
Eu15 -0.00051 -0.00045 -0.00043
Eu16 -0.00223 -0.00126 0.00009
Eu17 -0.00037 -0.00018 -0.00313
Eu18 -0.00354 -0.00321 0.00352
Eu19 -0.00140 0.00120 -0.00006
Eu20 0.00043 0.00045 0.00029
Eu21 0.00082 0.00094 -0.00115
Eu22 0.00012 0.00087 -0.00090
Eu23 0.00101 -0.00040 -0.00097
Eu24 0.00035 0.00100 0.00023
Eu25 0.00109 0.00022 -0.00070
Eu26 0.00012 0.00009 -0.00103
Eu27 0.00103 -0.00009 0.00129
Eu28 0.02948 0.00000 -0.00040
Eu29 -0.00091 -0.00082 -0.00087
Eu30 -0.00225 0.00003 0.00017
Yb1 -0.00667 0.00342 -0.00128
Yb2 -0.00051 -0.00180 -0.00007
Yb3 -0.00048 -0.00033 0.00138
Yb4 0.00008 -0.00004 0.00032
Yb5 -0.00065 0.00010 -0.00105
Yb6 -0.00097 0.00108 0.00127
Yb7 0.00072 -0.00044 0.00020
Yb8 -0.00075 0.00035 -0.00376
Yb9 0.00053 0.00008 -0.00003
Yb10 -0.00095 0.00027 0.00095
Yb11 -0.00123 0.00062 0.00018
Yb12 -0.00087 0.00067 -0.00049
Yb13 -0.00045 -0.00052 0.00041
Yb14 -0.00210 -0.00007 0.00038
Yb15 0.00055 -0.00014 0.00066
Yb16 0.00061 -0.00027 -0.00003
Sm1 -0.00472 -0.00342 0.00421
Sm2 -0.00002 -0.00129 0.00027
Sm3 -0.00105 -0.00040 0.00074
Sm4 -0.00009 0.00025 -0.00003
Sm5 0.00221 -0.00001 0.00027
Sm6 0.00179 -0.00086 0.00010
Sm7 -0.00205 0.00035 0.00110
Sm8 0.00053 -0.00072 0.00118

Eu28 moved by 0.00424 0.01439 -0.00001
Eu1 0.00048 0.00123 0.00078
Eu2 0.00111 0.00818 0.00069
Eu3 0.00175 0.00122 0.00078
Eu4 0.00068 -0.00145 0.00106
Eu5 -0.00030 0.00064 -0.00081
Eu6 -0.00075 -0.00015 0.00012
Eu7 -0.00083 0.00003 0.00069
Eu8 0.00052 0.00069 -0.00012
Eu9 0.00070 0.00077 -0.00096
Eu10 0.00240 0.00109 -0.00005
Eu11 -0.00001 0.00100 -0.00039
Eu12 0.00066 0.00042 0.00123
Eu13 0.00075 0.00036 0.00030
Eu14 -0.00060 0.00014 0.00062
Eu15 -0.00061 -0.00017 -0.00048
Eu16 -0.00169 -0.00071 0.00004
Eu17 0.00117 0.00004 0.00097
Eu18 0.00430 0.00199 -0.00437
Eu19 -0.00141 0.00195 -0.00052
Eu20 0.00059 0.00044 0.00029
Eu21 0.00073 0.00059 -0.00106
Eu22 -0.00015 0.00054 -0.00042
Eu23 0.00104 -0.00018 -0.00039
Eu24 0.00044 0.00064 -0.00038
Eu25 0.00113 0.00039 -0.00097
Eu26 -0.00028 -0.00023 -0.00101
Eu27 0.00085 -0.00133 0.00048
Eu28 -0.00803 -0.02750 0.00148
Eu29 -0.00083 -0.00123 -0.00072
Eu30 -0.00274 0.00008 0.00030
Yb1 -0.00149 0.00078 -0.00023
Yb2 -0.00044 -0.00195 -0.00030
Yb3 -0.00036 -0.00009 0.00136
Yb4 -0.00014 0.00044 -0.00004
Yb5 -0.00057 0.00035 -0.00101
Yb6 -0.00059 0.00065 0.00057
Yb7 0.00036 -0.00041 -0.00042
Yb8 0.00098 0.00076 0.00183
Yb9 0.00039 -0.00006 0.00011
Yb10 -0.00116 0.00039 0.00107
Yb11 -0.00026 0.00099 0.00009
Yb12 -0.00108 0.00056 -0.00005
Yb13 -0.00052 -0.00063 0.00047
Yb14 -0.00198 -0.00046 0.00043
Yb15 0.00070 0.00196 -0.00059
Yb16 0.00051 -0.00033 -0.00005
Sm1 0.00457 0.00219 -0.00615
Sm2 -0.00031 0.00788 0.00132
Sm3 -0.00126 -0.00191 0.00093
Sm4 -0.00057 0.00037 -0.00016
Sm5 0.00195 0.00153 0.00033
Sm6 0.00098 -0.00091 0.00049
Sm7 -0.00149 -0.00023 0.00158
Sm8 0.00067 -0.00146 0.00137

Eu28 moved by -0.00424 -0.01439 0.00001
Eu1 -0.00013 0.00187 -0.00027
Eu2 -0.00055 -0.00955 -0.00292
Eu3 0.00076 0.00041 0.00011
Eu4 0.00044 0.00057 0.00038
Eu5 -0.00013 -0.00056 -0.00080
Eu6 0.00333 -0.00132 0.00055
Eu7 -0.00066 0.00000 0.00069
Eu8 0.00054 0.00092 -0.00002
Eu9 -0.00013 -0.00055 -0.00076
Eu10 -0.00225 -0.00128 -0.00138
Eu11 -0.00029 0.00049 -0.00012
Eu12 0.00132 0.00023 0.00170
Eu13 0.00027 0.00007 -0.00043
Eu14 -0.00022 0.00001 0.00051
Eu15 -0.00019 -0.00070 -0.00019
Eu16 -0.00242 -0.00104 0.00004
Eu17 -0.00005 -0.00017 -0.00198
Eu18 -0.00340 -0.00213 0.00335
Eu19 -0.00158 0.00111 -0.00002
Eu20 0.00056 0.00047 0.00000
Eu21 0.00103 0.00064 -0.00089
Eu22 0.00025 0.00095 -0.00114
Eu23 0.00067 -0.00001 -0.00089
Eu24 0.00053 0.00123 -0.00007
Eu25 0.00109 0.00026 -0.00038
Eu26 0.00012 0.00025 -0.00061
Eu27 0.00098 0.00069 0.00109
Eu28 0.00814 0.02775 -0.00015
Eu29 -0.00084 -0.00084 -0.00076
Eu30 -0.00213 -0.00033 0.00013
Yb1 0.00192 -0.00155 0.00020
Yb2 -0.00011 -0.00213 -0.00029
Yb3 -0.00074 -0.00027 0.00140
Yb4 -0.00030 0.00011 0.00003
Yb5 -0.00067 -0.00010 -0.00138
Yb6 -0.00079 0.00101 0.00094
Yb7 0.00027 -0.00029 -0.00029
Yb8 -0.00031 0.00045 -0.00254
Yb9 0.00056 0.00012 0.00001
Yb10 -0.00084 -0.00047 0.00046
Yb11 -0.00065 0.00040 -0.00009
Yb12 -0.00071 0.00089 -0.00028
Yb13 -0.00058 -0.00040 0.00050
Yb14 -0.00210 0.00042 0.00060
Yb15 0.00135 -0.00259 0.00219
Yb16 0.00062 -0.00025 -0.00033
Sm1 -0.00508 -0.00200 0.00340
Sm2 -0.00132 -0.00955 0.00024
Sm3 -0.00055 0.00045 0.00063
Sm4 0.00002 0.00044 -0.00007
Sm5 0.00188 -0.00081 0.00033
Sm6 0.00196 -0.00137 0.00026
Sm7 0.00016 -0.00213 -0.00194
Sm8 0.00098 0.00002 0.00132

Eu28 moved by 0.00122 0.00361 0.01451
Eu1 0.00033 0.00184 0.00021
Eu2 0.00065 0.00394 -0.00043
Eu3 0.00176 0.00080 0.00044
Eu4 0.00032 -0.00086 0.00101
Eu5 -0.00090 0.00080 0.00030
Eu6 0.00231 -0.00188 -0.00001
Eu7 -0.00051 0.00003 0.00079
Eu8 0.00035 0.00088 0.00001
Eu9 0.00059 0.00044 -0.00105
Eu10 0.00141 0.00024 0.00005
Eu11 -0.00018 0.00083 -0.00036
Eu12 0.00059 0.00040 0.00133
Eu13 0.00088 0.00029 -0.00003
Eu14 -0.00034 0.00004 0.00061
Eu15 -0.00038 -0.00042 -0.00029
Eu16 -0.00238 -0.00086 0.00003
Eu17 0.00233 0.00043 0.00622
Eu18 -0.00268 -0.00270 0.00215
Eu19 -0.00135 0.00139 -0.00001
Eu20 0.00066 0.00051 0.00016
Eu21 0.00121 0.00036 -0.00124
Eu22 -0.00003 0.00088 -0.00073
Eu23 0.00134 -0.00015 -0.00056
Eu24 0.00015 0.00111 -0.00010
Eu25 0.00133 0.00020 -0.00071
Eu26 0.00001 -0.00030 -0.00045
Eu27 0.00062 -0.00104 -0.00024
Eu28 -0.00111 -0.00628 -0.02887
Eu29 -0.00093 -0.00094 -0.00064
Eu30 -0.00236 0.00021 0.00017
Yb1 0.00042 -0.00025 0.00030
Yb2 -0.00044 -0.00201 -0.00037
Yb3 -0.00079 -0.00011 0.00113
Yb4 -0.00062 0.00037 -0.00024
Yb5 -0.00079 0.00019 -0.00085
Yb6 -0.00122 0.00079 0.00103
Yb7 -0.00001 -0.00017 -0.00059
Yb8 0.00392 0.00164 0.01118
Yb9 0.00050 0.00003 -0.00025
Yb10 -0.00105 0.00035 0.00087
Yb11 -0.00039 0.00060 0.00028
Yb12 -0.00103 0.00081 -0.00010
Yb13 -0.00027 -0.00039 0.00003
Yb14 -0.00230 -0.00014 0.00053
Yb15 0.00124 -0.00095 0.00206
Yb16 0.00049 -0.00022 -0.00014
Sm1 -0.00291 -0.00163 0.00110
Sm2 0.00008 0.00222 0.00103
Sm3 -0.00079 -0.00077 0.00080
Sm4 -0.00037 0.00047 -0.00042
Sm5 0.00188 0.00035 0.00015
Sm6 0.00149 -0.00101 0.00051
Sm7 -0.00144 0.00079 0.00288
Sm8 0.00072 -0.00121 0.00137

Eu28 moved by -0.00122 -0.00361 -0.01451
Eu1 0.00002 0.00125 0.00030
Eu2 -0.00010 -0.00547 -0.00186
Eu3 0.00071 0.00082 0.00044
Eu4 0.00080 0.00000 0.00042
Eu5 0.00043 -0.00067 -0.00183
Eu6 0.00028 0.00038 0.00069
Eu7 -0.00098 0.00001 0.00060
Eu8 0.00071 0.00073 -0.00017
Eu9 -0.00002 -0.00021 -0.00067
Eu10 -0.00121 -0.00041 -0.00145
Eu11 -0.00012 0.00066 -0.00014
Eu12 0.00138 0.00026 0.00161
Eu13 0.00016 0.00015 -0.00009
Eu14 -0.00048 0.00013 0.00052
Eu15 -0.00041 -0.00046 -0.00038
Eu16 -0.00176 -0.00090 0.00004
Eu17 -0.00115 -0.00056 -0.00700
Eu18 0.00361 0.00254 -0.00319
Eu19 -0.00166 0.00167 -0.00054
Eu20 0.00049 0.00039 0.00012
Eu21 0.00056 0.00087 -0.00073
Eu22 0.00013 0.00061 -0.00084
Eu23 0.00037 -0.00003 -0.00071
Eu24 0.00084 0.00076 -0.00036
Eu25 0.00090 0.00044 -0.00063
Eu26 -0.00019 0.00033 -0.00116
Eu27 0.00119 0.00042 0.00181
Eu28 0.00124 0.00666 0.03021
Eu29 -0.00075 -0.00112 -0.00085
Eu30 -0.00248 -0.00045 0.00026
Yb1 0.00001 -0.00052 -0.00035
Yb2 -0.00010 -0.00206 -0.00022
Yb3 -0.00033 -0.00025 0.00162
Yb4 0.00017 0.00019 0.00022
Yb5 -0.00046 0.00006 -0.00154
Yb6 -0.00016 0.00086 0.00048
Yb7 0.00065 -0.00055 -0.00010
Yb8 -0.00338 -0.00043 -0.01225
Yb9 0.00045 0.00005 0.00036
Yb10 -0.00093 -0.00044 0.00066
Yb11 -0.00053 0.00080 -0.00029
Yb12 -0.00076 0.00064 -0.00023
Yb13 -0.00084 -0.00065 0.00095
Yb14 -0.00176 0.00008 0.00052
Yb15 0.00082 0.00028 -0.00041
Yb16 0.00065 -0.00035 -0.00022
Sm1 0.00234 0.00182 -0.00379
Sm2 -0.00169 -0.00363 0.00055
Sm3 -0.00102 -0.00069 0.00078
Sm4 -0.00017 0.00032 0.00019
Sm5 0.00194 0.00038 0.00050
Sm6 0.00141 -0.00127 0.00024
Sm7 0.00020 -0.00324 -0.00332
Sm8 0.00093 -0.00025 0.00131

Eu29 moved by 0.01500 0.00002 0.00007
Eu1 0.00017 0.00131 0.00023
Eu2 0.00030 -0.00100 -0.00135
Eu3 0.00115 0.00076 0.00030
Eu4 0.00048 -0.00040 0.00056
Eu5 -0.00014 0.00002 -0.00077
Eu6 0.00119 -0.00083 0.00033
Eu7 -0.00067 -0.00003 0.00053
Eu8 0.00129 0.00006 -0.00117
Eu9 0.00032 0.00000 -0.00091
Eu10 0.00004 -0.00011 -0.00053
Eu11 -0.00058 0.00101 0.00004
Eu12 0.00096 0.00041 0.00167
Eu13 0.00060 0.00029 -0.00007
Eu14 0.00502 0.00401 -0.00504
Eu15 0.00953 -0.00571 0.00173
Eu16 -0.00269 -0.00078 -0.00065
Eu17 0.00043 -0.00051 -0.00045
Eu18 0.00108 -0.00061 -0.00004
Eu19 -0.00094 0.00182 0.00308
Eu20 0.01107 -0.00593 0.00252
Eu21 -0.00014 0.00091 -0.00065
Eu22 -0.00026 0.00046 -0.00037
Eu23 0.00049 0.00065 -0.00033
Eu24 0.00030 0.00126 -0.00004
Eu25 0.00107 0.00023 -0.00072
Eu26 0.00281 0.00174 0.00024
Eu27 0.00073 -0.00038 0.00057
Eu28 0.00015 0.00019 0.00056
Eu29 -0.03834 -0.00158 -0.00283
Eu30 0.00003 0.00101 0.00109
Yb1 0.00018 -0.00030 -0.00019
Yb2 0.00014 -0.00215 -0.00016
Yb3 -0.00039 -0.00035 0.00130
Yb4 -0.00040 0.00039 -0.00007
Yb5 -0.00076 0.00020 -0.00125
Yb6 -0.00051 0.00073 0.00078
Yb7 0.00016 -0.00052 -0.00015
Yb8 0.00041 0.00044 -0.00036
Yb9 0.00083 0.00086 0.00015
Yb10 -0.00093 -0.00002 0.00087
Yb11 0.00525 0.00430 -0.00565
Yb12 -0.00082 0.00064 -0.00031
Yb13 0.00027 -0.00069 0.00039
Yb14 -0.00172 -0.00001 0.00010
Yb15 0.00112 -0.00018 0.00108
Yb16 0.00043 -0.00059 -0.00026
Sm1 -0.00043 0.00014 -0.00116
Sm2 -0.00070 -0.00087 0.00120
Sm3 -0.00030 -0.00021 0.00478
Sm4 -0.00066 0.00218 0.00063
Sm5 0.00229 0.00069 0.00012
Sm6 0.00107 -0.00128 0.00004
Sm7 -0.00037 -0.00111 -0.00032
Sm8 0.00042 -0.00066 0.00095

Eu29 moved by -0.01500 -0.00002 -0.00007
Eu1 0.00017 0.00179 0.00028
Eu2 0.00022 -0.00058 -0.00095
Eu3 0.00138 0.00085 0.00057
Eu4 0.00063 -0.00048 0.00089
Eu5 -0.00031 0.00008 -0.00081
Eu6 0.00144 -0.00070 0.00033
Eu7 -0.00083 0.00004 0.00086
Eu8 -0.00024 0.00157 0.00104
Eu9 0.00026 0.00022 -0.00083
Eu10 0.00013 -0.00011 -0.00090
Eu11 0.00028 0.00049 -0.00055
Eu12 0.00101 0.00026 0.00128
Eu13 0.00043 0.00015 -0.00004
Eu14 -0.00588 -0.00390 0.00628
Eu15 -0.01051 0.00500 -0.00243
Eu16 -0.00146 -0.00099 0.00071
Eu17 0.00071 0.00034 -0.00054
Eu18 -0.00013 0.00044 -0.00100
Eu19 -0.00208 0.00125 -0.00364
Eu20 -0.00973 0.00670 -0.00216
Eu21 0.00189 0.00031 -0.00130
Eu22 0.00036 0.00103 -0.00120
Eu23 0.00122 -0.00084 -0.00096
Eu24 0.00068 0.00060 -0.00043
Eu25 0.00115 0.00042 -0.00064
Eu26 -0.00290 -0.00166 -0.00182
Eu27 0.00110 -0.00027 0.00098
Eu28 0.00000 0.00022 0.00077
Eu29 0.03675 -0.00051 0.00128
Eu30 -0.00503 -0.00132 -0.00071
Yb1 0.00023 -0.00046 0.00014
Yb2 -0.00067 -0.00193 -0.00043
Yb3 -0.00070 0.00000 0.00147
Yb4 -0.00004 0.00017 0.00007
Yb5 -0.00049 0.00005 -0.00116
Yb6 -0.00088 0.00093 0.00073
Yb7 0.00048 -0.00020 -0.00056
Yb8 0.00024 0.00077 -0.00040
Yb9 0.00011 -0.00084 -0.00005
Yb10 -0.00108 -0.00006 0.00067
Yb11 -0.00614 -0.00283 0.00552
Yb12 -0.00097 0.00082 -0.00003
Yb13 -0.00137 -0.00033 0.00057
Yb14 -0.00238 -0.00004 0.00092
Yb15 0.00095 -0.00049 0.00057
Yb16 0.00070 0.00003 -0.00010
Sm1 -0.00013 0.00001 -0.00155
Sm2 -0.00088 -0.00050 0.00038
Sm3 -0.00149 -0.00125 -0.00315
Sm4 0.00014 -0.00130 -0.00082
Sm5 0.00153 0.00003 0.00051
Sm6 0.00187 -0.00100 0.00072
Sm7 -0.00096 -0.00129 -0.00007
Sm8 0.00126 -0.00078 0.00174

Eu29 moved by 0.00424 0.01439 -0.00001
Eu1 0.00038 0.00129 0.00009
Eu2 0.00029 -0.00081 -0.00128
Eu3 0.00108 0.00097 0.00043
Eu4 0.00065 -0.00050 0.00050
Eu5 0.00010 0.00005 -0.00070
Eu6 0.00098 -0.00076 0.00040
Eu7 -0.00069 -0.00002 0.00064
Eu8 0.00005 0.00143 0.00048
Eu9 0.00015 0.00017 -0.00088
Eu10 0.00017 0.00002 -0.00040
Eu11 -0.00006 0.00057 -0.00016
Eu12 0.00096 0.00034 0.00133
Eu13 0.00029 0.00043 -0.00012
Eu14 0.00438 0.00283 -0.00434
Eu15 -0.00256 -0.00064 -0.00048
Eu16 -0.00210 -0.00074 0.00006
Eu17 0.00003 -0.00135 -0.00034
Eu18 0.00010 0.00209 -0.00262
Eu19 -0.00090 0.00090 0.00184
Eu20 -0.00241 0.00115 -0.00074
Eu21 0.00053 0.00074 -0.00101
Eu22 0.00009 0.00076 -0.00091
Eu23 0.00115 -0.00052 -0.00034
Eu24 0.00090 0.00049 -0.00011
Eu25 0.00121 0.00043 -0.00073
Eu26 0.00224 0.00196 0.00010
Eu27 0.00072 -0.00064 0.00038
Eu28 -0.00011 0.00007 0.00076
Eu29 -0.01190 -0.03555 -0.00140
Eu30 -0.00047 0.00095 0.00103
Yb1 0.00006 -0.00038 -0.00007
Yb2 -0.00025 -0.00183 -0.00016
Yb3 -0.00066 -0.00018 0.00140
Yb4 -0.00011 0.00026 0.00012
Yb5 -0.00043 0.00086 -0.00133
Yb6 -0.00070 0.00098 0.00061
Yb7 0.00008 -0.00049 -0.00012
Yb8 0.00055 0.00071 -0.00044
Yb9 0.00149 0.01056 0.00192
Yb10 -0.00087 0.00003 0.00081
Yb11 0.00446 0.00357 -0.00463
Yb12 -0.00081 0.00067 -0.00015
Yb13 -0.00025 0.00000 0.00077
Yb14 -0.00189 -0.00008 0.00046
Yb15 0.00107 -0.00035 0.00100
Yb16 0.00035 -0.00072 -0.00016
Sm1 -0.00035 -0.00016 -0.00150
Sm2 -0.00079 -0.00099 0.00064
Sm3 -0.00018 0.00003 0.00418
Sm4 0.00151 0.01363 0.00302
Sm5 0.00120 0.00047 0.00066
Sm6 0.00116 -0.00117 0.00051
Sm7 -0.00058 -0.00118 -0.00003
Sm8 0.00070 -0.00039 0.00109

Eu29 moved by -0.00424 -0.01439 0.00001
Eu1 -0.00002 0.00180 0.00041
Eu2 0.00023 -0.00074 -0.00100
Eu3 0.00142 0.00063 0.00044
Eu4 0.00047 -0.00038 0.00093
Eu5 -0.00054 0.00004 -0.00086
Eu6 0.00162 -0.00074 0.00029
Eu7 -0.00080 0.00004 0.00074
Eu8 0.00101 0.00017 -0.00066
Eu9 0.00041 0.00006 -0.00084
Eu10 0.00000 -0.00022 -0.00099
Eu11 -0.00024 0.00092 -0.00035
Eu12 0.00100 0.00031 0.00157
Eu13 0.00074 0.00000 0.00001
Eu14 -0.00526 -0.00266 0.00553
Eu15 0.00181 -0.00023 -0.00018
Eu16 -0.00198 -0.00100 0.00003
Eu17 0.00110 0.00119 -0.00064
Eu18 0.00083 -0.00222 0.00151
Eu19 -0.00211 0.00216 -0.00241
Eu20 0.00353 -0.00021 0.00102
Eu21 0.00123 0.00048 -0.00094
Eu22 0.00001 0.00073 -0.00064
Eu23 0.00054 0.00035 -0.00094
Eu24 0.00009 0.00137 -0.00036
Eu25 0.00102 0.00022 -0.00062
Eu26 -0.00235 -0.00191 -0.00170
Eu27 0.00110 -0.00001 0.00117
Eu28 0.00027 0.00034 0.00056
Eu29 0.01023 0.03355 -0.00008
Eu30 -0.00443 -0.00121 -0.00062
Yb1 0.00034 -0.00037 0.00002
Yb2 -0.00029 -0.00224 -0.00043
Yb3 -0.00044 -0.00018 0.00136
Yb4 -0.00034 0.00030 -0.00013
Yb5 -0.00081 -0.00061 -0.00106
Yb6 -0.00069 0.00068 0.00090
Yb7 0.00056 -0.00022 -0.00059
Yb8 0.00011 0.00049 -0.00031
Yb9 -0.00053 -0.01021 -0.00173
Yb10 -0.00114 -0.00012 0.00072
Yb11 -0.00532 -0.00216 0.00453
Yb12 -0.00098 0.00077 -0.00018
Yb13 -0.00084 -0.00108 0.00024
Yb14 -0.00217 0.00004 0.00056
Yb15 0.00100 -0.00033 0.00064
Yb16 0.00079 0.00017 -0.00023
Sm1 -0.00022 0.00032 -0.00119
Sm2 -0.00080 -0.00038 0.00095
Sm3 -0.00165 -0.00148 -0.00258
Sm4 -0.00207 -0.01316 -0.00331
Sm5 0.00262 0.00026 0.00000
Sm6 0.00176 -0.00111 0.00024
Sm7 -0.00073 -0.00121 -0.00035
Sm8 0.00095 -0.00106 0.00158

Eu29 moved by 0.00122 0.00361 0.01451
Eu1 0.00019 0.00143 0.00008
Eu2 0.00006 -0.00109 -0.00139
Eu3 0.00122 0.00088 0.00045
Eu4 0.00075 -0.00033 0.00062
Eu5 0.00026 0.00041 -0.00059
Eu6 0.00157 -0.00075 0.00024
Eu7 -0.00074 -0.00022 0.00066
Eu8 -0.00034 0.00199 0.00212
Eu9 -0.00021 0.00020 -0.00121
Eu10 0.00023 -0.00023 -0.00035
Eu11 -0.00008 0.00064 -0.00012
Eu12 0.00091 0.00021 0.00127
Eu13 0.00049 0.00018 -0.00009
Eu14 -0.00408 -0.00274 0.00321
Eu15 0.00113 -0.00135 -0.00092
Eu16 -0.00266 -0.00070 -0.00002
Eu17 0.00024 -0.00055 -0.00033
Eu18 0.00064 -0.00116 0.00076
Eu19 0.00211 0.00202 0.00977
Eu20 0.00138 -0.00046 -0.00086
Eu21 0.00103 0.00065 -0.00128
Eu22 0.00025 0.00072 -0.00075
Eu23 0.00117 -0.00026 -0.00058
Eu24 0.00071 0.00078 -0.00015
Eu25 0.00103 0.00048 -0.00069
Eu26 0.00187 0.00125 0.00035
Eu27 0.00067 -0.00092 0.00032
Eu28 0.00017 0.00016 0.00078
Eu29 -0.00584 -0.00984 -0.03558
Eu30 -0.00118 0.00052 0.00077
Yb1 0.00008 -0.00048 0.00005
Yb2 -0.00052 -0.00183 -0.00029
Yb3 -0.00069 -0.00018 0.00139
Yb4 -0.00047 0.00041 0.00005
Yb5 -0.00045 0.00025 -0.00126
Yb6 -0.00052 0.00077 0.00070
Yb7 0.00053 -0.00024 -0.00038
Yb8 0.00023 0.00061 -0.00038
Yb9 0.00088 0.00455 0.00087
Yb10 -0.00076 0.00007 0.00081
Yb11 -0.00470 -0.00174 0.00380
Yb12 -0.00097 0.00084 -0.00018
Yb13 -0.00049 -0.00054 0.00084
Yb14 -0.00218 -0.00003 0.00087
Yb15 0.00133 -0.00012 0.00003
Yb16 0.00042 -0.00017 -0.00028
Sm1 -0.00028 -0.00050 -0.00075
Sm2 -0.00041 -0.00091 0.00033
Sm3 0.00380 0.00161 0.01448
Sm4 0.00067 0.00782 0.00163
Sm5 0.00097 0.00036 0.00055
Sm6 0.00082 -0.00109 0.00018
Sm7 -0.00075 -0.00106 -0.00009
Sm8 0.00051 -0.00040 0.00063

Eu29 moved by -0.00122 -0.00361 -0.01451
Eu1 0.00015 0.00169 0.00044
Eu2 0.00047 -0.00044 -0.00089
Eu3 0.00128 0.00072 0.00044
Eu4 0.00039 -0.00053 0.00080
Eu5 -0.00070 -0.00029 -0.00096
Eu6 0.00103 -0.00079 0.00045
Eu7 -0.00074 0.00024 0.00072
Eu8 0.00134 -0.00035 -0.00222
Eu9 0.00079 0.00002 -0.00049
Eu10 -0.00006 0.00002 -0.00108
Eu11 -0.00022 0.00085 -0.00039
Eu12 0.00106 0.00044 0.00167
Eu13 0.00055 0.00027 -0.00002
Eu14 0.00324 0.00290 -0.00209
Eu15 -0.00187 0.00044 0.00028
Eu16 -0.00148 -0.00108 0.00008
Eu17 0.00089 0.00040 -0.00066
Eu18 0.00030 0.00104 -0.00182
Eu19 -0.00503 0.00104 -0.01009
Eu20 -0.00028 0.00140 0.00114
Eu21 0.00074 0.00060 -0.00070
Eu22 -0.00013 0.00078 -0.00083
Eu23 0.00053 0.00006 -0.00070
Eu24 0.00028 0.00109 -0.00032
Eu25 0.00119 0.00016 -0.00065
Eu26 -0.00203 -0.00123 -0.00197
Eu27 0.00111 0.00028 0.00121
Eu28 0.00000 0.00026 0.00054
Eu29 0.00416 0.00778 0.03415
Eu30 -0.00368 -0.00078 -0.00034
Yb1 0.00031 -0.00026 -0.00009
Yb2 -0.00001 -0.00224 -0.00031
Yb3 -0.00042 -0.00019 0.00136
Yb4 0.00002 0.00015 -0.00006
Yb5 -0.00080 0.00000 -0.00111
Yb6 -0.00086 0.00087 0.00081
Yb7 0.00009 -0.00047 -0.00031
Yb8 0.00042 0.00058 -0.00037
Yb9 0.00007 -0.00446 -0.00076
Yb10 -0.00122 -0.00017 0.00071
Yb11 0.00380 0.00317 -0.00381
Yb12 -0.00083 0.00061 -0.00015
Yb13 -0.00062 -0.00051 0.00014
Yb14 -0.00188 -0.00003 0.00017
Yb15 0.00076 -0.00056 0.00161
Yb16 0.00072 -0.00040 -0.00010
Sm1 -0.00027 0.00067 -0.00193
Sm2 -0.00119 -0.00047 0.00131
Sm3 -0.00572 -0.00310 -0.01323
Sm4 -0.00121 -0.00706 -0.00182
Sm5 0.00290 0.00034 0.00004
Sm6 0.00204 -0.00117 0.00057
Sm7 -0.00054 -0.00131 -0.00028
Sm8 0.00113 -0.00104 0.00203

Eu30 moved by 0.01500 0.00002 0.00007
Eu1 -0.00008 0.00142 0.00001
Eu2 0.00098 -0.00091 -0.00159
Eu3 0.00098 0.00015 -0.00009
Eu4 0.00132 0.00033 0.00335
Eu5 -0.00046 0.00132 -0.00018
Eu6 0.00093 -0.00041 0.00092
Eu7 -0.00067 0.00008 0.00058
Eu8 0.00070 0.00029 -0.00071
Eu9 -0.00008 -0.00023 -0.00048
Eu10 0.00010 0.00055 -0.00041
Eu11 0.00409 0.00297 -0.00427
Eu12 0.00068 0.00022 0.00098
Eu13 0.00050 0.00050 -0.00008
Eu14 -0.00002 0.00048 0.00297
Eu15 -0.00017 0.00057 0.00006
Eu16 -0.00133 -0.00108 0.00047
Eu17 0.00008 0.00072 -0.00078
Eu18 0.00055 -0.00050 -0.00030
Eu19 -0.00159 0.00136 -0.00013
Eu20 0.00050 0.00067 -0.00006
Eu21 0.00659 -0.00260 0.00040
Eu22 0.00068 0.00071 -0.00135
Eu23 0.00046 0.00038 -0.00067
Eu24 0.00078 0.00049 0.00016
Eu25 0.00082 0.00062 -0.00045
Eu26 0.00038 -0.00013 -0.00094
Eu27 0.00078 -0.00041 0.00057
Eu28 -0.00012 -0.00006 0.00076
Eu29 0.00173 0.00032 0.00000
Eu30 -0.03208 -0.00048 -0.00034
Yb1 -0.00009 -0.00040 0.00032
Yb2 0.00030 -0.00191 -0.00033
Yb3 -0.00076 -0.00012 0.00143
Yb4 -0.00045 0.00037 -0.00018
Yb5 -0.00043 -0.00007 -0.00055
Yb6 -0.00068 0.00052 0.00064
Yb7 0.00028 -0.00049 0.00009
Yb8 0.00032 0.00049 -0.00035
Yb9 0.00039 0.00026 0.00009
Yb10 -0.00081 -0.00010 0.00067
Yb11 -0.00025 0.00053 0.00003
Yb12 -0.00093 0.00054 -0.00021
Yb13 -0.00072 -0.00040 0.00025
Yb14 -0.00170 -0.00031 0.00055
Yb15 0.00108 -0.00047 0.00035
Yb16 0.00120 -0.00028 -0.00020
Sm1 -0.00027 0.00018 -0.00085
Sm2 -0.00134 -0.00064 0.00127
Sm3 0.00412 0.00278 -0.00388
Sm4 0.00964 -0.00503 0.00194
Sm5 0.00257 0.00007 0.00007
Sm6 0.00134 -0.00076 -0.00003
Sm7 -0.00056 -0.00105 -0.00015
Sm8 0.00070 -0.00110 0.00069

Eu30 moved by -0.01500 -0.00002 -0.00007
Eu1 0.00042 0.00169 0.00048
Eu2 -0.00049 -0.00064 -0.00071
Eu3 0.00154 0.00146 0.00096
Eu4 -0.00020 -0.00120 -0.00193
Eu5 0.00005 -0.00121 -0.00136
Eu6 0.00170 -0.00109 -0.00026
Eu7 -0.00082 -0.00007 0.00082
Eu8 0.00034 0.00133 0.00058
Eu9 0.00066 0.00045 -0.00124
Eu10 0.00007 -0.00076 -0.00100
Eu11 -0.00442 -0.00145 0.00379
Eu12 0.00129 0.00046 0.00195
Eu13 0.00054 -0.00007 -0.00004
Eu14 -0.00081 -0.00034 -0.00182
Eu15 -0.00067 -0.00145 -0.00074
Eu16 -0.00276 -0.00073 -0.00033
Eu17 0.00104 -0.00087 -0.00021
Eu18 0.00038 0.00036 -0.00075
Eu19 -0.00140 0.00172 -0.00041
Eu20 0.00064 0.00025 0.00036
Eu21 -0.00496 0.00387 -0.00237
Eu22 -0.00056 0.00079 -0.00023
Eu23 0.00125 -0.00059 -0.00063
Eu24 0.00021 0.00138 -0.00063
Eu25 0.00141 0.00004 -0.00093
Eu26 -0.00056 0.00015 -0.00070
Eu27 0.00106 -0.00024 0.00099
Eu28 0.00026 0.00046 0.00055
Eu29 -0.00331 -0.00234 -0.00144
Eu30 0.02698 0.00021 0.00071
Yb1 0.00050 -0.00037 -0.00035
Yb2 -0.00087 -0.00218 -0.00026
Yb3 -0.00032 -0.00023 0.00136
Yb4 0.00002 0.00020 0.00018
Yb5 -0.00081 0.00032 -0.00185
Yb6 -0.00074 0.00116 0.00088
Yb7 0.00036 -0.00020 -0.00082
Yb8 0.00034 0.00073 -0.00041
Yb9 0.00056 -0.00020 0.00002
Yb10 -0.00121 0.00003 0.00087
Yb11 -0.00068 0.00089 -0.00007
Yb12 -0.00086 0.00090 -0.00012
Yb13 -0.00039 -0.00062 0.00071
Yb14 -0.00240 0.00027 0.00048
Yb15 0.00101 -0.00021 0.00129
Yb16 -0.00008 -0.00029 -0.00018
Sm1 -0.00031 -0.00002 -0.00183
Sm2 -0.00025 -0.00074 0.00032
Sm3 -0.00589 -0.00414 0.00529
Sm4 -0.00996 0.00569 -0.00205
Sm5 0.00125 0.00065 0.00058
Sm6 0.00163 -0.00152 0.00081
Sm7 -0.00076 -0.00136 -0.00024
Sm8 0.00096 -0.00036 0.00199

Eu30 moved by 0.00424 0.01439 -0.00001
Eu1 0.00054 0.00221 0.00012
Eu2 -0.00024 -0.00022 -0.00044
Eu3 0.00085 0.00081 0.00019
Eu4 0.00120 -0.00043 0.00264
Eu5 0.00099 0.01043 0.00125
Eu6 0.00114 -0.00064 0.00024
Eu7 -0.00086 0.00053 0.00091
Eu8 0.00029 -0.00004 -0.00040
Eu9 -0.00020 0.00020 -0.00058
Eu10 0.00033 0.00024 -0.00073
Eu11 0.00352 0.00287 -0.00385
Eu12 0.00097 0.00005 0.00106
Eu13 0.00072 0.00054 -0.00009
Eu14 -0.00017 0.00053 0.00233
Eu15 0.00075 0.01006 0.00199
Eu16 -0.00188 0.00085 -0.00080
Eu17 0.00072 -0.00086 -0.00054
Eu18 -0.00007 -0.00116 -0.00057
Eu19 -0.00143 0.00150 -0.00011
Eu20 0.00059 0.00025 0.00026
Eu21 -0.00056 0.00099 -0.00132
Eu22 0.00060 0.00099 -0.00061
Eu23 0.00126 0.00031 -0.00049
Eu24 0.00020 0.00025 -0.00006
Eu25 0.00123 0.00052 -0.00053
Eu26 -0.00019 0.00019 -0.00086
Eu27 0.00092 -0.00041 0.00078
Eu28 -0.00013 0.00038 0.00097
Eu29 0.00101 0.00008 -0.00017
Eu30 -0.01110 -0.03040 0.00003
Yb1 0.00003 -0.00075 -0.00010
Yb2 -0.00058 -0.00151 -0.00056
Yb3 -0.00056 -0.00023 0.00150
Yb4 -0.00035 -0.00023 0.00002
Yb5 -0.00071 0.00017 -0.00124
Yb6 -0.00096 0.00069 0.00079
Yb7 0.00043 -0.00041 -0.00002
Yb8 0.00030 0.00047 -0.00055
Yb9 0.00066 0.00060 -0.00008
Yb10 -0.00091 -0.00007 0.00067
Yb11 0.00006 0.00089 -0.00006
Yb12 -0.00096 0.00069 -0.00007
Yb13 -0.00055 -0.00044 0.00041
Yb14 -0.00194 -0.00007 0.00066
Yb15 0.00104 -0.00027 0.00078
Yb16 0.00031 0.00093 -0.00057
Sm1 -0.00012 0.00039 -0.00130
Sm2 -0.00118 -0.00037 0.00100
Sm3 0.00412 0.00105 -0.00288
Sm4 -0.00270 0.00113 -0.00052
Sm5 0.00198 0.00018 0.00032
Sm6 0.00131 -0.00138 0.00036
Sm7 -0.00064 -0.00112 0.00002
Sm8 0.00091 -0.00094 0.00087

Eu30 moved by -0.00424 -0.01439 0.00001
Eu1 -0.00022 0.00089 0.00037
Eu2 0.00074 -0.00132 -0.00184
Eu3 0.00168 0.00080 0.00069
Eu4 -0.00005 -0.00044 -0.00116
Eu5 -0.00146 -0.01055 -0.00288
Eu6 0.00147 -0.00086 0.00042
Eu7 -0.00065 -0.00052 0.00050
Eu8 0.00075 0.00164 0.00026
Eu9 0.00079 0.00002 -0.00114
Eu10 -0.00016 -0.00046 -0.00070
Eu11 -0.00386 -0.00136 0.00337
Eu12 0.00101 0.00061 0.00187
Eu13 0.00031 -0.00010 -0.00002
Eu14 -0.00067 -0.00035 -0.00122
Eu15 -0.00154 -0.01069 -0.00261
Eu16 -0.00225 -0.00259 0.00086
Eu17 0.00042 0.00073 -0.00046
Eu18 0.00099 0.00098 -0.00049
Eu19 -0.00157 0.00157 -0.00045
Eu20 0.00057 0.00066 0.00004
Eu21 0.00236 0.00023 -0.00061
Eu22 -0.00048 0.00049 -0.00097
Eu23 0.00045 -0.00052 -0.00080
Eu24 0.00079 0.00163 -0.00042
Eu25 0.00100 0.00013 -0.00083
Eu26 0.00001 -0.00018 -0.00078
Eu27 0.00091 -0.00024 0.00078
Eu28 0.00028 0.00003 0.00035
Eu29 -0.00263 -0.00216 -0.00130
Eu30 0.00618 0.03024 0.00034
Yb1 0.00038 0.00001 0.00006
Yb2 0.00001 -0.00257 -0.00004
Yb3 -0.00054 -0.00012 0.00128
Yb4 -0.00009 0.00079 -0.00003
Yb5 -0.00054 0.00009 -0.00116
Yb6 -0.00043 0.00098 0.00073
Yb7 0.00020 -0.00030 -0.00069
Yb8 0.00035 0.00074 -0.00020
Yb9 0.00028 -0.00054 0.00020
Yb10 -0.00111 -0.00001 0.00087
Yb11 -0.00098 0.00052 0.00002
Yb12 -0.00082 0.00076 -0.00026
Yb13 -0.00055 -0.00058 0.00055
Yb14 -0.00216 0.00002 0.00036
Yb15 0.00104 -0.00039 0.00089
Yb16 0.00083 -0.00155 0.00025
Sm1 -0.00045 -0.00023 -0.00139
Sm2 -0.00040 -0.00102 0.00059
Sm3 -0.00589 -0.00251 0.00437
Sm4 0.00215 -0.00029 0.00031
Sm5 0.00183 0.00056 0.00034
Sm6 0.00164 -0.00090 0.00041
Sm7 -0.00068 -0.00128 -0.00040
Sm8 0.00076 -0.00051 0.00182

Eu30 moved by 0.00122 0.00361 0.01451
Eu1 0.00044 0.00186 -0.00005
Eu2 -0.00072 0.00032 0.00017
Eu3 0.00108 0.00096 -0.00004
Eu4 0.00421 0.00070 0.01042
Eu5 0.00040 0.00426 -0.00061
Eu6 0.00154 -0.00084 0.00027
Eu7 -0.00055 0.00040 0.00082
Eu8 0.00014 0.00048 -0.00055
Eu9 0.00033 0.00013 -0.00176
Eu10 0.00015 -0.00003 -0.00046
Eu11 -0.00312 -0.00141 0.00243
Eu12 0.00113 -0.00015 0.00179
Eu13 0.00064 0.00034 -0.00009
Eu14 0.00219 0.00088 0.00985
Eu15 0.00015 0.00442 0.00055
Eu16 -0.00209 -0.00175 0.00119
Eu17 0.00032 -0.00041 -0.00012
Eu18 0.00071 -0.00010 -0.00059
Eu19 -0.00106 0.00164 -0.00018
Eu20 0.00090 0.00071 0.00004
Eu21 0.00097 0.00042 -0.00109
Eu22 0.00058 0.00071 -0.00036
Eu23 0.00058 0.00005 -0.00039
Eu24 0.00075 0.00082 0.00001
Eu25 0.00104 0.00067 -0.00012
Eu26 -0.00028 -0.00004 -0.00104
Eu27 0.00079 -0.00030 0.00079
Eu28 0.00005 0.00033 0.00068
Eu29 0.00052 -0.00016 -0.00027
Eu30 -0.00529 -0.00781 -0.02869
Yb1 -0.00002 -0.00072 -0.00025
Yb2 -0.00057 -0.00214 0.00016
Yb3 -0.00034 -0.00007 0.00141
Yb4 -0.00037 0.00008 0.00013
Yb5 -0.00035 -0.00010 -0.00122
Yb6 -0.00053 0.00091 0.00075
Yb7 0.00056 -0.00026 -0.00072
Yb8 0.00045 0.00054 -0.00020
Yb9 0.00046 0.00026 0.00000
Yb10 -0.00078 -0.00012 0.00090
Yb11 -0.00059 0.00064 0.00015
Yb12 -0.00092 0.00080 -0.00010
Yb13 -0.00088 -0.00030 0.00037
Yb14 -0.00224 -0.00010 0.00048
Yb15 0.00082 -0.00024 0.00085
Yb16 0.00089 -0.00016 0.00067
Sm1 -0.00032 0.00011 -0.00119
Sm2 -0.00078 -0.00038 0.00063
Sm3 -0.00468 -0.00258 0.00307
Sm4 0.00074 -0.00038 -0.00061
Sm5 0.00223 0.00000 0.00059
Sm6 0.00114 -0.00123 0.00028
Sm7 -0.00089 -0.00095 -0.00017
Sm8 0.00045 -0.00078 0.00153

Eu30 moved by -0.00122 -0.00361 -0.01451
Eu1 -0.00010 0.00125 0.00057
Eu2 0.00126 -0.00189 -0.00248
Eu3 0.00144 0.00065 0.00092
Eu4 -0.00319 -0.00160 -0.00917
Eu5 -0.00088 -0.00417 -0.00099
Eu6 0.00108 -0.00069 0.00042
Eu7 -0.00094 -0.00038 0.00057
Eu8 0.00090 0.00114 0.00039
Eu9 0.00026 0.00009 0.00003
Eu10 0.00003 -0.00019 -0.00097
Eu11 0.00281 0.00290 -0.00294
Eu12 0.00084 0.00081 0.00118
Eu13 0.00039 0.00010 -0.00002
Eu14 -0.00294 -0.00069 -0.00852
Eu15 -0.00095 -0.00525 -0.00121
Eu16 -0.00207 -0.00002 -0.00112
Eu17 0.00082 0.00024 -0.00089
Eu18 0.00024 -0.00003 -0.00048
Eu19 -0.00194 0.00143 -0.00036
Eu20 0.00026 0.00022 0.00026
Eu21 0.00081 0.00081 -0.00089
Eu22 -0.00049 0.00083 -0.00118
Eu23 0.00113 -0.00027 -0.00091
Eu24 0.00022 0.00105 -0.00049
Eu25 0.00118 -0.00003 -0.00124
Eu26 0.00011 0.00005 -0.00060
Eu27 0.00103 -0.00035 0.00076
Eu28 0.00009 0.00008 0.00066
Eu29 -0.00219 -0.00191 -0.00124
Eu30 0.00041 0.00754 0.02919
Yb1 0.00043 -0.00001 0.00021
Yb2 0.00004 -0.00194 -0.00076
Yb3 -0.00075 -0.00028 0.00136
Yb4 -0.00007 0.00047 -0.00013
Yb5 -0.00090 0.00035 -0.00119
Yb6 -0.00085 0.00076 0.00077
Yb7 0.00008 -0.00045 0.00000
Yb8 0.00020 0.00066 -0.00056
Yb9 0.00049 -0.00020 0.00011
Yb10 -0.00122 0.00003 0.00064
Yb11 -0.00034 0.00077 -0.00018
Yb12 -0.00087 0.00064 -0.00024
Yb13 -0.00023 -0.00073 0.00059
Yb14 -0.00184 0.00004 0.00055
Yb15 0.00125 -0.00043 0.00082
Yb16 0.00024 -0.00042 -0.00104
Sm1 -0.00022 0.00005 -0.00150
Sm2 -0.00080 -0.00099 0.00097
Sm3 0.00289 0.00113 -0.00149
Sm4 -0.00130 0.00121 0.00042
Sm5 0.00159 0.00072 0.00006
Sm6 0.00179 -0.00106 0.00047
Sm7 -0.00044 -0.00144 -0.00022
Sm8 0.00120 -0.00067 0.00115

Yb1 moved by 0.01500 0.00002 0.00007
Eu1 0.00564 0.00479 -0.00477
Eu2 0.00015 -0.00133 -0.00179
Eu3 0.00066 0.00080 0.00081
Eu4 0.00075 0.00114 0.00109
Eu5 0.00093 0.00034 0.00178
Eu6 0.00158 -0.00040 0.00022
Eu7 -0.00085 0.00009 0.00072
Eu8 0.00054 0.00096 -0.00004
Eu9 0.00002 -0.00040 -0.00071
Eu10 0.00011 0.00072 -0.00063
Eu11 -0.00024 0.00088 -0.00046
Eu12 0.00096 0.00059 0.00136
Eu13 0.00045 0.00008 -0.00025
Eu14 -0.00050 0.00005 0.00079
Eu15 -0.00047 -0.00002 -0.00038
Eu16 -0.00216 -0.00115 0.00037
Eu17 0.00051 0.00015 -0.00063
Eu18 0.00092 -0.00006 -0.00058
Eu19 -0.00163 0.00126 -0.00030
Eu20 0.00067 0.00053 0.00027
Eu21 0.00091 0.00052 -0.00100
Eu22 0.00000 0.00055 -0.00071
Eu23 0.00093 -0.00027 -0.00090
Eu24 0.00042 0.00080 -0.00011
Eu25 0.00196 0.00015 -0.00065
Eu26 -0.00013 -0.00003 -0.00084
Eu27 0.00093 -0.00054 0.00091
Eu28 0.00695 -0.00362 0.00126
Eu29 -0.00086 -0.00117 -0.00081
Eu30 -0.00273 -0.00022 0.00003
Yb1 -0.03266 -0.00137 -0.00024
Yb2 0.00017 -0.00144 0.00055
Yb3 0.00913 -0.00485 0.00268
Yb4 -0.00034 0.00013 0.00014
Yb5 -0.00053 0.00011 -0.00131
Yb6 -0.00060 0.00092 0.00107
Yb7 0.00247 0.00012 0.00346
Yb8 0.00043 0.00145 0.00069
Yb9 0.00044 -0.00003 0.00016
Yb10 -0.00088 -0.00022 0.00113
Yb11 -0.00033 0.00062 0.00015
Yb12 -0.00076 0.00011 -0.00039
Yb13 -0.00036 -0.00047 0.00019
Yb14 -0.00244 0.00027 0.00058
Yb15 0.00775 0.00275 -0.00393
Yb16 0.00048 -0.00028 -0.00030
Sm1 -0.00007 0.00011 -0.00104
Sm2 -0.00071 -0.00064 0.00076
Sm3 -0.00122 -0.00053 0.00053
Sm4 -0.00019 0.00050 0.00030
Sm5 0.00270 0.00034 0.00024
Sm6 0.00076 -0.00115 -0.00001
Sm7 -0.00022 -0.00147 -0.00033
Sm8 0.00057 -0.00021 0.00093

Yb1 moved by -0.01500 -0.00002 -0.00007
Eu1 -0.00535 -0.00177 0.00538
Eu2 0.00043 -0.00022 -0.00049
Eu3 0.00188 0.00080 0.00005
Eu4 0.00035 -0.00205 0.00033
Eu5 -0.00138 -0.00026 -0.00335
Eu6 0.00103 -0.00110 0.00044
Eu7 -0.00065 -0.00007 0.00068
Eu8 0.00051 0.00066 -0.00010
Eu9 0.00054 0.00062 -0.00101
Eu10 0.00007 -0.00089 -0.00076
Eu11 -0.00006 0.00062 -0.00005
Eu12 0.00101 0.00007 0.00155
Eu13 0.00057 0.00035 0.00013
Eu14 -0.00032 0.00012 0.00033
Eu15 -0.00032 -0.00084 -0.00029
Eu16 -0.00194 -0.00059 -0.00030
Eu17 0.00061 -0.00030 -0.00037
Eu18 0.00002 -0.00008 -0.00048
Eu19 -0.00137 0.00180 -0.00026
Eu20 0.00048 0.00038 0.00002
Eu21 0.00086 0.00070 -0.00095
Eu22 0.00010 0.00094 -0.00085
Eu23 0.00077 0.00007 -0.00038
Eu24 0.00057 0.00106 -0.00036
Eu25 0.00028 0.00049 -0.00069
Eu26 -0.00004 0.00005 -0.00078
Eu27 0.00090 -0.00011 0.00064
Eu28 -0.00662 0.00392 0.00009
Eu29 -0.00081 -0.00090 -0.00066
Eu30 -0.00214 -0.00003 0.00040
Yb1 0.03309 0.00059 0.00025
Yb2 -0.00074 -0.00264 -0.00113
Yb3 -0.01051 0.00468 0.00005
Yb4 -0.00010 0.00044 -0.00015
Yb5 -0.00072 0.00014 -0.00109
Yb6 -0.00079 0.00074 0.00044
Yb7 -0.00181 -0.00082 -0.00417
Yb8 0.00025 -0.00025 -0.00146
Yb9 0.00051 0.00010 -0.00005
Yb10 -0.00113 0.00013 0.00041
Yb11 -0.00059 0.00079 -0.00018
Yb12 -0.00114 0.00130 0.00002
Yb13 -0.00074 -0.00056 0.00077
Yb14 -0.00164 -0.00032 0.00044
Yb15 -0.00554 -0.00334 0.00544
Yb16 0.00066 -0.00030 -0.00006
Sm1 -0.00051 0.00005 -0.00166
Sm2 -0.00088 -0.00072 0.00082
Sm3 -0.00063 -0.00095 0.00107
Sm4 -0.00035 0.00033 -0.00050
Sm5 0.00112 0.00037 0.00040
Sm6 0.00220 -0.00114 0.00079
Sm7 -0.00110 -0.00092 -0.00005
Sm8 0.00111 -0.00123 0.00176

Yb1 moved by 0.00424 0.01439 -0.00001
Eu1 0.00530 0.00438 -0.00447
Eu2 -0.00008 -0.00040 -0.00160
Eu3 0.00105 0.00056 0.00043
Eu4 0.00192 0.01189 0.00393
Eu5 0.00022 0.00029 0.00038
Eu6 0.00156 -0.00044 0.00041
Eu7 -0.00073 0.00006 0.00059
Eu8 0.00066 0.00103 -0.00004
Eu9 -0.00025 -0.00115 -0.00073
Eu10 0.00019 0.01077 0.00151
Eu11 -0.00019 0.00075 -0.00019
Eu12 0.00124 0.00113 0.00121
Eu13 0.00025 -0.00034 -0.00038
Eu14 -0.00059 0.00004 0.00079
Eu15 -0.00019 -0.00012 -0.00045
Eu16 -0.00224 -0.00193 0.00046
Eu17 0.00073 0.00005 -0.00053
Eu18 0.00071 0.00005 -0.00010
Eu19 -0.00163 0.00142 -0.00021
Eu20 0.00074 0.00059 0.00003
Eu21 0.00058 0.00099 -0.00075
Eu22 -0.00008 0.00058 -0.00092
Eu23 0.00080 -0.00019 -0.00067
Eu24 0.00032 0.00102 0.00002
Eu25 0.00097 0.00214 -0.00178
Eu26 -0.00004 0.00001 -0.00074
Eu27 0.00081 0.00006 0.00104
Eu28 -0.00161 0.00137 0.00071
Eu29 -0.00077 -0.00110 -0.00087
Eu30 -0.00254 -0.00052 -0.00011
Yb1 -0.00999 -0.03556 0.00051
Yb2 0.00040 -0.00129 -0.00094
Yb3 -0.00226 0.00146 0.00126
Yb4 -0.00035 0.00012 0.00011
Yb5 -0.00057 0.00022 -0.00116
Yb6 -0.00056 0.00081 0.00088
Yb7 0.00150 0.00028 0.00258
Yb8 0.00106 0.00101 -0.00096
Yb9 0.00048 -0.00008 -0.00006
Yb10 -0.00102 -0.00012 0.00068
Yb11 -0.00053 0.00061 0.00001
Yb12 -0.00104 0.00116 -0.00040
Yb13 -0.00057 -0.00061 0.00033
Yb14 -0.00151 -0.00072 0.00053
Yb15 0.00609 0.00281 -0.00278
Yb16 0.00071 -0.00026 -0.00017
Sm1 -0.00036 -0.00014 -0.00125
Sm2 -0.00101 -0.00070 0.00114
Sm3 -0.00074 -0.00015 0.00068
Sm4 -0.00021 0.00041 0.00003
Sm5 0.00176 0.00051 0.00070
Sm6 0.00123 -0.00121 0.00047
Sm7 -0.00092 -0.00110 -0.00018
Sm8 0.00127 -0.00051 0.00109

Yb1 moved by -0.00424 -0.01439 0.00001
Eu1 -0.00500 -0.00130 0.00504
Eu2 0.00062 -0.00115 -0.00069
Eu3 0.00145 0.00104 0.00045
Eu4 -0.00079 -0.01246 -0.00239
Eu5 -0.00069 -0.00021 -0.00198
Eu6 0.00106 -0.00106 0.00026
Eu7 -0.00076 -0.00005 0.00081
Eu8 0.00039 0.00059 -0.00011
Eu9 0.00081 0.00134 -0.00099
Eu10 -0.00001 -0.01127 -0.00298
Eu11 -0.00010 0.00076 -0.00032
Eu12 0.00072 -0.00047 0.00171
Eu13 0.00078 0.00079 0.00028
Eu14 -0.00023 0.00013 0.00034
Eu15 -0.00060 -0.00073 -0.00022
Eu16 -0.00186 0.00019 -0.00039
Eu17 0.00041 -0.00020 -0.00046
Eu18 0.00023 -0.00023 -0.00094
Eu19 -0.00136 0.00165 -0.00034
Eu20 0.00041 0.00032 0.00026
Eu21 0.00119 0.00023 -0.00119
Eu22 0.00017 0.00091 -0.00064
Eu23 0.00090 0.00000 -0.00061
Eu24 0.00066 0.00083 -0.00050
Eu25 0.00124 -0.00143 0.00037
Eu26 -0.00013 0.00001 -0.00089
Eu27 0.00102 -0.00072 0.00051
Eu28 0.00174 -0.00094 0.00062
Eu29 -0.00091 -0.00097 -0.00060
Eu30 -0.00235 0.00027 0.00052
Yb1 0.01036 0.03478 -0.00057
Yb2 -0.00095 -0.00278 0.00035
Yb3 0.00119 -0.00183 0.00153
Yb4 -0.00009 0.00045 -0.00012
Yb5 -0.00068 0.00003 -0.00124
Yb6 -0.00083 0.00086 0.00064
Yb7 -0.00084 -0.00096 -0.00327
Yb8 -0.00039 0.00019 0.00020
Yb9 0.00047 0.00015 0.00018
Yb10 -0.00100 0.00003 0.00085
Yb11 -0.00039 0.00080 -0.00004
Yb12 -0.00081 0.00026 0.00006
Yb13 -0.00054 -0.00041 0.00064
Yb14 -0.00257 0.00066 0.00050
Yb15 -0.00394 -0.00347 0.00436
Yb16 0.00043 -0.00031 -0.00019
Sm1 -0.00020 0.00030 -0.00145
Sm2 -0.00059 -0.00067 0.00044
Sm3 -0.00110 -0.00132 0.00091
Sm4 -0.00032 0.00041 -0.00023
Sm5 0.00206 0.00020 -0.00006
Sm6 0.00170 -0.00108 0.00029
Sm7 -0.00039 -0.00130 -0.00020
Sm8 0.00039 -0.00093 0.00159

Yb1 moved by 0.00122 0.00361 0.01451
Eu1 -0.00337 -0.00077 0.00343
Eu2 0.00000 -0.00068 -0.00054
Eu3 0.00144 0.00064 0.00037
Eu4 0.00107 0.00554 0.00228
Eu5 0.00242 0.00140 0.00820
Eu6 0.00123 -0.00069 0.00052
Eu7 -0.00072 0.00005 0.00079
Eu8 0.00055 0.00074 -0.00003
Eu9 0.00022 -0.00022 -0.00082
Eu10 0.00007 0.00480 0.00033
Eu11 -0.00025 0.00085 -0.00037
Eu12 0.00110 0.00063 0.00118
Eu13 0.00024 -0.00045 -0.00076
Eu14 -0.00013 0.00009 -0.00030
Eu15 -0.00027 -0.00033 -0.00023
Eu16 -0.00192 -0.00096 0.00017
Eu17 0.00045 0.00006 -0.00099
Eu18 0.00034 0.00032 -0.00026
Eu19 -0.00141 0.00158 -0.00035
Eu20 0.00075 0.00043 0.00006
Eu21 0.00058 0.00091 -0.00080
Eu22 0.00022 0.00043 -0.00057
Eu23 0.00060 -0.00014 -0.00061
Eu24 0.00057 0.00096 -0.00066
Eu25 0.00125 -0.00020 0.00059
Eu26 -0.00017 0.00003 -0.00077
Eu27 0.00095 -0.00004 0.00097
Eu28 0.00093 -0.00010 0.00105
Eu29 -0.00099 -0.00105 -0.00070
Eu30 -0.00217 -0.00041 -0.00009
Yb1 -0.00277 -0.00866 -0.03332
Yb2 0.00040 -0.00239 -0.00055
Yb3 0.00012 -0.00016 0.00227
Yb4 -0.00016 0.00030 -0.00010
Yb5 -0.00066 0.00022 -0.00096
Yb6 -0.00026 0.00091 0.00086
Yb7 0.00424 0.00145 0.01325
Yb8 0.00172 -0.00053 -0.00108
Yb9 0.00056 -0.00006 0.00027
Yb10 -0.00088 -0.00018 0.00073
Yb11 -0.00030 0.00059 0.00001
Yb12 -0.00138 0.00047 0.00054
Yb13 -0.00088 -0.00053 0.00068
Yb14 -0.00185 -0.00023 0.00041
Yb15 -0.00207 -0.00162 0.00425
Yb16 0.00045 -0.00029 -0.00020
Sm1 -0.00018 0.00006 -0.00135
Sm2 -0.00091 -0.00038 0.00087
Sm3 -0.00081 -0.00040 0.00077
Sm4 -0.00014 0.00037 0.00019
Sm5 0.00161 0.00051 0.00027
Sm6 0.00094 -0.00113 0.00014
Sm7 -0.00103 -0.00104 -0.00013
Sm8 0.00065 -0.00074 0.00118

Yb1 moved by -0.00122 -0.00361 -0.01451
Eu1 0.00370 0.00388 -0.00291
Eu2 0.00055 -0.00088 -0.00175
Eu3 0.00106 0.00096 0.00052
Eu4 0.00007 -0.00636 -0.00087
Eu5 -0.00278 -0.00125 -0.00952
Eu6 0.00140 -0.00087 0.00018
Eu7 -0.00075 -0.00004 0.00059
Eu8 0.00050 0.00087 -0.00012
Eu9 0.00037 0.00045 -0.00092
Eu10 0.00009 -0.00504 -0.00175
Eu11 -0.00004 0.00064 -0.00012
Eu12 0.00087 0.00001 0.00182
Eu13 0.00080 0.00091 0.00066
Eu14 -0.00070 0.00008 0.00144
Eu15 -0.00054 -0.00055 -0.00041
Eu16 -0.00228 -0.00081 -0.00014
Eu17 0.00067 -0.00023 -0.00001
Eu18 0.00060 -0.00044 -0.00081
Eu19 -0.00160 0.00149 -0.00020
Eu20 0.00040 0.00048 0.00023
Eu21 0.00119 0.00035 -0.00119
Eu22 -0.00010 0.00107 -0.00100
Eu23 0.00111 -0.00005 -0.00067
Eu24 0.00040 0.00091 0.00017
Eu25 0.00098 0.00085 -0.00192
Eu26 0.00001 0.00000 -0.00084
Eu27 0.00083 -0.00058 0.00058
Eu28 -0.00079 0.00054 0.00028
Eu29 -0.00069 -0.00101 -0.00079
Eu30 -0.00269 0.00015 0.00050
Yb1 0.00320 0.00791 0.03339
Yb2 -0.00097 -0.00166 0.00001
Yb3 -0.00119 -0.00023 0.00048
Yb4 -0.00029 0.00025 0.00009
Yb5 -0.00060 0.00002 -0.00141
Yb6 -0.00111 0.00073 0.00065
Yb7 -0.00376 -0.00221 -0.01437
Yb8 -0.00105 0.00170 0.00027
Yb9 0.00040 0.00014 -0.00014
Yb10 -0.00109 0.00009 0.00080
Yb11 -0.00063 0.00083 -0.00003
Yb12 -0.00044 0.00097 -0.00088
Yb13 -0.00022 -0.00051 0.00028
Yb14 -0.00222 0.00018 0.00063
Yb15 0.00418 0.00096 -0.00259
Yb16 0.00069 -0.00029 -0.00017
Sm1 -0.00036 0.00009 -0.00132
Sm2 -0.00066 -0.00099 0.00074
Sm3 -0.00100 -0.00106 0.00082
Sm4 -0.00041 0.00042 -0.00042
Sm5 0.00222 0.00022 0.00038
Sm6 0.00196 -0.00115 0.00062
Sm7 -0.00027 -0.00132 -0.00026
Sm8 0.00099 -0.00069 0.00146

Yb2 moved by 0.01500 0.00002 0.00007
Eu1 -0.00009 0.00233 0.00030
Eu2 0.00066 -0.00039 -0.00095
Eu3 0.00331 0.00158 0.00115
Eu4 0.00692 0.00300 -0.00424
Eu5 0.00656 -0.00345 0.00039
Eu6 0.00130 -0.00062 0.00049
Eu7 -0.00077 0.00021 0.00063
Eu8 0.00054 0.00070 -0.00024
Eu9 0.00036 -0.00006 -0.00060
Eu10 0.00004 -0.00010 -0.00053
Eu11 0.00085 0.00091 0.00209
Eu12 0.00095 0.00048 0.00140
Eu13 0.00055 0.00019 0.00003
Eu14 -0.00054 0.00016 0.00093
Eu15 -0.00048 -0.00033 -0.00034
Eu16 -0.00215 -0.00130 0.00026
Eu17 0.00082 0.00030 -0.00058
Eu18 0.00041 -0.00040 -0.00070
Eu19 -0.00135 0.00158 -0.00032
Eu20 0.00123 0.00082 0.00000
Eu21 0.00068 0.00236 -0.00072
Eu22 0.00028 0.00067 -0.00102
Eu23 0.00572 0.00270 -0.00529
Eu24 0.00108 0.00118 -0.00033
Eu25 0.00097 0.00017 -0.00041
Eu26 -0.00016 -0.00015 -0.00091
Eu27 0.00088 -0.00025 0.00066
Eu28 0.00030 -0.00003 0.00052
Eu29 -0.00043 -0.00113 -0.00102
Eu30 -0.00181 -0.00059 -0.00003
Yb1 0.00067 0.00019 0.00050
Yb2 -0.03329 -0.00309 0.00000
Yb3 0.00087 0.00015 0.00477
Yb4 -0.00042 -0.00007 0.00004
Yb5 -0.00089 -0.00006 -0.00100
Yb6 -0.00077 0.00079 0.00071
Yb7 0.00023 -0.00045 -0.00036
Yb8 0.00035 0.00062 -0.00039
Yb9 0.00051 -0.00012 0.00021
Yb10 -0.00099 -0.00015 0.00086
Yb11 -0.00060 0.00080 -0.00004
Yb12 -0.00113 0.00057 -0.00032
Yb13 -0.00047 -0.00055 0.00023
Yb14 -0.00113 0.00010 0.00048
Yb15 0.00108 -0.00026 0.00072
Yb16 0.00052 -0.00014 -0.00037
Sm1 -0.00028 0.00016 -0.00092
Sm2 -0.00051 -0.00124 0.00159
Sm3 -0.00143 -0.00005 0.00035
Sm4 -0.00080 0.00020 0.00007
Sm5 0.01099 -0.00524 0.00196
Sm6 0.00137 -0.00122 0.00000
Sm7 -0.00064 -0.00120 -0.00042
Sm8 0.00015 -0.00036 0.00079

Yb2 moved by -0.01500 -0.00002 -0.00007
Eu1 0.00044 0.00080 0.00022
Eu2 -0.00016 -0.00117 -0.00135
Eu3 -0.00090 -0.00004 -0.00033
Eu4 -0.00572 -0.00380 0.00560
Eu5 -0.00682 0.00344 -0.00193
Eu6 0.00132 -0.00090 0.00017
Eu7 -0.00074 -0.00019 0.00077
Eu8 0.00051 0.00092 0.00009
Eu9 0.00022 0.00028 -0.00112
Eu10 0.00014 -0.00011 -0.00088
Eu11 -0.00115 0.00058 -0.00261
Eu12 0.00101 0.00019 0.00152
Eu13 0.00047 0.00024 -0.00015
Eu14 -0.00027 0.00001 0.00022
Eu15 -0.00031 -0.00052 -0.00033
Eu16 -0.00195 -0.00046 -0.00019
Eu17 0.00032 -0.00046 -0.00041
Eu18 0.00052 0.00026 -0.00036
Eu19 -0.00165 0.00149 -0.00023
Eu20 -0.00008 0.00009 0.00032
Eu21 0.00108 -0.00119 -0.00123
Eu22 -0.00019 0.00083 -0.00053
Eu23 -0.00406 -0.00296 0.00410
Eu24 -0.00010 0.00071 -0.00015
Eu25 0.00126 0.00048 -0.00095
Eu26 0.00000 0.00017 -0.00072
Eu27 0.00097 -0.00040 0.00090
Eu28 -0.00016 0.00044 0.00080
Eu29 -0.00125 -0.00095 -0.00046
Eu30 -0.00304 0.00037 0.00045
Yb1 -0.00024 -0.00096 -0.00056
Yb2 0.03275 -0.00103 -0.00056
Yb3 -0.00194 -0.00049 -0.00198
Yb4 -0.00002 0.00065 -0.00005
Yb5 -0.00035 0.00031 -0.00140
Yb6 -0.00062 0.00088 0.00081
Yb7 0.00041 -0.00025 -0.00036
Yb8 0.00032 0.00059 -0.00036
Yb9 0.00044 0.00018 -0.00009
Yb10 -0.00102 0.00007 0.00068
Yb11 -0.00032 0.00060 -0.00001
Yb12 -0.00066 0.00088 -0.00001
Yb13 -0.00063 -0.00048 0.00074
Yb14 -0.00296 -0.00014 0.00054
Yb15 0.00099 -0.00041 0.00094
Yb16 0.00060 -0.00043 -0.00001
Sm1 -0.00028 -0.00001 -0.00178
Sm2 -0.00107 -0.00013 0.00000
Sm3 -0.00041 -0.00143 0.00124
Sm4 0.00029 0.00062 -0.00029
Sm5 -0.00741 0.00615 -0.00137
Sm6 0.00157 -0.00107 0.00076
Sm7 -0.00069 -0.00120 0.00003
Sm8 0.00153 -0.00110 0.00192

Yb2 moved by 0.00424 0.01439 -0.00001
Eu1 0.00075 0.01181 0.00236
Eu2 0.00006 -0.00080 -0.00103
Eu3 0.00257 0.00160 0.00086
Eu4 0.00585 0.00236 -0.00344
Eu5 -0.00172 0.00116 -0.00086
Eu6 0.00145 0.00013 0.00031
Eu7 -0.00045 0.00029 0.00047
Eu8 0.00053 0.00071 -0.00013
Eu9 0.00006 0.00016 -0.00064
Eu10 0.00004 0.00027 -0.00014
Eu11 0.00036 0.00102 0.00120
Eu12 0.00112 0.00058 0.00105
Eu13 0.00034 0.00019 -0.00035
Eu14 -0.00056 0.00014 0.00057
Eu15 -0.00022 0.00001 -0.00037
Eu16 -0.00200 -0.00162 0.00025
Eu17 0.00090 0.00030 -0.00045
Eu18 0.00038 -0.00066 -0.00062
Eu19 -0.00141 0.00152 -0.00041
Eu20 0.00085 0.00122 0.00035
Eu21 0.00217 0.01201 0.00147
Eu22 0.00014 0.00029 -0.00113
Eu23 0.00512 0.00224 -0.00471
Eu24 0.00070 0.00162 0.00013
Eu25 0.00102 0.00018 -0.00046
Eu26 -0.00023 0.00023 -0.00059
Eu27 0.00085 -0.00051 0.00081
Eu28 -0.00008 0.00029 0.00062
Eu29 -0.00084 -0.00083 -0.00067
Eu30 -0.00214 0.00024 -0.00008
Yb1 0.00091 0.00036 -0.00043
Yb2 -0.01055 -0.03523 0.00008
Yb3 0.00012 0.00066 0.00358
Yb4 -0.00081 -0.00084 0.00002
Yb5 -0.00090 0.00014 -0.00098
Yb6 -0.00075 0.00073 0.00076
Yb7 0.00020 -0.00031 -0.00006
Yb8 0.00038 0.00063 -0.00039
Yb9 0.00039 0.00005 0.00005
Yb10 -0.00101 -0.00016 0.00064
Yb11 -0.00030 0.00038 0.00020
Yb12 -0.00109 0.00014 -0.00044
Yb13 -0.00056 -0.00055 0.00028
Yb14 -0.00166 0.00049 0.00067
Yb15 0.00092 -0.00035 0.00080
Yb16 0.00066 -0.00032 -0.00023
Sm1 -0.00014 0.00016 -0.00118
Sm2 -0.00116 -0.00028 0.00052
Sm3 -0.00011 -0.00025 0.00042
Sm4 -0.00064 0.00018 0.00005
Sm5 -0.00082 0.00120 0.00002
Sm6 0.00130 -0.00102 0.00032
Sm7 -0.00068 -0.00128 -0.00005
Sm8 0.00067 -0.00071 0.00107

Yb2 moved by -0.00424 -0.01439 0.00001
Eu1 -0.00040 -0.00899 -0.00192
Eu2 0.00046 -0.00077 -0.00127
Eu3 -0.00011 -0.00001 -0.00001
Eu4 -0.00468 -0.00323 0.00484
Eu5 0.00124 -0.00105 -0.00073
Eu6 0.00118 -0.00165 0.00035
Eu7 -0.00104 -0.00025 0.00094
Eu8 0.00052 0.00093 -0.00001
Eu9 0.00052 0.00007 -0.00109
Eu10 0.00012 -0.00049 -0.00129
Eu11 -0.00069 0.00049 -0.00174
Eu12 0.00086 0.00008 0.00189
Eu13 0.00067 0.00024 0.00024
Eu14 -0.00027 0.00001 0.00057
Eu15 -0.00058 -0.00087 -0.00030
Eu16 -0.00214 -0.00015 -0.00017
Eu17 0.00024 -0.00045 -0.00055
Eu18 0.00055 0.00053 -0.00045
Eu19 -0.00158 0.00156 -0.00014
Eu20 0.00032 -0.00032 -0.00005
Eu21 -0.00034 -0.01049 -0.00334
Eu22 -0.00005 0.00119 -0.00043
Eu23 -0.00345 -0.00244 0.00349
Eu24 0.00027 0.00023 -0.00056
Eu25 0.00120 0.00047 -0.00090
Eu26 0.00005 -0.00020 -0.00103
Eu27 0.00099 -0.00014 0.00074
Eu28 0.00024 0.00011 0.00070
Eu29 -0.00085 -0.00125 -0.00082
Eu30 -0.00275 -0.00047 0.00051
Yb1 -0.00050 -0.00112 0.00037
Yb2 0.00998 0.03111 -0.00067
Yb3 -0.00119 -0.00099 -0.00076
Yb4 0.00039 0.00143 -0.00003
Yb5 -0.00034 0.00011 -0.00144
Yb6 -0.00064 0.00094 0.00076
Yb7 0.00044 -0.00039 -0.00066
Yb8 0.00028 0.00058 -0.00036
Yb9 0.00056 0.00001 0.00007
Yb10 -0.00101 0.00009 0.00091
Yb11 -0.00061 0.00102 -0.00023
Yb12 -0.00069 0.00132 0.00013
Yb13 -0.00055 -0.00048 0.00069
Yb14 -0.00245 -0.00048 0.00030
Yb15 0.00115 -0.00032 0.00086
Yb16 0.00047 -0.00025 -0.00013
Sm1 -0.00042 0.00000 -0.00154
Sm2 -0.00042 -0.00110 0.00107
Sm3 -0.00174 -0.00122 0.00117
Sm4 0.00012 0.00064 -0.00026
Sm5 0.00465 -0.00052 0.00065
Sm6 0.00164 -0.00128 0.00044
Sm7 -0.00065 -0.00112 -0.00034
Sm8 0.00100 -0.00074 0.00161

Yb2 moved by 0.00122 0.00361 0.01451
Eu1 0.00009 0.00592 0.00124
Eu2 0.00035 -0.00072 -0.00108
Eu3 0.00199 0.00117 0.00142
Eu4 -0.00313 -0.00240 0.00343
Eu5 0.00088 -0.00035 -0.00024
Eu6 0.00144 -0.00056 0.00022
Eu7 -0.00074 0.00001 0.00068
Eu8 0.00051 0.00089 0.00006
Eu9 0.00040 0.00026 -0.00085
Eu10 0.00007 0.00035 -0.00048
Eu11 0.00228 0.00161 0.00737
Eu12 0.00100 0.00015 0.00151
Eu13 0.00060 0.00003 0.00012
Eu14 -0.00021 0.00008 0.00061
Eu15 -0.00043 -0.00038 -0.00040
Eu16 -0.00205 -0.00085 -0.00005
Eu17 0.00044 -0.00003 -0.00039
Eu18 0.00035 -0.00023 -0.00048
Eu19 -0.00137 0.00141 -0.00028
Eu20 0.00037 0.00074 0.00078
Eu21 0.00181 0.00636 0.00028
Eu22 -0.00013 0.00069 -0.00127
Eu23 -0.00273 -0.00248 0.00275
Eu24 0.00068 0.00108 0.00021
Eu25 0.00136 0.00041 -0.00136
Eu26 -0.00003 0.00026 -0.00067
Eu27 0.00075 -0.00035 0.00069
Eu28 -0.00016 0.00029 0.00057
Eu29 -0.00070 -0.00088 -0.00076
Eu30 -0.00234 -0.00029 0.00067
Yb1 0.00120 -0.00108 -0.00028
Yb2 -0.00277 -0.01012 -0.03065
Yb3 0.00271 0.00141 0.01366
Yb4 -0.00022 0.00009 0.00002
Yb5 -0.00050 0.00024 -0.00124
Yb6 -0.00053 0.00070 0.00060
Yb7 0.00004 -0.00028 -0.00009
Yb8 0.00030 0.00066 -0.00026
Yb9 0.00053 0.00008 0.00008
Yb10 -0.00072 -0.00029 0.00103
Yb11 -0.00033 0.00048 -0.00002
Yb12 -0.00110 0.00025 -0.00074
Yb13 -0.00078 -0.00054 0.00065
Yb14 -0.00192 0.00058 0.00129
Yb15 0.00068 -0.00039 0.00092
Yb16 0.00049 -0.00031 -0.00032
Sm1 0.00035 0.00014 -0.00115
Sm2 -0.00048 -0.00099 0.00081
Sm3 -0.00122 -0.00054 0.00079
Sm4 0.00016 0.00024 -0.00014
Sm5 0.00223 -0.00002 0.00021
Sm6 0.00117 -0.00105 -0.00009
Sm7 -0.00072 -0.00107 -0.00022
Sm8 0.00009 -0.00047 0.00087

Yb2 moved by -0.00122 -0.00361 -0.01451
Eu1 0.00023 -0.00284 -0.00071
Eu2 0.00018 -0.00082 -0.00120
Eu3 0.00049 0.00042 -0.00054
Eu4 0.00428 0.00156 -0.00199
Eu5 -0.00132 0.00049 -0.00130
Eu6 0.00115 -0.00096 0.00046
Eu7 -0.00073 0.00001 0.00069
Eu8 0.00053 0.00071 -0.00022
Eu9 0.00018 -0.00003 -0.00085
Eu10 0.00011 -0.00056 -0.00092
Eu11 -0.00249 -0.00010 -0.00763
Eu12 0.00096 0.00050 0.00141
Eu13 0.00042 0.00041 -0.00024
Eu14 -0.00061 0.00009 0.00051
Eu15 -0.00035 -0.00051 -0.00026
Eu16 -0.00207 -0.00091 0.00012
Eu17 0.00069 -0.00012 -0.00060
Eu18 0.00059 0.00007 -0.00057
Eu19 -0.00163 0.00164 -0.00027
Eu20 0.00075 0.00020 -0.00045
Eu21 -0.00004 -0.00507 -0.00225
Eu22 0.00023 0.00079 -0.00032
Eu23 0.00441 0.00225 -0.00404
Eu24 0.00031 0.00080 -0.00067
Eu25 0.00085 0.00023 0.00004
Eu26 -0.00013 -0.00023 -0.00095
Eu27 0.00104 -0.00028 0.00087
Eu28 0.00033 0.00013 0.00074
Eu29 -0.00097 -0.00118 -0.00073
Eu30 -0.00248 0.00004 -0.00024
Yb1 -0.00078 0.00031 0.00017
Yb2 0.00226 0.00606 0.03016
Yb3 -0.00396 -0.00182 -0.01132
Yb4 -0.00024 0.00046 -0.00003
Yb5 -0.00074 0.00002 -0.00113
Yb6 -0.00084 0.00095 0.00088
Yb7 0.00058 -0.00043 -0.00061
Yb8 0.00035 0.00054 -0.00048
Yb9 0.00042 -0.00001 0.00004
Yb10 -0.00126 0.00020 0.00049
Yb11 -0.00060 0.00092 -0.00001
Yb12 -0.00070 0.00120 0.00044
Yb13 -0.00033 -0.00050 0.00031
Yb14 -0.00215 -0.00061 -0.00028
Yb15 0.00141 -0.00030 0.00074
Yb16 0.00064 -0.00026 -0.00005
Sm1 -0.00090 0.00002 -0.00153
Sm2 -0.00111 -0.00039 0.00080
Sm3 -0.00059 -0.00092 0.00078
Sm4 -0.00070 0.00056 -0.00008
Sm5 0.00162 0.00070 0.00042
Sm6 0.00172 -0.00121 0.00086
Sm7 -0.00057 -0.00131 -0.00016
Sm8 0.00156 -0.00098 0.00180

Yb3 moved by 0.01500 0.00002 0.00007
Eu1 0.00120 0.00161 0.00015
Eu2 -0.00006 -0.00089 -0.00101
Eu3 0.00756 0.00470 -0.00568
Eu4 0.00106 -0.00077 0.00079
Eu5 -0.00073 -0.00022 -0.00141
Eu6 0.00115 -0.00107 0.00052
Eu7 -0.00080 0.00018 0.00057
Eu8 0.00049 0.00085 0.00018
Eu9 0.00026 0.00068 -0.00117
Eu10 -0.00015 0.00007 -0.00078
Eu11 -0.00023 0.00078 -0.00023
Eu12 0.00088 0.00013 0.00150
Eu13 0.00055 0.00002 -0.00008
Eu14 -0.00021 0.00001 0.00019
Eu15 -0.00049 -0.00039 -0.00037
Eu16 -0.00208 -0.00080 0.00005
Eu17 0.00053 -0.00039 -0.00052
Eu18 0.00054 0.00010 -0.00037
Eu19 -0.00153 0.00151 -0.00035
Eu20 0.00049 0.00033 -0.00010
Eu21 0.00083 0.00053 -0.00106
Eu22 0.00001 0.00070 -0.00048
Eu23 0.00074 -0.00006 -0.00043
Eu24 0.00032 0.00081 -0.00018
Eu25 0.00777 0.00403 -0.00646
Eu26 -0.00017 0.00002 -0.00071
Eu27 0.00091 -0.00057 0.00101
Eu28 0.00001 0.00043 0.00039
Eu29 -0.00068 -0.00120 -0.00084
Eu30 -0.00268 -0.00007 0.00043
Yb1 0.01016 -0.00515 0.00101
Yb2 0.00112 -0.00176 0.00303
Yb3 -0.04219 0.00010 0.00130
Yb4 -0.00020 0.00039 -0.00006
Yb5 -0.00054 0.00016 -0.00130
Yb6 -0.00094 0.00088 0.00076
Yb7 0.00054 0.00037 0.00041
Yb8 0.00102 0.00050 -0.00051
Yb9 0.00043 0.00006 0.00000
Yb10 -0.00053 0.00028 0.00061
Yb11 -0.00048 0.00059 -0.00004
Yb12 0.00009 0.00209 0.00011
Yb13 -0.00062 -0.00055 0.00091
Yb14 -0.00182 0.00122 0.00095
Yb15 0.00138 -0.00040 0.00103
Yb16 0.00059 -0.00030 -0.00019
Sm1 -0.00213 -0.00033 -0.00246
Sm2 -0.00084 -0.00080 0.00085
Sm3 -0.00047 -0.00115 0.00045
Sm4 0.00006 0.00059 -0.00035
Sm5 0.00207 0.00167 0.00101
Sm6 0.00366 -0.00062 0.00522
Sm7 -0.00067 -0.00074 -0.00014
Sm8 0.01478 -0.00819 0.00392

Yb3 moved by -0.01500 -0.00002 -0.00007
Eu1 -0.00087 0.00150 0.00033
Eu2 0.00061 -0.00069 -0.00130
Eu3 -0.00510 -0.00317 0.00668
Eu4 0.00013 -0.00005 0.00067
Eu5 0.00027 0.00033 -0.00017
Eu6 0.00149 -0.00045 0.00014
Eu7 -0.00071 -0.00016 0.00084
Eu8 0.00056 0.00079 -0.00032
Eu9 0.00033 -0.00046 -0.00057
Eu10 0.00032 -0.00028 -0.00066
Eu11 -0.00008 0.00073 -0.00027
Eu12 0.00110 0.00053 0.00146
Eu13 0.00048 0.00041 -0.00004
Eu14 -0.00061 0.00016 0.00095
Eu15 -0.00031 -0.00046 -0.00030
Eu16 -0.00208 -0.00097 0.00000
Eu17 0.00061 0.00024 -0.00047
Eu18 0.00040 -0.00024 -0.00070
Eu19 -0.00146 0.00155 -0.00019
Eu20 0.00066 0.00058 0.00040
Eu21 0.00096 0.00069 -0.00089
Eu22 0.00008 0.00079 -0.00108
Eu23 0.00097 -0.00014 -0.00085
Eu24 0.00066 0.00106 -0.00029
Eu25 -0.00547 -0.00331 0.00500
Eu26 0.00000 0.00001 -0.00092
Eu27 0.00093 -0.00007 0.00055
Eu28 0.00013 -0.00002 0.00094
Eu29 -0.00100 -0.00088 -0.00064
Eu30 -0.00223 -0.00017 -0.00001
Yb1 -0.00948 0.00422 -0.00102
Yb2 -0.00168 -0.00233 -0.00362
Yb3 0.04105 -0.00048 0.00149
Yb4 -0.00024 0.00017 0.00005
Yb5 -0.00071 0.00009 -0.00111
Yb6 -0.00045 0.00080 0.00076
Yb7 0.00012 -0.00110 -0.00115
Yb8 -0.00037 0.00071 -0.00024
Yb9 0.00052 0.00000 0.00012
Yb10 -0.00148 -0.00037 0.00094
Yb11 -0.00044 0.00082 0.00000
Yb12 -0.00186 -0.00058 -0.00042
Yb13 -0.00048 -0.00048 0.00005
Yb14 -0.00230 -0.00132 0.00006
Yb15 0.00067 -0.00026 0.00063
Yb16 0.00054 -0.00027 -0.00018
Sm1 0.00153 0.00045 -0.00029
Sm2 -0.00074 -0.00061 0.00074
Sm3 -0.00137 -0.00032 0.00115
Sm4 -0.00058 0.00023 0.00015
Sm5 0.00174 -0.00092 -0.00035
Sm6 -0.00068 -0.00167 -0.00445
Sm7 -0.00067 -0.00167 -0.00026
Sm8 -0.01340 0.00696 -0.00128

Yb3 moved by 0.00424 0.01439 -0.00001
Eu1 0.00024 0.00207 0.00065
Eu2 -0.00007 -0.00108 -0.00106
Eu3 0.00698 0.00424 -0.00472
Eu4 0.00019 0.00018 0.00074
Eu5 -0.00020 -0.00012 -0.00089
Eu6 0.00095 -0.00182 0.00049
Eu7 -0.00065 0.00030 0.00052
Eu8 0.00046 0.00091 0.00011
Eu9 0.00097 0.00052 -0.00121
Eu10 0.00032 -0.00068 -0.00104
Eu11 -0.00008 0.00089 -0.00017
Eu12 0.00073 -0.00032 0.00186
Eu13 0.00050 0.00050 0.00015
Eu14 -0.00034 -0.00006 0.00042
Eu15 -0.00052 -0.00038 -0.00042
Eu16 -0.00224 -0.00032 -0.00006
Eu17 0.00056 -0.00009 -0.00055
Eu18 0.00046 0.00001 -0.00067
Eu19 -0.00144 0.00165 -0.00033
Eu20 0.00057 0.00056 0.00020
Eu21 0.00085 0.00006 -0.00134
Eu22 -0.00007 0.00075 -0.00045
Eu23 0.00081 -0.00023 -0.00056
Eu24 0.00032 0.00081 -0.00044
Eu25 0.00679 0.00352 -0.00550
Eu26 -0.00024 -0.00014 -0.00103
Eu27 0.00076 -0.00023 0.00074
Eu28 0.00020 0.00031 0.00064
Eu29 -0.00096 -0.00103 -0.00075
Eu30 -0.00246 -0.00018 0.00039
Yb1 -0.00160 0.00130 -0.00008
Yb2 0.00041 -0.00123 0.00201
Yb3 -0.01198 -0.03897 0.00210
Yb4 -0.00002 0.00049 -0.00009
Yb5 -0.00066 0.00004 -0.00138
Yb6 -0.00083 0.00086 0.00070
Yb7 0.00122 0.00014 -0.00126
Yb8 0.00051 0.00079 -0.00032
Yb9 0.00054 0.00005 0.00008
Yb10 -0.00052 -0.00011 0.00153
Yb11 -0.00066 0.00112 0.00009
Yb12 0.00034 0.01362 0.00288
Yb13 -0.00051 -0.00049 0.00077
Yb14 -0.00111 0.01326 0.00326
Yb15 0.00112 -0.00048 0.00081
Yb16 0.00053 -0.00029 -0.00009
Sm1 -0.00213 -0.00016 -0.00266
Sm2 -0.00024 -0.00167 0.00099
Sm3 -0.00093 -0.00082 0.00093
Sm4 -0.00026 0.00046 -0.00016
Sm5 0.00332 0.00126 -0.00059
Sm6 0.00265 -0.00031 0.00410
Sm7 -0.00054 0.00013 -0.00019
Sm8 -0.00203 0.00033 0.00091

Yb3 moved by -0.00424 -0.01439 0.00001
Eu1 0.00010 0.00099 -0.00011
Eu2 0.00059 -0.00050 -0.00124
Eu3 -0.00453 -0.00264 0.00568
Eu4 0.00096 -0.00103 0.00072
Eu5 -0.00023 0.00022 -0.00069
Eu6 0.00169 0.00032 0.00016
Eu7 -0.00085 -0.00029 0.00089
Eu8 0.00059 0.00071 -0.00025
Eu9 -0.00038 -0.00030 -0.00051
Eu10 -0.00014 0.00046 -0.00039
Eu11 -0.00023 0.00062 -0.00033
Eu12 0.00124 0.00097 0.00108
Eu13 0.00053 -0.00007 -0.00026
Eu14 -0.00047 0.00023 0.00072
Eu15 -0.00027 -0.00047 -0.00025
Eu16 -0.00190 -0.00145 0.00013
Eu17 0.00058 -0.00006 -0.00044
Eu18 0.00047 -0.00015 -0.00039
Eu19 -0.00156 0.00142 -0.00023
Eu20 0.00058 0.00034 0.00011
Eu21 0.00093 0.00115 -0.00062
Eu22 0.00016 0.00075 -0.00111
Eu23 0.00090 0.00003 -0.00072
Eu24 0.00066 0.00105 -0.00003
Eu25 -0.00450 -0.00287 0.00408
Eu26 0.00007 0.00016 -0.00059
Eu27 0.00107 -0.00042 0.00081
Eu28 -0.00005 0.00010 0.00069
Eu29 -0.00072 -0.00104 -0.00073
Eu30 -0.00244 -0.00006 0.00002
Yb1 0.00199 -0.00204 0.00002
Yb2 -0.00097 -0.00286 -0.00263
Yb3 0.01087 0.03861 0.00068
Yb4 -0.00042 0.00008 0.00009
Yb5 -0.00059 0.00021 -0.00102
Yb6 -0.00056 0.00082 0.00082
Yb7 -0.00057 -0.00086 0.00054
Yb8 0.00015 0.00042 -0.00043
Yb9 0.00041 0.00002 0.00003
Yb10 -0.00151 0.00008 -0.00002
Yb11 -0.00027 0.00029 -0.00012
Yb12 -0.00215 -0.01256 -0.00334
Yb13 -0.00059 -0.00054 0.00019
Yb14 -0.00297 -0.01290 -0.00213
Yb15 0.00094 -0.00018 0.00085
Yb16 0.00060 -0.00029 -0.00028
Sm1 0.00157 0.00030 -0.00008
Sm2 -0.00133 0.00027 0.00059
Sm3 -0.00093 -0.00066 0.00066
Sm4 -0.00027 0.00037 -0.00005
Sm5 0.00050 -0.00052 0.00122
Sm6 0.00030 -0.00196 -0.00330
Sm7 -0.00080 -0.00254 -0.00020
Sm8 0.00375 -0.00180 0.00180

Yb3 moved by 0.00122 0.00361 0.01451
Eu1 0.00035 0.00205 0.00089
Eu2 0.00039 -0.00083 -0.00126
Eu3 -0.00270 -0.00163 0.00411
Eu4 0.00052 -0.00047 0.00173
Eu5 -0.00087 -0.00027 -0.00132
Eu6 0.00131 -0.00078 0.00026
Eu7 -0.00080 -0.00002 0.00094
Eu8 0.00063 0.00100 -0.00005
Eu9 0.00018 0.00005 -0.00074
Eu10 0.00009 -0.00032 -0.00097
Eu11 -0.00018 0.00107 0.00009
Eu12 0.00105 0.00006 0.00133
Eu13 0.00039 0.00050 0.00015
Eu14 -0.00066 0.00003 0.00082
Eu15 -0.00062 -0.00032 -0.00022
Eu16 -0.00198 -0.00078 -0.00003
Eu17 0.00070 0.00004 -0.00055
Eu18 0.00044 0.00003 -0.00047
Eu19 -0.00157 0.00147 -0.00036
Eu20 0.00042 0.00045 0.00020
Eu21 0.00088 -0.00008 -0.00140
Eu22 0.00026 0.00070 -0.00124
Eu23 0.00084 0.00019 -0.00104
Eu24 0.00048 0.00055 -0.00020
Eu25 -0.00285 -0.00190 0.00272
Eu26 -0.00016 -0.00023 -0.00050
Eu27 0.00120 -0.00040 0.00091
Eu28 0.00012 0.00021 0.00042
Eu29 -0.00094 -0.00099 -0.00073
Eu30 -0.00237 -0.00003 0.00026
Yb1 0.00109 -0.00050 0.00088
Yb2 0.00319 -0.00054 0.01245
Yb3 -0.00376 -0.00924 -0.03941
Yb4 -0.00013 0.00029 0.00011
Yb5 -0.00066 0.00011 -0.00131
Yb6 -0.00083 0.00104 0.00085
Yb7 0.00145 -0.00088 -0.00117
Yb8 0.00039 0.00082 -0.00029
Yb9 0.00043 0.00001 -0.00005
Yb10 -0.00094 0.00053 0.00119
Yb11 -0.00046 0.00109 0.00006
Yb12 -0.00049 0.00675 0.00183
Yb13 -0.00015 -0.00041 0.00076
Yb14 -0.00163 0.00616 0.00247
Yb15 0.00112 -0.00051 0.00075
Yb16 0.00051 -0.00030 -0.00006
Sm1 -0.00143 -0.00012 -0.00203
Sm2 -0.00061 -0.00079 0.00047
Sm3 -0.00131 -0.00080 0.00090
Sm4 -0.00089 0.00015 0.00018
Sm5 0.00336 -0.00019 -0.00043
Sm6 0.00599 0.00069 0.01583
Sm7 -0.00078 -0.00120 -0.00004
Sm8 0.00198 -0.00159 0.00238

Yb3 moved by -0.00122 -0.00361 -0.01451
Eu1 -0.00003 0.00105 -0.00037
Eu2 0.00013 -0.00073 -0.00104
Eu3 0.00517 0.00319 -0.00323
Eu4 0.00062 -0.00038 -0.00030
Eu5 0.00044 0.00041 -0.00024
Eu6 0.00130 -0.00075 0.00042
Eu7 -0.00068 0.00005 0.00045
Eu8 0.00041 0.00062 -0.00009
Eu9 0.00039 0.00017 -0.00097
Eu10 0.00008 0.00011 -0.00046
Eu11 -0.00013 0.00043 -0.00059
Eu12 0.00092 0.00060 0.00163
Eu13 0.00065 -0.00006 -0.00026
Eu14 -0.00016 0.00014 0.00030
Eu15 -0.00017 -0.00056 -0.00044
Eu16 -0.00218 -0.00100 0.00009
Eu17 0.00043 -0.00018 -0.00044
Eu18 0.00050 -0.00017 -0.00060
Eu19 -0.00143 0.00157 -0.00019
Eu20 0.00074 0.00045 0.00010
Eu21 0.00089 0.00132 -0.00059
Eu22 -0.00016 0.00078 -0.00032
Eu23 0.00086 -0.00039 -0.00025
Eu24 0.00051 0.00132 -0.00027
Eu25 0.00511 0.00257 -0.00405
Eu26 0.00000 0.00026 -0.00113
Eu27 0.00061 -0.00024 0.00064
Eu28 0.00004 0.00020 0.00090
Eu29 -0.00073 -0.00108 -0.00076
Eu30 -0.00248 -0.00021 0.00016
Yb1 -0.00074 -0.00023 -0.00094
Yb2 -0.00360 -0.00349 -0.01264
Yb3 0.00267 0.00890 0.04216
Yb4 -0.00031 0.00027 -0.00012
Yb5 -0.00059 0.00013 -0.00108
Yb6 -0.00054 0.00062 0.00066
Yb7 -0.00079 0.00013 0.00041
Yb8 0.00026 0.00038 -0.00046
Yb9 0.00052 0.00006 0.00017
Yb10 -0.00105 -0.00060 0.00033
Yb11 -0.00047 0.00032 -0.00008
Yb12 -0.00131 -0.00537 -0.00214
Yb13 -0.00096 -0.00062 0.00020
Yb14 -0.00243 -0.00616 -0.00145
Yb15 0.00095 -0.00016 0.00091
Yb16 0.00062 -0.00027 -0.00031
Sm1 0.00087 0.00027 -0.00067
Sm2 -0.00097 -0.00060 0.00113
Sm3 -0.00053 -0.00066 0.00068
Sm4 0.00036 0.00065 -0.00038
Sm5 0.00043 0.00097 0.00112
Sm6 -0.00323 -0.00302 -0.01549
Sm7 -0.00054 -0.00118 -0.00033
Sm8 -0.00028 0.00013 0.00030

Yb4 moved by 0.01500 0.00002 0.00007
Eu1 0.00501 0.00449 -0.00429
Eu2 0.00035 -0.00100 -0.00081
Eu3 0.00186 0.00082 0.00048
Eu4 0.00035 -0.00061 0.00078
Eu5 -0.00034 0.00026 -0.00107
Eu6 0.00221 -0.00009 0.00289
Eu7 0.00020 0.00017 0.00347
Eu8 0.00027 0.00113 -0.00045
Eu9 0.00056 0.00011 -0.00082
Eu10 0.00011 -0.00022 -0.00115
Eu11 -0.00023 0.00114 -0.00024
Eu12 0.00092 0.00039 0.00146
Eu13 0.00050 0.00015 0.00042
Eu14 -0.00020 -0.00005 0.00080
Eu15 0.00835 -0.00472 0.00143
Eu16 -0.00117 -0.00072 -0.00004
Eu17 0.00972 -0.00514 0.00072
Eu18 0.00069 0.00010 -0.00020
Eu19 -0.00178 0.00144 0.00000
Eu20 0.00051 0.00013 0.00029
Eu21 0.00090 0.00165 -0.00040
Eu22 0.00053 0.00086 -0.00079
Eu23 0.00077 0.00103 -0.00051
Eu24 0.00200 0.00099 0.00013
Eu25 0.00111 0.00027 -0.00064
Eu26 0.00509 0.00295 -0.00603
Eu27 0.00097 -0.00042 0.00040
Eu28 -0.00022 0.00038 0.00024
Eu29 -0.00102 -0.00087 -0.00101
Eu30 -0.00269 -0.00019 0.00009
Yb1 0.00008 -0.00047 0.00007
Yb2 -0.00047 -0.00261 -0.00012
Yb3 -0.00052 0.00003 0.00143
Yb4 -0.03224 0.00055 -0.00026
Yb5 -0.00065 0.00088 -0.00026
Yb6 -0.00074 0.00076 0.00078
Yb7 0.00027 -0.00037 -0.00058
Yb8 0.00041 0.00050 -0.00040
Yb9 0.00014 0.00001 0.00033
Yb10 -0.00099 -0.00002 0.00090
Yb11 -0.00091 0.00006 -0.00056
Yb12 -0.00082 0.00065 -0.00005
Yb13 -0.00054 -0.00059 0.00041
Yb14 -0.00206 0.00002 0.00048
Yb15 0.00101 -0.00037 0.00079
Yb16 0.00086 -0.00043 -0.00022
Sm1 -0.00034 0.00000 -0.00119
Sm2 -0.00066 -0.00070 0.00154
Sm3 -0.00114 -0.00077 0.00072
Sm4 -0.00016 0.00047 0.00008
Sm5 0.00229 0.00088 0.00031
Sm6 0.00158 -0.00107 0.00026
Sm7 -0.00071 -0.00112 -0.00069
Sm8 0.00097 -0.00078 0.00114

Yb4 moved by -0.01500 -0.00002 -0.00007
Eu1 -0.00458 -0.00134 0.00472
Eu2 0.00017 -0.00057 -0.00149
Eu3 0.00066 0.00077 0.00041
Eu4 0.00076 -0.00026 0.00065
Eu5 -0.00011 -0.00017 -0.00051
Eu6 0.00043 -0.00143 -0.00222
Eu7 -0.00171 -0.00018 -0.00209
Eu8 0.00077 0.00050 0.00030
Eu9 0.00001 0.00010 -0.00091
Eu10 0.00006 0.00001 -0.00028
Eu11 -0.00006 0.00038 -0.00026
Eu12 0.00105 0.00026 0.00149
Eu13 0.00054 0.00029 -0.00052
Eu14 -0.00062 0.00021 0.00034
Eu15 -0.00895 0.00376 -0.00207
Eu16 -0.00297 -0.00104 0.00009
Eu17 -0.00878 0.00513 -0.00175
Eu18 0.00023 -0.00023 -0.00084
Eu19 -0.00123 0.00164 -0.00056
Eu20 0.00064 0.00078 0.00001
Eu21 0.00088 -0.00037 -0.00154
Eu22 -0.00044 0.00066 -0.00078
Eu23 0.00092 -0.00126 -0.00080
Eu24 -0.00094 0.00090 -0.00059
Eu25 0.00112 0.00037 -0.00071
Eu26 -0.00533 -0.00299 0.00451
Eu27 0.00084 -0.00023 0.00115
Eu28 0.00039 0.00004 0.00109
Eu29 -0.00066 -0.00121 -0.00046
Eu30 -0.00221 -0.00005 0.00033
Yb1 0.00032 -0.00027 -0.00012
Yb2 -0.00007 -0.00147 -0.00047
Yb3 -0.00057 -0.00038 0.00134
Yb4 0.03177 -0.00003 0.00025
Yb5 -0.00063 -0.00061 -0.00212
Yb6 -0.00064 0.00090 0.00073
Yb7 0.00037 -0.00033 -0.00014
Yb8 0.00025 0.00071 -0.00035
Yb9 0.00084 0.00006 -0.00023
Yb10 -0.00101 -0.00006 0.00064
Yb11 -0.00009 0.00131 0.00050
Yb12 -0.00097 0.00081 -0.00028
Yb13 -0.00057 -0.00044 0.00055
Yb14 -0.00202 -0.00007 0.00054
Yb15 0.00106 -0.00031 0.00087
Yb16 0.00026 -0.00014 -0.00015
Sm1 -0.00022 0.00016 -0.00152
Sm2 -0.00093 -0.00068 0.00005
Sm3 -0.00069 -0.00070 0.00088
Sm4 -0.00037 0.00035 -0.00029
Sm5 0.00154 -0.00016 0.00033
Sm6 0.00135 -0.00122 0.00051
Sm7 -0.00060 -0.00128 0.00031
Sm8 0.00070 -0.00067 0.00155

Yb4 moved by 0.00424 0.01439 -0.00001
Eu1 0.00453 0.00357 -0.00385
Eu2 0.00016 -0.00094 -0.00119
Eu3 0.00139 0.00136 0.00066
Eu4 0.00030 -0.00028 0.00087
Eu5 0.00004 0.00031 -0.00089
Eu6 0.00190 -0.00038 0.00213
Eu7 -0.00014 0.00054 0.00272
Eu8 0.00076 0.00109 -0.00010
Eu9 0.00029 0.00022 -0.00087
Eu10 0.00003 -0.00026 -0.00092
Eu11 0.00011 0.00144 -0.00023
Eu12 0.00100 0.00039 0.00157
Eu13 0.00056 0.00012 0.00008
Eu14 -0.00053 0.00011 0.00061
Eu15 -0.00238 0.00061 -0.00064
Eu16 -0.00181 -0.00014 -0.00022
Eu17 -0.00205 0.00081 -0.00095
Eu18 0.00062 -0.00028 -0.00033
Eu19 -0.00161 0.00170 -0.00021
Eu20 0.00005 -0.00058 0.00017
Eu21 0.00221 0.01076 0.00148
Eu22 0.00045 0.00122 -0.00084
Eu23 0.00159 0.01041 0.00219
Eu24 0.00129 0.00178 0.00031
Eu25 0.00090 0.00015 -0.00077
Eu26 0.00426 0.00261 -0.00495
Eu27 0.00092 -0.00048 0.00069
Eu28 0.00030 0.00033 0.00059
Eu29 -0.00078 -0.00105 -0.00068
Eu30 -0.00243 -0.00067 0.00011
Yb1 0.00002 -0.00052 0.00008
Yb2 -0.00067 -0.00325 -0.00013
Yb3 -0.00043 0.00005 0.00135
Yb4 -0.00895 -0.02986 0.00021
Yb5 0.00026 0.00031 -0.00202
Yb6 -0.00081 0.00061 0.00077
Yb7 0.00024 -0.00033 -0.00061
Yb8 0.00029 0.00075 -0.00031
Yb9 0.00040 0.00005 0.00007
Yb10 -0.00105 -0.00005 0.00076
Yb11 -0.00122 0.00106 -0.00051
Yb12 -0.00088 0.00067 0.00000
Yb13 -0.00053 -0.00020 0.00059
Yb14 -0.00231 -0.00023 0.00031
Yb15 0.00105 -0.00035 0.00091
Yb16 0.00060 -0.00024 -0.00021
Sm1 -0.00045 -0.00014 -0.00146
Sm2 -0.00036 -0.00075 0.00109
Sm3 -0.00122 -0.00075 0.00089
Sm4 0.00008 0.00010 -0.00006
Sm5 0.00218 0.00138 0.00037
Sm6 0.00159 -0.00107 0.00045
Sm7 -0.00078 -0.00111 -0.00022
Sm8 0.00098 -0.00065 0.00126

Yb4 moved by -0.00424 -0.01439 0.00001
Eu1 -0.00414 -0.00046 0.00431
Eu2 0.00034 -0.00062 -0.00110
Eu3 0.00111 0.00026 0.00019
Eu4 0.00081 -0.00060 0.00056
Eu5 -0.00048 -0.00021 -0.00068
Eu6 0.00072 -0.00109 -0.00143
Eu7 -0.00136 -0.00051 -0.00136
Eu8 0.00029 0.00054 -0.00005
Eu9 0.00027 0.00000 -0.00084
Eu10 0.00014 0.00005 -0.00047
Eu11 -0.00041 0.00006 -0.00027
Eu12 0.00096 0.00026 0.00132
Eu13 0.00046 0.00032 -0.00019
Eu14 -0.00030 0.00005 0.00052
Eu15 0.00156 -0.00145 -0.00004
Eu16 -0.00227 -0.00159 0.00032
Eu17 0.00322 -0.00097 -0.00004
Eu18 0.00032 0.00013 -0.00073
Eu19 -0.00139 0.00136 -0.00034
Eu20 0.00113 0.00150 0.00012
Eu21 -0.00048 -0.00982 -0.00348
Eu22 -0.00036 0.00024 -0.00071
Eu23 0.00012 -0.01032 -0.00339
Eu24 -0.00029 0.00010 -0.00076
Eu25 0.00132 0.00051 -0.00058
Eu26 -0.00445 -0.00260 0.00337
Eu27 0.00091 -0.00017 0.00087
Eu28 -0.00015 0.00008 0.00074
Eu29 -0.00089 -0.00103 -0.00080
Eu30 -0.00244 0.00044 0.00031
Yb1 0.00038 -0.00022 -0.00012
Yb2 0.00012 -0.00084 -0.00044
Yb3 -0.00066 -0.00041 0.00141
Yb4 0.00849 0.03040 -0.00023
Yb5 -0.00150 -0.00004 -0.00038
Yb6 -0.00058 0.00105 0.00073
Yb7 0.00040 -0.00038 -0.00011
Yb8 0.00037 0.00046 -0.00045
Yb9 0.00055 0.00001 0.00004
Yb10 -0.00097 -0.00004 0.00077
Yb11 0.00026 0.00031 0.00046
Yb12 -0.00091 0.00078 -0.00033
Yb13 -0.00058 -0.00083 0.00038
Yb14 -0.00175 0.00019 0.00073
Yb15 0.00102 -0.00032 0.00073
Yb16 0.00053 -0.00033 -0.00016
Sm1 -0.00011 0.00031 -0.00124
Sm2 -0.00124 -0.00061 0.00049
Sm3 -0.00062 -0.00073 0.00069
Sm4 -0.00060 0.00070 -0.00013
Sm5 0.00165 -0.00066 0.00029
Sm6 0.00135 -0.00121 0.00031
Sm7 -0.00054 -0.00129 -0.00016
Sm8 0.00066 -0.00081 0.00142

Yb4 moved by 0.00122 0.00361 0.01451
Eu1 -0.00282 -0.00044 0.00306
Eu2 0.00052 -0.00098 -0.00120
Eu3 0.00133 0.00102 0.00096
Eu4 0.00055 -0.00031 0.00078
Eu5 -0.00032 -0.00011 -0.00078
Eu6 0.00408 0.00036 0.00880
Eu7 0.00177 0.00170 0.01078
Eu8 0.00033 0.00093 -0.00020
Eu9 0.00040 0.00009 -0.00084
Eu10 -0.00011 -0.00016 -0.00070
Eu11 -0.00007 0.00103 -0.00043
Eu12 0.00081 0.00051 0.00174
Eu13 0.00086 0.00025 0.00003
Eu14 -0.00017 -0.00006 0.00060
Eu15 0.00071 -0.00111 -0.00057
Eu16 -0.00220 -0.00072 0.00033
Eu17 0.00152 -0.00065 -0.00039
Eu18 0.00060 0.00013 -0.00056
Eu19 -0.00130 0.00163 -0.00046
Eu20 0.00056 0.00030 0.00020
Eu21 0.00170 0.00523 -0.00008
Eu22 -0.00021 0.00101 -0.00015
Eu23 0.00122 0.00439 0.00075
Eu24 0.00092 0.00140 0.00079
Eu25 0.00119 -0.00001 -0.00057
Eu26 -0.00379 -0.00202 0.00251
Eu27 0.00050 -0.00019 0.00112
Eu28 -0.00018 0.00030 0.00043
Eu29 -0.00089 -0.00089 -0.00070
Eu30 -0.00261 -0.00019 0.00031
Yb1 0.00029 -0.00033 -0.00012
Yb2 -0.00033 -0.00233 -0.00024
Yb3 -0.00058 -0.00020 0.00151
Yb4 -0.00287 -0.00704 -0.02875
Yb5 0.00066 -0.00084 -0.00202
Yb6 -0.00072 0.00080 0.00067
Yb7 0.00036 -0.00051 -0.00042
Yb8 0.00027 0.00073 -0.00028
Yb9 0.00074 0.00000 -0.00003
Yb10 -0.00095 0.00001 0.00063
Yb11 -0.00101 0.00050 0.00041
Yb12 -0.00077 0.00077 -0.00062
Yb13 -0.00054 -0.00023 0.00053
Yb14 -0.00231 -0.00017 0.00026
Yb15 0.00090 -0.00028 0.00082
Yb16 0.00046 -0.00018 -0.00016
Sm1 -0.00025 -0.00036 -0.00115
Sm2 -0.00028 -0.00061 0.00083
Sm3 -0.00120 -0.00075 0.00096
Sm4 -0.00021 0.00038 -0.00016
Sm5 0.00204 0.00084 0.00017
Sm6 0.00148 -0.00119 0.00034
Sm7 -0.00093 -0.00110 -0.00010
Sm8 0.00081 -0.00040 0.00143

Yb4 moved by -0.00122 -0.00361 -0.01451
Eu1 0.00319 0.00357 -0.00255
Eu2 0.00000 -0.00058 -0.00110
Eu3 0.00117 0.00059 -0.00010
Eu4 0.00057 -0.00057 0.00067
Eu5 -0.00012 0.00021 -0.00079
Eu6 -0.00156 -0.00190 -0.00837
Eu7 -0.00317 -0.00163 -0.00911
Eu8 0.00071 0.00070 0.00004
Eu9 0.00016 0.00013 -0.00089
Eu10 0.00029 -0.00005 -0.00071
Eu11 -0.00022 0.00047 -0.00008
Eu12 0.00115 0.00014 0.00118
Eu13 0.00017 0.00019 -0.00015
Eu14 -0.00065 0.00023 0.00054
Eu15 -0.00155 0.00027 -0.00010
Eu16 -0.00188 -0.00105 -0.00029
Eu17 -0.00033 0.00046 -0.00060
Eu18 0.00034 -0.00027 -0.00049
Eu19 -0.00170 0.00143 -0.00009
Eu20 0.00059 0.00062 0.00010
Eu21 0.00005 -0.00403 -0.00186
Eu22 0.00031 0.00049 -0.00140
Eu23 0.00050 -0.00455 -0.00204
Eu24 0.00005 0.00046 -0.00124
Eu25 0.00104 0.00066 -0.00078
Eu26 0.00360 0.00201 -0.00414
Eu27 0.00131 -0.00046 0.00042
Eu28 0.00034 0.00011 0.00091
Eu29 -0.00078 -0.00118 -0.00078
Eu30 -0.00227 -0.00006 0.00011
Yb1 0.00010 -0.00041 0.00008
Yb2 -0.00021 -0.00174 -0.00036
Yb3 -0.00052 -0.00017 0.00125
Yb4 0.00242 0.00759 0.02870
Yb5 -0.00193 0.00112 -0.00033
Yb6 -0.00067 0.00084 0.00082
Yb7 0.00027 -0.00020 -0.00030
Yb8 0.00039 0.00047 -0.00048
Yb9 0.00021 0.00007 0.00015
Yb10 -0.00104 -0.00010 0.00089
Yb11 0.00007 0.00090 -0.00045
Yb12 -0.00103 0.00067 0.00030
Yb13 -0.00056 -0.00080 0.00043
Yb14 -0.00175 0.00013 0.00078
Yb15 0.00118 -0.00040 0.00083
Yb16 0.00066 -0.00040 -0.00021
Sm1 -0.00031 0.00052 -0.00155
Sm2 -0.00132 -0.00076 0.00077
Sm3 -0.00063 -0.00072 0.00062
Sm4 -0.00034 0.00044 -0.00004
Sm5 0.00179 -0.00013 0.00048
Sm6 0.00144 -0.00110 0.00042
Sm7 -0.00036 -0.00130 -0.00027
Sm8 0.00084 -0.00106 0.00124

Yb5 moved by 0.01500 0.00002 0.00007
Eu1 0.00042 0.00145 -0.00009
Eu2 0.00015 -0.00086 -0.00096
Eu3 0.00113 0.00086 0.00067
Eu4 0.00042 -0.00044 0.00065
Eu5 -0.00040 0.00015 -0.00095
Eu6 0.00126 -0.00065 0.00014
Eu7 0.00900 -0.00536 0.00232
Eu8 0.00076 0.00104 -0.00020
Eu9 -0.00003 0.00005 -0.00063
Eu10 0.00030 -0.00019 -0.00095
Eu11 0.00006 0.00095 -0.00045
Eu12 0.00076 0.00030 0.00097
Eu13 0.00002 0.00027 0.00022
Eu14 -0.00058 0.00030 0.00063
Eu15 -0.00002 -0.00064 -0.00051
Eu16 -0.00191 -0.00073 0.00023
Eu17 0.00182 0.00027 0.00227
Eu18 0.00043 0.00004 -0.00018
Eu19 -0.00161 0.00140 -0.00034
Eu20 0.00021 -0.00002 0.00007
Eu21 0.00083 0.00050 -0.00116
Eu22 0.00000 0.00076 -0.00084
Eu23 0.00678 0.00339 -0.00629
Eu24 0.00029 0.00096 0.00012
Eu25 0.00120 0.00018 -0.00046
Eu26 0.00023 0.00121 -0.00065
Eu27 0.00619 0.00279 -0.00414
Eu28 0.00011 0.00025 0.00047
Eu29 -0.00098 -0.00079 -0.00061
Eu30 -0.00226 -0.00028 0.00052
Yb1 0.00029 -0.00035 -0.00007
Yb2 -0.00054 -0.00226 -0.00010
Yb3 -0.00046 -0.00024 0.00134
Yb4 -0.00022 0.00120 0.00110
Yb5 -0.03895 0.00127 -0.00037
Yb6 -0.00119 0.00012 0.00040
Yb7 0.00067 -0.00051 -0.00038
Yb8 0.00112 0.00068 -0.00017
Yb9 0.00002 -0.00124 -0.00048
Yb10 -0.00052 0.00043 0.00026
Yb11 -0.00052 0.00059 0.00011
Yb12 -0.00092 0.00073 0.00005
Yb13 0.00061 0.00127 0.00111
Yb14 -0.00191 -0.00015 0.00068
Yb15 0.00109 -0.00041 0.00076
Yb16 0.01249 -0.00616 0.00184
Sm1 -0.00026 0.00002 -0.00140
Sm2 -0.00084 -0.00059 0.00077
Sm3 -0.00074 -0.00085 0.00061
Sm4 0.00080 0.00071 -0.00058
Sm5 0.00199 0.00046 0.00027
Sm6 0.00155 -0.00059 0.00041
Sm7 0.00109 -0.00077 0.00294
Sm8 0.00076 -0.00060 0.00113

Yb5 moved by -0.01500 -0.00002 -0.00007
Eu1 -0.00006 0.00168 0.00061
Eu2 0.00038 -0.00072 -0.00135
Eu3 0.00139 0.00076 0.00021
Eu4 0.00070 -0.00043 0.00079
Eu5 -0.00005 -0.00004 -0.00063
Eu6 0.00137 -0.00091 0.00055
Eu7 -0.01030 0.00521 -0.00088
Eu8 0.00030 0.00059 0.00005
Eu9 0.00061 0.00017 -0.00112
Eu10 -0.00013 -0.00001 -0.00049
Eu11 -0.00036 0.00055 -0.00006
Eu12 0.00119 0.00035 0.00201
Eu13 0.00105 0.00017 -0.00034
Eu14 -0.00024 -0.00014 0.00050
Eu15 -0.00078 -0.00022 -0.00014
Eu16 -0.00228 -0.00103 -0.00018
Eu17 -0.00067 -0.00044 -0.00327
Eu18 0.00051 -0.00016 -0.00088
Eu19 -0.00139 0.00168 -0.00020
Eu20 0.00094 0.00092 0.00023
Eu21 0.00093 0.00075 -0.00082
Eu22 0.00010 0.00075 -0.00071
Eu23 -0.00498 -0.00353 0.00488
Eu24 0.00066 0.00091 -0.00059
Eu25 0.00103 0.00045 -0.00088
Eu26 -0.00037 -0.00116 -0.00096
Eu27 -0.00444 -0.00351 0.00578
Eu28 0.00005 0.00017 0.00085
Eu29 -0.00070 -0.00128 -0.00087
Eu30 -0.00264 0.00002 -0.00009
Yb1 0.00010 -0.00041 0.00002
Yb2 0.00000 -0.00183 -0.00050
Yb3 -0.00064 -0.00012 0.00141
Yb4 -0.00020 -0.00064 -0.00112
Yb5 0.03777 -0.00106 -0.00198
Yb6 -0.00011 0.00158 0.00116
Yb7 -0.00003 -0.00020 -0.00034
Yb8 -0.00050 0.00055 -0.00055
Yb9 0.00085 0.00127 0.00058
Yb10 -0.00147 -0.00052 0.00128
Yb11 -0.00041 0.00083 -0.00014
Yb12 -0.00087 0.00073 -0.00038
Yb13 -0.00172 -0.00235 -0.00016
Yb14 -0.00217 0.00010 0.00035
Yb15 0.00098 -0.00027 0.00091
Yb16 -0.01167 0.00579 -0.00228
Sm1 -0.00028 0.00013 -0.00130
Sm2 -0.00073 -0.00078 0.00082
Sm3 -0.00109 -0.00062 0.00099
Sm4 -0.00134 0.00010 0.00037
Sm5 0.00185 0.00026 0.00038
Sm6 0.00137 -0.00170 0.00035
Sm7 -0.00242 -0.00163 -0.00333
Sm8 0.00089 -0.00083 0.00154

Yb5 moved by 0.00424 0.01439 -0.00001
Eu1 0.00017 0.00144 0.00016
Eu2 0.00001 -0.00079 -0.00131
Eu3 0.00118 0.00085 0.00063
Eu4 0.00061 -0.00046 0.00093
Eu5 -0.00021 0.00005 -0.00077
Eu6 0.00111 -0.00038 0.00035
Eu7 -0.00299 0.00119 0.00027
Eu8 0.00099 0.00107 -0.00021
Eu9 0.00021 0.00014 -0.00061
Eu10 0.00009 -0.00021 -0.00057
Eu11 0.00027 0.00090 -0.00031
Eu12 0.00110 0.00037 0.00129
Eu13 0.00025 0.00009 0.00001
Eu14 -0.00007 -0.00059 0.00046
Eu15 -0.00033 -0.00022 -0.00046
Eu16 -0.00154 -0.00080 0.00019
Eu17 0.00115 0.00022 0.00111
Eu18 0.00060 -0.00006 -0.00028
Eu19 -0.00183 0.00107 -0.00029
Eu20 0.00006 -0.00079 0.00025
Eu21 0.00052 0.00096 -0.00081
Eu22 0.00019 0.00039 -0.00074
Eu23 0.00591 0.00258 -0.00536
Eu24 0.00041 0.00070 -0.00024
Eu25 0.00084 0.00050 -0.00073
Eu26 0.00108 0.00963 0.00112
Eu27 0.00550 0.00254 -0.00372
Eu28 0.00012 0.00043 0.00062
Eu29 -0.00081 -0.00024 -0.00076
Eu30 -0.00257 -0.00007 0.00007
Yb1 0.00021 -0.00026 0.00005
Yb2 -0.00054 -0.00203 -0.00013
Yb3 -0.00049 -0.00029 0.00138
Yb4 0.00049 0.00050 -0.00071
Yb5 -0.01030 -0.03351 -0.00131
Yb6 -0.00176 0.00092 0.00037
Yb7 0.00020 -0.00023 -0.00026
Yb8 0.00081 0.00135 -0.00079
Yb9 -0.00026 -0.00002 -0.00031
Yb10 -0.00069 -0.00146 0.00204
Yb11 -0.00047 0.00044 -0.00007
Yb12 -0.00082 0.00063 0.00002
Yb13 0.00110 0.01363 0.00382
Yb14 -0.00194 -0.00024 0.00043
Yb15 0.00108 -0.00010 0.00103
Yb16 -0.00178 0.00183 -0.00037
Sm1 -0.00040 -0.00027 -0.00177
Sm2 -0.00097 -0.00057 0.00092
Sm3 -0.00082 -0.00056 0.00047
Sm4 0.00028 -0.00014 0.00169
Sm5 0.00244 0.00045 0.00013
Sm6 0.00162 -0.00008 0.00038
Sm7 0.00007 0.00000 0.00162
Sm8 0.00090 -0.00057 0.00115

Yb5 moved by -0.00424 -0.01439 0.00001
Eu1 0.00017 0.00164 0.00034
Eu2 0.00052 -0.00078 -0.00098
Eu3 0.00132 0.00076 0.00024
Eu4 0.00050 -0.00040 0.00051
Eu5 -0.00023 0.00004 -0.00079
Eu6 0.00150 -0.00111 0.00032
Eu7 0.00147 -0.00114 0.00112
Eu8 0.00006 0.00056 0.00006
Eu9 0.00036 0.00008 -0.00110
Eu10 0.00008 0.00000 -0.00084
Eu11 -0.00058 0.00060 -0.00019
Eu12 0.00087 0.00028 0.00162
Eu13 0.00078 0.00033 -0.00012
Eu14 -0.00074 0.00075 0.00066
Eu15 -0.00044 -0.00063 -0.00022
Eu16 -0.00256 -0.00094 -0.00011
Eu17 0.00000 -0.00037 -0.00208
Eu18 0.00034 -0.00010 -0.00077
Eu19 -0.00116 0.00201 -0.00027
Eu20 0.00108 0.00167 0.00005
Eu21 0.00124 0.00026 -0.00115
Eu22 -0.00010 0.00110 -0.00082
Eu23 -0.00416 -0.00276 0.00402
Eu24 0.00057 0.00115 -0.00023
Eu25 0.00138 0.00016 -0.00063
Eu26 -0.00127 -0.00988 -0.00280
Eu27 -0.00374 -0.00321 0.00534
Eu28 0.00004 -0.00002 0.00071
Eu29 -0.00087 -0.00182 -0.00071
Eu30 -0.00229 -0.00018 0.00036
Yb1 0.00019 -0.00048 -0.00009
Yb2 -0.00001 -0.00204 -0.00046
Yb3 -0.00061 -0.00007 0.00138
Yb4 -0.00094 0.00005 0.00070
Yb5 0.00904 0.03366 -0.00111
Yb6 0.00041 0.00077 0.00116
Yb7 0.00044 -0.00049 -0.00045
Yb8 -0.00016 -0.00014 0.00004
Yb9 0.00117 0.00004 0.00041
Yb10 -0.00132 0.00134 -0.00049
Yb11 -0.00044 0.00098 0.00005
Yb12 -0.00097 0.00082 -0.00035
Yb13 -0.00216 -0.01422 -0.00273
Yb14 -0.00214 0.00019 0.00060
Yb15 0.00099 -0.00057 0.00062
Yb16 0.00294 -0.00243 0.00001
Sm1 -0.00018 0.00042 -0.00095
Sm2 -0.00063 -0.00081 0.00066
Sm3 -0.00101 -0.00091 0.00112
Sm4 -0.00082 0.00100 -0.00192
Sm5 0.00137 0.00027 0.00051
Sm6 0.00132 -0.00220 0.00039
Sm7 -0.00140 -0.00241 -0.00203
Sm8 0.00076 -0.00087 0.00154

Yb5 moved by 0.00122 0.00361 0.01451
Eu1 -0.00007 0.00149 0.00066
Eu2 0.00045 -0.00085 -0.00059
Eu3 0.00121 0.00079 0.00028
Eu4 0.00040 -0.00026 0.00080
Eu5 -0.00053 0.00028 -0.00102
Eu6 0.00076 -0.00042 0.00029
Eu7 0.00037 -0.00070 0.00101
Eu8 0.00042 0.00066 -0.00019
Eu9 0.00049 0.00018 -0.00098
Eu10 -0.00018 -0.00007 -0.00030
Eu11 -0.00011 0.00069 -0.00047
Eu12 0.00069 0.00025 0.00115
Eu13 0.00080 0.00020 -0.00018
Eu14 -0.00017 -0.00008 0.00042
Eu15 -0.00061 -0.00042 -0.00035
Eu16 -0.00174 -0.00097 0.00014
Eu17 0.00350 0.00129 0.00916
Eu18 0.00100 -0.00002 -0.00040
Eu19 -0.00168 0.00131 -0.00027
Eu20 0.00053 0.00018 0.00012
Eu21 0.00062 0.00099 -0.00082
Eu22 0.00010 0.00072 -0.00089
Eu23 -0.00318 -0.00227 0.00303
Eu24 0.00077 0.00090 -0.00024
Eu25 0.00121 0.00034 -0.00059
Eu26 0.00030 0.00408 0.00026
Eu27 -0.00271 -0.00261 0.00418
Eu28 -0.00007 0.00050 0.00095
Eu29 -0.00087 -0.00096 -0.00080
Eu30 -0.00186 -0.00033 0.00016
Yb1 0.00009 -0.00028 0.00021
Yb2 -0.00015 -0.00187 -0.00038
Yb3 -0.00062 -0.00035 0.00131
Yb4 0.00088 -0.00076 -0.00084
Yb5 -0.00252 -0.00871 -0.03593
Yb6 -0.00131 0.00052 0.00096
Yb7 0.00004 -0.00017 -0.00018
Yb8 0.00055 0.00073 0.00013
Yb9 -0.00027 -0.00032 0.00075
Yb10 -0.00098 0.00098 0.00001
Yb11 -0.00053 0.00054 0.00002
Yb12 -0.00041 0.00080 0.00009
Yb13 0.00024 0.00559 0.00255
Yb14 -0.00172 -0.00045 0.00081
Yb15 0.00105 -0.00013 0.00092
Yb16 0.00245 -0.00095 0.00076
Sm1 -0.00041 0.00013 -0.00134
Sm2 -0.00097 -0.00033 0.00121
Sm3 -0.00109 -0.00066 0.00072
Sm4 -0.00060 0.00154 0.00017
Sm5 0.00166 0.00013 0.00054
Sm6 0.00135 -0.00062 0.00029
Sm7 0.00270 0.00056 0.01153
Sm8 0.00072 -0.00087 0.00127

Yb5 moved by -0.00122 -0.00361 -0.01451
Eu1 0.00041 0.00162 -0.00015
Eu2 0.00009 -0.00072 -0.00172
Eu3 0.00131 0.00082 0.00062
Eu4 0.00071 -0.00060 0.00064
Eu5 0.00010 -0.00017 -0.00054
Eu6 0.00187 -0.00113 0.00036
Eu7 -0.00191 0.00073 0.00038
Eu8 0.00063 0.00096 0.00005
Eu9 0.00009 0.00004 -0.00076
Eu10 0.00035 -0.00015 -0.00115
Eu11 -0.00020 0.00082 -0.00004
Eu12 0.00128 0.00041 0.00184
Eu13 0.00023 0.00024 0.00008
Eu14 -0.00064 0.00025 0.00073
Eu15 -0.00019 -0.00045 -0.00031
Eu16 -0.00248 -0.00081 -0.00010
Eu17 -0.00245 -0.00149 -0.01046
Eu18 -0.00007 -0.00012 -0.00066
Eu19 -0.00133 0.00177 -0.00029
Eu20 0.00062 0.00073 0.00018
Eu21 0.00116 0.00025 -0.00115
Eu22 0.00000 0.00079 -0.00067
Eu23 0.00492 0.00210 -0.00433
Eu24 0.00022 0.00096 -0.00023
Eu25 0.00102 0.00031 -0.00077
Eu26 -0.00047 -0.00409 -0.00188
Eu27 0.00450 0.00194 -0.00264
Eu28 0.00023 -0.00008 0.00039
Eu29 -0.00081 -0.00111 -0.00068
Eu30 -0.00305 0.00008 0.00026
Yb1 0.00031 -0.00048 -0.00026
Yb2 -0.00039 -0.00221 -0.00021
Yb3 -0.00047 0.00001 0.00146
Yb4 -0.00130 0.00130 0.00079
Yb5 0.00125 0.00890 0.03345
Yb6 -0.00005 0.00115 0.00057
Yb7 0.00060 -0.00055 -0.00054
Yb8 0.00004 0.00054 -0.00079
Yb9 0.00120 0.00038 -0.00065
Yb10 -0.00102 -0.00107 0.00155
Yb11 -0.00040 0.00089 -0.00004
Yb12 -0.00138 0.00067 -0.00042
Yb13 -0.00132 -0.00655 -0.00160
Yb14 -0.00238 0.00040 0.00022
Yb15 0.00102 -0.00054 0.00074
Yb16 -0.00128 0.00035 -0.00111
Sm1 -0.00014 0.00000 -0.00138
Sm2 -0.00060 -0.00106 0.00037
Sm3 -0.00073 -0.00082 0.00088
Sm4 0.00008 -0.00070 -0.00040
Sm5 0.00217 0.00060 0.00010
Sm6 0.00158 -0.00167 0.00048
Sm7 -0.00391 -0.00291 -0.01153
Sm8 0.00095 -0.00057 0.00142

Yb6 moved by 0.01500 0.00002 0.00007
Eu1 0.00007 0.00150 0.00024
Eu2 0.00032 -0.00076 -0.00104
Eu3 0.00120 0.00079 0.00012
Eu4 0.00071 -0.00024 0.00061
Eu5 0.00000 -0.00017 -0.00080
Eu6 0.00109 -0.00089 0.00046
Eu7 -0.00043 0.00117 0.00074
Eu8 0.00005 0.00080 -0.00018
Eu9 0.00017 -0.00007 -0.00058
Eu10 -0.00036 0.00002 -0.00091
Eu11 0.00457 0.00324 -0.00406
Eu12 0.00142 0.00007 0.00197
Eu13 0.00753 -0.00261 0.00076
Eu14 -0.00044 0.00050 0.00027
Eu15 -0.00033 -0.00038 -0.00039
Eu16 -0.00213 -0.00097 0.00009
Eu17 0.00054 0.00002 -0.00003
Eu18 0.00050 0.00006 -0.00040
Eu19 -0.00173 0.00172 -0.00025
Eu20 0.00122 0.00044 0.00024
Eu21 0.00089 0.00105 -0.00102
Eu22 0.00010 0.00043 -0.00072
Eu23 0.00174 0.00030 0.00186
Eu24 0.00106 0.00085 -0.00029
Eu25 0.00115 0.00037 -0.00067
Eu26 -0.00004 0.00009 -0.00072
Eu27 0.00131 0.00021 0.00048
Eu28 0.00036 0.00023 0.00009
Eu29 -0.00066 -0.00110 -0.00057
Eu30 -0.00242 -0.00041 0.00044
Yb1 0.00030 -0.00027 0.00039
Yb2 -0.00035 -0.00208 -0.00013
Yb3 -0.00079 -0.00024 0.00126
Yb4 -0.00027 0.00017 0.00000
Yb5 -0.00120 -0.00087 -0.00157
Yb6 -0.03456 0.00232 -0.00014
Yb7 -0.00152 -0.00147 -0.00097
Yb8 0.00031 0.00025 0.00001
Yb9 0.00062 0.00011 -0.00002
Yb10 -0.00094 0.00001 0.00073
Yb11 -0.00042 0.00066 -0.00012
Yb12 0.00137 0.00165 0.00433
Yb13 0.01032 -0.00586 0.00252
Yb14 -0.00209 0.00036 0.00025
Yb15 0.00159 -0.00054 0.00078
Yb16 0.00098 -0.00042 -0.00012
Sm1 0.00140 -0.00103 -0.00210
Sm2 -0.00095 -0.00105 0.00119
Sm3 -0.00097 -0.00061 0.00053
Sm4 -0.00067 0.00044 -0.00054
Sm5 0.00205 0.00022 0.00047
Sm6 0.00235 0.00050 0.00091
Sm7 0.00533 0.00225 -0.00447
Sm8 0.00064 -0.00086 0.00116

Yb6 moved by -0.01500 -0.00002 -0.00007
Eu1 0.00028 0.00161 0.00027
Eu2 0.00020 -0.00082 -0.00128
Eu3 0.00133 0.00082 0.00075
Eu4 0.00040 -0.00063 0.00083
Eu5 -0.00045 0.00027 -0.00079
Eu6 0.00155 -0.00064 0.00021
Eu7 -0.00104 -0.00113 0.00067
Eu8 0.00100 0.00082 0.00004
Eu9 0.00040 0.00028 -0.00117
Eu10 0.00051 -0.00024 -0.00053
Eu11 -0.00479 -0.00169 0.00344
Eu12 0.00056 0.00061 0.00098
Eu13 -0.00630 0.00293 -0.00084
Eu14 -0.00036 -0.00034 0.00088
Eu15 -0.00048 -0.00047 -0.00027
Eu16 -0.00204 -0.00079 -0.00003
Eu17 0.00060 -0.00020 -0.00097
Eu18 0.00043 -0.00020 -0.00064
Eu19 -0.00128 0.00135 -0.00030
Eu20 -0.00006 0.00044 0.00008
Eu21 0.00088 0.00017 -0.00095
Eu22 0.00000 0.00109 -0.00083
Eu23 0.00002 -0.00048 -0.00314
Eu24 -0.00008 0.00102 -0.00019
Eu25 0.00108 0.00028 -0.00068
Eu26 -0.00013 -0.00007 -0.00090
Eu27 0.00052 -0.00086 0.00107
Eu28 -0.00020 0.00019 0.00125
Eu29 -0.00103 -0.00099 -0.00091
Eu30 -0.00250 0.00016 -0.00002
Yb1 0.00010 -0.00049 -0.00044
Yb2 -0.00020 -0.00201 -0.00047
Yb3 -0.00030 -0.00010 0.00151
Yb4 -0.00017 0.00039 -0.00001
Yb5 -0.00013 0.00108 -0.00086
Yb6 0.03324 -0.00068 0.00168
Yb7 0.00223 0.00079 0.00026
Yb8 0.00038 0.00096 -0.00078
Yb9 0.00034 -0.00004 0.00014
Yb10 -0.00107 -0.00009 0.00081
Yb11 -0.00051 0.00076 0.00008
Yb12 -0.00318 -0.00020 -0.00465
Yb13 -0.01172 0.00502 -0.00163
Yb14 -0.00200 -0.00040 0.00077
Yb15 0.00049 -0.00012 0.00087
Yb16 0.00014 -0.00015 -0.00024
Sm1 -0.00196 0.00122 -0.00058
Sm2 -0.00063 -0.00033 0.00038
Sm3 -0.00086 -0.00087 0.00108
Sm4 0.00014 0.00039 0.00034
Sm5 0.00178 0.00051 0.00017
Sm6 0.00057 -0.00284 -0.00015
Sm7 -0.00675 -0.00474 0.00421
Sm8 0.00103 -0.00059 0.00153

Yb6 moved by 0.00424 0.01439 -0.00001
Eu1 0.00017 0.00162 0.00015
Eu2 0.00038 -0.00083 -0.00118
Eu3 0.00136 0.00105 0.00044
Eu4 0.00069 -0.00039 0.00074
Eu5 -0.00025 -0.00013 -0.00086
Eu6 0.00127 -0.00095 0.00057
Eu7 0.00091 0.00965 0.00302
Eu8 0.00041 0.00053 -0.00017
Eu9 0.00020 0.00002 -0.00085
Eu10 0.00028 -0.00018 -0.00067
Eu11 0.00354 0.00309 -0.00342
Eu12 0.00099 0.00153 0.00120
Eu13 -0.00112 0.00098 -0.00009
Eu14 -0.00021 0.00022 0.00053
Eu15 -0.00050 -0.00021 -0.00034
Eu16 -0.00240 -0.00107 -0.00017
Eu17 0.00065 -0.00015 -0.00028
Eu18 0.00052 0.00012 -0.00054
Eu19 -0.00136 0.00099 -0.00035
Eu20 0.00053 0.00169 -0.00056
Eu21 0.00107 0.00083 -0.00123
Eu22 -0.00041 0.00003 -0.00060
Eu23 0.00154 0.00054 0.00096
Eu24 0.00082 0.00137 -0.00030
Eu25 0.00127 0.00091 -0.00071
Eu26 0.00032 0.00069 -0.00084
Eu27 0.00165 -0.00004 0.00077
Eu28 -0.00007 0.00010 0.00051
Eu29 -0.00088 -0.00088 -0.00077
Eu30 -0.00274 -0.00026 0.00039
Yb1 0.00032 -0.00039 0.00018
Yb2 -0.00033 -0.00214 -0.00033
Yb3 -0.00058 -0.00019 0.00155
Yb4 -0.00030 0.00005 0.00004
Yb5 -0.00150 0.00012 -0.00163
Yb6 -0.00876 -0.03331 -0.00057
Yb7 -0.00094 -0.00058 -0.00102
Yb8 0.00049 0.00038 -0.00043
Yb9 0.00054 0.00007 -0.00002
Yb10 -0.00117 -0.00027 0.00093
Yb11 -0.00044 0.00089 -0.00016
Yb12 0.00044 0.00166 0.00263
Yb13 -0.00287 0.00125 -0.00008
Yb14 -0.00219 0.00030 0.00026
Yb15 0.00102 -0.00008 0.00092
Yb16 0.00068 -0.00046 -0.00027
Sm1 -0.00039 0.00062 -0.00075
Sm2 -0.00093 -0.00101 0.00099
Sm3 -0.00083 -0.00092 0.00098
Sm4 -0.00040 0.00045 0.00002
Sm5 0.00178 0.00002 0.00005
Sm6 0.00296 0.01063 0.00334
Sm7 0.00400 0.00184 -0.00390
Sm8 0.00078 0.00011 0.00201

Yb6 moved by -0.00424 -0.01439 0.00001
Eu1 0.00018 0.00148 0.00036
Eu2 0.00014 -0.00074 -0.00113
Eu3 0.00115 0.00056 0.00043
Eu4 0.00043 -0.00049 0.00071
Eu5 -0.00020 0.00023 -0.00072
Eu6 0.00135 -0.00057 0.00011
Eu7 -0.00242 -0.00990 -0.00171
Eu8 0.00063 0.00111 0.00003
Eu9 0.00037 0.00020 -0.00089
Eu10 -0.00011 -0.00003 -0.00075
Eu11 -0.00380 -0.00159 0.00286
Eu12 0.00099 -0.00093 0.00178
Eu13 0.00213 -0.00053 -0.00002
Eu14 -0.00062 -0.00006 0.00061
Eu15 -0.00029 -0.00064 -0.00033
Eu16 -0.00174 -0.00070 0.00023
Eu17 0.00049 -0.00002 -0.00070
Eu18 0.00042 -0.00025 -0.00051
Eu19 -0.00163 0.00206 -0.00020
Eu20 0.00062 -0.00074 0.00081
Eu21 0.00070 0.00040 -0.00074
Eu22 0.00049 0.00145 -0.00094
Eu23 0.00018 -0.00073 -0.00222
Eu24 0.00016 0.00048 -0.00018
Eu25 0.00096 -0.00027 -0.00065
Eu26 -0.00048 -0.00066 -0.00078
Eu27 0.00017 -0.00061 0.00078
Eu28 0.00023 0.00032 0.00081
Eu29 -0.00080 -0.00119 -0.00072
Eu30 -0.00216 0.00001 0.00002
Yb1 0.00008 -0.00035 -0.00023
Yb2 -0.00021 -0.00194 -0.00026
Yb3 -0.00052 -0.00017 0.00120
Yb4 -0.00014 0.00051 -0.00004
Yb5 0.00020 0.00010 -0.00078
Yb6 0.00740 0.03497 0.00207
Yb7 0.00161 -0.00011 0.00032
Yb8 0.00016 0.00081 -0.00032
Yb9 0.00041 -0.00001 0.00013
Yb10 -0.00081 0.00020 0.00060
Yb11 -0.00048 0.00052 0.00013
Yb12 -0.00225 -0.00023 -0.00299
Yb13 0.00181 -0.00230 0.00105
Yb14 -0.00189 -0.00035 0.00077
Yb15 0.00106 -0.00059 0.00074
Yb16 0.00045 -0.00012 -0.00010
Sm1 -0.00017 -0.00047 -0.00195
Sm2 -0.00065 -0.00037 0.00059
Sm3 -0.00101 -0.00056 0.00062
Sm4 -0.00014 0.00037 -0.00023
Sm5 0.00205 0.00070 0.00061
Sm6 0.00001 -0.01252 -0.00248
Sm7 -0.00540 -0.00427 0.00362
Sm8 0.00088 -0.00156 0.00067

Yb6 moved by 0.00122 0.00361 0.01451
Eu1 0.00002 0.00166 0.00010
Eu2 0.00055 -0.00093 -0.00116
Eu3 0.00117 0.00125 0.00076
Eu4 0.00068 -0.00040 0.00086
Eu5 -0.00065 -0.00003 -0.00083
Eu6 0.00170 -0.00068 -0.00085
Eu7 -0.00008 0.00479 0.00221
Eu8 0.00059 0.00080 0.00008
Eu9 0.00051 -0.00008 -0.00103
Eu10 -0.00032 -0.00001 -0.00115
Eu11 -0.00293 -0.00077 0.00226
Eu12 0.00124 0.00029 0.00268
Eu13 0.00106 -0.00007 0.00029
Eu14 -0.00054 0.00002 0.00066
Eu15 -0.00051 -0.00035 -0.00032
Eu16 -0.00232 -0.00121 -0.00001
Eu17 0.00108 -0.00002 -0.00054
Eu18 0.00050 -0.00003 -0.00059
Eu19 -0.00157 0.00161 -0.00032
Eu20 0.00079 -0.00007 0.00119
Eu21 0.00097 0.00049 -0.00102
Eu22 -0.00001 0.00080 -0.00072
Eu23 0.00350 0.00116 0.00730
Eu24 0.00084 0.00127 0.00013
Eu25 0.00123 0.00069 -0.00077
Eu26 0.00004 0.00023 -0.00104
Eu27 0.00082 -0.00023 0.00090
Eu28 -0.00045 0.00014 0.00096
Eu29 -0.00082 -0.00115 -0.00075
Eu30 -0.00264 -0.00010 0.00024
Yb1 0.00054 -0.00035 0.00010
Yb2 -0.00034 -0.00205 -0.00042
Yb3 -0.00055 -0.00025 0.00154
Yb4 -0.00022 0.00024 -0.00007
Yb5 -0.00122 -0.00018 -0.00102
Yb6 -0.00382 -0.00888 -0.03507
Yb7 -0.00078 -0.00094 0.00009
Yb8 0.00034 0.00066 -0.00060
Yb9 0.00048 -0.00005 0.00002
Yb10 -0.00112 -0.00020 0.00094
Yb11 -0.00054 0.00074 0.00012
Yb12 0.00400 0.00319 0.01324
Yb13 0.00106 -0.00117 0.00108
Yb14 -0.00225 -0.00038 0.00063
Yb15 0.00062 -0.00006 0.00085
Yb16 0.00070 -0.00041 -0.00015
Sm1 -0.00057 0.00145 0.00062
Sm2 -0.00023 -0.00061 0.00066
Sm3 -0.00104 -0.00068 0.00086
Sm4 -0.00077 0.00074 -0.00059
Sm5 0.00200 0.00002 0.00054
Sm6 0.00222 0.00329 0.00209
Sm7 -0.00383 -0.00345 0.00331
Sm8 0.00084 0.00020 0.00180

Yb6 moved by -0.00122 -0.00361 -0.01451
Eu1 0.00031 0.00144 0.00039
Eu2 -0.00003 -0.00063 -0.00113
Eu3 0.00132 0.00035 0.00013
Eu4 0.00044 -0.00046 0.00057
Eu5 0.00022 0.00015 -0.00073
Eu6 0.00090 -0.00082 0.00150
Eu7 -0.00139 -0.00479 -0.00082
Eu8 0.00045 0.00080 -0.00024
Eu9 0.00006 0.00031 -0.00068
Eu10 0.00048 -0.00019 -0.00026
Eu11 0.00265 0.00228 -0.00277
Eu12 0.00072 0.00034 0.00024
Eu13 -0.00008 0.00053 -0.00042
Eu14 -0.00029 0.00016 0.00046
Eu15 -0.00028 -0.00054 -0.00035
Eu16 -0.00178 -0.00055 0.00010
Eu17 0.00005 -0.00013 -0.00046
Eu18 0.00043 -0.00012 -0.00047
Eu19 -0.00144 0.00145 -0.00023
Eu20 0.00036 0.00099 -0.00091
Eu21 0.00079 0.00075 -0.00094
Eu22 0.00011 0.00069 -0.00085
Eu23 -0.00188 -0.00139 -0.00886
Eu24 0.00015 0.00057 -0.00062
Eu25 0.00099 -0.00003 -0.00059
Eu26 -0.00020 -0.00021 -0.00058
Eu27 0.00099 -0.00041 0.00066
Eu28 0.00061 0.00028 0.00037
Eu29 -0.00084 -0.00091 -0.00073
Eu30 -0.00220 -0.00014 0.00018
Yb1 -0.00014 -0.00039 -0.00014
Yb2 -0.00021 -0.00202 -0.00015
Yb3 -0.00056 -0.00014 0.00121
Yb4 -0.00022 0.00033 0.00007
Yb5 -0.00004 0.00042 -0.00138
Yb6 0.00239 0.01047 0.03643
Yb7 0.00142 0.00023 -0.00078
Yb8 0.00031 0.00054 -0.00016
Yb9 0.00047 0.00012 0.00010
Yb10 -0.00088 0.00012 0.00058
Yb11 -0.00038 0.00065 -0.00015
Yb12 -0.00561 -0.00169 -0.01317
Yb13 -0.00212 0.00011 -0.00010
Yb14 -0.00181 0.00032 0.00041
Yb15 0.00145 -0.00062 0.00080
Yb16 0.00044 -0.00017 -0.00022
Sm1 -0.00007 -0.00120 -0.00319
Sm2 -0.00135 -0.00078 0.00094
Sm3 -0.00079 -0.00078 0.00071
Sm4 0.00025 0.00005 0.00038
Sm5 0.00182 0.00071 0.00010
Sm6 0.00069 -0.00552 -0.00136
Sm7 0.00251 0.00104 -0.00369
Sm8 0.00079 -0.00164 0.00087

Yb7 moved by 0.01500 0.00002 0.00007
Eu1 0.00010 0.00159 0.00057
Eu2 0.00039 -0.00080 -0.00091
Eu3 0.00146 0.00082 0.00032
Eu4 0.00036 -0.00059 0.00065
Eu5 -0.00037 0.00002 -0.00095
Eu6 0.00123 -0.00084 0.00035
Eu7 -0.00074 0.00049 0.00088
Eu8 0.00045 0.00036 -0.00003
Eu9 0.00023 0.00030 -0.00100
Eu10 0.00064 -0.00021 -0.00076
Eu11 0.00125 0.00152 0.00322
Eu12 0.00081 0.00004 0.00151
Eu13 0.00079 0.00148 0.00015
Eu14 0.00580 0.00348 -0.00468
Eu15 -0.00010 -0.00021 -0.00059
Eu16 -0.00203 -0.00074 0.00004
Eu17 0.00071 -0.00007 -0.00059
Eu18 0.00036 -0.00018 -0.00044
Eu19 -0.00164 0.00212 -0.00051
Eu20 0.00028 0.00050 0.00004
Eu21 0.00092 0.00034 -0.00104
Eu22 0.00036 0.00019 -0.00021
Eu23 0.00089 0.00005 -0.00039
Eu24 0.00030 0.00069 -0.00029
Eu25 0.00131 0.00149 -0.00054
Eu26 0.00001 -0.00030 -0.00054
Eu27 0.00078 -0.00023 0.00093
Eu28 -0.00033 0.00037 0.00031
Eu29 -0.00099 -0.00124 -0.00045
Eu30 -0.00246 0.00001 0.00042
Yb1 0.00233 0.00023 0.00384
Yb2 -0.00037 -0.00213 -0.00054
Yb3 -0.00035 0.00070 0.00232
Yb4 -0.00027 0.00021 0.00006
Yb5 -0.00027 -0.00010 -0.00146
Yb6 -0.00260 0.00004 -0.00004
Yb7 -0.03293 -0.00130 0.00004
Yb8 0.00869 -0.00326 0.00063
Yb9 0.00053 -0.00003 0.00008
Yb10 -0.00119 -0.00023 0.00088
Yb11 -0.00048 0.00074 -0.00011
Yb12 0.00607 0.00429 -0.00556
Yb13 -0.00043 -0.00020 0.00066
Yb14 -0.00210 0.00003 0.00048
Yb15 0.00004 -0.00149 0.00015
Yb16 0.00037 0.00064 0.00123
Sm1 0.00010 0.00010 -0.00147
Sm2 -0.00085 -0.00077 0.00096
Sm3 -0.00100 -0.00107 0.00082
Sm4 -0.00014 0.00044 -0.00049
Sm5 0.00194 0.00036 0.00036
Sm6 0.01091 -0.00588 0.00126
Sm7 -0.00049 -0.00079 -0.00038
Sm8 0.00169 -0.00105 0.00089

Yb7 moved by -0.01500 -0.00002 -0.00007
Eu1 0.00023 0.00149 -0.00006
Eu2 0.00012 -0.00076 -0.00139
Eu3 0.00104 0.00078 0.00054
Eu4 0.00076 -0.00028 0.00079
Eu5 -0.00006 0.00007 -0.00061
Eu6 0.00136 -0.00064 0.00031
Eu7 -0.00075 -0.00046 0.00052
Eu8 0.00059 0.00125 -0.00011
Eu9 0.00033 -0.00009 -0.00071
Eu10 -0.00047 0.00002 -0.00064
Eu11 -0.00153 0.00000 -0.00372
Eu12 0.00115 0.00062 0.00138
Eu13 0.00026 -0.00100 -0.00024
Eu14 -0.00656 -0.00325 0.00571
Eu15 -0.00068 -0.00063 -0.00009
Eu16 -0.00203 -0.00101 0.00004
Eu17 0.00044 -0.00008 -0.00040
Eu18 0.00058 0.00002 -0.00061
Eu19 -0.00135 0.00093 -0.00004
Eu20 0.00088 0.00040 0.00027
Eu21 0.00084 0.00089 -0.00090
Eu22 -0.00025 0.00126 -0.00132
Eu23 0.00079 -0.00025 -0.00088
Eu24 0.00070 0.00116 -0.00019
Eu25 0.00090 -0.00087 -0.00084
Eu26 -0.00017 0.00033 -0.00109
Eu27 0.00105 -0.00042 0.00063
Eu28 0.00046 0.00005 0.00100
Eu29 -0.00068 -0.00084 -0.00104
Eu30 -0.00239 -0.00025 0.00000
Yb1 -0.00195 -0.00098 -0.00389
Yb2 -0.00018 -0.00194 -0.00005
Yb3 -0.00077 -0.00104 0.00047
Yb4 -0.00017 0.00035 -0.00007
Yb5 -0.00097 0.00036 -0.00094
Yb6 0.00114 0.00160 0.00155
Yb7 0.03360 0.00059 -0.00079
Yb8 -0.00777 0.00432 -0.00135
Yb9 0.00041 0.00009 0.00004
Yb10 -0.00083 0.00015 0.00066
Yb11 -0.00044 0.00066 0.00008
Yb12 -0.00798 -0.00294 0.00537
Yb13 -0.00070 -0.00082 0.00031
Yb14 -0.00197 -0.00008 0.00054
Yb15 0.00211 0.00084 0.00152
Yb16 0.00079 -0.00122 -0.00161
Sm1 -0.00063 0.00007 -0.00125
Sm2 -0.00075 -0.00059 0.00063
Sm3 -0.00085 -0.00040 0.00076
Sm4 -0.00040 0.00038 0.00030
Sm5 0.00188 0.00035 0.00029
Sm6 -0.00825 0.00377 -0.00054
Sm7 -0.00085 -0.00162 0.00001
Sm8 -0.00005 -0.00042 0.00179

Yb7 moved by 0.00424 0.01439 -0.00001
Eu1 0.00013 0.00164 0.00061
Eu2 0.00039 -0.00079 -0.00098
Eu3 0.00133 0.00075 0.00049
Eu4 0.00041 -0.00092 0.00048
Eu5 -0.00032 -0.00009 -0.00080
Eu6 0.00126 -0.00073 0.00041
Eu7 -0.00053 0.00068 0.00076
Eu8 0.00017 -0.00008 -0.00004
Eu9 0.00048 0.00065 -0.00095
Eu10 0.00012 0.00057 -0.00052
Eu11 0.00067 0.00123 0.00197
Eu12 0.00037 -0.00055 0.00151
Eu13 0.00188 0.01223 0.00293
Eu14 0.00453 0.00320 -0.00344
Eu15 -0.00040 -0.00013 -0.00034
Eu16 -0.00181 -0.00055 0.00008
Eu17 0.00066 -0.00006 -0.00059
Eu18 0.00036 -0.00018 -0.00062
Eu19 -0.00114 0.00191 -0.00030
Eu20 0.00061 0.00049 0.00004
Eu21 0.00089 0.00021 -0.00090
Eu22 0.00002 0.00211 -0.00140
Eu23 0.00104 -0.00006 -0.00042
Eu24 0.00020 0.00061 -0.00042
Eu25 0.00207 0.01279 0.00247
Eu26 -0.00021 -0.00006 -0.00077
Eu27 0.00113 -0.00087 0.00069
Eu28 0.00005 0.00017 0.00078
Eu29 -0.00104 -0.00119 -0.00051
Eu30 -0.00259 -0.00010 0.00038
Yb1 0.00123 0.00027 0.00268
Yb2 -0.00040 -0.00200 -0.00030
Yb3 0.00022 0.00037 0.00102
Yb4 -0.00025 0.00029 -0.00014
Yb5 -0.00067 0.00024 -0.00112
Yb6 -0.00232 0.00069 0.00002
Yb7 -0.00991 -0.03743 -0.00071
Yb8 -0.00103 0.00241 -0.00045
Yb9 0.00049 0.00020 0.00018
Yb10 -0.00084 -0.00033 0.00073
Yb11 -0.00048 0.00074 0.00000
Yb12 0.00478 0.00420 -0.00455
Yb13 -0.00073 -0.00062 0.00042
Yb14 -0.00209 0.00038 0.00062
Yb15 0.00024 -0.00026 0.00036
Yb16 0.00123 0.00005 -0.00078
Sm1 -0.00052 0.00021 -0.00153
Sm2 -0.00073 -0.00064 0.00074
Sm3 -0.00109 -0.00078 0.00061
Sm4 -0.00039 0.00027 -0.00013
Sm5 0.00222 0.00039 0.00021
Sm6 0.00012 0.00030 0.00044
Sm7 -0.00018 -0.00106 -0.00043
Sm8 0.00035 -0.00087 0.00158

Yb7 moved by -0.00424 -0.01439 0.00001
Eu1 0.00020 0.00148 -0.00010
Eu2 0.00013 -0.00078 -0.00132
Eu3 0.00118 0.00086 0.00040
Eu4 0.00070 0.00005 0.00095
Eu5 -0.00011 0.00021 -0.00076
Eu6 0.00135 -0.00080 0.00026
Eu7 -0.00095 -0.00064 0.00063
Eu8 0.00087 0.00167 -0.00011
Eu9 0.00011 -0.00043 -0.00077
Eu10 0.00008 -0.00083 -0.00089
Eu11 -0.00096 0.00027 -0.00245
Eu12 0.00162 0.00122 0.00143
Eu13 -0.00088 -0.01209 -0.00315
Eu14 -0.00531 -0.00302 0.00452
Eu15 -0.00038 -0.00075 -0.00032
Eu16 -0.00235 -0.00122 -0.00002
Eu17 0.00047 -0.00009 -0.00040
Eu18 0.00057 0.00003 -0.00044
Eu19 -0.00187 0.00115 -0.00026
Eu20 0.00054 0.00042 0.00025
Eu21 0.00089 0.00102 -0.00106
Eu22 0.00008 -0.00059 -0.00021
Eu23 0.00066 -0.00013 -0.00085
Eu24 0.00078 0.00128 -0.00003
Eu25 0.00017 -0.01183 -0.00373
Eu26 0.00004 0.00008 -0.00085
Eu27 0.00067 0.00025 0.00087
Eu28 0.00012 0.00025 0.00055
Eu29 -0.00064 -0.00088 -0.00098
Eu30 -0.00227 -0.00014 0.00005
Yb1 -0.00085 -0.00104 -0.00276
Yb2 -0.00014 -0.00208 -0.00030
Yb3 -0.00132 -0.00072 0.00174
Yb4 -0.00020 0.00026 0.00014
Yb5 -0.00058 0.00001 -0.00127
Yb6 0.00090 0.00094 0.00148
Yb7 0.01057 0.03673 0.00000
Yb8 0.00167 -0.00120 -0.00031
Yb9 0.00045 -0.00013 -0.00006
Yb10 -0.00113 0.00023 0.00080
Yb11 -0.00045 0.00066 -0.00003
Yb12 -0.00667 -0.00277 0.00430
Yb13 -0.00037 -0.00042 0.00054
Yb14 -0.00198 -0.00043 0.00041
Yb15 0.00189 -0.00039 0.00132
Yb16 -0.00009 -0.00064 0.00041
Sm1 -0.00002 -0.00006 -0.00116
Sm2 -0.00086 -0.00074 0.00087
Sm3 -0.00073 -0.00068 0.00096
Sm4 -0.00015 0.00053 -0.00008
Sm5 0.00159 0.00033 0.00043
Sm6 0.00280 -0.00260 0.00031
Sm7 -0.00112 -0.00132 0.00006
Sm8 0.00129 -0.00057 0.00109

Yb7 moved by 0.00122 0.00361 0.01451
Eu1 0.00041 0.00169 -0.00057
Eu2 0.00058 -0.00048 -0.00092
Eu3 0.00090 0.00072 0.00059
Eu4 0.00051 -0.00081 0.00043
Eu5 -0.00019 0.00027 -0.00066
Eu6 0.00116 -0.00068 0.00041
Eu7 -0.00064 0.00037 0.00054
Eu8 0.00048 0.00068 -0.00006
Eu9 0.00034 0.00047 -0.00068
Eu10 0.00017 -0.00001 0.00026
Eu11 0.00313 0.00249 0.01042
Eu12 0.00083 -0.00004 0.00112
Eu13 0.00094 0.00592 0.00129
Eu14 -0.00411 -0.00166 0.00399
Eu15 -0.00025 -0.00054 -0.00033
Eu16 -0.00159 -0.00071 0.00006
Eu17 0.00041 -0.00006 -0.00040
Eu18 0.00063 -0.00045 -0.00047
Eu19 -0.00149 0.00148 -0.00021
Eu20 0.00019 0.00064 -0.00029
Eu21 0.00082 0.00033 -0.00091
Eu22 0.00024 0.00036 0.00006
Eu23 0.00120 -0.00014 -0.00042
Eu24 0.00045 0.00065 -0.00041
Eu25 0.00164 0.00653 0.00074
Eu26 0.00000 0.00003 -0.00075
Eu27 0.00077 -0.00056 0.00059
Eu28 -0.00045 0.00029 0.00045
Eu29 -0.00069 -0.00088 -0.00079
Eu30 -0.00200 0.00009 -0.00018
Yb1 0.00417 0.00171 0.01394
Yb2 -0.00030 -0.00172 -0.00012
Yb3 0.00037 -0.00116 0.00073
Yb4 -0.00044 0.00009 -0.00004
Yb5 -0.00065 0.00025 -0.00100
Yb6 -0.00172 0.00027 0.00117
Yb7 -0.00206 -0.01022 -0.03718
Yb8 0.00077 0.00091 0.00088
Yb9 0.00048 0.00031 0.00014
Yb10 -0.00097 -0.00009 0.00058
Yb11 -0.00055 0.00075 -0.00004
Yb12 -0.00478 -0.00114 0.00405
Yb13 -0.00038 -0.00065 0.00048
Yb14 -0.00176 0.00027 0.00060
Yb15 0.00012 -0.00085 0.00136
Yb16 0.00184 -0.00122 -0.00120
Sm1 0.00003 0.00001 -0.00145
Sm2 -0.00071 -0.00080 0.00075
Sm3 -0.00104 -0.00095 0.00087
Sm4 -0.00076 0.00030 0.00016
Sm5 0.00213 0.00042 0.00046
Sm6 0.00223 -0.00087 0.00111
Sm7 -0.00072 -0.00110 -0.00022
Sm8 0.00032 -0.00058 0.00117

Yb7 moved by -0.00122 -0.00361 -0.01451
Eu1 -0.00007 0.00144 0.00107
Eu2 -0.00006 -0.00108 -0.00137
Eu3 0.00161 0.00089 0.00030
Eu4 0.00062 -0.00006 0.00098
Eu5 -0.00025 -0.00013 -0.00090
Eu6 0.00146 -0.00089 0.00027
Eu7 -0.00084 -0.00032 0.00085
Eu8 0.00055 0.00093 -0.00009
Eu9 0.00025 -0.00025 -0.00104
Eu10 0.00001 -0.00023 -0.00169
Eu11 -0.00353 -0.00104 -0.01122
Eu12 0.00114 0.00070 0.00186
Eu13 0.00007 -0.00551 -0.00139
Eu14 0.00331 0.00186 -0.00287
Eu15 -0.00054 -0.00036 -0.00032
Eu16 -0.00261 -0.00109 -0.00002
Eu17 0.00073 -0.00009 -0.00058
Eu18 0.00029 0.00030 -0.00061
Eu19 -0.00151 0.00158 -0.00034
Eu20 0.00098 0.00027 0.00059
Eu21 0.00096 0.00092 -0.00107
Eu22 -0.00012 0.00112 -0.00165
Eu23 0.00051 -0.00006 -0.00085
Eu24 0.00053 0.00125 -0.00003
Eu25 0.00060 -0.00583 -0.00211
Eu26 -0.00016 -0.00001 -0.00087
Eu27 0.00103 -0.00007 0.00097
Eu28 0.00061 0.00013 0.00087
Eu29 -0.00099 -0.00119 -0.00070
Eu30 -0.00287 -0.00034 0.00062
Yb1 -0.00364 -0.00241 -0.01359
Yb2 -0.00023 -0.00235 -0.00047
Yb3 -0.00151 0.00083 0.00208
Yb4 -0.00001 0.00047 0.00003
Yb5 -0.00059 0.00000 -0.00137
Yb6 0.00032 0.00138 0.00032
Yb7 0.00266 0.00949 0.03638
Yb8 -0.00015 0.00030 -0.00163
Yb9 0.00046 -0.00024 -0.00002
Yb10 -0.00101 0.00001 0.00094
Yb11 -0.00038 0.00065 0.00002
Yb12 0.00294 0.00256 -0.00438
Yb13 -0.00072 -0.00038 0.00049
Yb14 -0.00231 -0.00032 0.00044
Yb15 0.00197 0.00017 0.00032
Yb16 -0.00068 0.00063 0.00078
Sm1 -0.00056 0.00014 -0.00123
Sm2 -0.00087 -0.00060 0.00087
Sm3 -0.00077 -0.00052 0.00070
Sm4 0.00024 0.00049 -0.00038
Sm5 0.00169 0.00032 0.00018
Sm6 0.00069 -0.00143 -0.00036
Sm7 -0.00058 -0.00127 -0.00016
Sm8 0.00132 -0.00085 0.00150

Yb8 moved by 0.01500 0.00002 0.00007
Eu1 0.00038 0.00140 -0.00010
Eu2 0.00011 -0.00100 -0.00122
Eu3 0.00140 0.00081 0.00070
Eu4 0.00066 -0.00047 0.00071
Eu5 -0.00033 -0.00010 -0.00088
Eu6 0.00121 -0.00049 0.00068
Eu7 -0.00031 -0.00028 0.00047
Eu8 0.00052 0.00103 -0.00005
Eu9 0.00016 -0.00005 -0.00088
Eu10 0.00505 0.00302 -0.00525
Eu11 -0.00068 0.00076 -0.00061
Eu12 0.00093 0.00094 0.00102
Eu13 0.00135 0.00033 0.00016
Eu14 0.00039 -0.00040 0.00083
Eu15 -0.00035 -0.00038 -0.00049
Eu16 -0.00194 -0.00093 0.00035
Eu17 0.00065 -0.00012 -0.00074
Eu18 0.00038 0.00001 -0.00025
Eu19 -0.00170 0.00112 -0.00021
Eu20 0.00052 0.00025 0.00029
Eu21 0.00080 0.00060 -0.00091
Eu22 0.00022 0.00044 -0.00048
Eu23 0.00097 -0.00010 -0.00096
Eu24 0.00040 0.00090 0.00006
Eu25 0.00074 0.00056 -0.00061
Eu26 -0.00002 0.00008 -0.00076
Eu27 0.00120 0.00051 0.00097
Eu28 0.00114 0.00056 0.00430
Eu29 -0.00075 -0.00083 -0.00090
Eu30 -0.00243 -0.00014 0.00034
Yb1 0.00028 0.00036 0.00123
Yb2 -0.00026 -0.00199 -0.00033
Yb3 0.00014 -0.00020 0.00140
Yb4 -0.00014 0.00022 -0.00006
Yb5 0.00020 0.00039 -0.00108
Yb6 -0.00074 0.00101 0.00073
Yb7 0.00842 -0.00411 0.00039
Yb8 -0.03585 -0.00044 0.00048
Yb9 0.00027 -0.00016 -0.00015
Yb10 -0.00106 -0.00044 0.00070
Yb11 -0.00040 0.00064 -0.00002
Yb12 -0.00075 0.00056 0.00013
Yb13 0.00693 0.00362 -0.00577
Yb14 -0.00185 -0.00027 0.00077
Yb15 0.00202 0.00101 0.00082
Yb16 0.00233 -0.00002 0.00313
Sm1 -0.00173 -0.00059 -0.00234
Sm2 -0.00121 0.00007 0.00022
Sm3 -0.00099 -0.00059 0.00060
Sm4 -0.00041 0.00052 0.00022
Sm5 0.00195 -0.00006 0.00053
Sm6 0.00146 -0.00067 0.00027
Sm7 0.00991 -0.00700 0.00123
Sm8 0.00082 0.00002 0.00141

Yb8 moved by -0.01500 -0.00002 -0.00007
Eu1 -0.00004 0.00169 0.00061
Eu2 0.00040 -0.00055 -0.00107
Eu3 0.00110 0.00079 0.00016
Eu4 0.00046 -0.00041 0.00073
Eu5 -0.00011 0.00019 -0.00069
Eu6 0.00138 -0.00100 -0.00001
Eu7 -0.00118 0.00031 0.00093
Eu8 0.00054 0.00058 -0.00010
Eu9 0.00041 0.00028 -0.00083
Eu10 -0.00492 -0.00329 0.00395
Eu11 0.00039 0.00073 0.00013
Eu12 0.00102 -0.00029 0.00186
Eu13 -0.00042 0.00006 -0.00029
Eu14 -0.00120 0.00055 0.00032
Eu15 -0.00042 -0.00047 -0.00019
Eu16 -0.00212 -0.00082 -0.00025
Eu17 0.00049 -0.00003 -0.00025
Eu18 0.00057 -0.00018 -0.00081
Eu19 -0.00130 0.00193 -0.00034
Eu20 0.00064 0.00065 0.00000
Eu21 0.00095 0.00063 -0.00103
Eu22 -0.00012 0.00105 -0.00108
Eu23 0.00073 -0.00010 -0.00032
Eu24 0.00059 0.00096 -0.00053
Eu25 0.00148 0.00010 -0.00075
Eu26 -0.00014 -0.00005 -0.00087
Eu27 0.00063 -0.00111 0.00060
Eu28 -0.00102 -0.00016 -0.00299
Eu29 -0.00092 -0.00125 -0.00058
Eu30 -0.00242 -0.00010 0.00008
Yb1 0.00010 -0.00110 -0.00125
Yb2 -0.00028 -0.00208 -0.00026
Yb3 -0.00124 -0.00016 0.00136
Yb4 -0.00030 0.00035 0.00005
Yb5 -0.00143 -0.00015 -0.00134
Yb6 -0.00067 0.00066 0.00079
Yb7 -0.00805 0.00355 -0.00112
Yb8 0.03647 0.00168 -0.00120
Yb9 0.00068 0.00022 0.00027
Yb10 -0.00095 0.00036 0.00083
Yb11 -0.00052 0.00077 -0.00002
Yb12 -0.00101 0.00087 -0.00046
Yb13 -0.00791 -0.00455 0.00658
Yb14 -0.00221 0.00022 0.00026
Yb15 0.00004 -0.00174 0.00081
Yb16 -0.00118 -0.00054 -0.00349
Sm1 0.00126 0.00079 -0.00033
Sm2 -0.00039 -0.00145 0.00137
Sm3 -0.00086 -0.00087 0.00097
Sm4 -0.00014 0.00030 -0.00042
Sm5 0.00187 0.00077 0.00011
Sm6 0.00149 -0.00160 0.00047
Sm7 -0.01099 0.00442 -0.00155
Sm8 0.00083 -0.00147 0.00127

Yb8 moved by 0.00424 0.01439 -0.00001
Eu1 0.00017 0.00135 -0.00003
Eu2 0.00010 -0.00116 -0.00131
Eu3 0.00148 0.00085 0.00062
Eu4 0.00060 -0.00008 0.00074
Eu5 -0.00016 0.00003 -0.00060
Eu6 0.00150 -0.00081 0.00037
Eu7 -0.00092 0.00009 0.00078
Eu8 0.00078 0.00153 0.00008
Eu9 0.00025 -0.00046 -0.00088
Eu10 0.00463 0.00281 -0.00439
Eu11 -0.00012 0.00074 -0.00034
Eu12 0.00147 0.00066 0.00141
Eu13 0.00104 0.00104 -0.00002
Eu14 -0.00037 0.00194 -0.00036
Eu15 -0.00045 -0.00035 -0.00050
Eu16 -0.00228 -0.00086 0.00020
Eu17 0.00050 0.00006 -0.00032
Eu18 0.00043 -0.00021 -0.00047
Eu19 -0.00201 0.00050 -0.00018
Eu20 0.00041 0.00050 0.00029
Eu21 0.00084 0.00051 -0.00103
Eu22 -0.00009 0.00076 -0.00080
Eu23 0.00087 -0.00029 -0.00067
Eu24 0.00064 0.00101 0.00005
Eu25 0.00131 -0.00031 -0.00088
Eu26 -0.00016 0.00025 -0.00064
Eu27 0.00200 0.01048 0.00282
Eu28 0.00062 0.00038 0.00264
Eu29 -0.00097 -0.00082 -0.00079
Eu30 -0.00255 -0.00023 0.00022
Yb1 0.00105 0.00001 -0.00089
Yb2 -0.00026 -0.00200 -0.00025
Yb3 -0.00045 0.00003 0.00157
Yb4 -0.00030 0.00044 0.00008
Yb5 -0.00033 0.00093 -0.00126
Yb6 -0.00104 0.00077 0.00086
Yb7 -0.00099 0.00143 -0.00025
Yb8 -0.01085 -0.03696 -0.00023
Yb9 0.00046 -0.00042 -0.00042
Yb10 -0.00129 0.00002 0.00091
Yb11 -0.00053 0.00060 -0.00007
Yb12 -0.00098 0.00045 -0.00011
Yb13 0.00543 0.00350 -0.00453
Yb14 -0.00234 -0.00016 0.00058
Yb15 0.00279 0.01305 0.00419
Yb16 0.00138 0.00054 0.00221
Sm1 -0.00214 0.00000 -0.00245
Sm2 -0.00062 -0.00250 0.00176
Sm3 -0.00043 -0.00057 0.00078
Sm4 -0.00020 0.00038 0.00005
Sm5 0.00190 0.00038 0.00002
Sm6 0.00206 -0.00090 0.00036
Sm7 -0.00306 0.00064 -0.00057
Sm8 0.00120 0.00038 0.00172

Yb8 moved by -0.00424 -0.01439 0.00001
Eu1 0.00016 0.00174 0.00054
Eu2 0.00042 -0.00040 -0.00100
Eu3 0.00103 0.00076 0.00025
Eu4 0.00052 -0.00080 0.00070
Eu5 -0.00028 0.00006 -0.00097
Eu6 0.00112 -0.00070 0.00030
Eu7 -0.00058 -0.00007 0.00062
Eu8 0.00026 0.00009 -0.00023
Eu9 0.00034 0.00068 -0.00084
Eu10 -0.00451 -0.00304 0.00303
Eu11 -0.00018 0.00076 -0.00017
Eu12 0.00049 0.00000 0.00151
Eu13 -0.00005 -0.00062 -0.00010
Eu14 -0.00047 -0.00170 0.00143
Eu15 -0.00033 -0.00050 -0.00017
Eu16 -0.00183 -0.00090 -0.00013
Eu17 0.00063 -0.00022 -0.00066
Eu18 0.00052 0.00005 -0.00059
Eu19 -0.00100 0.00256 -0.00037
Eu20 0.00075 0.00041 0.00001
Eu21 0.00091 0.00072 -0.00092
Eu22 0.00019 0.00073 -0.00076
Eu23 0.00083 0.00009 -0.00061
Eu24 0.00035 0.00085 -0.00053
Eu25 0.00093 0.00096 -0.00049
Eu26 0.00000 -0.00024 -0.00099
Eu27 -0.00018 -0.01144 -0.00131
Eu28 -0.00048 0.00002 -0.00135
Eu29 -0.00070 -0.00125 -0.00069
Eu30 -0.00233 -0.00002 0.00020
Yb1 -0.00064 -0.00074 0.00084
Yb2 -0.00029 -0.00207 -0.00034
Yb3 -0.00065 -0.00038 0.00120
Yb4 -0.00014 0.00013 -0.00008
Yb5 -0.00092 -0.00068 -0.00114
Yb6 -0.00035 0.00090 0.00066
Yb7 0.00164 -0.00215 -0.00047
Yb8 0.01150 0.03804 -0.00050
Yb9 0.00049 0.00050 0.00055
Yb10 -0.00073 -0.00009 0.00063
Yb11 -0.00039 0.00081 0.00004
Yb12 -0.00080 0.00100 -0.00022
Yb13 -0.00644 -0.00451 0.00540
Yb14 -0.00175 0.00011 0.00044
Yb15 -0.00069 -0.01332 -0.00240
Yb16 -0.00024 -0.00111 -0.00256
Sm1 0.00161 0.00018 -0.00024
Sm2 -0.00096 0.00108 -0.00017
Sm3 -0.00141 -0.00089 0.00081
Sm4 -0.00034 0.00045 -0.00025
Sm5 0.00192 0.00034 0.00062
Sm6 0.00087 -0.00137 0.00041
Sm7 0.00172 -0.00302 0.00019
Sm8 0.00046 -0.00183 0.00098

Yb8 moved by 0.00122 0.00361 0.01451
Eu1 -0.00019 0.00148 0.00036
Eu2 0.00020 -0.00109 -0.00153
Eu3 0.00172 0.00081 0.00055
Eu4 0.00051 -0.00012 0.00073
Eu5 -0.00027 0.00010 -0.00048
Eu6 0.00124 -0.00086 0.00013
Eu7 -0.00089 0.00019 0.00073
Eu8 0.00063 0.00105 -0.00005
Eu9 0.00020 -0.00001 -0.00095
Eu10 -0.00333 -0.00206 0.00270
Eu11 -0.00055 0.00081 -0.00060
Eu12 0.00085 0.00029 0.00155
Eu13 0.00069 0.00043 0.00056
Eu14 -0.00030 -0.00031 0.00202
Eu15 -0.00049 -0.00065 -0.00022
Eu16 -0.00198 -0.00070 -0.00005
Eu17 0.00025 0.00003 -0.00010
Eu18 0.00052 -0.00007 -0.00074
Eu19 -0.00144 0.00129 -0.00026
Eu20 0.00065 0.00056 0.00018
Eu21 0.00098 0.00055 -0.00117
Eu22 0.00015 0.00064 -0.00090
Eu23 0.00060 0.00001 -0.00024
Eu24 0.00087 0.00104 -0.00010
Eu25 0.00123 0.00024 -0.00076
Eu26 -0.00010 0.00022 -0.00073
Eu27 0.00118 0.00423 0.00179
Eu28 0.00350 0.00153 0.01249
Eu29 -0.00085 -0.00106 -0.00075
Eu30 -0.00246 -0.00034 0.00043
Yb1 0.00145 -0.00116 -0.00074
Yb2 -0.00028 -0.00204 -0.00017
Yb3 -0.00065 -0.00003 0.00150
Yb4 -0.00026 0.00040 0.00010
Yb5 -0.00033 -0.00017 -0.00069
Yb6 -0.00040 0.00065 0.00057
Yb7 0.00104 -0.00030 0.00094
Yb8 -0.00188 -0.00901 -0.03728
Yb9 0.00037 -0.00032 -0.00043
Yb10 -0.00102 0.00005 0.00060
Yb11 -0.00036 0.00070 0.00034
Yb12 -0.00079 0.00062 -0.00022
Yb13 -0.00459 -0.00262 0.00490
Yb14 -0.00190 0.00007 0.00051
Yb15 0.00161 0.00616 0.00306
Yb16 0.00333 0.00112 0.01079
Sm1 -0.00144 -0.00010 -0.00084
Sm2 -0.00094 0.00074 -0.00031
Sm3 -0.00120 -0.00066 0.00083
Sm4 0.00006 0.00024 -0.00071
Sm5 0.00191 0.00035 0.00064
Sm6 0.00163 -0.00100 0.00040
Sm7 0.00054 -0.00175 0.00050
Sm8 0.00097 -0.00024 0.00123

Yb8 moved by -0.00122 -0.00361 -0.01451
Eu1 0.00054 0.00164 0.00016
Eu2 0.00033 -0.00047 -0.00078
Eu3 0.00078 0.00079 0.00034
Eu4 0.00063 -0.00075 0.00070
Eu5 -0.00017 0.00004 -0.00106
Eu6 0.00136 -0.00068 0.00055
Eu7 -0.00059 -0.00016 0.00065
Eu8 0.00042 0.00056 -0.00011
Eu9 0.00038 0.00023 -0.00077
Eu10 0.00349 0.00183 -0.00411
Eu11 0.00026 0.00067 0.00011
Eu12 0.00111 0.00036 0.00141
Eu13 0.00034 0.00001 -0.00068
Eu14 -0.00052 0.00051 -0.00092
Eu15 -0.00030 -0.00024 -0.00043
Eu16 -0.00217 -0.00106 0.00011
Eu17 0.00088 -0.00019 -0.00089
Eu18 0.00042 -0.00008 -0.00034
Eu19 -0.00157 0.00176 -0.00029
Eu20 0.00050 0.00035 0.00011
Eu21 0.00078 0.00070 -0.00081
Eu22 -0.00004 0.00085 -0.00067
Eu23 0.00110 -0.00020 -0.00103
Eu24 0.00012 0.00084 -0.00036
Eu25 0.00100 0.00041 -0.00057
Eu26 -0.00007 -0.00018 -0.00089
Eu27 0.00060 -0.00488 -0.00022
Eu28 -0.00323 -0.00110 -0.01087
Eu29 -0.00082 -0.00099 -0.00074
Eu30 -0.00237 0.00008 -0.00001
Yb1 -0.00108 0.00044 0.00074
Yb2 -0.00025 -0.00203 -0.00042
Yb3 -0.00047 -0.00035 0.00124
Yb4 -0.00019 0.00016 -0.00011
Yb5 -0.00086 0.00037 -0.00176
Yb6 -0.00097 0.00099 0.00093
Yb7 -0.00039 -0.00043 -0.00163
Yb8 0.00251 0.01016 0.03658
Yb9 0.00058 0.00040 0.00057
Yb10 -0.00096 -0.00014 0.00092
Yb11 -0.00057 0.00071 -0.00037
Yb12 -0.00102 0.00083 -0.00011
Yb13 0.00353 0.00161 -0.00394
Yb14 -0.00216 -0.00012 0.00052
Yb15 0.00048 -0.00677 -0.00141
Yb16 -0.00231 -0.00173 -0.01155
Sm1 0.00091 0.00026 -0.00182
Sm2 -0.00063 -0.00214 0.00195
Sm3 -0.00062 -0.00080 0.00074
Sm4 -0.00061 0.00055 0.00051
Sm5 0.00191 0.00039 0.00000
Sm6 0.00124 -0.00127 0.00034
Sm7 -0.00189 -0.00060 -0.00088
Sm8 0.00067 -0.00119 0.00143

Yb9 moved by 0.01500 0.00002 0.00007
Eu1 0.00016 0.00186 0.00016
Eu2 0.00016 -0.00061 -0.00129
Eu3 0.00133 0.00066 0.00058
Eu4 0.00064 -0.00049 0.00060
Eu5 0.00043 -0.00030 -0.00062
Eu6 0.00148 -0.00092 -0.00009
Eu7 -0.00044 -0.00004 0.00100
Eu8 0.00524 0.00342 -0.00408
Eu9 0.00025 0.00012 -0.00073
Eu10 0.00004 -0.00007 -0.00086
Eu11 -0.00061 0.00115 -0.00023
Eu12 0.00110 0.00021 0.00104
Eu13 0.00151 -0.00038 -0.00046
Eu14 -0.00065 -0.00051 0.00071
Eu15 0.00024 -0.00045 -0.00042
Eu16 -0.00228 -0.00090 0.00048
Eu17 0.00585 0.00310 -0.00521
Eu18 0.00136 0.00037 0.00212
Eu19 -0.00088 0.00189 -0.00059
Eu20 0.00046 0.00067 0.00010
Eu21 0.00128 0.00022 -0.00122
Eu22 -0.00011 0.00101 -0.00072
Eu23 0.00141 0.00024 -0.00083
Eu24 0.00870 -0.00260 0.00097
Eu25 0.00109 0.00021 -0.00062
Eu26 0.00919 -0.00450 0.00107
Eu27 0.00191 0.00013 0.00339
Eu28 0.00002 0.00015 0.00071
Eu29 -0.00048 -0.00004 -0.00058
Eu30 -0.00252 0.00010 0.00015
Yb1 0.00017 -0.00036 0.00006
Yb2 -0.00024 -0.00213 -0.00021
Yb3 -0.00060 -0.00010 0.00132
Yb4 -0.00059 0.00031 0.00030
Yb5 -0.00100 -0.00047 -0.00174
Yb6 -0.00056 0.00086 0.00073
Yb7 0.00038 -0.00035 -0.00034
Yb8 0.00013 0.00065 -0.00049
Yb9 -0.03249 0.00031 0.00057
Yb10 -0.00116 -0.00002 0.00061
Yb11 -0.00020 0.00141 0.00089
Yb12 -0.00089 0.00074 -0.00010
Yb13 -0.00053 -0.00026 0.00047
Yb14 -0.00208 -0.00005 0.00068
Yb15 0.00102 -0.00028 0.00091
Yb16 0.00176 0.00074 0.00016
Sm1 -0.00024 0.00000 -0.00150
Sm2 -0.00086 -0.00081 0.00018
Sm3 -0.00085 -0.00103 0.00078
Sm4 -0.00048 0.00023 -0.00024
Sm5 0.00175 0.00008 0.00022
Sm6 0.00159 -0.00154 0.00042
Sm7 -0.00071 -0.00110 0.00040
Sm8 0.00082 -0.00056 0.00149

Yb9 moved by -0.01500 -0.00002 -0.00007
Eu1 0.00020 0.00123 0.00036
Eu2 0.00036 -0.00095 -0.00102
Eu3 0.00118 0.00095 0.00029
Eu4 0.00048 -0.00039 0.00085
Eu5 -0.00087 0.00039 -0.00093
Eu6 0.00114 -0.00059 0.00076
Eu7 -0.00104 0.00004 0.00039
Eu8 -0.00426 -0.00185 0.00403
Eu9 0.00032 0.00010 -0.00101
Eu10 0.00014 -0.00015 -0.00054
Eu11 0.00033 0.00033 -0.00029
Eu12 0.00085 0.00045 0.00188
Eu13 -0.00049 0.00082 0.00035
Eu14 -0.00016 0.00068 0.00043
Eu15 -0.00111 -0.00043 -0.00027
Eu16 -0.00184 -0.00085 -0.00041
Eu17 -0.00466 -0.00322 0.00411
Eu18 -0.00041 -0.00049 -0.00315
Eu19 -0.00212 0.00119 0.00004
Eu20 0.00070 0.00025 0.00019
Eu21 0.00048 0.00100 -0.00074
Eu22 0.00021 0.00050 -0.00082
Eu23 0.00031 -0.00043 -0.00046
Eu24 -0.00794 0.00456 -0.00147
Eu25 0.00113 0.00045 -0.00074
Eu26 -0.00913 0.00439 -0.00264
Eu27 -0.00012 -0.00080 -0.00184
Eu28 0.00013 0.00028 0.00062
Eu29 -0.00120 -0.00201 -0.00089
Eu30 -0.00237 -0.00035 0.00027
Yb1 0.00024 -0.00039 -0.00010
Yb2 -0.00031 -0.00194 -0.00038
Yb3 -0.00050 -0.00026 0.00144
Yb4 0.00011 0.00026 -0.00030
Yb5 -0.00016 0.00078 -0.00061
Yb6 -0.00084 0.00081 0.00078
Yb7 0.00026 -0.00035 -0.00036
Yb8 0.00054 0.00056 -0.00026
Yb9 0.03344 -0.00023 -0.00048
Yb10 -0.00085 -0.00006 0.00092
Yb11 -0.00071 -0.00002 -0.00094
Yb12 -0.00090 0.00070 -0.00023
Yb13 -0.00057 -0.00077 0.00050
Yb14 -0.00200 0.00001 0.00035
Yb15 0.00106 -0.00039 0.00074
Yb16 -0.00065 -0.00134 -0.00054
Sm1 -0.00031 0.00017 -0.00120
Sm2 -0.00073 -0.00057 0.00141
Sm3 -0.00096 -0.00044 0.00081
Sm4 -0.00007 0.00060 0.00002
Sm5 0.00207 0.00064 0.00043
Sm6 0.00134 -0.00075 0.00033
Sm7 -0.00060 -0.00131 -0.00078
Sm8 0.00084 -0.00088 0.00119

Yb9 moved by 0.00424 0.01439 -0.00001
Eu1 0.00022 0.00150 0.00026
Eu2 0.00035 -0.00059 -0.00138
Eu3 0.00113 0.00079 0.00057
Eu4 0.00054 -0.00043 0.00054
Eu5 0.00009 0.00082 -0.00069
Eu6 0.00136 -0.00093 0.00014
Eu7 -0.00057 -0.00014 0.00063
Eu8 0.00452 0.00325 -0.00345
Eu9 0.00023 0.00005 -0.00082
Eu10 -0.00002 -0.00003 -0.00069
Eu11 0.00021 -0.00004 -0.00041
Eu12 0.00114 0.00026 0.00143
Eu13 0.00060 0.00091 0.00014
Eu14 -0.00076 -0.00097 0.00077
Eu15 -0.00029 0.00006 -0.00048
Eu16 -0.00207 -0.00079 -0.00005
Eu17 0.00517 0.00279 -0.00447
Eu18 0.00105 0.00035 0.00174
Eu19 -0.00130 0.00163 0.00015
Eu20 0.00096 -0.00011 0.00020
Eu21 0.00083 0.00066 -0.00096
Eu22 0.00015 0.00090 -0.00079
Eu23 0.00110 0.00016 -0.00062
Eu24 -0.00110 0.00186 -0.00033
Eu25 0.00117 0.00027 -0.00061
Eu26 -0.00234 0.00118 -0.00099
Eu27 0.00163 0.00039 0.00245
Eu28 0.00001 0.00011 0.00069
Eu29 0.00005 0.00924 0.00114
Eu30 -0.00223 0.00045 0.00028
Yb1 0.00013 -0.00046 -0.00007
Yb2 -0.00040 -0.00200 -0.00023
Yb3 -0.00053 -0.00015 0.00133
Yb4 -0.00034 0.00031 0.00004
Yb5 -0.00192 0.00030 -0.00168
Yb6 -0.00058 0.00086 0.00065
Yb7 0.00028 -0.00017 -0.00012
Yb8 0.00009 0.00021 -0.00065
Yb9 -0.00855 -0.03057 0.00089
Yb10 -0.00101 -0.00012 0.00075
Yb11 0.00018 0.00095 -0.00083
Yb12 -0.00090 0.00075 -0.00010
Yb13 -0.00033 0.00019 0.00057
Yb14 -0.00209 0.00005 0.00055
Yb15 0.00108 -0.00018 0.00073
Yb16 0.00246 0.01087 0.00181
Sm1 -0.00025 0.00025 -0.00137
Sm2 -0.00073 -0.00058 0.00083
Sm3 -0.00111 -0.00122 0.00066
Sm4 -0.00067 -0.00064 -0.00028
Sm5 0.00188 0.00075 0.00056
Sm6 0.00124 -0.00111 0.00048
Sm7 -0.00063 -0.00116 0.00002
Sm8 0.00089 -0.00085 0.00116

Yb9 moved by -0.00424 -0.01439 0.00001
Eu1 0.00013 0.00157 0.00023
Eu2 0.00016 -0.00096 -0.00091
Eu3 0.00136 0.00081 0.00029
Eu4 0.00058 -0.00045 0.00090
Eu5 -0.00053 -0.00070 -0.00090
Eu6 0.00124 -0.00055 0.00053
Eu7 -0.00092 0.00016 0.00076
Eu8 -0.00353 -0.00164 0.00336
Eu9 0.00033 0.00017 -0.00089
Eu10 0.00019 -0.00018 -0.00069
Eu11 -0.00050 0.00151 -0.00010
Eu12 0.00081 0.00040 0.00145
Eu13 0.00043 -0.00049 -0.00025
Eu14 -0.00005 0.00114 0.00035
Eu15 -0.00052 -0.00094 -0.00022
Eu16 -0.00198 -0.00095 0.00015
Eu17 -0.00399 -0.00294 0.00343
Eu18 -0.00009 -0.00050 -0.00278
Eu19 -0.00170 0.00140 -0.00067
Eu20 0.00018 0.00102 0.00009
Eu21 0.00091 0.00057 -0.00098
Eu22 -0.00005 0.00058 -0.00076
Eu23 0.00060 -0.00036 -0.00065
Eu24 0.00213 -0.00001 -0.00013
Eu25 0.00105 0.00038 -0.00075
Eu26 0.00215 -0.00114 -0.00064
Eu27 0.00018 -0.00106 -0.00092
Eu28 0.00014 0.00030 0.00063
Eu29 -0.00173 -0.01159 -0.00269
Eu30 -0.00261 -0.00069 0.00015
Yb1 0.00027 -0.00028 0.00003
Yb2 -0.00014 -0.00207 -0.00036
Yb3 -0.00057 -0.00022 0.00143
Yb4 -0.00010 0.00025 -0.00005
Yb5 0.00072 0.00000 -0.00070
Yb6 -0.00081 0.00080 0.00086
Yb7 0.00036 -0.00054 -0.00058
Yb8 0.00057 0.00099 -0.00012
Yb9 0.00947 0.03054 -0.00076
Yb10 -0.00100 0.00004 0.00078
Yb11 -0.00110 0.00044 0.00079
Yb12 -0.00088 0.00069 -0.00023
Yb13 -0.00078 -0.00121 0.00039
Yb14 -0.00197 -0.00010 0.00047
Yb15 0.00099 -0.00049 0.00092
Yb16 -0.00128 -0.01107 -0.00210
Sm1 -0.00033 -0.00008 -0.00133
Sm2 -0.00087 -0.00078 0.00075
Sm3 -0.00073 -0.00024 0.00093
Sm4 0.00011 0.00145 0.00010
Sm5 0.00193 -0.00005 0.00009
Sm6 0.00170 -0.00117 0.00028
Sm7 -0.00069 -0.00125 -0.00040
Sm8 0.00075 -0.00060 0.00151

Yb9 moved by 0.00122 0.00361 0.01451
Eu1 -0.00003 0.00164 0.00006
Eu2 0.00021 -0.00081 -0.00112
Eu3 0.00130 0.00084 0.00046
Eu4 0.00053 -0.00053 0.00067
Eu5 -0.00027 -0.00034 0.00011
Eu6 0.00097 -0.00075 0.00051
Eu7 -0.00056 0.00001 0.00053
Eu8 -0.00266 -0.00074 0.00278
Eu9 0.00046 0.00013 -0.00107
Eu10 -0.00011 0.00013 -0.00039
Eu11 -0.00011 0.00049 -0.00029
Eu12 0.00066 0.00019 0.00156
Eu13 0.00035 0.00109 0.00110
Eu14 -0.00047 -0.00012 0.00051
Eu15 -0.00039 -0.00034 0.00028
Eu16 -0.00161 -0.00072 -0.00001
Eu17 -0.00286 -0.00188 0.00267
Eu18 0.00283 0.00155 0.00841
Eu19 -0.00143 0.00210 -0.00026
Eu20 0.00068 0.00030 0.00013
Eu21 0.00060 0.00075 -0.00094
Eu22 -0.00010 0.00068 -0.00067
Eu23 0.00070 -0.00009 -0.00076
Eu24 0.00172 0.00067 -0.00017
Eu25 0.00104 0.00032 -0.00071
Eu26 0.00114 -0.00051 -0.00039
Eu27 0.00383 0.00080 0.00996
Eu28 0.00014 0.00021 0.00035
Eu29 -0.00052 0.00338 0.00011
Eu30 -0.00234 -0.00013 0.00021
Yb1 0.00028 -0.00054 0.00020
Yb2 -0.00016 -0.00208 -0.00026
Yb3 -0.00061 -0.00013 0.00125
Yb4 0.00002 0.00022 -0.00009
Yb5 -0.00147 -0.00004 -0.00052
Yb6 -0.00074 0.00079 0.00071
Yb7 0.00033 -0.00019 -0.00025
Yb8 0.00006 0.00007 -0.00082
Yb9 -0.00149 -0.00701 -0.02945
Yb10 -0.00106 -0.00003 0.00070
Yb11 0.00048 -0.00011 -0.00058
Yb12 -0.00086 0.00075 -0.00013
Yb13 -0.00050 -0.00026 0.00035
Yb14 -0.00195 0.00004 0.00057
Yb15 0.00090 -0.00044 0.00089
Yb16 0.00145 0.00437 0.00145
Sm1 -0.00037 0.00005 -0.00124
Sm2 -0.00110 -0.00052 0.00074
Sm3 -0.00103 -0.00117 0.00056
Sm4 -0.00034 0.00016 -0.00025
Sm5 0.00184 0.00082 0.00060
Sm6 0.00162 -0.00115 0.00039
Sm7 -0.00005 -0.00100 0.00016
Sm8 0.00105 -0.00095 0.00145

Yb9 moved by -0.00122 -0.00361 -0.01451
Eu1 0.00038 0.00144 0.00045
Eu2 0.00031 -0.00075 -0.00118
Eu3 0.00120 0.00077 0.00040
Eu4 0.00059 -0.00034 0.00076
Eu5 -0.00018 0.00044 -0.00169
Eu6 0.00164 -0.00074 0.00016
Eu7 -0.00093 0.00001 0.00086
Eu8 0.00368 0.00235 -0.00292
Eu9 0.00012 0.00009 -0.00066
Eu10 0.00028 -0.00034 -0.00100
Eu11 -0.00018 0.00102 -0.00021
Eu12 0.00129 0.00047 0.00135
Eu13 0.00065 -0.00062 -0.00115
Eu14 -0.00036 0.00028 0.00062
Eu15 -0.00040 -0.00051 -0.00097
Eu16 -0.00248 -0.00102 0.00008
Eu17 0.00401 0.00174 -0.00365
Eu18 -0.00198 -0.00173 -0.00974
Eu19 -0.00157 0.00095 -0.00028
Eu20 0.00048 0.00060 0.00016
Eu21 0.00116 0.00049 -0.00101
Eu22 0.00020 0.00081 -0.00088
Eu23 0.00100 -0.00010 -0.00053
Eu24 -0.00068 0.00116 -0.00032
Eu25 0.00119 0.00033 -0.00065
Eu26 -0.00135 0.00056 -0.00124
Eu27 -0.00190 -0.00143 -0.00815
Eu28 0.00001 0.00021 0.00098
Eu29 -0.00116 -0.00549 -0.00157
Eu30 -0.00253 -0.00012 0.00022
Yb1 0.00012 -0.00020 -0.00025
Yb2 -0.00039 -0.00199 -0.00033
Yb3 -0.00049 -0.00022 0.00152
Yb4 -0.00046 0.00034 0.00008
Yb5 0.00023 0.00032 -0.00186
Yb6 -0.00065 0.00088 0.00081
Yb7 0.00031 -0.00052 -0.00046
Yb8 0.00059 0.00112 0.00005
Yb9 0.00245 0.00706 0.02958
Yb10 -0.00096 -0.00005 0.00083
Yb11 -0.00138 0.00148 0.00050
Yb12 -0.00093 0.00070 -0.00020
Yb13 -0.00061 -0.00076 0.00062
Yb14 -0.00212 -0.00009 0.00046
Yb15 0.00117 -0.00024 0.00076
Yb16 -0.00031 -0.00490 -0.00184
Sm1 -0.00020 0.00011 -0.00146
Sm2 -0.00050 -0.00085 0.00083
Sm3 -0.00080 -0.00028 0.00106
Sm4 -0.00019 0.00067 0.00004
Sm5 0.00197 -0.00011 0.00004
Sm6 0.00131 -0.00113 0.00037
Sm7 -0.00127 -0.00140 -0.00054
Sm8 0.00061 -0.00050 0.00124

Yb10 moved by 0.01500 0.00002 0.00007
Eu1 0.00017 0.00151 0.00024
Eu2 0.00016 -0.00108 -0.00093
Eu3 0.00119 0.00086 0.00045
Eu4 0.00014 -0.00034 0.00019
Eu5 -0.00020 -0.00003 -0.00089
Eu6 0.00138 -0.00118 -0.00002
Eu7 0.00383 0.00284 -0.00380
Eu8 0.00048 0.00095 0.00010
Eu9 -0.00050 0.00033 -0.00076
Eu10 0.00044 -0.00041 -0.00094
Eu11 -0.00004 0.00071 -0.00020
Eu12 0.00218 0.00088 0.00203
Eu13 0.00029 0.00042 -0.00017
Eu14 -0.00013 -0.00001 0.00022
Eu15 -0.00027 -0.00061 -0.00053
Eu16 -0.00246 -0.00080 0.00029
Eu17 0.00051 -0.00018 -0.00040
Eu18 0.00056 -0.00009 -0.00033
Eu19 -0.00006 0.00209 0.00015
Eu20 0.00057 0.00042 -0.00008
Eu21 0.00088 0.00074 -0.00105
Eu22 0.00077 0.00052 -0.00119
Eu23 0.00072 -0.00004 -0.00069
Eu24 0.00043 0.00066 -0.00003
Eu25 0.00970 -0.00439 0.00090
Eu26 0.00078 0.00015 0.00203
Eu27 0.00991 -0.00583 0.00246
Eu28 0.00003 0.00006 0.00063
Eu29 -0.00075 -0.00090 -0.00055
Eu30 -0.00217 -0.00008 0.00042
Yb1 0.00032 -0.00041 0.00008
Yb2 -0.00026 -0.00203 -0.00003
Yb3 -0.00010 0.00019 0.00128
Yb4 -0.00022 0.00023 0.00004
Yb5 -0.00014 0.00033 -0.00124
Yb6 -0.00061 0.00061 0.00067
Yb7 0.00013 -0.00014 -0.00037
Yb8 0.00027 0.00032 -0.00032
Yb9 0.00032 0.00008 0.00002
Yb10 -0.03779 -0.00074 0.00080
Yb11 -0.00058 0.00061 -0.00014
Yb12 -0.00088 0.00079 -0.00015
Yb13 -0.00071 -0.00034 0.00042
Yb14 -0.00057 0.00039 0.00492
Yb15 0.00101 0.00005 0.00074
Yb16 0.00061 -0.00035 -0.00007
Sm1 0.00003 0.00003 -0.00137
Sm2 0.00045 -0.00110 0.00117
Sm3 -0.00050 -0.00061 0.00009
Sm4 -0.00015 0.00041 -0.00025
Sm5 0.00188 0.00074 0.00029
Sm6 0.00189 -0.00020 0.00068
Sm7 -0.00009 -0.00011 0.00009
Sm8 0.00717 0.00402 -0.00487

Yb10 moved by -0.01500 -0.00002 -0.00007
Eu1 0.00016 0.00158 0.00027
Eu2 0.00036 -0.00046 -0.00136
Eu3 0.00130 0.00073 0.00042
Eu4 0.00098 -0.00052 0.00122
Eu5 -0.00022 0.00014 -0.00065
Eu6 0.00121 -0.00031 0.00070
Eu7 -0.00526 -0.00279 0.00511
Eu8 0.00054 0.00065 -0.00027
Eu9 0.00111 -0.00012 -0.00094
Eu10 -0.00026 0.00020 -0.00045
Eu11 -0.00025 0.00079 -0.00029
Eu12 -0.00016 -0.00017 0.00087
Eu13 0.00076 0.00002 0.00006
Eu14 -0.00069 0.00019 0.00089
Eu15 -0.00049 -0.00027 -0.00015
Eu16 -0.00160 -0.00094 -0.00019
Eu17 0.00061 0.00004 -0.00059
Eu18 0.00038 -0.00008 -0.00073
Eu19 -0.00303 0.00090 -0.00074
Eu20 0.00058 0.00048 0.00035
Eu21 0.00086 0.00051 -0.00089
Eu22 -0.00067 0.00096 -0.00039
Eu23 0.00096 -0.00015 -0.00060
Eu24 0.00057 0.00119 -0.00046
Eu25 -0.00727 0.00492 -0.00221
Eu26 -0.00092 -0.00013 -0.00364
Eu27 -0.00829 0.00535 -0.00098
Eu28 0.00014 0.00035 0.00069
Eu29 -0.00092 -0.00115 -0.00093
Eu30 -0.00263 -0.00016 0.00001
Yb1 0.00008 -0.00033 -0.00013
Yb2 -0.00029 -0.00203 -0.00056
Yb3 -0.00102 -0.00055 0.00146
Yb4 -0.00023 0.00033 -0.00006
Yb5 -0.00110 -0.00006 -0.00113
Yb6 -0.00076 0.00104 0.00083
Yb7 0.00050 -0.00057 -0.00032
Yb8 0.00039 0.00087 -0.00043
Yb9 0.00063 -0.00001 0.00010
Yb10 0.03580 0.00068 0.00069
Yb11 -0.00034 0.00079 0.00011
Yb12 -0.00093 0.00065 -0.00017
Yb13 -0.00040 -0.00069 0.00055
Yb14 -0.00350 -0.00045 -0.00390
Yb15 0.00106 -0.00074 0.00090
Yb16 0.00052 -0.00022 -0.00030
Sm1 -0.00060 0.00016 -0.00132
Sm2 -0.00205 -0.00027 0.00047
Sm3 -0.00133 -0.00084 0.00148
Sm4 -0.00039 0.00039 0.00006
Sm5 0.00192 -0.00002 0.00033
Sm6 0.00103 -0.00206 0.00008
Sm7 -0.00124 -0.00232 -0.00047
Sm8 -0.00559 -0.00555 0.00767

Yb10 moved by 0.00424 0.01439 -0.00001
Eu1 0.00016 0.00161 0.00020
Eu2 -0.00001 -0.00084 -0.00097
Eu3 0.00154 0.00112 0.00026
Eu4 0.00052 -0.00056 0.00067
Eu5 -0.00014 0.00004 -0.00068
Eu6 0.00127 -0.00150 0.00002
Eu7 0.00313 0.00290 -0.00348
Eu8 0.00056 0.00057 0.00014
Eu9 0.00001 -0.00012 -0.00086
Eu10 0.00002 0.00019 -0.00071
Eu11 -0.00030 0.00108 -0.00002
Eu12 0.00181 0.00115 0.00176
Eu13 0.00069 0.00037 -0.00014
Eu14 -0.00033 0.00022 0.00059
Eu15 -0.00038 -0.00072 -0.00043
Eu16 -0.00232 -0.00089 0.00010
Eu17 0.00038 -0.00017 -0.00064
Eu18 0.00047 0.00001 -0.00056
Eu19 -0.00052 0.00231 0.00008
Eu20 0.00040 0.00018 0.00006
Eu21 0.00097 0.00064 -0.00090
Eu22 0.00008 0.00120 -0.00079
Eu23 0.00100 0.00001 -0.00081
Eu24 0.00033 0.00093 -0.00005
Eu25 -0.00089 0.00138 -0.00099
Eu26 0.00021 0.00052 0.00094
Eu27 -0.00131 0.00069 0.00017
Eu28 -0.00025 0.00068 0.00095
Eu29 -0.00080 -0.00093 -0.00059
Eu30 -0.00244 -0.00012 0.00020
Yb1 0.00007 -0.00041 -0.00010
Yb2 -0.00037 -0.00213 -0.00043
Yb3 -0.00010 -0.00028 0.00196
Yb4 -0.00020 0.00026 0.00007
Yb5 -0.00004 -0.00134 0.00014
Yb6 -0.00063 0.00052 0.00064
Yb7 0.00008 -0.00051 -0.00034
Yb8 -0.00006 0.00069 -0.00028
Yb9 0.00045 -0.00004 0.00007
Yb10 -0.01201 -0.03181 0.00235
Yb11 -0.00040 0.00082 0.00019
Yb12 -0.00055 0.00168 -0.00028
Yb13 -0.00022 0.00047 0.00028
Yb14 -0.00142 0.00066 0.00315
Yb15 0.00135 -0.00010 0.00084
Yb16 0.00042 -0.00035 -0.00022
Sm1 0.00027 -0.00007 -0.00161
Sm2 -0.00090 -0.00020 0.00117
Sm3 -0.00090 -0.00093 0.00048
Sm4 -0.00024 0.00035 -0.00015
Sm5 0.00213 0.00043 0.00025
Sm6 0.00268 0.00730 0.00156
Sm7 0.00011 0.00861 0.00138
Sm8 0.00662 0.00436 -0.00454

Yb10 moved by -0.00424 -0.01439 0.00001
Eu1 0.00018 0.00148 0.00031
Eu2 0.00054 -0.00073 -0.00134
Eu3 0.00097 0.00049 0.00062
Eu4 0.00059 -0.00030 0.00078
Eu5 -0.00030 0.00005 -0.00089
Eu6 0.00135 -0.00003 0.00062
Eu7 -0.00457 -0.00288 0.00483
Eu8 0.00048 0.00106 -0.00029
Eu9 0.00057 0.00034 -0.00087
Eu10 0.00015 -0.00041 -0.00072
Eu11 -0.00001 0.00042 -0.00049
Eu12 0.00021 -0.00046 0.00120
Eu13 0.00035 0.00007 0.00003
Eu14 -0.00048 -0.00005 0.00054
Eu15 -0.00040 -0.00014 -0.00025
Eu16 -0.00183 -0.00088 -0.00003
Eu17 0.00075 0.00002 -0.00035
Eu18 0.00047 -0.00016 -0.00050
Eu19 -0.00253 0.00074 -0.00066
Eu20 0.00076 0.00072 0.00025
Eu21 0.00081 0.00059 -0.00105
Eu22 0.00000 0.00030 -0.00075
Eu23 0.00070 -0.00020 -0.00048
Eu24 0.00067 0.00092 -0.00043
Eu25 0.00309 -0.00070 -0.00038
Eu26 -0.00036 -0.00051 -0.00254
Eu27 0.00316 -0.00137 0.00139
Eu28 0.00040 -0.00027 0.00039
Eu29 -0.00088 -0.00114 -0.00090
Eu30 -0.00245 -0.00012 0.00022
Yb1 0.00033 -0.00034 0.00005
Yb2 -0.00017 -0.00195 -0.00016
Yb3 -0.00098 -0.00012 0.00085
Yb4 -0.00024 0.00031 -0.00007
Yb5 -0.00121 0.00162 -0.00255
Yb6 -0.00077 0.00115 0.00089
Yb7 0.00055 -0.00019 -0.00038
Yb8 0.00073 0.00050 -0.00047
Yb9 0.00050 0.00011 0.00004
Yb10 0.01007 0.03178 -0.00085
Yb11 -0.00052 0.00059 -0.00022
Yb12 -0.00124 -0.00022 -0.00005
Yb13 -0.00089 -0.00149 0.00069
Yb14 -0.00269 -0.00072 -0.00216
Yb15 0.00072 -0.00057 0.00082
Yb16 0.00071 -0.00022 -0.00015
Sm1 -0.00081 0.00022 -0.00112
Sm2 -0.00068 -0.00119 0.00042
Sm3 -0.00093 -0.00054 0.00112
Sm4 -0.00028 0.00047 -0.00005
Sm5 0.00169 0.00029 0.00038
Sm6 0.00024 -0.00994 -0.00088
Sm7 -0.00142 -0.01064 -0.00169
Sm8 -0.00507 -0.00583 0.00735

Yb10 moved by 0.00122 0.00361 0.01451
Eu1 -0.00007 0.00165 0.00039
Eu2 0.00060 -0.00079 -0.00124
Eu3 0.00119 0.00074 0.00068
Eu4 0.00014 -0.00020 0.00049
Eu5 -0.00032 0.00016 -0.00098
Eu6 0.00140 -0.00151 -0.00038
Eu7 -0.00383 -0.00194 0.00400
Eu8 0.00073 0.00100 -0.00007
Eu9 0.00070 0.00012 -0.00116
Eu10 -0.00020 0.00000 -0.00079
Eu11 -0.00017 0.00107 -0.00015
Eu12 0.00118 0.00052 0.00243
Eu13 0.00047 0.00021 0.00001
Eu14 -0.00039 0.00003 0.00072
Eu15 -0.00061 -0.00035 -0.00023
Eu16 -0.00219 -0.00081 -0.00005
Eu17 0.00072 -0.00035 -0.00037
Eu18 0.00066 -0.00008 -0.00059
Eu19 -0.00065 0.00217 0.00012
Eu20 0.00041 0.00030 0.00000
Eu21 0.00048 0.00098 -0.00111
Eu22 -0.00003 0.00114 0.00018
Eu23 0.00081 -0.00042 -0.00066
Eu24 0.00054 0.00086 -0.00048
Eu25 0.00175 -0.00011 -0.00074
Eu26 0.00241 0.00052 0.00799
Eu27 0.00235 -0.00113 0.00088
Eu28 -0.00018 0.00068 0.00077
Eu29 -0.00073 -0.00099 -0.00065
Eu30 -0.00255 -0.00020 0.00037
Yb1 0.00052 -0.00057 -0.00007
Yb2 -0.00020 -0.00222 -0.00001
Yb3 -0.00059 0.00063 0.00178
Yb4 -0.00010 0.00024 -0.00011
Yb5 -0.00097 0.00118 -0.00196
Yb6 -0.00072 0.00093 0.00086
Yb7 0.00037 -0.00047 -0.00052
Yb8 0.00016 0.00079 -0.00056
Yb9 0.00033 0.00004 0.00001
Yb10 -0.00396 -0.00649 -0.03429
Yb11 -0.00070 0.00084 0.00032
Yb12 -0.00085 0.00120 -0.00042
Yb13 -0.00044 -0.00027 0.00038
Yb14 0.00193 0.00105 0.01436
Yb15 0.00080 -0.00037 0.00081
Yb16 0.00069 -0.00038 -0.00009
Sm1 -0.00018 -0.00039 -0.00117
Sm2 -0.00084 -0.00081 0.00248
Sm3 -0.00125 -0.00104 0.00138
Sm4 -0.00025 0.00061 -0.00019
Sm5 0.00235 0.00052 -0.00027
Sm6 0.00225 0.00235 0.00176
Sm7 -0.00028 0.00256 0.00098
Sm8 -0.00275 -0.00323 0.00526

Yb10 moved by -0.00122 -0.00361 -0.01451
Eu1 0.00042 0.00144 0.00012
Eu2 -0.00007 -0.00077 -0.00105
Eu3 0.00131 0.00087 0.00020
Eu4 0.00097 -0.00066 0.00096
Eu5 -0.00012 -0.00005 -0.00059
Eu6 0.00121 -0.00001 0.00104
Eu7 0.00237 0.00200 -0.00263
Eu8 0.00031 0.00064 -0.00007
Eu9 -0.00012 0.00011 -0.00057
Eu10 0.00037 -0.00021 -0.00062
Eu11 -0.00014 0.00042 -0.00037
Eu12 0.00080 0.00014 0.00050
Eu13 0.00055 0.00021 -0.00013
Eu14 -0.00043 0.00013 0.00041
Eu15 -0.00018 -0.00050 -0.00045
Eu16 -0.00193 -0.00095 0.00013
Eu17 0.00042 0.00020 -0.00063
Eu18 0.00028 -0.00007 -0.00048
Eu19 -0.00236 0.00089 -0.00068
Eu20 0.00076 0.00063 0.00032
Eu21 0.00129 0.00025 -0.00086
Eu22 0.00016 0.00032 -0.00180
Eu23 0.00090 0.00021 -0.00062
Eu24 0.00043 0.00101 0.00002
Eu25 0.00042 0.00079 -0.00063
Eu26 -0.00266 -0.00050 -0.00989
Eu27 -0.00047 0.00046 0.00067
Eu28 0.00033 -0.00027 0.00055
Eu29 -0.00094 -0.00108 -0.00083
Eu30 -0.00234 -0.00005 0.00006
Yb1 -0.00012 -0.00018 0.00002
Yb2 -0.00033 -0.00185 -0.00057
Yb3 -0.00050 -0.00100 0.00101
Yb4 -0.00035 0.00033 0.00012
Yb5 -0.00029 -0.00092 -0.00046
Yb6 -0.00067 0.00073 0.00066
Yb7 0.00027 -0.00024 -0.00020
Yb8 0.00049 0.00042 -0.00020
Yb9 0.00063 0.00002 0.00012
Yb10 0.00192 0.00642 0.03569
Yb11 -0.00023 0.00057 -0.00034
Yb12 -0.00093 0.00025 0.00009
Yb13 -0.00066 -0.00077 0.00059
Yb14 -0.00586 -0.00109 -0.01291
Yb15 0.00127 -0.00030 0.00084
Yb16 0.00044 -0.00019 -0.00027
Sm1 -0.00037 0.00055 -0.00154
Sm2 -0.00083 -0.00051 -0.00078
Sm3 -0.00059 -0.00043 0.00021
Sm4 -0.00030 0.00020 -0.00002
Sm5 0.00148 0.00020 0.00088
Sm6 0.00068 -0.00469 -0.00099
Sm7 -0.00105 -0.00495 -0.00138
Sm8 0.00439 0.00177 -0.00258

Yb11 moved by 0.01500 0.00002 0.00007
Eu1 0.00026 0.00184 0.00011
Eu2 0.00017 -0.00053 -0.00113
Eu3 0.00107 0.00043 0.00058
Eu4 0.00098 -0.00066 0.00041
Eu5 -0.00026 0.00013 -0.00063
Eu6 0.00645 0.00212 -0.00447
Eu7 -0.00062 0.00011 0.00110
Eu8 0.00066 0.00072 -0.00034
Eu9 0.00023 0.00028 -0.00033
Eu10 -0.00030 0.00007 -0.00099
Eu11 0.00016 0.00052 -0.00012
Eu12 0.00103 0.00018 0.00069
Eu13 0.00063 0.00027 0.00003
Eu14 -0.00067 -0.00016 0.00066
Eu15 -0.00087 -0.00047 -0.00007
Eu16 -0.00166 -0.00090 0.00055
Eu17 0.00091 0.00088 -0.00037
Eu18 0.01093 -0.00530 0.00121
Eu19 -0.00144 0.00140 -0.00017
Eu20 0.00113 0.00083 -0.00003
Eu21 0.01070 -0.00478 0.00053
Eu22 -0.00032 0.00091 -0.00114
Eu23 0.00091 0.00009 -0.00071
Eu24 0.00061 0.00080 -0.00039
Eu25 0.00121 0.00052 -0.00047
Eu26 0.00123 0.00032 0.00148
Eu27 0.00080 -0.00034 0.00066
Eu28 0.00084 0.00018 0.00068
Eu29 0.00484 0.00234 -0.00640
Eu30 -0.00219 0.00036 -0.00005
Yb1 0.00032 -0.00048 0.00017
Yb2 -0.00042 -0.00182 -0.00019
Yb3 -0.00058 -0.00038 0.00142
Yb4 -0.00059 -0.00036 -0.00036
Yb5 -0.00068 0.00013 -0.00125
Yb6 -0.00064 0.00082 0.00066
Yb7 0.00029 -0.00037 -0.00043
Yb8 0.00038 0.00051 -0.00025
Yb9 0.00071 0.00063 0.00085
Yb10 -0.00111 0.00005 0.00050
Yb11 -0.03624 0.00115 0.00017
Yb12 -0.00117 0.00040 0.00000
Yb13 -0.00053 -0.00026 0.00037
Yb14 -0.00158 0.00053 0.00118
Yb15 0.00106 -0.00039 0.00066
Yb16 0.00050 -0.00026 -0.00022
Sm1 -0.00035 0.00014 -0.00133
Sm2 0.00050 -0.00034 0.00387
Sm3 -0.00100 -0.00139 0.00057
Sm4 -0.00040 -0.00001 -0.00020
Sm5 0.00263 0.00220 0.00069
Sm6 0.00137 -0.00115 0.00051
Sm7 -0.00057 -0.00105 0.00038
Sm8 0.00069 -0.00055 0.00139

Yb11 moved by -0.01500 -0.00002 -0.00007
Eu1 0.00009 0.00127 0.00040
Eu2 0.00035 -0.00102 -0.00117
Eu3 0.00143 0.00117 0.00029
Eu4 0.00016 -0.00021 0.00102
Eu5 -0.00017 -0.00003 -0.00093
Eu6 -0.00377 -0.00358 0.00507
Eu7 -0.00086 -0.00008 0.00028
Eu8 0.00038 0.00089 0.00019
Eu9 0.00034 -0.00007 -0.00138
Eu10 0.00048 -0.00029 -0.00041
Eu11 -0.00046 0.00097 -0.00038
Eu12 0.00093 0.00047 0.00223
Eu13 0.00039 0.00018 -0.00015
Eu14 -0.00016 0.00033 0.00046
Eu15 0.00011 -0.00041 -0.00059
Eu16 -0.00248 -0.00087 -0.00047
Eu17 0.00023 -0.00106 -0.00063
Eu18 -0.01023 0.00531 -0.00232
Eu19 -0.00156 0.00165 -0.00038
Eu20 0.00003 0.00010 0.00032
Eu21 -0.00873 0.00589 -0.00245
Eu22 0.00042 0.00059 -0.00044
Eu23 0.00080 -0.00029 -0.00057
Eu24 0.00036 0.00107 -0.00007
Eu25 0.00101 0.00013 -0.00088
Eu26 -0.00140 -0.00030 -0.00311
Eu27 0.00102 -0.00030 0.00089
Eu28 -0.00069 0.00022 0.00066
Eu29 -0.00656 -0.00446 0.00502
Eu30 -0.00266 -0.00061 0.00047
Yb1 0.00007 -0.00026 -0.00021
Yb2 -0.00013 -0.00223 -0.00040
Yb3 -0.00053 0.00002 0.00133
Yb4 0.00022 0.00095 0.00037
Yb5 -0.00057 0.00013 -0.00114
Yb6 -0.00074 0.00083 0.00084
Yb7 0.00034 -0.00034 -0.00027
Yb8 0.00027 0.00069 -0.00051
Yb9 0.00021 -0.00055 -0.00072
Yb10 -0.00088 -0.00014 0.00102
Yb11 0.03531 0.00025 -0.00020
Yb12 -0.00063 0.00104 -0.00033
Yb13 -0.00057 -0.00078 0.00059
Yb14 -0.00247 -0.00061 -0.00017
Yb15 0.00102 -0.00029 0.00100
Yb16 0.00064 -0.00032 -0.00015
Sm1 -0.00021 0.00002 -0.00136
Sm2 -0.00207 -0.00103 -0.00225
Sm3 -0.00094 -0.00015 0.00094
Sm4 -0.00014 0.00082 0.00000
Sm5 0.00121 -0.00143 -0.00004
Sm6 0.00154 -0.00113 0.00025
Sm7 -0.00074 -0.00133 -0.00076
Sm8 0.00096 -0.00089 0.00128

Yb11 moved by 0.00424 0.01439 -0.00001
Eu1 0.00012 0.00198 0.00024
Eu2 0.00049 -0.00014 -0.00104
Eu3 0.00116 -0.00008 0.00033
Eu4 0.00056 -0.00040 0.00085
Eu5 -0.00015 -0.00017 -0.00078
Eu6 0.00576 0.00189 -0.00369
Eu7 -0.00055 0.00003 0.00091
Eu8 0.00055 0.00080 0.00000
Eu9 0.00016 0.00023 -0.00074
Eu10 0.00019 -0.00017 -0.00076
Eu11 -0.00015 0.00070 -0.00034
Eu12 0.00094 0.00004 0.00141
Eu13 0.00073 0.00014 -0.00016
Eu14 -0.00071 -0.00009 0.00081
Eu15 -0.00064 -0.00050 -0.00022
Eu16 -0.00206 -0.00114 0.00028
Eu17 0.00148 0.00855 0.00164
Eu18 -0.00176 0.00062 -0.00084
Eu19 -0.00142 0.00161 -0.00020
Eu20 0.00074 0.00077 0.00007
Eu21 -0.00102 0.00141 -0.00139
Eu22 0.00005 0.00076 -0.00074
Eu23 0.00131 0.00058 -0.00066
Eu24 0.00030 0.00097 -0.00020
Eu25 0.00122 0.00036 -0.00066
Eu26 0.00041 0.00072 0.00063
Eu27 0.00086 -0.00024 0.00082
Eu28 0.00036 0.00048 0.00049
Eu29 0.00419 0.00179 -0.00550
Eu30 -0.00251 0.00025 0.00003
Yb1 0.00015 -0.00047 -0.00007
Yb2 -0.00022 -0.00232 -0.00040
Yb3 -0.00068 0.00021 0.00168
Yb4 -0.00092 0.00066 -0.00039
Yb5 -0.00075 -0.00010 -0.00132
Yb6 -0.00073 0.00103 0.00071
Yb7 0.00035 -0.00032 -0.00033
Yb8 0.00029 0.00049 -0.00033
Yb9 0.00123 0.00026 -0.00057
Yb10 -0.00112 0.00013 0.00079
Yb11 -0.01007 -0.03110 0.00052
Yb12 -0.00106 0.00070 0.00004
Yb13 -0.00033 -0.00027 0.00050
Yb14 -0.00166 0.00028 0.00023
Yb15 0.00096 -0.00023 0.00076
Yb16 0.00050 -0.00012 -0.00003
Sm1 -0.00020 0.00006 -0.00141
Sm2 0.00021 0.00029 0.00352
Sm3 -0.00144 -0.00053 0.00069
Sm4 -0.00044 -0.00021 -0.00040
Sm5 0.00355 0.01270 0.00290
Sm6 0.00145 -0.00153 0.00021
Sm7 -0.00075 -0.00113 0.00033
Sm8 0.00104 -0.00028 0.00183

Yb11 moved by -0.00424 -0.01439 0.00001
Eu1 0.00024 0.00108 0.00026
Eu2 0.00002 -0.00141 -0.00125
Eu3 0.00131 0.00168 0.00053
Eu4 0.00056 -0.00047 0.00060
Eu5 -0.00029 0.00025 -0.00078
Eu6 -0.00312 -0.00334 0.00431
Eu7 -0.00093 0.00000 0.00048
Eu8 0.00049 0.00082 -0.00016
Eu9 0.00040 -0.00001 -0.00097
Eu10 -0.00002 -0.00003 -0.00060
Eu11 -0.00015 0.00079 -0.00016
Eu12 0.00102 0.00060 0.00144
Eu13 0.00029 0.00028 0.00004
Eu14 -0.00012 0.00025 0.00031
Eu15 -0.00013 -0.00035 -0.00046
Eu16 -0.00196 -0.00059 -0.00017
Eu17 -0.00033 -0.00845 -0.00257
Eu18 0.00274 -0.00080 -0.00021
Eu19 -0.00158 0.00144 -0.00035
Eu20 0.00043 0.00010 0.00025
Eu21 0.00273 -0.00015 -0.00055
Eu22 0.00005 0.00072 -0.00082
Eu23 0.00039 -0.00078 -0.00061
Eu24 0.00068 0.00088 -0.00027
Eu25 0.00101 0.00031 -0.00071
Eu26 -0.00058 -0.00069 -0.00226
Eu27 0.00097 -0.00043 0.00073
Eu28 -0.00022 -0.00005 0.00081
Eu29 -0.00592 -0.00384 0.00409
Eu30 -0.00233 -0.00049 0.00039
Yb1 0.00025 -0.00027 0.00003
Yb2 -0.00034 -0.00174 -0.00018
Yb3 -0.00043 -0.00058 0.00108
Yb4 0.00052 -0.00007 0.00039
Yb5 -0.00050 0.00036 -0.00108
Yb6 -0.00066 0.00063 0.00079
Yb7 0.00028 -0.00038 -0.00037
Yb8 0.00038 0.00072 -0.00043
Yb9 -0.00029 -0.00018 0.00069
Yb10 -0.00090 -0.00021 0.00074
Yb11 0.00918 0.03260 -0.00053
Yb12 -0.00073 0.00074 -0.00036
Yb13 -0.00078 -0.00076 0.00047
Yb14 -0.00239 -0.00034 0.00079
Yb15 0.00111 -0.00045 0.00089
Yb16 0.00063 -0.00045 -0.00034
Sm1 -0.00037 0.00011 -0.00130
Sm2 -0.00182 -0.00162 -0.00193
Sm3 -0.00047 -0.00098 0.00085
Sm4 -0.00009 0.00104 0.00019
Sm5 0.00025 -0.01239 -0.00235
Sm6 0.00148 -0.00074 0.00054
Sm7 -0.00057 -0.00127 -0.00069
Sm8 0.00061 -0.00117 0.00086

Yb11 moved by 0.00122 0.00361 0.01451
Eu1 0.00006 0.00169 0.00025
Eu2 0.00021 -0.00062 -0.00109
Eu3 0.00129 0.00057 0.00039
Eu4 0.00049 -0.00036 0.00057
Eu5 -0.00009 0.00005 -0.00081
Eu6 -0.00206 -0.00264 0.00382
Eu7 -0.00039 0.00014 0.00081
Eu8 0.00046 0.00071 0.00023
Eu9 0.00051 0.00038 -0.00070
Eu10 -0.00013 -0.00009 -0.00106
Eu11 -0.00002 0.00058 -0.00029
Eu12 0.00079 0.00021 0.00177
Eu13 0.00069 0.00016 -0.00006
Eu14 -0.00028 0.00010 0.00037
Eu15 -0.00018 -0.00052 -0.00027
Eu16 -0.00213 -0.00113 0.00004
Eu17 0.00083 0.00355 0.00074
Eu18 0.00200 -0.00084 -0.00038
Eu19 -0.00151 0.00168 -0.00070
Eu20 0.00060 0.00062 0.00051
Eu21 0.00188 0.00010 -0.00089
Eu22 -0.00036 0.00076 -0.00109
Eu23 0.00105 0.00018 -0.00074
Eu24 0.00015 0.00108 -0.00028
Eu25 0.00119 0.00024 -0.00052
Eu26 0.00247 0.00163 0.00750
Eu27 0.00057 -0.00016 0.00095
Eu28 -0.00004 0.00043 0.00088
Eu29 -0.00495 -0.00334 0.00301
Eu30 -0.00241 -0.00007 0.00033
Yb1 0.00035 -0.00042 -0.00002
Yb2 -0.00027 -0.00189 -0.00038
Yb3 -0.00060 0.00003 0.00150
Yb4 -0.00091 0.00002 0.00046
Yb5 -0.00054 -0.00003 -0.00119
Yb6 -0.00079 0.00076 0.00091
Yb7 0.00023 -0.00030 -0.00039
Yb8 0.00032 0.00052 0.00000
Yb9 0.00154 -0.00097 -0.00041
Yb10 -0.00116 0.00024 0.00104
Yb11 -0.00291 -0.00683 -0.03303
Yb12 -0.00076 0.00080 -0.00024
Yb13 -0.00062 -0.00058 0.00059
Yb14 -0.00111 -0.00078 0.00015
Yb15 0.00093 -0.00038 0.00091
Yb16 0.00066 -0.00008 0.00001
Sm1 -0.00033 -0.00004 -0.00128
Sm2 0.00203 0.00190 0.01302
Sm3 -0.00102 -0.00074 0.00104
Sm4 -0.00021 0.00027 -0.00024
Sm5 0.00227 0.00575 0.00220
Sm6 0.00157 -0.00125 0.00047
Sm7 -0.00053 -0.00104 -0.00033
Sm8 0.00117 -0.00011 0.00196

Yb11 moved by -0.00122 -0.00361 -0.01451
Eu1 0.00030 0.00141 0.00027
Eu2 0.00031 -0.00094 -0.00121
Eu3 0.00121 0.00104 0.00047
Eu4 0.00064 -0.00052 0.00088
Eu5 -0.00037 0.00004 -0.00077
Eu6 0.00470 0.00117 -0.00313
Eu7 -0.00111 -0.00012 0.00057
Eu8 0.00059 0.00091 -0.00038
Eu9 0.00006 -0.00017 -0.00103
Eu10 0.00031 -0.00012 -0.00034
Eu11 -0.00027 0.00092 -0.00022
Eu12 0.00117 0.00044 0.00115
Eu13 0.00033 0.00027 -0.00005
Eu14 -0.00054 0.00007 0.00077
Eu15 -0.00062 -0.00032 -0.00040
Eu16 -0.00197 -0.00062 0.00004
Eu17 0.00031 -0.00368 -0.00174
Eu18 -0.00101 0.00069 -0.00066
Eu19 -0.00149 0.00138 0.00014
Eu20 0.00057 0.00028 -0.00020
Eu21 -0.00016 0.00116 -0.00106
Eu22 0.00045 0.00075 -0.00047
Eu23 0.00066 -0.00039 -0.00055
Eu24 0.00083 0.00077 -0.00020
Eu25 0.00104 0.00041 -0.00084
Eu26 -0.00253 -0.00157 -0.00886
Eu27 0.00126 -0.00049 0.00061
Eu28 0.00019 -0.00001 0.00044
Eu29 0.00323 0.00123 -0.00449
Eu30 -0.00247 -0.00017 0.00008
Yb1 0.00005 -0.00033 -0.00002
Yb2 -0.00027 -0.00219 -0.00021
Yb3 -0.00049 -0.00039 0.00126
Yb4 0.00049 0.00054 -0.00046
Yb5 -0.00072 0.00028 -0.00122
Yb6 -0.00059 0.00090 0.00060
Yb7 0.00040 -0.00041 -0.00032
Yb8 0.00034 0.00069 -0.00077
Yb9 -0.00062 0.00107 0.00057
Yb10 -0.00085 -0.00033 0.00047
Yb11 0.00202 0.00831 0.03311
Yb12 -0.00103 0.00065 -0.00009
Yb13 -0.00049 -0.00045 0.00038
Yb14 -0.00293 0.00069 0.00081
Yb15 0.00114 -0.00029 0.00075
Yb16 0.00047 -0.00049 -0.00038
Sm1 -0.00023 0.00021 -0.00142
Sm2 -0.00377 -0.00332 -0.01186
Sm3 -0.00084 -0.00075 0.00055
Sm4 -0.00034 0.00056 0.00003
Sm5 0.00155 -0.00509 -0.00151
Sm6 0.00136 -0.00104 0.00029
Sm7 -0.00080 -0.00137 -0.00004
Sm8 0.00048 -0.00132 0.00072

Yb12 moved by 0.01500 0.00002 0.00007
Eu1 0.00131 0.00162 0.00354
Eu2 0.00045 -0.00088 -0.00139
Eu3 0.00218 0.00041 -0.00037
Eu4 0.00046 -0.00019 0.00071
Eu5 -0.00016 -0.00006 -0.00049
Eu6 0.00589 0.00213 -0.00344
Eu7 -0.00092 -0.00012 0.00061
Eu8 0.00045 0.00072 -0.00004
Eu9 0.00034 0.00004 -0.00097
Eu10 0.00581 -0.00318 0.00031
Eu11 -0.00039 0.00055 0.00012
Eu12 0.00115 0.00175 0.00205
Eu13 0.00152 0.00022 -0.00044
Eu14 -0.00061 -0.00004 0.00083
Eu15 -0.00045 -0.00045 -0.00028
Eu16 -0.00137 -0.00053 -0.00009
Eu17 0.00060 -0.00025 -0.00065
Eu18 0.00035 0.00006 -0.00059
Eu19 -0.00124 0.00136 -0.00001
Eu20 0.00049 0.00031 0.00027
Eu21 0.00080 0.00079 -0.00095
Eu22 0.00004 0.00088 -0.00088
Eu23 0.00075 0.00001 -0.00075
Eu24 0.00043 0.00108 -0.00039
Eu25 0.00064 -0.00026 -0.00055
Eu26 -0.00003 -0.00004 -0.00088
Eu27 0.00118 -0.00030 0.00073
Eu28 0.00006 0.00003 0.00057
Eu29 -0.00077 -0.00097 -0.00082
Eu30 -0.00249 -0.00018 0.00020
Yb1 0.00045 -0.00053 -0.00047
Yb2 -0.00051 -0.00218 -0.00044
Yb3 0.00042 0.00084 0.00148
Yb4 -0.00015 0.00028 0.00012
Yb5 -0.00065 0.00021 -0.00072
Yb6 0.00160 0.00159 0.00540
Yb7 0.00740 0.00357 -0.00596
Yb8 0.00044 0.00047 -0.00024
Yb9 0.00048 0.00002 0.00010
Yb10 -0.00097 0.00031 0.00072
Yb11 -0.00073 0.00062 0.00016
Yb12 -0.03386 0.00097 -0.00062
Yb13 -0.00071 -0.00056 0.00062
Yb14 -0.00211 -0.00006 0.00049
Yb15 0.00115 0.00005 0.00075
Yb16 0.00074 -0.00036 -0.00047
Sm1 0.01024 -0.00490 0.00072
Sm2 -0.00079 -0.00026 0.00031
Sm3 -0.00072 -0.00067 0.00090
Sm4 -0.00016 0.00040 -0.00025
Sm5 0.00185 0.00024 0.00057
Sm6 0.00273 -0.00112 0.00083
Sm7 -0.00291 -0.00236 -0.00102
Sm8 0.00029 -0.00114 0.00115

Yb12 moved by -0.01500 -0.00002 -0.00007
Eu1 -0.00099 0.00146 -0.00304
Eu2 0.00006 -0.00070 -0.00091
Eu3 0.00034 0.00121 0.00125
Eu4 0.00065 -0.00068 0.00074
Eu5 -0.00028 0.00016 -0.00108
Eu6 -0.00333 -0.00371 0.00418
Eu7 -0.00058 0.00013 0.00079
Eu8 0.00059 0.00090 -0.00010
Eu9 0.00023 0.00018 -0.00076
Eu10 -0.00548 0.00285 -0.00169
Eu11 0.00009 0.00096 -0.00063
Eu12 0.00084 -0.00105 0.00090
Eu13 -0.00047 0.00020 0.00032
Eu14 -0.00021 0.00021 0.00030
Eu15 -0.00034 -0.00040 -0.00038
Eu16 -0.00278 -0.00123 0.00015
Eu17 0.00053 0.00009 -0.00033
Eu18 0.00058 -0.00021 -0.00046
Eu19 -0.00177 0.00171 -0.00054
Eu20 0.00067 0.00059 0.00003
Eu21 0.00097 0.00042 -0.00101
Eu22 0.00006 0.00062 -0.00067
Eu23 0.00096 -0.00020 -0.00053
Eu24 0.00057 0.00078 -0.00008
Eu25 0.00159 0.00091 -0.00081
Eu26 -0.00014 0.00007 -0.00074
Eu27 0.00066 -0.00035 0.00083
Eu28 0.00012 0.00039 0.00075
Eu29 -0.00091 -0.00111 -0.00065
Eu30 -0.00241 -0.00006 0.00021
Yb1 0.00007 -0.00017 0.00045
Yb2 -0.00004 -0.00189 -0.00015
Yb3 -0.00153 -0.00125 0.00127
Yb4 -0.00029 0.00029 -0.00013
Yb5 -0.00060 0.00004 -0.00168
Yb6 -0.00296 0.00008 -0.00389
Yb7 -0.00664 -0.00419 0.00510
Yb8 0.00019 0.00074 -0.00051
Yb9 0.00046 0.00005 0.00002
Yb10 -0.00104 -0.00039 0.00082
Yb11 -0.00019 0.00079 -0.00020
Yb12 0.03205 0.00041 0.00035
Yb13 -0.00038 -0.00047 0.00035
Yb14 -0.00198 0.00002 0.00053
Yb15 0.00093 -0.00072 0.00091
Yb16 0.00039 -0.00021 0.00010
Sm1 -0.01109 0.00523 -0.00348
Sm2 -0.00080 -0.00111 0.00127
Sm3 -0.00112 -0.00080 0.00070
Sm4 -0.00037 0.00044 0.00004
Sm5 0.00197 0.00047 0.00009
Sm6 0.00023 -0.00118 -0.00004
Sm7 0.00154 -0.00006 0.00062
Sm8 0.00138 -0.00031 0.00154

Yb12 moved by 0.00424 0.01439 -0.00001
Eu1 0.00073 0.00152 0.00157
Eu2 0.00028 -0.00085 -0.00107
Eu3 0.00154 0.00185 0.00053
Eu4 0.00055 0.00017 0.00062
Eu5 -0.00009 0.00013 -0.00061
Eu6 0.00545 0.00202 -0.00281
Eu7 -0.00106 -0.00046 0.00069
Eu8 0.00043 0.00124 0.00016
Eu9 0.00046 -0.00009 -0.00099
Eu10 -0.00157 0.00077 -0.00072
Eu11 -0.00037 0.00071 -0.00028
Eu12 0.00236 0.00997 0.00377
Eu13 0.00054 0.00092 0.00012
Eu14 -0.00054 -0.00002 0.00083
Eu15 -0.00047 -0.00066 -0.00051
Eu16 -0.00227 -0.00091 0.00049
Eu17 0.00061 -0.00031 -0.00068
Eu18 0.00062 -0.00018 -0.00061
Eu19 -0.00153 0.00170 -0.00046
Eu20 0.00044 0.00040 -0.00007
Eu21 0.00109 0.00089 -0.00124
Eu22 0.00020 0.00116 -0.00116
Eu23 0.00083 -0.00003 -0.00066
Eu24 0.00062 0.00096 -0.00022
Eu25 0.00061 -0.00086 -0.00058
Eu26 -0.00005 -0.00017 -0.00093
Eu27 0.00076 -0.00023 0.00069
Eu28 0.00011 -0.00003 0.00076
Eu29 -0.00090 -0.00104 -0.00064
Eu30 -0.00262 -0.00012 0.00030
Yb1 -0.00029 0.00021 -0.00050
Yb2 -0.00048 -0.00262 -0.00066
Yb3 0.00099 0.01303 0.00421
Yb4 -0.00028 0.00025 0.00010
Yb5 -0.00063 0.00006 -0.00098
Yb6 0.00083 0.00174 0.00422
Yb7 0.00583 0.00321 -0.00470
Yb8 0.00022 0.00034 -0.00038
Yb9 0.00050 0.00005 0.00009
Yb10 -0.00093 0.00099 0.00099
Yb11 -0.00084 0.00075 0.00011
Yb12 -0.00989 -0.03345 -0.00055
Yb13 -0.00076 -0.00061 0.00039
Yb14 -0.00243 -0.00053 0.00038
Yb15 0.00134 -0.00011 0.00081
Yb16 0.00070 -0.00036 -0.00040
Sm1 -0.00166 0.00117 -0.00156
Sm2 -0.00016 -0.00067 0.00062
Sm3 -0.00061 -0.00075 0.00093
Sm4 -0.00010 0.00060 -0.00012
Sm5 0.00182 0.00074 0.00042
Sm6 0.00172 0.00072 -0.00027
Sm7 -0.00289 -0.00174 -0.00101
Sm8 0.00127 -0.00155 0.00167

Yb12 moved by -0.00424 -0.01439 0.00001
Eu1 -0.00042 0.00153 -0.00112
Eu2 0.00024 -0.00069 -0.00121
Eu3 0.00095 -0.00026 0.00032
Eu4 0.00057 -0.00104 0.00081
Eu5 -0.00033 -0.00002 -0.00093
Eu6 -0.00292 -0.00353 0.00356
Eu7 -0.00042 0.00050 0.00071
Eu8 0.00062 0.00036 -0.00032
Eu9 0.00011 0.00032 -0.00071
Eu10 0.00173 -0.00098 -0.00067
Eu11 0.00006 0.00079 -0.00022
Eu12 -0.00042 -0.00960 -0.00094
Eu13 0.00049 -0.00049 -0.00022
Eu14 -0.00029 0.00019 0.00029
Eu15 -0.00030 -0.00021 -0.00017
Eu16 -0.00178 -0.00085 -0.00039
Eu17 0.00051 0.00017 -0.00030
Eu18 0.00032 0.00000 -0.00044
Eu19 -0.00147 0.00135 -0.00010
Eu20 0.00071 0.00050 0.00035
Eu21 0.00066 0.00035 -0.00070
Eu22 -0.00010 0.00031 -0.00041
Eu23 0.00085 -0.00015 -0.00061
Eu24 0.00038 0.00089 -0.00025
Eu25 0.00159 0.00148 -0.00077
Eu26 -0.00011 0.00019 -0.00068
Eu27 0.00107 -0.00041 0.00087
Eu28 0.00005 0.00043 0.00055
Eu29 -0.00076 -0.00102 -0.00085
Eu30 -0.00220 -0.00011 0.00013
Yb1 0.00074 -0.00092 0.00047
Yb2 -0.00006 -0.00145 0.00007
Yb3 -0.00208 -0.01300 -0.00134
Yb4 -0.00016 0.00031 -0.00011
Yb5 -0.00061 0.00020 -0.00141
Yb6 -0.00219 -0.00007 -0.00269
Yb7 -0.00512 -0.00391 0.00393
Yb8 0.00043 0.00087 -0.00037
Yb9 0.00044 0.00002 0.00003
Yb10 -0.00108 -0.00107 0.00054
Yb11 -0.00007 0.00065 -0.00015
Yb12 0.00807 0.03480 0.00023
Yb13 -0.00035 -0.00042 0.00058
Yb14 -0.00162 0.00047 0.00064
Yb15 0.00073 -0.00057 0.00083
Yb16 0.00044 -0.00021 0.00003
Sm1 0.00114 -0.00103 -0.00111
Sm2 -0.00144 -0.00071 0.00096
Sm3 -0.00123 -0.00072 0.00065
Sm4 -0.00044 0.00020 -0.00008
Sm5 0.00200 -0.00002 0.00022
Sm6 0.00117 -0.00291 0.00095
Sm7 0.00153 -0.00067 0.00063
Sm8 0.00039 0.00008 0.00101

Yb12 moved by 0.00122 0.00361 0.01451
Eu1 0.00344 0.00260 0.01052
Eu2 -0.00004 -0.00083 -0.00117
Eu3 0.00061 0.00171 0.00183
Eu4 0.00072 -0.00022 0.00057
Eu5 0.00028 0.00015 -0.00046
Eu6 -0.00126 -0.00239 0.00282
Eu7 -0.00090 -0.00034 0.00042
Eu8 0.00046 0.00095 -0.00004
Eu9 0.00019 0.00003 -0.00085
Eu10 0.00084 -0.00031 -0.00022
Eu11 0.00001 0.00081 -0.00109
Eu12 0.00145 0.00461 0.00224
Eu13 0.00043 0.00046 0.00093
Eu14 -0.00039 0.00022 0.00054
Eu15 -0.00027 -0.00085 -0.00037
Eu16 -0.00178 -0.00037 0.00009
Eu17 0.00041 -0.00024 -0.00041
Eu18 0.00045 -0.00013 -0.00061
Eu19 -0.00128 0.00138 -0.00018
Eu20 0.00061 0.00018 0.00040
Eu21 0.00095 0.00038 -0.00086
Eu22 0.00010 0.00042 -0.00049
Eu23 0.00083 0.00000 -0.00058
Eu24 0.00044 0.00112 -0.00003
Eu25 0.00096 0.00008 -0.00069
Eu26 -0.00015 0.00003 -0.00079
Eu27 0.00082 -0.00020 0.00068
Eu28 0.00040 0.00017 0.00072
Eu29 -0.00099 -0.00098 -0.00073
Eu30 -0.00253 -0.00001 0.00028
Yb1 -0.00012 -0.00040 0.00063
Yb2 -0.00048 -0.00244 -0.00091
Yb3 0.00009 0.00619 0.00328
Yb4 -0.00012 0.00041 -0.00049
Yb5 -0.00042 0.00024 -0.00093
Yb6 0.00391 0.00262 0.01392
Yb7 -0.00352 -0.00230 0.00389
Yb8 0.00059 0.00051 -0.00044
Yb9 0.00054 0.00009 0.00009
Yb10 -0.00098 0.00011 0.00059
Yb11 -0.00040 0.00087 -0.00011
Yb12 -0.00378 -0.00818 -0.03790
Yb13 -0.00061 -0.00045 0.00044
Yb14 -0.00215 -0.00021 0.00046
Yb15 0.00108 -0.00034 0.00079
Yb16 0.00042 -0.00037 -0.00007
Sm1 0.00048 -0.00012 -0.00067
Sm2 -0.00077 -0.00051 0.00058
Sm3 -0.00079 -0.00076 0.00085
Sm4 -0.00049 0.00041 0.00000
Sm5 0.00182 0.00050 0.00030
Sm6 0.00204 -0.00125 0.00196
Sm7 -0.00203 -0.00183 0.00008
Sm8 0.00088 -0.00128 0.00130

Yb12 moved by -0.00122 -0.00361 -0.01451
Eu1 -0.00300 0.00050 -0.00977
Eu2 0.00057 -0.00075 -0.00113
Eu3 0.00187 -0.00006 -0.00089
Eu4 0.00039 -0.00064 0.00088
Eu5 -0.00072 -0.00004 -0.00111
Eu6 0.00387 0.00085 -0.00215
Eu7 -0.00060 0.00037 0.00101
Eu8 0.00058 0.00067 -0.00010
Eu9 0.00039 0.00019 -0.00088
Eu10 -0.00070 0.00010 -0.00121
Eu11 -0.00032 0.00070 0.00060
Eu12 0.00053 -0.00396 0.00074
Eu13 0.00064 -0.00007 -0.00110
Eu14 -0.00043 -0.00005 0.00060
Eu15 -0.00052 -0.00002 -0.00028
Eu16 -0.00239 -0.00140 -0.00004
Eu17 0.00071 0.00007 -0.00058
Eu18 0.00048 -0.00001 -0.00045
Eu19 -0.00173 0.00169 -0.00037
Eu20 0.00055 0.00072 -0.00010
Eu21 0.00083 0.00084 -0.00110
Eu22 0.00000 0.00107 -0.00107
Eu23 0.00088 -0.00018 -0.00069
Eu24 0.00055 0.00075 -0.00043
Eu25 0.00127 0.00057 -0.00067
Eu26 -0.00002 -0.00001 -0.00084
Eu27 0.00101 -0.00044 0.00087
Eu28 -0.00025 0.00024 0.00062
Eu29 -0.00069 -0.00110 -0.00075
Eu30 -0.00238 -0.00023 0.00014
Yb1 0.00055 -0.00034 -0.00067
Yb2 -0.00007 -0.00166 0.00031
Yb3 -0.00118 -0.00647 -0.00052
Yb4 -0.00031 0.00016 0.00047
Yb5 -0.00083 0.00001 -0.00147
Yb6 -0.00547 -0.00100 -0.01281
Yb7 0.00420 0.00162 -0.00461
Yb8 0.00006 0.00070 -0.00031
Yb9 0.00041 -0.00002 0.00003
Yb10 -0.00103 -0.00019 0.00095
Yb11 -0.00053 0.00055 0.00008
Yb12 0.00201 0.00960 0.03766
Yb13 -0.00048 -0.00058 0.00053
Yb14 -0.00194 0.00016 0.00057
Yb15 0.00099 -0.00033 0.00087
Yb16 0.00071 -0.00021 -0.00030
Sm1 -0.00099 0.00026 -0.00202
Sm2 -0.00080 -0.00088 0.00101
Sm3 -0.00103 -0.00072 0.00075
Sm4 -0.00004 0.00041 -0.00021
Sm5 0.00200 0.00023 0.00035
Sm6 0.00088 -0.00101 -0.00120
Sm7 0.00070 -0.00057 -0.00048
Sm8 0.00079 -0.00017 0.00140

Yb13 moved by 0.01500 0.00002 0.00007
Eu1 0.00016 0.00161 0.00033
Eu2 0.00034 -0.00084 -0.00130
Eu3 0.00133 0.00081 0.00038
Eu4 0.00056 -0.00039 0.00080
Eu5 -0.00016 0.00026 -0.00050
Eu6 0.00138 -0.00090 0.00060
Eu7 -0.00115 0.00032 0.00065
Eu8 0.00035 0.00101 0.00005
Eu9 0.00029 -0.00008 -0.00094
Eu10 -0.00017 -0.00027 -0.00060
Eu11 -0.00023 0.00068 -0.00002
Eu12 0.00105 0.00014 0.00177
Eu13 0.00077 0.00060 -0.00013
Eu14 0.00907 -0.00458 0.00203
Eu15 -0.00041 -0.00068 -0.00007
Eu16 -0.00228 -0.00089 -0.00006
Eu17 0.00056 -0.00015 -0.00051
Eu18 0.00054 -0.00010 -0.00061
Eu19 -0.00113 0.00308 0.00015
Eu20 0.00639 0.00386 -0.00514
Eu21 0.00071 0.00043 -0.00090
Eu22 0.00007 0.00136 -0.00119
Eu23 0.00153 -0.00030 -0.00109
Eu24 0.00073 0.00087 -0.00033
Eu25 0.00171 0.00027 -0.00085
Eu26 -0.00029 -0.00023 -0.00088
Eu27 0.00082 -0.00073 0.00070
Eu28 -0.00003 0.00028 0.00096
Eu29 -0.00002 -0.00098 -0.00075
Eu30 -0.00262 -0.00008 -0.00012
Yb1 0.00039 -0.00045 -0.00037
Yb2 -0.00019 -0.00207 -0.00053
Yb3 -0.00061 -0.00011 0.00180
Yb4 -0.00021 0.00030 0.00000
Yb5 0.00055 0.00154 -0.00081
Yb6 0.01048 -0.00494 0.00292
Yb7 0.00047 -0.00058 -0.00015
Yb8 0.00769 0.00454 -0.00610
Yb9 0.00049 0.00027 0.00005
Yb10 -0.00115 0.00036 0.00080
Yb11 -0.00044 0.00094 -0.00014
Yb12 -0.00107 0.00056 -0.00018
Yb13 -0.03985 0.00006 0.00200
Yb14 -0.00207 -0.00009 0.00048
Yb15 0.00146 0.00017 0.00132
Yb16 -0.00004 -0.00095 -0.00087
Sm1 0.00126 0.00026 0.00297
Sm2 -0.00063 -0.00057 0.00065
Sm3 -0.00118 -0.00105 0.00117
Sm4 0.00121 0.00071 0.00221
Sm5 0.00186 0.00032 0.00049
Sm6 0.00033 -0.00237 -0.00082
Sm7 0.00056 -0.00073 -0.00072
Sm8 0.00082 -0.00058 0.00147

Yb13 moved by -0.01500 -0.00002 -0.00007
Eu1 0.00019 0.00150 0.00019
Eu2 0.00017 -0.00072 -0.00100
Eu3 0.00119 0.00079 0.00049
Eu4 0.00056 -0.00048 0.00065
Eu5 -0.00029 -0.00017 -0.00108
Eu6 0.00125 -0.00062 0.00008
Eu7 -0.00034 -0.00029 0.00074
Eu8 0.00070 0.00060 -0.00021
Eu9 0.00029 0.00031 -0.00078
Eu10 0.00035 0.00005 -0.00082
Eu11 -0.00010 0.00082 -0.00049
Eu12 0.00092 0.00052 0.00116
Eu13 0.00024 -0.00016 0.00001
Eu14 -0.01011 0.00490 -0.00093
Eu15 -0.00038 -0.00018 -0.00059
Eu16 -0.00186 -0.00087 0.00014
Eu17 0.00057 -0.00001 -0.00049
Eu18 0.00040 -0.00003 -0.00044
Eu19 -0.00188 -0.00004 -0.00072
Eu20 -0.00517 -0.00289 0.00534
Eu21 0.00106 0.00080 -0.00105
Eu22 0.00004 0.00015 -0.00037
Eu23 0.00019 0.00010 -0.00021
Eu24 0.00024 0.00099 -0.00012
Eu25 0.00050 0.00038 -0.00050
Eu26 0.00013 0.00024 -0.00076
Eu27 0.00100 0.00009 0.00085
Eu28 0.00018 0.00015 0.00037
Eu29 -0.00166 -0.00111 -0.00072
Eu30 -0.00226 -0.00018 0.00055
Yb1 0.00002 -0.00030 0.00033
Yb2 -0.00035 -0.00201 -0.00006
Yb3 -0.00048 -0.00024 0.00097
Yb4 -0.00024 0.00026 -0.00001
Yb5 -0.00178 -0.00124 -0.00157
Yb6 -0.01156 0.00642 -0.00134
Yb7 0.00020 -0.00013 -0.00058
Yb8 -0.00714 -0.00342 0.00550
Yb9 0.00045 -0.00020 0.00007
Yb10 -0.00085 -0.00044 0.00074
Yb11 -0.00048 0.00047 0.00011
Yb12 -0.00074 0.00089 -0.00016
Yb13 0.03878 -0.00104 -0.00110
Yb14 -0.00201 0.00005 0.00055
Yb15 0.00060 -0.00084 0.00035
Yb16 0.00107 0.00033 0.00047
Sm1 -0.00184 -0.00011 -0.00567
Sm2 -0.00096 -0.00081 0.00094
Sm3 -0.00066 -0.00042 0.00042
Sm4 -0.00175 0.00011 -0.00243
Sm5 0.00197 0.00039 0.00016
Sm6 0.00266 0.00010 0.00161
Sm7 -0.00188 -0.00165 0.00032
Sm8 0.00084 -0.00086 0.00120

Yb13 moved by 0.00424 0.01439 -0.00001
Eu1 0.00012 0.00156 0.00017
Eu2 0.00028 -0.00070 -0.00116
Eu3 0.00122 0.00092 0.00045
Eu4 0.00061 -0.00042 0.00059
Eu5 -0.00008 0.00010 -0.00054
Eu6 0.00126 -0.00082 0.00008
Eu7 -0.00053 -0.00078 0.00064
Eu8 0.00063 0.00036 -0.00001
Eu9 0.00008 0.00031 -0.00069
Eu10 -0.00005 -0.00016 -0.00069
Eu11 -0.00030 0.00053 -0.00022
Eu12 0.00080 0.00044 0.00127
Eu13 0.00082 0.00040 -0.00011
Eu14 -0.00265 0.00126 0.00026
Eu15 -0.00047 -0.00060 -0.00047
Eu16 -0.00203 -0.00088 0.00026
Eu17 0.00047 -0.00040 -0.00072
Eu18 0.00045 -0.00003 -0.00058
Eu19 -0.00035 0.01161 0.00230
Eu20 0.00548 0.00335 -0.00447
Eu21 0.00081 0.00056 -0.00081
Eu22 0.00053 0.00095 -0.00104
Eu23 0.00090 0.00074 -0.00055
Eu24 0.00049 0.00108 -0.00010
Eu25 0.00112 0.00045 -0.00059
Eu26 -0.00033 -0.00075 -0.00079
Eu27 0.00052 -0.00124 0.00107
Eu28 0.00006 0.00011 0.00090
Eu29 -0.00078 -0.00040 -0.00091
Eu30 -0.00237 -0.00007 0.00031
Yb1 0.00030 -0.00051 -0.00010
Yb2 -0.00028 -0.00207 -0.00037
Yb3 -0.00060 -0.00013 0.00159
Yb4 -0.00029 0.00062 0.00020
Yb5 0.00139 0.01372 0.00139
Yb6 -0.00282 0.00255 0.00032
Yb7 0.00065 -0.00061 -0.00040
Yb8 0.00633 0.00456 -0.00512
Yb9 0.00072 0.00072 0.00013
Yb10 -0.00088 0.00100 0.00078
Yb11 -0.00020 0.00094 -0.00018
Yb12 -0.00098 0.00060 -0.00007
Yb13 -0.01105 -0.03697 0.00118
Yb14 -0.00223 0.00014 0.00029
Yb15 0.00147 0.00030 0.00049
Yb16 -0.00050 0.00006 -0.00087
Sm1 0.00027 0.00021 0.00110
Sm2 -0.00044 -0.00037 0.00059
Sm3 -0.00110 -0.00116 0.00076
Sm4 0.00059 0.00209 0.00174
Sm5 0.00190 0.00021 0.00030
Sm6 0.00008 -0.00135 -0.00032
Sm7 0.00010 -0.00150 0.00145
Sm8 0.00086 -0.00057 0.00139

Yb13 moved by -0.00424 -0.01439 0.00001
Eu1 0.00021 0.00153 0.00034
Eu2 0.00024 -0.00086 -0.00114
Eu3 0.00129 0.00068 0.00042
Eu4 0.00050 -0.00044 0.00085
Eu5 -0.00035 -0.00001 -0.00103
Eu6 0.00135 -0.00069 0.00059
Eu7 -0.00096 0.00080 0.00076
Eu8 0.00042 0.00125 -0.00014
Eu9 0.00049 -0.00009 -0.00102
Eu10 0.00022 -0.00006 -0.00072
Eu11 0.00000 0.00098 -0.00029
Eu12 0.00116 0.00022 0.00165
Eu13 0.00021 0.00004 0.00000
Eu14 0.00186 -0.00111 0.00088
Eu15 -0.00032 -0.00026 -0.00020
Eu16 -0.00209 -0.00087 -0.00019
Eu17 0.00066 0.00025 -0.00026
Eu18 0.00049 -0.00011 -0.00047
Eu19 -0.00263 -0.00825 -0.00278
Eu20 -0.00426 -0.00243 0.00470
Eu21 0.00095 0.00068 -0.00114
Eu22 -0.00044 0.00055 -0.00051
Eu23 0.00079 -0.00092 -0.00073
Eu24 0.00050 0.00077 -0.00037
Eu25 0.00110 0.00020 -0.00076
Eu26 0.00015 0.00076 -0.00083
Eu27 0.00131 0.00061 0.00048
Eu28 0.00010 0.00031 0.00043
Eu29 -0.00090 -0.00162 -0.00061
Eu30 -0.00251 -0.00018 0.00011
Yb1 0.00010 -0.00024 0.00006
Yb2 -0.00026 -0.00201 -0.00022
Yb3 -0.00049 -0.00022 0.00117
Yb4 -0.00015 -0.00006 -0.00021
Yb5 -0.00269 -0.01389 -0.00390
Yb6 0.00140 -0.00085 0.00117
Yb7 -0.00001 -0.00011 -0.00031
Yb8 -0.00575 -0.00337 0.00445
Yb9 0.00023 -0.00066 -0.00002
Yb10 -0.00113 -0.00109 0.00076
Yb11 -0.00072 0.00047 0.00015
Yb12 -0.00081 0.00086 -0.00025
Yb13 0.01000 0.03607 -0.00020
Yb14 -0.00184 -0.00019 0.00073
Yb15 0.00060 -0.00096 0.00116
Yb16 0.00159 -0.00067 0.00049
Sm1 -0.00085 -0.00005 -0.00382
Sm2 -0.00114 -0.00101 0.00101
Sm3 -0.00074 -0.00031 0.00084
Sm4 -0.00113 -0.00126 -0.00192
Sm5 0.00192 0.00051 0.00036
Sm6 0.00288 -0.00091 0.00111
Sm7 -0.00143 -0.00094 -0.00180
Sm8 0.00081 -0.00088 0.00127

Yb13 moved by 0.00122 0.00361 0.01451
Eu1 0.00026 0.00142 0.00034
Eu2 -0.00010 -0.00060 -0.00099
Eu3 0.00100 0.00086 0.00038
Eu4 0.00058 -0.00034 0.00082
Eu5 0.00032 0.00014 -0.00053
Eu6 0.00140 -0.00082 0.00056
Eu7 -0.00061 -0.00017 0.00062
Eu8 0.00047 0.00086 -0.00011
Eu9 0.00024 0.00033 -0.00081
Eu10 0.00022 -0.00007 -0.00070
Eu11 0.00011 0.00071 -0.00040
Eu12 0.00126 0.00014 0.00142
Eu13 0.00040 0.00022 -0.00019
Eu14 0.00096 -0.00051 0.00080
Eu15 -0.00013 -0.00047 -0.00042
Eu16 -0.00210 -0.00069 -0.00004
Eu17 0.00037 -0.00040 -0.00068
Eu18 0.00032 -0.00009 -0.00040
Eu19 -0.00106 0.00639 0.00102
Eu20 -0.00280 -0.00164 0.00331
Eu21 0.00095 0.00079 -0.00089
Eu22 -0.00011 0.00081 -0.00089
Eu23 0.00034 0.00059 0.00049
Eu24 0.00055 0.00080 -0.00026
Eu25 0.00107 0.00063 -0.00064
Eu26 -0.00011 -0.00031 -0.00090
Eu27 0.00088 -0.00051 0.00081
Eu28 0.00015 0.00015 0.00026
Eu29 -0.00090 -0.00059 -0.00050
Eu30 -0.00265 -0.00011 0.00014
Yb1 -0.00005 -0.00048 0.00019
Yb2 -0.00052 -0.00218 -0.00009
Yb3 -0.00014 0.00001 0.00165
Yb4 -0.00030 0.00050 0.00007
Yb5 0.00050 0.00669 0.00072
Yb6 0.00087 0.00006 0.00137
Yb7 0.00058 -0.00053 -0.00036
Yb8 -0.00409 -0.00161 0.00409
Yb9 0.00052 0.00030 -0.00009
Yb10 -0.00104 0.00004 0.00072
Yb11 -0.00051 0.00081 0.00004
Yb12 -0.00079 0.00056 -0.00017
Yb13 -0.00194 -0.00948 -0.03737
Yb14 -0.00212 -0.00027 0.00061
Yb15 0.00172 -0.00080 0.00065
Yb16 0.00002 -0.00029 0.00003
Sm1 0.00340 0.00146 0.01296
Sm2 -0.00095 -0.00064 0.00076
Sm3 -0.00071 -0.00153 0.00134
Sm4 0.00227 0.00206 0.00935
Sm5 0.00186 0.00011 0.00041
Sm6 0.00045 -0.00143 -0.00007
Sm7 -0.00089 -0.00060 0.00013
Sm8 0.00059 -0.00033 0.00151

Yb13 moved by -0.00122 -0.00361 -0.01451
Eu1 0.00007 0.00166 0.00016
Eu2 0.00063 -0.00097 -0.00128
Eu3 0.00150 0.00075 0.00048
Eu4 0.00052 -0.00052 0.00063
Eu5 -0.00075 -0.00005 -0.00105
Eu6 0.00121 -0.00067 0.00010
Eu7 -0.00088 0.00020 0.00079
Eu8 0.00058 0.00077 -0.00004
Eu9 0.00034 -0.00011 -0.00092
Eu10 -0.00005 -0.00015 -0.00071
Eu11 -0.00042 0.00080 -0.00009
Eu12 0.00071 0.00052 0.00149
Eu13 0.00062 0.00021 0.00008
Eu14 -0.00175 0.00066 0.00035
Eu15 -0.00066 -0.00039 -0.00026
Eu16 -0.00201 -0.00106 0.00011
Eu17 0.00078 0.00028 -0.00030
Eu18 0.00062 -0.00006 -0.00066
Eu19 -0.00192 -0.00327 -0.00159
Eu20 0.00400 0.00257 -0.00300
Eu21 0.00083 0.00044 -0.00105
Eu22 0.00019 0.00067 -0.00068
Eu23 0.00139 -0.00082 -0.00183
Eu24 0.00043 0.00107 -0.00022
Eu25 0.00115 0.00002 -0.00072
Eu26 -0.00006 0.00032 -0.00073
Eu27 0.00097 -0.00014 0.00075
Eu28 0.00001 0.00026 0.00105
Eu29 -0.00077 -0.00147 -0.00100
Eu30 -0.00222 -0.00014 0.00029
Yb1 0.00045 -0.00027 -0.00024
Yb2 -0.00002 -0.00189 -0.00050
Yb3 -0.00095 -0.00035 0.00113
Yb4 -0.00013 0.00007 -0.00008
Yb5 -0.00175 -0.00650 -0.00311
Yb6 -0.00231 0.00163 0.00012
Yb7 0.00006 -0.00018 -0.00036
Yb8 0.00471 0.00278 -0.00484
Yb9 0.00043 -0.00024 0.00020
Yb10 -0.00098 -0.00012 0.00082
Yb11 -0.00042 0.00059 -0.00008
Yb12 -0.00101 0.00090 -0.00016
Yb13 0.00082 0.00847 0.03828
Yb14 -0.00196 0.00022 0.00041
Yb15 0.00031 0.00017 0.00108
Yb16 0.00109 -0.00029 -0.00041
Sm1 -0.00381 -0.00124 -0.01527
Sm2 -0.00064 -0.00073 0.00083
Sm3 -0.00114 0.00006 0.00025
Sm4 -0.00291 -0.00127 -0.00991
Sm5 0.00195 0.00060 0.00025
Sm6 0.00252 -0.00084 0.00084
Sm7 -0.00044 -0.00181 -0.00051
Sm8 0.00108 -0.00114 0.00117

Yb14 moved by 0.01500 0.00002 0.00007
Eu1 0.00026 0.00183 0.00047
Eu2 0.00037 -0.00017 -0.00124
Eu3 0.00075 0.00030 0.00037
Eu4 0.00948 -0.00498 0.00201
Eu5 -0.00002 0.00013 -0.00027
Eu6 0.00113 0.00102 0.00072
Eu7 -0.00079 -0.00013 0.00076
Eu8 0.00063 0.00083 -0.00063
Eu9 0.00029 -0.00006 -0.00055
Eu10 0.00003 0.00033 -0.00038
Eu11 -0.00005 0.00054 -0.00006
Eu12 0.00490 0.00288 -0.00297
Eu13 0.00050 0.00006 0.00011
Eu14 -0.00041 0.00011 0.00040
Eu15 -0.00019 -0.00051 -0.00004
Eu16 -0.00069 -0.00100 0.00037
Eu17 0.00038 -0.00012 -0.00043
Eu18 0.00085 -0.00025 -0.00062
Eu19 -0.00136 0.00146 0.00023
Eu20 0.00060 0.00055 0.00005
Eu21 0.00169 0.00092 0.00240
Eu22 -0.00006 0.00075 -0.00086
Eu23 0.00079 0.00020 -0.00075
Eu24 0.00052 0.00088 -0.00046
Eu25 0.00234 -0.00014 -0.00123
Eu26 -0.00009 0.00009 -0.00104
Eu27 0.00041 -0.00025 0.00046
Eu28 0.00013 0.00024 0.00035
Eu29 -0.00051 -0.00098 -0.00094
Eu30 -0.00209 -0.00011 -0.00003
Yb1 -0.00019 0.00030 0.00004
Yb2 0.00063 -0.00190 -0.00030
Yb3 -0.00030 0.00079 0.00157
Yb4 -0.00024 0.00000 -0.00022
Yb5 -0.00050 0.00019 -0.00089
Yb6 -0.00075 0.00069 0.00060
Yb7 0.00026 -0.00039 -0.00007
Yb8 0.00050 0.00024 -0.00015
Yb9 0.00044 -0.00002 0.00015
Yb10 0.00047 0.00021 0.00470
Yb11 -0.00004 0.00096 0.00084
Yb12 -0.00096 0.00033 -0.00018
Yb13 -0.00057 -0.00072 0.00045
Yb14 -0.04181 0.00098 0.00017
Yb15 0.00148 -0.00054 0.00066
Yb16 0.00051 -0.00024 -0.00032
Sm1 -0.00063 0.00087 -0.00116
Sm2 0.01231 -0.00679 0.00235
Sm3 -0.00061 -0.00028 0.00039
Sm4 -0.00066 0.00007 0.00040
Sm5 0.00912 0.00365 -0.00597
Sm6 0.00089 -0.00113 0.00003
Sm7 0.00006 -0.00064 -0.00050
Sm8 0.00082 -0.00114 0.00130

Yb14 moved by -0.01500 -0.00002 -0.00007
Eu1 0.00008 0.00128 0.00003
Eu2 0.00015 -0.00142 -0.00108
Eu3 0.00178 0.00133 0.00051
Eu4 -0.00815 0.00400 -0.00052
Eu5 -0.00044 -0.00004 -0.00132
Eu6 0.00155 -0.00261 -0.00007
Eu7 -0.00072 0.00015 0.00064
Eu8 0.00044 0.00080 0.00049
Eu9 0.00029 0.00027 -0.00119
Eu10 0.00014 -0.00055 -0.00107
Eu11 -0.00025 0.00096 -0.00046
Eu12 -0.00282 -0.00215 0.00589
Eu13 0.00054 0.00038 -0.00022
Eu14 -0.00041 0.00006 0.00075
Eu15 -0.00062 -0.00034 -0.00061
Eu16 -0.00347 -0.00075 -0.00031
Eu17 0.00077 -0.00005 -0.00055
Eu18 0.00008 0.00010 -0.00045
Eu19 -0.00164 0.00162 -0.00078
Eu20 0.00054 0.00035 0.00025
Eu21 0.00010 0.00030 -0.00438
Eu22 0.00017 0.00075 -0.00070
Eu23 0.00093 -0.00039 -0.00054
Eu24 0.00046 0.00100 -0.00001
Eu25 -0.00010 0.00076 -0.00013
Eu26 -0.00009 -0.00006 -0.00060
Eu27 0.00143 -0.00040 0.00110
Eu28 0.00001 0.00016 0.00097
Eu29 -0.00117 -0.00109 -0.00054
Eu30 -0.00284 -0.00014 0.00045
Yb1 0.00060 -0.00105 -0.00010
Yb2 -0.00118 -0.00218 -0.00031
Yb3 -0.00077 -0.00108 0.00123
Yb4 -0.00021 0.00057 0.00022
Yb5 -0.00075 0.00005 -0.00152
Yb6 -0.00065 0.00098 0.00094
Yb7 0.00038 -0.00032 -0.00066
Yb8 0.00015 0.00097 -0.00061
Yb9 0.00052 0.00008 -0.00004
Yb10 -0.00243 -0.00028 -0.00314
Yb11 -0.00093 0.00049 -0.00084
Yb12 -0.00083 0.00112 -0.00016
Yb13 -0.00053 -0.00032 0.00052
Yb14 0.03776 -0.00108 0.00082
Yb15 0.00060 -0.00013 0.00101
Yb16 0.00063 -0.00034 -0.00004
Sm1 0.00008 -0.00072 -0.00155
Sm2 -0.01419 0.00563 -0.00083
Sm3 -0.00121 -0.00122 0.00119
Sm4 0.00015 0.00076 -0.00062
Sm5 -0.00536 -0.00302 0.00679
Sm6 0.00206 -0.00117 0.00074
Sm7 -0.00140 -0.00175 0.00010
Sm8 0.00074 -0.00036 0.00135

Yb14 moved by 0.00424 0.01439 -0.00001
Eu1 0.00046 0.00231 0.00029
Eu2 0.00079 -0.00056 -0.00133
Eu3 0.00077 -0.00027 0.00057
Eu4 -0.00109 0.00041 0.00064
Eu5 -0.00032 0.00005 -0.00072
Eu6 0.00223 0.00997 0.00215
Eu7 -0.00081 -0.00022 0.00088
Eu8 0.00042 0.00061 -0.00044
Eu9 0.00020 -0.00011 -0.00079
Eu10 0.00060 0.00009 -0.00065
Eu11 -0.00016 0.00070 -0.00035
Eu12 0.00461 0.00286 -0.00222
Eu13 0.00035 0.00019 0.00015
Eu14 -0.00043 0.00016 0.00055
Eu15 -0.00023 -0.00047 -0.00016
Eu16 -0.00188 -0.00061 -0.00001
Eu17 0.00042 0.00018 -0.00016
Eu18 0.00012 0.00020 -0.00042
Eu19 -0.00127 0.00155 0.00003
Eu20 0.00054 0.00040 0.00021
Eu21 0.00179 0.00051 0.00153
Eu22 0.00018 0.00086 -0.00071
Eu23 0.00085 0.00032 -0.00074
Eu24 0.00052 0.00068 -0.00034
Eu25 0.00141 0.00121 -0.00061
Eu26 -0.00014 0.00011 -0.00063
Eu27 0.00072 -0.00046 0.00075
Eu28 0.00015 -0.00025 0.00058
Eu29 -0.00073 -0.00109 -0.00078
Eu30 -0.00264 -0.00009 0.00009
Yb1 0.00037 -0.00096 -0.00004
Yb2 0.00011 -0.00158 0.00019
Yb3 0.00070 0.01261 0.00422
Yb4 -0.00018 -0.00002 -0.00017
Yb5 -0.00071 -0.00004 -0.00148
Yb6 -0.00034 0.00102 0.00028
Yb7 0.00035 0.00002 -0.00009
Yb8 0.00014 0.00043 -0.00018
Yb9 0.00044 0.00011 0.00013
Yb10 -0.00019 0.00061 0.00277
Yb11 0.00021 0.00094 -0.00058
Yb12 -0.00095 0.00013 -0.00023
Yb13 -0.00062 -0.00039 0.00019
Yb14 -0.01226 -0.03305 -0.00144
Yb15 0.00118 -0.00036 0.00085
Yb16 0.00052 -0.00026 -0.00022
Sm1 0.00010 0.00140 -0.00104
Sm2 -0.00342 0.00076 0.00085
Sm3 -0.00121 -0.00077 0.00040
Sm4 -0.00089 0.00037 0.00028
Sm5 0.00752 0.00386 -0.00508
Sm6 0.00111 -0.00157 0.00015
Sm7 0.00023 -0.00238 0.00153
Sm8 0.00036 -0.00019 0.00145

Yb14 moved by -0.00424 -0.01439 0.00001
Eu1 -0.00012 0.00081 0.00021
Eu2 -0.00025 -0.00102 -0.00099
Eu3 0.00177 0.00191 0.00030
Eu4 0.00218 -0.00125 0.00079
Eu5 -0.00014 0.00006 -0.00086
Eu6 0.00046 -0.01123 -0.00143
Eu7 -0.00069 0.00023 0.00052
Eu8 0.00064 0.00103 0.00030
Eu9 0.00038 0.00032 -0.00095
Eu10 -0.00043 -0.00030 -0.00081
Eu11 -0.00014 0.00081 -0.00017
Eu12 -0.00255 -0.00216 0.00517
Eu13 0.00070 0.00025 -0.00026
Eu14 -0.00038 0.00000 0.00059
Eu15 -0.00057 -0.00039 -0.00050
Eu16 -0.00232 -0.00115 0.00004
Eu17 0.00071 -0.00034 -0.00082
Eu18 0.00081 -0.00033 -0.00064
Eu19 -0.00174 0.00153 -0.00059
Eu20 0.00061 0.00050 0.00010
Eu21 -0.00002 0.00072 -0.00354
Eu22 -0.00008 0.00064 -0.00084
Eu23 0.00086 -0.00051 -0.00055
Eu24 0.00047 0.00119 -0.00014
Eu25 0.00082 -0.00057 -0.00072
Eu26 -0.00005 -0.00009 -0.00099
Eu27 0.00110 -0.00017 0.00080
Eu28 0.00002 0.00064 0.00074
Eu29 -0.00095 -0.00099 -0.00070
Eu30 -0.00228 -0.00016 0.00034
Yb1 0.00003 0.00022 -0.00001
Yb2 -0.00064 -0.00257 -0.00074
Yb3 -0.00181 -0.01336 -0.00156
Yb4 -0.00027 0.00058 0.00016
Yb5 -0.00055 0.00029 -0.00092
Yb6 -0.00105 0.00066 0.00125
Yb7 0.00028 -0.00074 -0.00064
Yb8 0.00050 0.00078 -0.00057
Yb9 0.00052 -0.00004 -0.00001
Yb10 -0.00179 -0.00067 -0.00117
Yb11 -0.00114 0.00050 0.00056
Yb12 -0.00085 0.00133 -0.00010
Yb13 -0.00048 -0.00064 0.00078
Yb14 0.00812 0.03304 0.00247
Yb15 0.00089 -0.00030 0.00083
Yb16 0.00061 -0.00032 -0.00015
Sm1 -0.00066 -0.00125 -0.00166
Sm2 0.00191 -0.00217 0.00074
Sm3 -0.00062 -0.00072 0.00121
Sm4 0.00037 0.00046 -0.00051
Sm5 -0.00374 -0.00313 0.00581
Sm6 0.00182 -0.00071 0.00063
Sm7 -0.00157 0.00002 -0.00194
Sm8 0.00125 -0.00128 0.00122

Yb14 moved by 0.00122 0.00361 0.01451
Eu1 0.00033 0.00164 0.00016
Eu2 0.00025 -0.00069 -0.00106
Eu3 0.00107 0.00051 0.00057
Eu4 0.00108 -0.00079 0.00108
Eu5 -0.00002 -0.00009 -0.00073
Eu6 0.00148 0.00378 0.00124
Eu7 -0.00058 0.00029 0.00013
Eu8 0.00026 0.00089 0.00001
Eu9 0.00053 0.00011 -0.00080
Eu10 0.00006 -0.00008 -0.00065
Eu11 -0.00017 0.00047 0.00002
Eu12 -0.00162 -0.00155 0.00381
Eu13 0.00056 0.00024 -0.00015
Eu14 -0.00038 0.00008 0.00055
Eu15 0.00003 -0.00048 -0.00037
Eu16 -0.00211 -0.00098 0.00068
Eu17 0.00044 0.00029 -0.00041
Eu18 0.00016 0.00026 -0.00050
Eu19 -0.00108 0.00154 0.00001
Eu20 0.00058 0.00037 -0.00001
Eu21 0.00419 0.00189 0.00987
Eu22 -0.00001 0.00074 -0.00070
Eu23 0.00071 -0.00007 -0.00035
Eu24 0.00049 0.00086 -0.00017
Eu25 0.00077 0.00105 0.00059
Eu26 -0.00018 0.00019 -0.00055
Eu27 0.00043 -0.00027 0.00041
Eu28 0.00022 -0.00003 0.00066
Eu29 -0.00120 -0.00098 -0.00039
Eu30 -0.00245 0.00003 0.00011
Yb1 0.00031 -0.00052 -0.00014
Yb2 -0.00020 -0.00173 0.00057
Yb3 0.00018 0.00567 0.00339
Yb4 -0.00024 -0.00001 -0.00026
Yb5 -0.00049 -0.00005 -0.00095
Yb6 -0.00086 0.00069 0.00081
Yb7 0.00030 -0.00014 -0.00024
Yb8 0.00053 0.00055 -0.00035
Yb9 0.00063 0.00004 0.00012
Yb10 0.00334 0.00155 0.01402
Yb11 0.00034 0.00031 -0.00038
Yb12 -0.00093 0.00044 -0.00020
Yb13 -0.00060 -0.00070 0.00056
Yb14 -0.00515 -0.01022 -0.03652
Yb15 0.00104 -0.00027 0.00084
Yb16 0.00055 -0.00027 -0.00034
Sm1 -0.00022 0.00041 -0.00138
Sm2 0.00086 -0.00158 0.00135
Sm3 -0.00105 -0.00093 0.00083
Sm4 0.00003 0.00042 -0.00003
Sm5 -0.00260 -0.00165 0.00421
Sm6 0.00105 -0.00151 -0.00001
Sm7 -0.00093 0.00061 -0.00044
Sm8 0.00023 -0.00041 0.00155

Yb14 moved by -0.00122 -0.00361 -0.01451
Eu1 0.00001 0.00147 0.00035
Eu2 0.00028 -0.00088 -0.00125
Eu3 0.00144 0.00110 0.00032
Eu4 -0.00001 -0.00005 0.00036
Eu5 -0.00043 0.00020 -0.00085
Eu6 0.00116 -0.00528 -0.00058
Eu7 -0.00093 -0.00028 0.00129
Eu8 0.00080 0.00073 -0.00015
Eu9 0.00005 0.00011 -0.00094
Eu10 0.00012 -0.00014 -0.00078
Eu11 -0.00013 0.00103 -0.00053
Eu12 0.00361 0.00221 -0.00084
Eu13 0.00047 0.00019 0.00004
Eu14 -0.00044 0.00009 0.00058
Eu15 -0.00083 -0.00038 -0.00029
Eu16 -0.00206 -0.00079 -0.00062
Eu17 0.00070 -0.00045 -0.00059
Eu18 0.00078 -0.00040 -0.00056
Eu19 -0.00193 0.00153 -0.00056
Eu20 0.00058 0.00054 0.00029
Eu21 -0.00230 -0.00062 -0.01154
Eu22 0.00010 0.00076 -0.00087
Eu23 0.00100 -0.00013 -0.00094
Eu24 0.00048 0.00101 -0.00030
Eu25 0.00150 -0.00043 -0.00199
Eu26 0.00001 -0.00016 -0.00107
Eu27 0.00141 -0.00038 0.00116
Eu28 -0.00007 0.00044 0.00067
Eu29 -0.00048 -0.00109 -0.00109
Eu30 -0.00245 -0.00027 0.00032
Yb1 0.00010 -0.00023 0.00009
Yb2 -0.00034 -0.00237 -0.00113
Yb3 -0.00129 -0.00606 -0.00061
Yb4 -0.00021 0.00056 0.00024
Yb5 -0.00077 0.00030 -0.00145
Yb6 -0.00053 0.00097 0.00071
Yb7 0.00034 -0.00057 -0.00048
Yb8 0.00013 0.00065 -0.00041
Yb9 0.00033 0.00002 0.00000
Yb10 -0.00550 -0.00166 -0.01290
Yb11 -0.00131 0.00115 0.00042
Yb12 -0.00086 0.00101 -0.00013
Yb13 -0.00050 -0.00033 0.00041
Yb14 0.00109 0.01023 0.03759
Yb15 0.00103 -0.00040 0.00082
Yb16 0.00058 -0.00031 -0.00003
Sm1 -0.00034 -0.00025 -0.00132
Sm2 -0.00237 0.00018 0.00024
Sm3 -0.00077 -0.00054 0.00077
Sm4 -0.00056 0.00040 -0.00018
Sm5 0.00637 0.00231 -0.00355
Sm6 0.00189 -0.00076 0.00080
Sm7 -0.00041 -0.00300 0.00003
Sm8 0.00143 -0.00104 0.00113

Yb15 moved by 0.01500 0.00002 0.00007
Eu1 0.00005 0.00152 0.00038
Eu2 0.00116 0.00016 0.00261
Eu3 0.00096 0.00061 -0.00009
Eu4 0.00160 -0.00032 0.00075
Eu5 -0.00042 -0.00003 -0.00053
Eu6 0.00138 -0.00087 0.00063
Eu7 -0.00074 -0.00020 0.00084
Eu8 0.00105 0.00086 -0.00006
Eu9 0.00061 0.00125 -0.00086
Eu10 -0.00010 -0.00065 -0.00054
Eu11 -0.00013 0.00097 0.00011
Eu12 0.00081 0.00035 0.00130
Eu13 0.00048 0.00046 -0.00006
Eu14 0.00074 0.00067 0.00396
Eu15 -0.00050 -0.00040 -0.00031
Eu16 -0.00195 -0.00080 0.00018
Eu17 0.00050 -0.00026 -0.00052
Eu18 0.00039 0.00007 -0.00061
Eu19 0.00416 0.00510 -0.00546
Eu20 0.00081 0.00043 -0.00020
Eu21 0.00087 0.00058 -0.00084
Eu22 -0.00007 0.00085 -0.00099
Eu23 0.00111 -0.00009 -0.00073
Eu24 0.00046 0.00081 -0.00028
Eu25 0.00813 -0.00313 0.00020
Eu26 -0.00029 -0.00009 -0.00055
Eu27 0.00091 -0.00041 0.00084
Eu28 0.00056 -0.00026 0.00095
Eu29 -0.00075 -0.00102 -0.00046
Eu30 -0.00241 -0.00014 -0.00001
Yb1 0.00677 0.00283 -0.00454
Yb2 -0.00023 -0.00217 -0.00065
Yb3 -0.00018 -0.00019 0.00144
Yb4 -0.00025 0.00031 -0.00015
Yb5 -0.00057 0.00016 -0.00119
Yb6 -0.00014 0.00065 0.00033
Yb7 -0.00076 -0.00093 -0.00110
Yb8 0.00133 0.00218 -0.00023
Yb9 0.00045 0.00008 -0.00010
Yb10 -0.00102 0.00029 0.00044
Yb11 -0.00044 0.00062 -0.00011
Yb12 -0.00079 0.00101 -0.00020
Yb13 -0.00011 -0.00019 0.00108
Yb14 -0.00160 0.00000 0.00048
Yb15 -0.03057 -0.00042 0.00227
Yb16 0.00048 -0.00044 -0.00016
Sm1 0.00906 -0.00552 -0.00060
Sm2 -0.00080 -0.00002 0.00101
Sm3 -0.00084 -0.00100 0.00070
Sm4 -0.00048 0.00047 -0.00036
Sm5 0.00184 0.00039 0.00101
Sm6 0.00175 -0.00116 0.00055
Sm7 -0.00113 -0.00139 -0.00008
Sm8 -0.00116 -0.00166 0.00058

Yb15 moved by -0.01500 -0.00002 -0.00007
Eu1 0.00030 0.00159 0.00013
Eu2 -0.00067 -0.00174 -0.00491
Eu3 0.00154 0.00099 0.00096
Eu4 -0.00050 -0.00055 0.00070
Eu5 -0.00002 0.00013 -0.00104
Eu6 0.00124 -0.00065 0.00005
Eu7 -0.00075 0.00021 0.00055
Eu8 0.00000 0.00072 -0.00007
Eu9 -0.00005 -0.00106 -0.00089
Eu10 0.00028 0.00044 -0.00088
Eu11 -0.00017 0.00053 -0.00062
Eu12 0.00115 0.00030 0.00164
Eu13 0.00055 -0.00002 -0.00005
Eu14 -0.00154 -0.00049 -0.00282
Eu15 -0.00030 -0.00047 -0.00035
Eu16 -0.00218 -0.00095 -0.00011
Eu17 0.00064 0.00010 -0.00048
Eu18 0.00055 -0.00021 -0.00045
Eu19 -0.00709 -0.00196 0.00481
Eu20 0.00034 0.00048 0.00050
Eu21 0.00090 0.00065 -0.00112
Eu22 0.00019 0.00066 -0.00056
Eu23 0.00060 -0.00010 -0.00056
Eu24 0.00051 0.00105 -0.00018
Eu25 -0.00610 0.00391 -0.00158
Eu26 0.00013 0.00011 -0.00108
Eu27 0.00090 -0.00024 0.00071
Eu28 -0.00042 0.00070 0.00036
Eu29 -0.00093 -0.00105 -0.00102
Eu30 -0.00248 -0.00011 0.00043
Yb1 -0.00651 -0.00367 0.00464
Yb2 -0.00032 -0.00191 0.00005
Yb3 -0.00089 -0.00016 0.00133
Yb4 -0.00020 0.00026 0.00015
Yb5 -0.00068 0.00009 -0.00120
Yb6 -0.00124 0.00101 0.00118
Yb7 0.00131 0.00019 0.00036
Yb8 -0.00065 -0.00093 -0.00050
Yb9 0.00049 -0.00002 0.00022
Yb10 -0.00097 -0.00038 0.00109
Yb11 -0.00047 0.00079 0.00007
Yb12 -0.00101 0.00044 -0.00013
Yb13 -0.00097 -0.00085 -0.00014
Yb14 -0.00249 -0.00004 0.00055
Yb15 0.03269 -0.00023 -0.00065
Yb16 0.00065 -0.00013 -0.00020
Sm1 -0.00934 0.00550 -0.00207
Sm2 -0.00078 -0.00135 0.00058
Sm3 -0.00099 -0.00047 0.00089
Sm4 -0.00006 0.00035 0.00015
Sm5 0.00199 0.00034 -0.00037
Sm6 0.00115 -0.00111 0.00022
Sm7 -0.00019 -0.00099 -0.00030
Sm8 0.00287 0.00025 0.00212

Yb15 moved by 0.00424 0.01439 -0.00001
Eu1 -0.00002 0.00145 0.00016
Eu2 0.00114 -0.00036 0.00132
Eu3 0.00137 0.00066 0.00031
Eu4 0.00088 0.00028 0.00071
Eu5 -0.00034 0.00007 -0.00061
Eu6 0.00150 -0.00090 0.00024
Eu7 -0.00090 0.00007 0.00062
Eu8 0.00078 0.00111 0.00017
Eu9 0.00173 0.00913 0.00162
Eu10 -0.00043 -0.00134 -0.00066
Eu11 -0.00007 0.00076 -0.00003
Eu12 0.00112 0.00009 0.00147
Eu13 0.00066 0.00078 -0.00014
Eu14 0.00028 0.00038 0.00232
Eu15 -0.00056 -0.00060 -0.00043
Eu16 -0.00249 -0.00076 0.00017
Eu17 0.00053 -0.00015 -0.00054
Eu18 0.00055 0.00006 -0.00078
Eu19 0.00347 0.00444 -0.00457
Eu20 0.00060 0.00037 0.00005
Eu21 0.00098 0.00067 -0.00100
Eu22 0.00020 0.00085 -0.00085
Eu23 0.00088 0.00000 -0.00066
Eu24 0.00041 0.00105 -0.00010
Eu25 -0.00083 0.00135 -0.00067
Eu26 -0.00032 0.00007 -0.00070
Eu27 0.00066 -0.00097 0.00087
Eu28 0.00004 0.00238 -0.00041
Eu29 -0.00066 -0.00107 -0.00044
Eu30 -0.00249 -0.00003 0.00023
Yb1 0.00497 0.00283 -0.00339
Yb2 -0.00018 -0.00210 -0.00043
Yb3 -0.00053 -0.00034 0.00125
Yb4 -0.00026 0.00027 0.00001
Yb5 -0.00067 0.00040 -0.00103
Yb6 -0.00073 0.00107 0.00083
Yb7 -0.00112 -0.00013 -0.00105
Yb8 0.00188 0.01364 0.00271
Yb9 0.00052 0.00019 -0.00012
Yb10 -0.00061 0.00018 0.00056
Yb11 -0.00050 0.00079 -0.00011
Yb12 -0.00050 0.00092 -0.00023
Yb13 0.00005 0.00006 0.00001
Yb14 -0.00208 0.00001 0.00058
Yb15 -0.00793 -0.03464 0.00107
Yb16 0.00057 -0.00058 -0.00030
Sm1 -0.00185 0.00135 -0.00120
Sm2 -0.00072 0.00017 0.00079
Sm3 -0.00094 -0.00090 0.00073
Sm4 -0.00022 0.00055 -0.00006
Sm5 0.00176 0.00046 0.00065
Sm6 0.00162 -0.00117 0.00039
Sm7 -0.00041 -0.00175 -0.00025
Sm8 -0.00078 -0.00118 0.00097

Yb15 moved by -0.00424 -0.01439 0.00001
Eu1 0.00036 0.00165 0.00035
Eu2 -0.00064 -0.00120 -0.00364
Eu3 0.00111 0.00094 0.00056
Eu4 0.00026 -0.00116 0.00071
Eu5 -0.00009 0.00005 -0.00093
Eu6 0.00108 -0.00061 0.00045
Eu7 -0.00058 -0.00005 0.00076
Eu8 0.00025 0.00051 -0.00035
Eu9 -0.00114 -0.00865 -0.00326
Eu10 0.00063 0.00116 -0.00074
Eu11 -0.00022 0.00073 -0.00045
Eu12 0.00082 0.00055 0.00142
Eu13 0.00036 -0.00032 0.00002
Eu14 -0.00109 -0.00019 -0.00117
Eu15 -0.00022 -0.00028 -0.00024
Eu16 -0.00158 -0.00098 -0.00008
Eu17 0.00059 -0.00001 -0.00044
Eu18 0.00039 -0.00022 -0.00027
Eu19 -0.00641 -0.00138 0.00396
Eu20 0.00055 0.00053 0.00023
Eu21 0.00076 0.00058 -0.00095
Eu22 -0.00009 0.00065 -0.00072
Eu23 0.00081 -0.00019 -0.00062
Eu24 0.00058 0.00080 -0.00037
Eu25 0.00307 -0.00070 -0.00067
Eu26 0.00016 -0.00004 -0.00092
Eu27 0.00113 0.00032 0.00068
Eu28 0.00015 -0.00202 0.00177
Eu29 -0.00101 -0.00098 -0.00104
Eu30 -0.00232 -0.00022 0.00019
Yb1 -0.00464 -0.00358 0.00341
Yb2 -0.00036 -0.00196 -0.00016
Yb3 -0.00058 -0.00005 0.00150
Yb4 -0.00019 0.00028 -0.00003
Yb5 -0.00057 -0.00013 -0.00134
Yb6 -0.00065 0.00057 0.00067
Yb7 0.00171 -0.00060 0.00035
Yb8 -0.00125 -0.01284 -0.00358
Yb9 0.00042 -0.00012 0.00024
Yb10 -0.00138 -0.00026 0.00095
Yb11 -0.00042 0.00061 0.00008
Yb12 -0.00130 0.00052 -0.00009
Yb13 -0.00115 -0.00110 0.00095
Yb14 -0.00197 -0.00006 0.00045
Yb15 0.01002 0.03408 0.00059
Yb16 0.00056 0.00001 -0.00007
Sm1 0.00129 -0.00116 -0.00148
Sm2 -0.00087 -0.00154 0.00082
Sm3 -0.00089 -0.00056 0.00082
Sm4 -0.00033 0.00025 -0.00014
Sm5 0.00206 0.00026 -0.00001
Sm6 0.00127 -0.00109 0.00036
Sm7 -0.00091 -0.00062 -0.00011
Sm8 0.00244 -0.00025 0.00170

Yb15 moved by 0.00122 0.00361 0.01451
Eu1 0.00007 0.00159 0.00019
Eu2 0.00374 0.00107 0.00997
Eu3 0.00095 0.00085 -0.00001
Eu4 0.00066 -0.00045 0.00135
Eu5 -0.00006 0.00022 -0.00193
Eu6 0.00155 -0.00086 0.00032
Eu7 -0.00073 -0.00002 0.00069
Eu8 0.00042 0.00148 0.00029
Eu9 0.00090 0.00445 0.00031
Eu10 0.00015 -0.00038 -0.00080
Eu11 0.00019 0.00090 0.00002
Eu12 0.00105 0.00020 0.00170
Eu13 0.00060 0.00033 -0.00018
Eu14 0.00213 0.00146 0.01098
Eu15 -0.00049 -0.00066 -0.00021
Eu16 -0.00253 -0.00091 0.00003
Eu17 0.00062 -0.00026 -0.00013
Eu18 0.00048 -0.00006 -0.00049
Eu19 -0.00481 -0.00021 0.00271
Eu20 0.00033 0.00035 0.00038
Eu21 0.00105 0.00069 -0.00102
Eu22 0.00002 0.00071 -0.00099
Eu23 0.00096 -0.00016 -0.00058
Eu24 0.00048 0.00094 -0.00021
Eu25 0.00187 -0.00015 -0.00033
Eu26 -0.00013 0.00020 -0.00093
Eu27 0.00091 -0.00058 0.00066
Eu28 0.00024 -0.00071 0.00197
Eu29 -0.00055 -0.00094 -0.00149
Eu30 -0.00291 -0.00002 0.00025
Yb1 -0.00309 -0.00180 0.00344
Yb2 -0.00035 -0.00205 -0.00023
Yb3 -0.00034 -0.00030 0.00128
Yb4 -0.00027 0.00038 -0.00002
Yb5 -0.00071 0.00042 -0.00112
Yb6 -0.00074 0.00099 0.00078
Yb7 -0.00072 -0.00059 0.00010
Yb8 0.00073 0.00723 0.00182
Yb9 0.00057 -0.00005 0.00010
Yb10 -0.00099 0.00005 0.00069
Yb11 -0.00063 0.00071 0.00006
Yb12 -0.00086 0.00078 -0.00021
Yb13 0.00009 -0.00086 0.00020
Yb14 -0.00222 0.00004 0.00054
Yb15 0.00003 -0.00918 -0.03301
Yb16 0.00063 -0.00059 -0.00031
Sm1 0.00088 -0.00031 -0.00065
Sm2 -0.00066 -0.00029 0.00087
Sm3 -0.00104 -0.00084 0.00066
Sm4 -0.00027 0.00053 -0.00014
Sm5 0.00218 0.00048 0.00074
Sm6 0.00159 -0.00127 0.00036
Sm7 -0.00062 -0.00141 -0.00021
Sm8 -0.00035 -0.00119 0.00184

Yb15 moved by -0.00122 -0.00361 -0.01451
Eu1 0.00028 0.00149 0.00031
Eu2 -0.00310 -0.00258 -0.01197
Eu3 0.00155 0.00077 0.00087
Eu4 0.00043 -0.00039 0.00013
Eu5 -0.00038 -0.00011 0.00035
Eu6 0.00106 -0.00065 0.00035
Eu7 -0.00076 0.00006 0.00071
Eu8 0.00062 0.00015 -0.00044
Eu9 -0.00032 -0.00419 -0.00203
Eu10 0.00001 0.00017 -0.00060
Eu11 -0.00050 0.00059 -0.00053
Eu12 0.00092 0.00045 0.00122
Eu13 0.00042 0.00011 0.00006
Eu14 -0.00306 -0.00131 -0.01013
Eu15 -0.00030 -0.00020 -0.00047
Eu16 -0.00157 -0.00084 0.00004
Eu17 0.00051 0.00010 -0.00086
Eu18 0.00046 -0.00010 -0.00057
Eu19 0.00183 0.00330 -0.00325
Eu20 0.00083 0.00055 -0.00009
Eu21 0.00071 0.00054 -0.00093
Eu22 0.00008 0.00078 -0.00056
Eu23 0.00076 -0.00004 -0.00069
Eu24 0.00050 0.00092 -0.00024
Eu25 0.00039 0.00080 -0.00103
Eu26 -0.00003 -0.00017 -0.00070
Eu27 0.00091 -0.00008 0.00089
Eu28 -0.00008 0.00111 -0.00065
Eu29 -0.00113 -0.00113 0.00002
Eu30 -0.00196 -0.00023 0.00017
Yb1 0.00345 0.00103 -0.00348
Yb2 -0.00019 -0.00202 -0.00035
Yb3 -0.00076 -0.00006 0.00148
Yb4 -0.00017 0.00018 0.00002
Yb5 -0.00054 -0.00017 -0.00128
Yb6 -0.00064 0.00067 0.00074
Yb7 0.00134 -0.00013 -0.00082
Yb8 -0.00008 -0.00610 -0.00256
Yb9 0.00038 0.00011 0.00001
Yb10 -0.00102 -0.00014 0.00084
Yb11 -0.00029 0.00070 -0.00009
Yb12 -0.00092 0.00066 -0.00011
Yb13 -0.00115 -0.00022 0.00070
Yb14 -0.00186 -0.00009 0.00049
Yb15 0.00207 0.00853 0.03466
Yb16 0.00051 0.00004 -0.00005
Sm1 -0.00149 0.00050 -0.00205
Sm2 -0.00093 -0.00107 0.00071
Sm3 -0.00081 -0.00065 0.00093
Sm4 -0.00028 0.00029 -0.00008
Sm5 0.00163 0.00024 -0.00009
Sm6 0.00135 -0.00100 0.00039
Sm7 -0.00070 -0.00098 -0.00017
Sm8 0.00203 -0.00026 0.00086

Yb16 moved by 0.01500 0.00002 0.00007
Eu1 0.00010 0.00147 0.00030
Eu2 0.00020 -0.00088 -0.00119
Eu3 0.00136 0.00062 0.00010
Eu4 0.00058 -0.00045 0.00075
Eu5 0.00113 0.00051 0.00239
Eu6 0.00153 -0.00076 0.00035
Eu7 -0.00079 0.00051 0.00061
Eu8 0.00050 0.00059 0.00007
Eu9 0.00028 0.00025 -0.00095
Eu10 -0.00003 -0.00018 -0.00050
Eu11 0.00744 -0.00283 0.00066
Eu12 0.00102 0.00020 0.00170
Eu13 0.00594 0.00260 -0.00450
Eu14 -0.00024 0.00125 0.00083
Eu15 -0.00045 -0.00021 -0.00028
Eu16 -0.00209 -0.00097 -0.00010
Eu17 0.00166 -0.00044 -0.00092
Eu18 0.00035 -0.00015 -0.00068
Eu19 -0.00144 0.00165 -0.00033
Eu20 0.00068 0.00095 -0.00012
Eu21 0.00100 0.00032 -0.00085
Eu22 -0.00023 0.00066 -0.00084
Eu23 -0.00003 -0.00002 -0.00017
Eu24 0.00045 0.00056 -0.00043
Eu25 0.00104 0.00013 -0.00058
Eu26 -0.00043 0.00039 -0.00079
Eu27 0.00141 0.00022 0.00050
Eu28 0.00003 0.00017 0.00059
Eu29 -0.00098 -0.00124 -0.00084
Eu30 -0.00181 -0.00059 0.00062
Yb1 0.00011 -0.00020 -0.00019
Yb2 -0.00031 -0.00193 -0.00039
Yb3 -0.00052 -0.00022 0.00134
Yb4 0.00007 0.00023 -0.00012
Yb5 0.01160 -0.00598 0.00126
Yb6 -0.00027 0.00083 0.00086
Yb7 0.00010 0.00040 0.00078
Yb8 0.00207 0.00094 0.00236
Yb9 0.00168 0.00167 0.00048
Yb10 -0.00096 -0.00021 0.00094
Yb11 -0.00054 0.00067 0.00010
Yb12 -0.00072 0.00081 -0.00035
Yb13 -0.00105 -0.00142 0.00023
Yb14 -0.00210 -0.00005 0.00050
Yb15 0.00095 -0.00031 0.00089
Yb16 -0.03563 0.00085 -0.00169
Sm1 -0.00009 0.00029 -0.00092
Sm2 -0.00085 -0.00077 0.00104
Sm3 -0.00063 -0.00023 0.00040
Sm4 0.00554 0.00351 -0.00436
Sm5 0.00159 -0.00007 0.00072
Sm6 0.00205 -0.00138 0.00024
Sm7 -0.00109 -0.00111 -0.00073
Sm8 0.00078 -0.00072 0.00127

Yb16 moved by -0.01500 -0.00002 -0.00007
Eu1 0.00025 0.00164 0.00021
Eu2 0.00033 -0.00069 -0.00112
Eu3 0.00115 0.00099 0.00077
Eu4 0.00054 -0.00043 0.00070
Eu5 -0.00158 -0.00040 -0.00398
Eu6 0.00110 -0.00078 0.00033
Eu7 -0.00072 -0.00051 0.00079
Eu8 0.00055 0.00104 -0.00021
Eu9 0.00030 -0.00004 -0.00079
Eu10 0.00020 -0.00003 -0.00092
Eu11 -0.00793 0.00444 -0.00119
Eu12 0.00094 0.00045 0.00126
Eu13 -0.00497 -0.00221 0.00449
Eu14 -0.00061 -0.00113 0.00030
Eu15 -0.00034 -0.00064 -0.00038
Eu16 -0.00207 -0.00080 0.00015
Eu17 -0.00052 0.00025 -0.00009
Eu18 0.00059 0.00002 -0.00038
Eu19 -0.00157 0.00142 -0.00022
Eu20 0.00047 -0.00004 0.00042
Eu21 0.00076 0.00092 -0.00113
Eu22 0.00034 0.00083 -0.00071
Eu23 0.00170 -0.00016 -0.00111
Eu24 0.00048 0.00127 -0.00007
Eu25 0.00120 0.00050 -0.00077
Eu26 0.00026 -0.00037 -0.00084
Eu27 0.00040 -0.00086 0.00104
Eu28 0.00013 0.00025 0.00072
Eu29 -0.00070 -0.00085 -0.00065
Eu30 -0.00308 0.00032 -0.00018
Yb1 0.00029 -0.00055 0.00014
Yb2 -0.00023 -0.00215 -0.00019
Yb3 -0.00058 -0.00014 0.00143
Yb4 -0.00052 0.00033 0.00011
Yb5 -0.01255 0.00604 -0.00357
Yb6 -0.00110 0.00084 0.00066
Yb7 0.00051 -0.00110 -0.00148
Yb8 -0.00144 0.00026 -0.00312
Yb9 -0.00072 -0.00158 -0.00036
Yb10 -0.00104 0.00013 0.00060
Yb11 -0.00039 0.00075 -0.00013
Yb12 -0.00107 0.00064 0.00002
Yb13 0.00006 0.00043 0.00077
Yb14 -0.00197 0.00000 0.00052
Yb15 0.00112 -0.00036 0.00077
Yb16 0.03669 -0.00136 0.00128
Sm1 -0.00047 -0.00013 -0.00177
Sm2 -0.00073 -0.00060 0.00056
Sm3 -0.00121 -0.00124 0.00119
Sm4 -0.00599 -0.00260 0.00401
Sm5 0.00223 0.00079 -0.00006
Sm6 0.00087 -0.00090 0.00052
Sm7 -0.00024 -0.00128 0.00033
Sm8 0.00088 -0.00072 0.00140

Yb16 moved by 0.00424 0.01439 -0.00001
Eu1 0.00029 0.00146 0.00036
Eu2 0.00013 -0.00074 -0.00109
Eu3 0.00139 0.00061 0.00008
Eu4 0.00054 -0.00056 0.00046
Eu5 0.00064 0.00044 0.00123
Eu6 0.00138 -0.00067 0.00035
Eu7 -0.00071 0.00028 0.00062
Eu8 0.00042 -0.00017 -0.00006
Eu9 0.00036 0.00022 -0.00086
Eu10 0.00000 -0.00027 -0.00056
Eu11 -0.00172 0.00171 -0.00024
Eu12 0.00080 0.00034 0.00153
Eu13 0.00502 0.00278 -0.00369
Eu14 0.00100 0.01239 0.00330
Eu15 -0.00017 0.00015 -0.00038
Eu16 -0.00202 -0.00092 0.00003
Eu17 0.00045 0.00069 -0.00006
Eu18 0.00043 -0.00043 -0.00088
Eu19 -0.00123 0.00218 -0.00033
Eu20 0.00106 0.00073 0.00004
Eu21 0.00077 0.00064 -0.00083
Eu22 0.00005 0.00039 -0.00076
Eu23 0.00068 -0.00004 -0.00063
Eu24 -0.00008 0.00124 -0.00046
Eu25 0.00098 0.00068 -0.00031
Eu26 0.00033 -0.00068 -0.00081
Eu27 0.00117 -0.00028 0.00139
Eu28 0.00006 0.00015 0.00071
Eu29 -0.00119 -0.00145 -0.00053
Eu30 -0.00225 0.00101 0.00014
Yb1 0.00019 -0.00030 -0.00007
Yb2 -0.00015 -0.00209 -0.00034
Yb3 -0.00055 -0.00018 0.00135
Yb4 -0.00028 0.00035 0.00007
Yb5 -0.00296 0.00226 -0.00164
Yb6 -0.00070 0.00070 0.00071
Yb7 0.00116 -0.00006 -0.00105
Yb8 0.00106 0.00144 0.00157
Yb9 0.00176 0.01097 0.00199
Yb10 -0.00106 -0.00013 0.00074
Yb11 -0.00045 0.00084 0.00018
Yb12 -0.00091 0.00069 -0.00028
Yb13 -0.00129 -0.00021 0.00033
Yb14 -0.00200 -0.00002 0.00052
Yb15 0.00086 -0.00058 0.00060
Yb16 -0.00852 -0.03579 -0.00090
Sm1 -0.00012 0.00032 -0.00108
Sm2 -0.00085 -0.00070 0.00077
Sm3 -0.00072 -0.00030 0.00027
Sm4 0.00427 0.00371 -0.00360
Sm5 0.00130 0.00009 0.00084
Sm6 0.00136 -0.00118 0.00037
Sm7 -0.00066 -0.00138 -0.00015
Sm8 0.00072 -0.00040 0.00111

Yb16 moved by -0.00424 -0.01439 0.00001
Eu1 0.00004 0.00161 0.00013
Eu2 0.00040 -0.00081 -0.00120
Eu3 0.00110 0.00098 0.00078
Eu4 0.00058 -0.00029 0.00095
Eu5 -0.00105 -0.00034 -0.00276
Eu6 0.00121 -0.00081 0.00031
Eu7 -0.00076 -0.00024 0.00078
Eu8 0.00063 0.00180 -0.00010
Eu9 0.00020 0.00000 -0.00083
Eu10 0.00018 0.00005 -0.00082
Eu11 0.00142 -0.00023 -0.00024
Eu12 0.00116 0.00031 0.00136
Eu13 -0.00404 -0.00236 0.00362
Eu14 -0.00182 -0.01190 -0.00210
Eu15 -0.00058 -0.00103 -0.00030
Eu16 -0.00205 -0.00083 0.00007
Eu17 0.00067 -0.00082 -0.00092
Eu18 0.00051 0.00027 -0.00017
Eu19 -0.00178 0.00087 -0.00023
Eu20 0.00010 0.00017 0.00024
Eu21 0.00099 0.00059 -0.00112
Eu22 0.00006 0.00107 -0.00082
Eu23 0.00101 -0.00014 -0.00064
Eu24 0.00107 0.00061 -0.00001
Eu25 0.00124 -0.00002 -0.00103
Eu26 -0.00051 0.00071 -0.00081
Eu27 0.00064 -0.00039 0.00020
Eu28 0.00011 0.00025 0.00060
Eu29 -0.00050 -0.00062 -0.00094
Eu30 -0.00258 -0.00120 0.00027
Yb1 0.00021 -0.00044 0.00002
Yb2 -0.00040 -0.00198 -0.00024
Yb3 -0.00056 -0.00019 0.00140
Yb4 -0.00017 0.00021 -0.00008
Yb5 0.00168 -0.00198 -0.00076
Yb6 -0.00068 0.00095 0.00079
Yb7 -0.00053 -0.00065 0.00036
Yb8 -0.00042 -0.00025 -0.00234
Yb9 -0.00086 -0.01129 -0.00196
Yb10 -0.00094 0.00005 0.00078
Yb11 -0.00046 0.00056 -0.00021
Yb12 -0.00088 0.00075 -0.00005
Yb13 0.00025 -0.00078 0.00066
Yb14 -0.00205 -0.00004 0.00051
Yb15 0.00120 -0.00010 0.00104
Yb16 0.00967 0.03523 0.00055
Sm1 -0.00046 -0.00016 -0.00161
Sm2 -0.00074 -0.00067 0.00081
Sm3 -0.00112 -0.00117 0.00129
Sm4 -0.00470 -0.00287 0.00330
Sm5 0.00250 0.00062 -0.00019
Sm6 0.00156 -0.00109 0.00039
Sm7 -0.00066 -0.00100 -0.00021
Sm8 0.00093 -0.00104 0.00156

Yb16 moved by 0.00122 0.00361 0.01451
Eu1 0.00045 0.00162 0.00038
Eu2 0.00056 -0.00067 -0.00193
Eu3 0.00102 0.00081 0.00054
Eu4 0.00060 -0.00065 0.00089
Eu5 0.00287 0.00139 0.00873
Eu6 0.00140 -0.00084 0.00038
Eu7 -0.00087 0.00004 0.00064
Eu8 0.00065 0.00056 -0.00010
Eu9 0.00032 0.00008 -0.00086
Eu10 0.00021 -0.00001 -0.00134
Eu11 0.00071 0.00062 0.00037
Eu12 0.00111 0.00057 0.00148
Eu13 -0.00281 -0.00119 0.00321
Eu14 0.00006 0.00572 0.00220
Eu15 -0.00036 -0.00018 -0.00033
Eu16 -0.00224 -0.00093 0.00009
Eu17 -0.00002 0.00075 0.00087
Eu18 0.00036 -0.00040 -0.00091
Eu19 -0.00133 0.00183 -0.00033
Eu20 0.00058 0.00045 0.00016
Eu21 0.00113 0.00053 -0.00094
Eu22 -0.00005 0.00054 -0.00071
Eu23 0.00120 -0.00009 -0.00068
Eu24 -0.00016 0.00096 0.00008
Eu25 0.00111 0.00056 -0.00050
Eu26 0.00005 -0.00014 -0.00093
Eu27 0.00107 0.00027 0.00133
Eu28 -0.00008 0.00037 0.00068
Eu29 -0.00101 -0.00109 -0.00078
Eu30 -0.00241 -0.00025 0.00115
Yb1 0.00008 -0.00030 -0.00006
Yb2 -0.00041 -0.00205 -0.00042
Yb3 -0.00055 -0.00008 0.00148
Yb4 -0.00026 0.00028 0.00005
Yb5 0.00089 -0.00017 -0.00033
Yb6 -0.00064 0.00070 0.00081
Yb7 0.00190 -0.00128 -0.00135
Yb8 0.00375 0.00233 0.01087
Yb9 0.00114 0.00469 0.00171
Yb10 -0.00091 -0.00013 0.00086
Yb11 -0.00050 0.00091 0.00019
Yb12 -0.00117 0.00059 -0.00003
Yb13 -0.00139 -0.00094 0.00085
Yb14 -0.00217 -0.00002 0.00037
Yb15 0.00101 -0.00052 0.00067
Yb16 -0.00339 -0.00957 -0.03419
Sm1 0.00021 0.00031 -0.00130
Sm2 -0.00050 -0.00084 0.00090
Sm3 -0.00111 -0.00110 0.00098
Sm4 -0.00317 -0.00139 0.00322
Sm5 0.00218 0.00052 0.00053
Sm6 0.00126 -0.00109 0.00050
Sm7 -0.00109 -0.00120 -0.00047
Sm8 0.00071 -0.00095 0.00140

Yb16 moved by -0.00122 -0.00361 -0.01451
Eu1 -0.00012 0.00146 0.00011
Eu2 -0.00004 -0.00090 -0.00034
Eu3 0.00150 0.00081 0.00033
Eu4 0.00051 -0.00022 0.00055
Eu5 -0.00343 -0.00132 -0.01059
Eu6 0.00122 -0.00067 0.00028
Eu7 -0.00063 -0.00002 0.00078
Eu8 0.00040 0.00108 -0.00003
Eu9 0.00025 0.00014 -0.00087
Eu10 -0.00004 -0.00020 -0.00009
Eu11 -0.00098 0.00088 -0.00088
Eu12 0.00087 0.00008 0.00145
Eu13 0.00380 0.00159 -0.00331
Eu14 -0.00088 -0.00551 -0.00107
Eu15 -0.00043 -0.00068 -0.00035
Eu16 -0.00189 -0.00083 -0.00003
Eu17 0.00121 -0.00095 -0.00193
Eu18 0.00058 0.00025 -0.00015
Eu19 -0.00166 0.00124 -0.00023
Eu20 0.00057 0.00045 0.00013
Eu21 0.00064 0.00070 -0.00101
Eu22 0.00013 0.00094 -0.00085
Eu23 0.00049 -0.00010 -0.00060
Eu24 0.00114 0.00090 -0.00056
Eu25 0.00112 0.00009 -0.00086
Eu26 -0.00021 0.00016 -0.00069
Eu27 0.00077 -0.00092 0.00024
Eu28 0.00022 0.00003 0.00064
Eu29 -0.00067 -0.00100 -0.00070
Eu30 -0.00249 0.00002 -0.00074
Yb1 0.00033 -0.00044 0.00001
Yb2 -0.00013 -0.00203 -0.00016
Yb3 -0.00054 -0.00027 0.00129
Yb4 -0.00017 0.00028 -0.00005
Yb5 -0.00218 0.00045 -0.00209
Yb6 -0.00075 0.00097 0.00071
Yb7 -0.00128 0.00058 0.00068
Yb8 -0.00297 -0.00107 -0.01124
Yb9 -0.00020 -0.00467 -0.00159
Yb10 -0.00111 0.00005 0.00068
Yb11 -0.00043 0.00049 -0.00023
Yb12 -0.00062 0.00087 -0.00031
Yb13 0.00031 -0.00007 0.00014
Yb14 -0.00191 -0.00003 0.00065
Yb15 0.00105 -0.00016 0.00098
Yb16 0.00450 0.00899 0.03375
Sm1 -0.00078 -0.00015 -0.00141
Sm2 -0.00108 -0.00055 0.00068
Sm3 -0.00074 -0.00037 0.00062
Sm4 0.00269 0.00225 -0.00343
Sm5 0.00164 0.00021 0.00012
Sm6 0.00169 -0.00120 0.00026
Sm7 -0.00026 -0.00120 0.00008
Sm8 0.00095 -0.00050 0.00129

Sm1 moved by 0.01500 0.00002 0.00007
Eu1 -0.00038 0.00172 -0.00005
Eu2 0.00103 -0.00078 -0.00056
Eu3 0.00169 0.00120 0.00355
Eu4 0.00090 -0.00091 0.00081
Eu5 -0.00025 0.00003 -0.00114
Eu6 0.00158 -0.00091 -0.00017
Eu7 -0.00086 -0.00001 0.00074
Eu8 0.00062 0.00032 0.00042
Eu9 -0.00041 0.00053 -0.00098
Eu10 0.00055 0.00060 -0.00115
Eu11 0.00032 0.00042 -0.00066
Eu12 0.00041 0.00069 0.00141
Eu13 0.00087 0.00013 -0.00038
Eu14 -0.00099 0.00022 0.00005
Eu15 -0.00064 -0.00067 -0.00018
Eu16 -0.00222 -0.00123 0.00027
Eu17 0.00034 -0.00023 -0.00064
Eu18 0.00033 -0.00009 -0.00052
Eu19 -0.00097 0.00092 0.00018
Eu20 0.00037 0.00032 0.00004
Eu21 0.00129 0.00049 -0.00093
Eu22 -0.00016 0.00049 -0.00031
Eu23 0.00085 -0.00007 -0.00099
Eu24 0.00069 0.00127 -0.00024
Eu25 0.00142 0.00108 -0.00097
Eu26 -0.00004 0.00061 -0.00113
Eu27 0.00120 0.00016 0.00082
Eu28 0.00450 0.00388 -0.00331
Eu29 -0.00098 -0.00107 -0.00073
Eu30 -0.00241 0.00003 0.00011
Yb1 0.00043 -0.00052 0.00008
Yb2 -0.00026 -0.00189 0.00031
Yb3 -0.00236 -0.00156 0.00070
Yb4 -0.00028 0.00012 0.00007
Yb5 -0.00061 0.00001 -0.00130
Yb6 0.00099 0.00021 0.00050
Yb7 0.00066 -0.00071 0.00001
Yb8 -0.00122 -0.00093 -0.00111
Yb9 0.00051 0.00006 -0.00004
Yb10 -0.00068 0.00043 0.00072
Yb11 -0.00054 0.00082 -0.00009
Yb12 0.00989 -0.00396 0.00087
Yb13 0.00100 -0.00037 0.00411
Yb14 -0.00238 0.00047 0.00049
Yb15 0.01009 -0.00460 0.00235
Yb16 0.00075 -0.00016 0.00028
Sm1 -0.03536 -0.00044 0.00213
Sm2 0.00017 -0.00044 0.00062
Sm3 -0.00114 -0.00065 0.00078
Sm4 0.00002 0.00062 -0.00049
Sm5 0.00169 0.00046 0.00014
Sm6 0.00958 0.00411 -0.00602
Sm7 -0.00055 -0.00063 0.00043
Sm8 0.00094 0.00031 0.00120

Sm1 moved by -0.01500 -0.00002 -0.00007
Eu1 0.00072 0.00139 0.00055
Eu2 -0.00051 -0.00080 -0.00174
Eu3 0.00078 0.00038 -0.00271
Eu4 0.00022 0.00003 0.00065
Eu5 -0.00021 0.00008 -0.00042
Eu6 0.00103 -0.00057 0.00083
Eu7 -0.00064 0.00003 0.00065
Eu8 0.00043 0.00130 -0.00056
Eu9 0.00099 -0.00031 -0.00075
Eu10 -0.00038 -0.00080 -0.00026
Eu11 -0.00062 0.00106 0.00015
Eu12 0.00154 -0.00004 0.00151
Eu13 0.00016 0.00030 0.00026
Eu14 0.00018 -0.00006 0.00109
Eu15 -0.00014 -0.00018 -0.00049
Eu16 -0.00189 -0.00053 -0.00019
Eu17 0.00080 0.00007 -0.00034
Eu18 0.00061 -0.00006 -0.00053
Eu19 -0.00204 0.00210 -0.00071
Eu20 0.00078 0.00058 0.00028
Eu21 0.00047 0.00074 -0.00105
Eu22 0.00027 0.00100 -0.00123
Eu23 0.00086 -0.00012 -0.00029
Eu24 0.00031 0.00059 -0.00021
Eu25 0.00082 -0.00043 -0.00039
Eu26 -0.00013 -0.00058 -0.00048
Eu27 0.00061 -0.00081 0.00071
Eu28 -0.00442 -0.00351 0.00469
Eu29 -0.00069 -0.00101 -0.00075
Eu30 -0.00246 -0.00029 0.00029
Yb1 -0.00001 -0.00023 -0.00013
Yb2 -0.00026 -0.00218 -0.00090
Yb3 0.00131 0.00123 0.00209
Yb4 -0.00017 0.00044 -0.00008
Yb5 -0.00064 0.00025 -0.00109
Yb6 -0.00237 0.00142 0.00097
Yb7 -0.00007 0.00000 -0.00070
Yb8 0.00178 0.00211 0.00033
Yb9 0.00043 0.00000 0.00016
Yb10 -0.00131 -0.00051 0.00081
Yb11 -0.00039 0.00059 0.00004
Yb12 -0.01143 0.00524 -0.00115
Yb13 -0.00209 -0.00066 -0.00315
Yb14 -0.00170 -0.00051 0.00055
Yb15 -0.00831 0.00409 -0.00073
Yb16 0.00038 -0.00041 -0.00065
Sm1 0.03484 0.00059 -0.00474
Sm2 -0.00174 -0.00092 0.00099
Sm3 -0.00068 -0.00082 0.00082
Sm4 -0.00056 0.00021 0.00027
Sm5 0.00213 0.00026 0.00052
Sm6 -0.00656 -0.00630 0.00666
Sm7 -0.00072 -0.00170 -0.00079
Sm8 0.00065 -0.00182 0.00142

Sm1 moved by 0.00424 0.01439 -0.00001
Eu1 0.00078 0.00168 0.00039
Eu2 0.00075 -0.00020 -0.00114
Eu3 0.00151 0.00055 0.00219
Eu4 0.00041 -0.00057 0.00072
Eu5 -0.00038 -0.00023 -0.00108
Eu6 0.00098 -0.00042 0.00034
Eu7 -0.00102 0.00078 0.00115
Eu8 0.00052 0.00073 -0.00025
Eu9 0.00028 -0.00085 -0.00118
Eu10 0.00056 0.00053 -0.00076
Eu11 0.00000 0.00027 -0.00026
Eu12 0.00085 -0.00102 0.00103
Eu13 0.00029 0.00022 -0.00016
Eu14 -0.00040 0.00017 0.00066
Eu15 -0.00020 -0.00038 -0.00005
Eu16 -0.00188 -0.00072 0.00000
Eu17 0.00022 -0.00043 -0.00047
Eu18 0.00039 0.00000 -0.00042
Eu19 -0.00185 0.00401 -0.00213
Eu20 0.00035 0.00041 0.00006
Eu21 0.00056 0.00058 -0.00083
Eu22 -0.00031 0.00107 -0.00028
Eu23 0.00079 0.00030 -0.00066
Eu24 0.00061 0.00087 -0.00033
Eu25 0.00173 0.00081 -0.00081
Eu26 0.00015 0.00030 -0.00100
Eu27 0.00125 0.00088 0.00084
Eu28 0.00475 0.00232 -0.00273
Eu29 -0.00082 -0.00129 -0.00126
Eu30 -0.00234 0.00020 0.00013
Yb1 0.00029 -0.00065 0.00004
Yb2 -0.00019 -0.00195 -0.00008
Yb3 -0.00140 -0.00068 0.00107
Yb4 -0.00032 0.00003 -0.00036
Yb5 -0.00067 -0.00023 -0.00106
Yb6 -0.00131 0.00152 0.00188
Yb7 0.00043 -0.00032 -0.00035
Yb8 -0.00078 0.00026 -0.00075
Yb9 0.00040 0.00023 -0.00004
Yb10 -0.00098 -0.00005 0.00032
Yb11 -0.00043 0.00069 -0.00015
Yb12 -0.00277 0.00196 -0.00030
Yb13 0.00006 -0.00040 0.00280
Yb14 -0.00138 0.00121 0.00051
Yb15 -0.00164 0.00123 0.00061
Yb16 0.00083 -0.00007 0.00012
Sm1 -0.01064 -0.03248 0.00191
Sm2 -0.00041 -0.00147 0.00040
Sm3 -0.00086 0.00008 0.00124
Sm4 -0.00024 0.00078 -0.00036
Sm5 0.00170 0.00021 0.00068
Sm6 0.00895 0.00304 -0.00531
Sm7 0.00066 0.00917 0.00169
Sm8 0.00214 0.00720 0.00385

Sm1 moved by -0.00424 -0.01439 0.00001
Eu1 -0.00042 0.00142 0.00011
Eu2 -0.00021 -0.00139 -0.00117
Eu3 0.00096 0.00104 -0.00135
Eu4 0.00070 -0.00029 0.00071
Eu5 -0.00006 0.00034 -0.00047
Eu6 0.00162 -0.00112 0.00037
Eu7 -0.00047 -0.00076 0.00025
Eu8 0.00052 0.00088 0.00010
Eu9 0.00031 0.00106 -0.00056
Eu10 -0.00039 -0.00074 -0.00066
Eu11 -0.00030 0.00121 -0.00024
Eu12 0.00112 0.00168 0.00190
Eu13 0.00074 0.00021 0.00005
Eu14 -0.00042 0.00000 0.00047
Eu15 -0.00057 -0.00048 -0.00061
Eu16 -0.00225 -0.00104 0.00006
Eu17 0.00091 0.00028 -0.00051
Eu18 0.00054 -0.00014 -0.00063
Eu19 -0.00118 -0.00089 0.00149
Eu20 0.00079 0.00050 0.00024
Eu21 0.00119 0.00066 -0.00113
Eu22 0.00041 0.00042 -0.00128
Eu23 0.00091 -0.00048 -0.00062
Eu24 0.00039 0.00098 -0.00014
Eu25 0.00050 -0.00016 -0.00055
Eu26 -0.00034 -0.00029 -0.00063
Eu27 0.00055 -0.00150 0.00070
Eu28 -0.00462 -0.00195 0.00408
Eu29 -0.00086 -0.00077 -0.00022
Eu30 -0.00252 -0.00045 0.00028
Yb1 0.00012 -0.00010 -0.00009
Yb2 -0.00035 -0.00213 -0.00050
Yb3 0.00037 0.00034 0.00172
Yb4 -0.00013 0.00052 0.00035
Yb5 -0.00057 0.00050 -0.00130
Yb6 -0.00009 0.00015 -0.00037
Yb7 0.00020 -0.00038 -0.00035
Yb8 0.00138 0.00091 -0.00004
Yb9 0.00055 -0.00017 0.00017
Yb10 -0.00104 -0.00004 0.00121
Yb11 -0.00050 0.00071 0.00012
Yb12 0.00092 -0.00050 -0.00004
Yb13 -0.00115 -0.00062 -0.00180
Yb14 -0.00269 -0.00127 0.00054
Yb15 0.00373 -0.00193 0.00105
Yb16 0.00031 -0.00050 -0.00049
Sm1 0.01011 0.03270 -0.00458
Sm2 -0.00117 0.00009 0.00115
Sm3 -0.00096 -0.00155 0.00037
Sm4 -0.00029 0.00002 0.00016
Sm5 0.00212 0.00052 -0.00004
Sm6 -0.00591 -0.00528 0.00597
Sm7 -0.00203 -0.01193 -0.00211
Sm8 -0.00045 -0.00836 -0.00106

Sm1 moved by 0.00122 0.00361 0.01451
Eu1 0.00000 0.00147 -0.00048
Eu2 0.00063 0.00005 -0.00014
Eu3 0.00399 0.00242 0.00955
Eu4 0.00026 -0.00041 0.00049
Eu5 -0.00013 0.00005 -0.00039
Eu6 0.00133 -0.00171 0.00067
Eu7 -0.00087 0.00057 0.00078
Eu8 0.00067 0.00035 -0.00032
Eu9 0.00027 -0.00019 -0.00079
Eu10 -0.00005 0.00002 -0.00086
Eu11 -0.00053 0.00068 0.00017
Eu12 0.00075 0.00023 0.00168
Eu13 0.00051 0.00051 -0.00002
Eu14 -0.00126 0.00038 -0.00006
Eu15 -0.00043 -0.00028 -0.00023
Eu16 -0.00173 -0.00091 0.00014
Eu17 0.00031 -0.00005 -0.00089
Eu18 0.00074 0.00005 -0.00064
Eu19 -0.00139 0.00101 0.00052
Eu20 0.00074 0.00096 -0.00119
Eu21 0.00011 0.00059 -0.00070
Eu22 0.00044 0.00102 -0.00082
Eu23 0.00036 0.00028 -0.00024
Eu24 0.00057 0.00072 -0.00033
Eu25 0.00094 0.00025 -0.00053
Eu26 -0.00012 -0.00043 -0.00081
Eu27 0.00103 0.00021 0.00059
Eu28 -0.00414 -0.00245 0.00344
Eu29 -0.00065 -0.00131 -0.00025
Eu30 -0.00193 -0.00014 0.00032
Yb1 0.00052 -0.00043 -0.00004
Yb2 0.00017 -0.00195 -0.00011
Yb3 -0.00183 -0.00131 0.00094
Yb4 -0.00008 0.00006 0.00013
Yb5 -0.00068 -0.00035 -0.00103
Yb6 -0.00153 0.00178 0.00275
Yb7 0.00025 -0.00049 -0.00042
Yb8 -0.00094 -0.00032 0.00032
Yb9 0.00031 0.00011 0.00014
Yb10 -0.00103 -0.00027 0.00090
Yb11 -0.00045 0.00064 0.00003
Yb12 0.00075 0.00018 0.00051
Yb13 0.00366 0.00076 0.01435
Yb14 -0.00168 0.00055 0.00040
Yb15 0.00119 -0.00008 0.00144
Yb16 0.00104 -0.00007 -0.00013
Sm1 0.00023 -0.00583 -0.03542
Sm2 -0.00090 -0.00119 0.00116
Sm3 -0.00100 -0.00037 0.00079
Sm4 -0.00044 0.00034 -0.00043
Sm5 0.00205 0.00020 0.00036
Sm6 -0.00252 -0.00377 0.00371
Sm7 0.00071 0.00375 -0.00036
Sm8 0.00178 0.00404 0.00143

Sm1 moved by -0.00122 -0.00361 -0.01451
Eu1 0.00034 0.00162 0.00096
Eu2 -0.00012 -0.00156 -0.00210
Eu3 -0.00140 -0.00077 -0.00844
Eu4 0.00085 -0.00047 0.00095
Eu5 -0.00032 0.00004 -0.00117
Eu6 0.00130 0.00020 -0.00001
Eu7 -0.00062 -0.00053 0.00061
Eu8 0.00038 0.00129 0.00018
Eu9 0.00029 0.00040 -0.00093
Eu10 0.00021 -0.00023 -0.00053
Eu11 0.00023 0.00082 -0.00067
Eu12 0.00122 0.00042 0.00125
Eu13 0.00051 -0.00008 -0.00010
Eu14 0.00046 -0.00022 0.00121
Eu15 -0.00036 -0.00057 -0.00044
Eu16 -0.00238 -0.00084 -0.00008
Eu17 0.00083 -0.00010 -0.00010
Eu18 0.00020 -0.00019 -0.00041
Eu19 -0.00161 0.00204 -0.00105
Eu20 0.00041 -0.00005 0.00152
Eu21 0.00166 0.00066 -0.00126
Eu22 -0.00034 0.00047 -0.00076
Eu23 0.00135 -0.00048 -0.00104
Eu24 0.00041 0.00115 -0.00013
Eu25 0.00129 0.00040 -0.00083
Eu26 -0.00005 0.00045 -0.00081
Eu27 0.00078 -0.00087 0.00096
Eu28 0.00428 0.00284 -0.00216
Eu29 -0.00103 -0.00076 -0.00123
Eu30 -0.00295 -0.00012 0.00009
Yb1 -0.00012 -0.00032 -0.00001
Yb2 -0.00070 -0.00212 -0.00048
Yb3 0.00076 0.00097 0.00184
Yb4 -0.00036 0.00050 -0.00013
Yb5 -0.00056 0.00062 -0.00134
Yb6 0.00024 -0.00021 -0.00135
Yb7 0.00040 -0.00021 -0.00029
Yb8 0.00158 0.00152 -0.00107
Yb9 0.00064 -0.00005 -0.00003
Yb10 -0.00097 0.00019 0.00063
Yb11 -0.00048 0.00077 -0.00006
Yb12 -0.00261 0.00129 -0.00086
Yb13 -0.00491 -0.00184 -0.01380
Yb14 -0.00239 -0.00060 0.00063
Yb15 0.00094 -0.00063 0.00021
Yb16 0.00008 -0.00050 -0.00024
Sm1 -0.00077 0.00607 0.03287
Sm2 -0.00068 -0.00018 0.00043
Sm3 -0.00085 -0.00111 0.00080
Sm4 -0.00009 0.00048 0.00027
Sm5 0.00175 0.00048 0.00030
Sm6 0.00546 0.00147 -0.00288
Sm7 -0.00205 -0.00612 -0.00008
Sm8 -0.00013 -0.00547 0.00122

Sm2 moved by 0.01500 0.00002 0.00007
Eu1 0.00013 0.00134 0.00015
Eu2 -0.00005 -0.00149 -0.00105
Eu3 0.00111 0.00107 0.00065
Eu4 0.00042 -0.00024 0.00068
Eu5 -0.00017 0.00060 -0.00061
Eu6 0.00370 -0.00128 0.00067
Eu7 -0.00042 -0.00009 0.00027
Eu8 0.00034 0.00091 -0.00012
Eu9 0.00291 0.00104 0.00033
Eu10 0.00582 -0.00351 -0.00070
Eu11 -0.00017 0.00084 -0.00044
Eu12 -0.00055 0.00076 0.00217
Eu13 0.00036 0.00037 -0.00011
Eu14 -0.00045 0.00009 0.00055
Eu15 -0.00032 -0.00073 -0.00057
Eu16 -0.00278 -0.00072 0.00019
Eu17 0.00040 -0.00031 -0.00057
Eu18 0.00138 -0.00068 -0.00054
Eu19 -0.00139 0.00148 -0.00067
Eu20 0.00050 0.00025 0.00071
Eu21 -0.00005 0.00073 -0.00228
Eu22 0.00020 0.00113 -0.00039
Eu23 0.00101 -0.00018 -0.00061
Eu24 0.00060 0.00085 -0.00003
Eu25 0.00170 0.00006 -0.00123
Eu26 -0.00015 -0.00023 -0.00090
Eu27 0.00098 -0.00012 0.00455
Eu28 -0.00069 0.00094 0.00145
Eu29 -0.00074 -0.00104 -0.00036
Eu30 -0.00291 -0.00037 0.00034
Yb1 0.00028 -0.00061 -0.00011
Yb2 0.00003 -0.00249 0.00012
Yb3 -0.00063 0.00039 0.00140
Yb4 -0.00010 0.00069 0.00041
Yb5 -0.00067 -0.00003 -0.00130
Yb6 -0.00084 0.00071 0.00135
Yb7 0.00025 -0.00027 -0.00027
Yb8 -0.00010 0.00090 -0.00059
Yb9 0.00041 0.00013 -0.00026
Yb10 0.00028 -0.00052 0.00074
Yb11 0.00082 0.00139 0.00275
Yb12 -0.00091 0.00138 -0.00030
Yb13 -0.00040 -0.00021 0.00023
Yb14 0.01140 -0.00683 0.00278
Yb15 0.00104 -0.00027 0.00096
Yb16 0.00051 -0.00033 0.00013
Sm1 0.00069 0.00018 -0.00154
Sm2 -0.03651 -0.00143 0.00108
Sm3 0.00593 0.00331 -0.00556
Sm4 -0.00060 0.00055 -0.00081
Sm5 0.00271 0.00075 -0.00066
Sm6 0.00092 -0.00201 0.00031
Sm7 0.00395 0.00092 -0.00371
Sm8 0.00084 0.00218 0.00141

Sm2 moved by -0.01500 -0.00002 -0.00007
Eu1 0.00019 0.00178 0.00036
Eu2 0.00058 -0.00002 -0.00123
Eu3 0.00136 0.00052 0.00023
Eu4 0.00070 -0.00063 0.00074
Eu5 -0.00026 -0.00045 -0.00091
Eu6 -0.00101 -0.00016 0.00006
Eu7 -0.00105 0.00013 0.00112
Eu8 0.00070 0.00068 -0.00004
Eu9 -0.00242 -0.00088 -0.00209
Eu10 -0.00575 0.00339 -0.00076
Eu11 -0.00014 0.00064 -0.00005
Eu12 0.00246 -0.00012 0.00075
Eu13 0.00066 0.00007 -0.00002
Eu14 -0.00037 0.00009 0.00055
Eu15 -0.00046 -0.00018 -0.00010
Eu16 -0.00131 -0.00107 -0.00009
Eu17 0.00073 0.00017 -0.00043
Eu18 -0.00043 0.00055 -0.00053
Eu19 -0.00161 0.00156 0.00013
Eu20 0.00065 0.00065 -0.00043
Eu21 0.00178 0.00054 0.00030
Eu22 -0.00008 0.00033 -0.00119
Eu23 0.00068 0.00000 -0.00067
Eu24 0.00040 0.00104 -0.00044
Eu25 0.00052 0.00061 -0.00009
Eu26 -0.00001 0.00025 -0.00072
Eu27 0.00081 -0.00051 -0.00298
Eu28 0.00087 -0.00062 -0.00013
Eu29 -0.00094 -0.00100 -0.00115
Eu30 -0.00188 0.00012 0.00009
Yb1 0.00012 -0.00014 0.00007
Yb2 -0.00055 -0.00155 -0.00072
Yb3 -0.00050 -0.00076 0.00134
Yb4 -0.00035 -0.00014 -0.00042
Yb5 -0.00057 0.00030 -0.00105
Yb6 -0.00054 0.00092 0.00014
Yb7 0.00036 -0.00044 -0.00042
Yb8 0.00074 0.00031 -0.00018
Yb9 0.00054 -0.00006 0.00038
Yb10 -0.00225 0.00043 0.00074
Yb11 -0.00175 -0.00002 -0.00281
Yb12 -0.00090 0.00006 -0.00002
Yb13 -0.00071 -0.00084 0.00074
Yb14 -0.01512 0.00653 -0.00167
Yb15 0.00104 -0.00042 0.00070
Yb16 0.00063 -0.00025 -0.00050
Sm1 -0.00124 -0.00002 -0.00114
Sm2 0.03470 0.00015 0.00049
Sm3 -0.00777 -0.00483 0.00721
Sm4 0.00006 0.00023 0.00059
Sm5 0.00113 0.00000 0.00130
Sm6 0.00194 -0.00025 0.00042
Sm7 -0.00520 -0.00325 0.00332
Sm8 0.00083 -0.00355 0.00129

Sm2 moved by 0.00424 0.01439 -0.00001
Eu1 0.00043 0.00128 0.00058
Eu2 0.00022 -0.00134 -0.00112
Eu3 0.00132 0.00149 0.00035
Eu4 0.00118 -0.00008 0.00087
Eu5 -0.00061 0.00023 -0.00086
Eu6 0.00299 0.00111 0.00092
Eu7 -0.00075 -0.00012 0.00044
Eu8 0.00064 0.00053 0.00019
Eu9 0.00178 0.00050 0.00004
Eu10 -0.00209 0.00102 -0.00104
Eu11 -0.00003 0.00071 -0.00022
Eu12 0.00089 -0.00003 0.00152
Eu13 0.00052 0.00042 -0.00004
Eu14 -0.00048 0.00014 0.00053
Eu15 -0.00033 -0.00045 -0.00076
Eu16 -0.00185 -0.00108 0.00038
Eu17 0.00060 -0.00082 -0.00046
Eu18 0.00034 0.00032 -0.00005
Eu19 -0.00174 0.00064 -0.00074
Eu20 0.00056 0.00024 -0.00014
Eu21 0.00099 0.00031 -0.00080
Eu22 0.00041 0.00061 -0.00092
Eu23 0.00108 0.00001 -0.00088
Eu24 0.00058 0.00121 -0.00032
Eu25 0.00068 0.00053 -0.00067
Eu26 -0.00010 0.00017 -0.00058
Eu27 0.00097 -0.00059 0.00196
Eu28 0.00045 0.00909 0.00163
Eu29 -0.00099 -0.00128 -0.00077
Eu30 -0.00248 0.00012 0.00047
Yb1 0.00026 -0.00047 0.00027
Yb2 -0.00071 -0.00160 -0.00056
Yb3 -0.00069 -0.00097 0.00152
Yb4 -0.00020 0.00032 0.00020
Yb5 -0.00054 0.00018 -0.00088
Yb6 -0.00108 0.00056 0.00108
Yb7 0.00020 -0.00026 -0.00042
Yb8 0.00093 -0.00130 0.00144
Yb9 0.00033 0.00019 0.00011
Yb10 -0.00100 0.00044 0.00046
Yb11 0.00022 0.00172 0.00307
Yb12 -0.00050 0.00080 -0.00003
Yb13 -0.00039 -0.00014 0.00037
Yb14 -0.00424 0.00131 -0.00003
Yb15 0.00168 0.00035 0.00102
Yb16 0.00046 -0.00028 -0.00024
Sm1 0.00023 -0.00072 -0.00169
Sm2 -0.01162 -0.03213 0.00057
Sm3 0.00435 0.00311 -0.00434
Sm4 -0.00024 0.00078 -0.00062
Sm5 0.00140 -0.00013 -0.00093
Sm6 0.00058 -0.00025 0.00115
Sm7 0.00330 0.00101 -0.00449
Sm8 0.00210 0.01253 0.00353

Sm2 moved by -0.00424 -0.01439 0.00001
Eu1 -0.00010 0.00184 -0.00007
Eu2 0.00028 -0.00017 -0.00118
Eu3 0.00118 0.00010 0.00051
Eu4 -0.00004 -0.00080 0.00057
Eu5 0.00017 -0.00010 -0.00066
Eu6 -0.00035 -0.00258 -0.00022
Eu7 -0.00072 0.00014 0.00094
Eu8 0.00040 0.00106 -0.00036
Eu9 -0.00129 -0.00026 -0.00177
Eu10 0.00230 -0.00127 -0.00035
Eu11 -0.00027 0.00077 -0.00027
Eu12 0.00105 0.00067 0.00135
Eu13 0.00050 0.00002 -0.00008
Eu14 -0.00035 0.00004 0.00057
Eu15 -0.00043 -0.00042 0.00009
Eu16 -0.00221 -0.00068 -0.00026
Eu17 0.00051 0.00066 -0.00054
Eu18 0.00059 -0.00047 -0.00100
Eu19 -0.00126 0.00241 0.00021
Eu20 0.00059 0.00067 0.00041
Eu21 0.00077 0.00093 -0.00116
Eu22 -0.00030 0.00087 -0.00064
Eu23 0.00062 -0.00019 -0.00040
Eu24 0.00041 0.00064 -0.00016
Eu25 0.00154 0.00015 -0.00068
Eu26 -0.00007 -0.00014 -0.00103
Eu27 0.00082 -0.00008 -0.00032
Eu28 -0.00025 -0.00842 -0.00026
Eu29 -0.00069 -0.00078 -0.00072
Eu30 -0.00233 -0.00037 -0.00005
Yb1 0.00014 -0.00029 -0.00030
Yb2 0.00019 -0.00246 -0.00002
Yb3 -0.00046 0.00060 0.00122
Yb4 -0.00025 0.00023 -0.00021
Yb5 -0.00069 0.00008 -0.00147
Yb6 -0.00030 0.00108 0.00041
Yb7 0.00041 -0.00045 -0.00026
Yb8 -0.00027 0.00254 -0.00219
Yb9 0.00060 -0.00013 0.00001
Yb10 -0.00093 -0.00051 0.00100
Yb11 -0.00116 -0.00037 -0.00315
Yb12 -0.00131 0.00063 -0.00029
Yb13 -0.00072 -0.00089 0.00059
Yb14 0.00014 -0.00134 0.00107
Yb15 0.00041 -0.00103 0.00063
Yb16 0.00066 -0.00028 -0.00013
Sm1 -0.00079 0.00092 -0.00097
Sm2 0.00993 0.03085 0.00096
Sm3 -0.00616 -0.00455 0.00593
Sm4 -0.00028 -0.00001 0.00041
Sm5 0.00244 0.00080 0.00168
Sm6 0.00230 -0.00201 -0.00040
Sm7 -0.00448 -0.00338 0.00407
Sm8 -0.00050 -0.01436 -0.00096

Sm2 moved by 0.00122 0.00361 0.01451
Eu1 -0.00011 0.00161 0.00040
Eu2 0.00007 -0.00124 -0.00083
Eu3 0.00139 0.00040 0.00051
Eu4 0.00039 -0.00100 0.00072
Eu5 -0.00040 0.00058 -0.00051
Eu6 0.00172 -0.00052 0.00091
Eu7 -0.00135 -0.00001 0.00097
Eu8 0.00073 0.00083 -0.00019
Eu9 0.00176 0.00029 -0.00077
Eu10 0.00089 -0.00073 -0.00060
Eu11 -0.00007 0.00078 -0.00015
Eu12 0.00077 0.00065 0.00144
Eu13 0.00039 0.00031 -0.00011
Eu14 -0.00061 0.00000 0.00054
Eu15 -0.00083 -0.00045 0.00011
Eu16 -0.00153 -0.00086 -0.00019
Eu17 0.00049 -0.00055 -0.00158
Eu18 0.00069 0.00016 0.00021
Eu19 -0.00177 0.00145 -0.00072
Eu20 0.00089 0.00016 0.00043
Eu21 -0.00008 0.00077 -0.00177
Eu22 0.00005 0.00080 -0.00085
Eu23 0.00071 0.00016 -0.00053
Eu24 0.00088 0.00084 -0.00030
Eu25 0.00091 0.00042 -0.00045
Eu26 -0.00028 0.00019 -0.00064
Eu27 0.00379 0.00055 0.01079
Eu28 0.00066 0.00276 0.00103
Eu29 -0.00047 -0.00137 -0.00122
Eu30 -0.00201 0.00000 0.00005
Yb1 0.00019 -0.00003 0.00002
Yb2 0.00039 -0.00244 -0.00030
Yb3 -0.00053 -0.00019 0.00104
Yb4 0.00051 0.00039 0.00000
Yb5 -0.00063 0.00028 -0.00073
Yb6 -0.00041 0.00086 0.00066
Yb7 0.00046 -0.00043 -0.00043
Yb8 -0.00008 0.00128 -0.00130
Yb9 -0.00015 0.00029 0.00001
Yb10 -0.00064 0.00032 0.00217
Yb11 0.00269 0.00291 0.01273
Yb12 -0.00126 0.00072 -0.00030
Yb13 -0.00065 -0.00059 0.00048
Yb14 -0.00095 -0.00014 0.00093
Yb15 0.00140 -0.00024 0.00096
Yb16 0.00077 -0.00037 -0.00008
Sm1 -0.00033 -0.00046 -0.00099
Sm2 -0.00346 -0.00893 -0.03119
Sm3 -0.00524 -0.00198 0.00438
Sm4 -0.00037 0.00027 0.00020
Sm5 0.00151 0.00053 0.00031
Sm6 0.00113 -0.00039 0.00049
Sm7 -0.00304 -0.00371 0.00180
Sm8 0.00103 0.00505 0.00250

Sm2 moved by -0.00122 -0.00361 -0.01451
Eu1 0.00045 0.00148 0.00011
Eu2 0.00045 -0.00029 -0.00146
Eu3 0.00111 0.00121 0.00036
Eu4 0.00075 0.00014 0.00073
Eu5 -0.00003 -0.00049 -0.00105
Eu6 0.00085 -0.00097 -0.00025
Eu7 -0.00012 0.00004 0.00042
Eu8 0.00031 0.00078 0.00003
Eu9 -0.00119 -0.00004 -0.00091
Eu10 -0.00068 0.00049 -0.00078
Eu11 -0.00024 0.00071 -0.00035
Eu12 0.00117 -0.00001 0.00143
Eu13 0.00063 0.00012 -0.00001
Eu14 -0.00021 0.00017 0.00058
Eu15 0.00005 -0.00040 -0.00080
Eu16 -0.00252 -0.00088 0.00029
Eu17 0.00062 0.00040 0.00057
Eu18 0.00022 -0.00027 -0.00122
Eu19 -0.00123 0.00162 0.00018
Eu20 0.00026 0.00075 -0.00015
Eu21 0.00182 0.00046 -0.00020
Eu22 0.00005 0.00068 -0.00071
Eu23 0.00099 -0.00034 -0.00075
Eu24 0.00011 0.00102 -0.00017
Eu25 0.00132 0.00025 -0.00092
Eu26 0.00010 -0.00017 -0.00100
Eu27 -0.00205 -0.00118 -0.00949
Eu28 -0.00050 -0.00243 0.00034
Eu29 -0.00120 -0.00069 -0.00028
Eu30 -0.00283 -0.00025 0.00038
Yb1 0.00021 -0.00071 -0.00006
Yb2 -0.00093 -0.00164 -0.00029
Yb3 -0.00058 -0.00019 0.00172
Yb4 -0.00095 0.00017 -0.00001
Yb5 -0.00061 -0.00002 -0.00165
Yb6 -0.00098 0.00080 0.00084
Yb7 0.00018 -0.00027 -0.00026
Yb8 0.00073 -0.00004 0.00052
Yb9 0.00110 -0.00022 0.00010
Yb10 -0.00130 -0.00047 -0.00076
Yb11 -0.00347 -0.00144 -0.01234
Yb12 -0.00055 0.00072 -0.00003
Yb13 -0.00044 -0.00043 0.00049
Yb14 -0.00318 0.00013 0.00011
Yb15 0.00067 -0.00044 0.00068
Yb16 0.00035 -0.00021 -0.00029
Sm1 -0.00024 0.00062 -0.00172
Sm2 0.00184 0.00758 0.03260
Sm3 0.00338 0.00050 -0.00276
Sm4 -0.00019 0.00054 -0.00040
Sm5 0.00236 0.00015 0.00037
Sm6 0.00180 -0.00188 0.00026
Sm7 0.00172 0.00133 -0.00220
Sm8 0.00060 -0.00656 0.00025

Sm3 moved by 0.01500 0.00002 0.00007
Eu1 0.00010 0.00124 0.00003
Eu2 -0.00057 0.00114 -0.00012
Eu3 0.00114 0.00095 0.00051
Eu4 0.00201 -0.00030 0.00095
Eu5 -0.00035 -0.00057 -0.00103
Eu6 0.00159 -0.00038 0.00045
Eu7 -0.00057 0.00005 0.00056
Eu8 0.00064 0.00084 -0.00021
Eu9 0.00104 0.00116 0.00266
Eu10 0.00075 -0.00043 0.00008
Eu11 -0.00045 0.00037 -0.00001
Eu12 0.00111 0.00043 0.00159
Eu13 0.00010 0.00015 -0.00023
Eu14 -0.00027 0.00013 0.00086
Eu15 0.00056 -0.00062 -0.00109
Eu16 0.00420 -0.00434 0.00191
Eu17 0.00059 0.00020 -0.00068
Eu18 -0.00048 0.00138 -0.00052
Eu19 -0.00172 0.00174 -0.00051
Eu20 0.00038 0.00060 -0.00029
Eu21 0.00115 0.00145 -0.00080
Eu22 0.00004 0.00040 -0.00087
Eu23 0.00120 -0.00060 -0.00062
Eu24 0.00009 0.00113 -0.00004
Eu25 0.00079 0.00029 -0.00029
Eu26 0.00021 0.00022 -0.00011
Eu27 0.00103 -0.00030 0.00091
Eu28 0.00023 -0.00022 0.00088
Eu29 -0.00028 -0.00043 0.00401
Eu30 0.00253 0.00358 -0.00500
Yb1 -0.00011 -0.00010 0.00003
Yb2 -0.00079 -0.00104 -0.00084
Yb3 -0.00009 -0.00031 0.00098
Yb4 -0.00045 0.00003 -0.00022
Yb5 -0.00044 0.00018 -0.00141
Yb6 -0.00074 0.00093 0.00060
Yb7 0.00024 -0.00052 -0.00046
Yb8 0.00027 0.00114 -0.00080
Yb9 0.00053 -0.00019 -0.00001
Yb10 -0.00058 -0.00014 0.00040
Yb11 -0.00041 0.00025 0.00005
Yb12 -0.00071 0.00100 -0.00012
Yb13 -0.00082 -0.00063 0.00076
Yb14 -0.00175 -0.00040 0.00045
Yb15 0.00112 -0.00040 0.00071
Yb16 0.00085 -0.00016 -0.00044
Sm1 -0.00050 0.00021 -0.00143
Sm2 0.00606 0.00276 -0.00511
Sm3 -0.03669 -0.00035 -0.00190
Sm4 0.00068 0.00064 0.00020
Sm5 0.01627 -0.00789 0.00244
Sm6 0.00163 -0.00140 0.00027
Sm7 -0.00137 -0.00198 0.00076
Sm8 0.00100 -0.00090 0.00221

Sm3 moved by -0.01500 -0.00002 -0.00007
Eu1 0.00027 0.00185 0.00048
Eu2 0.00110 -0.00262 -0.00215
Eu3 0.00137 0.00065 0.00038
Eu4 -0.00094 -0.00059 0.00048
Eu5 -0.00008 0.00068 -0.00054
Eu6 0.00101 -0.00113 0.00020
Eu7 -0.00090 -0.00004 0.00083
Eu8 0.00040 0.00077 0.00005
Eu9 -0.00045 -0.00092 -0.00436
Eu10 -0.00056 0.00017 -0.00147
Eu11 0.00015 0.00113 -0.00048
Eu12 0.00085 0.00021 0.00133
Eu13 0.00090 0.00029 0.00011
Eu14 -0.00055 0.00005 0.00027
Eu15 -0.00136 -0.00024 0.00041
Eu16 -0.00853 0.00269 -0.00186
Eu17 0.00052 -0.00035 -0.00029
Eu18 0.00137 -0.00156 -0.00052
Eu19 -0.00129 0.00132 -0.00004
Eu20 0.00076 0.00032 0.00054
Eu21 0.00065 -0.00023 -0.00116
Eu22 0.00005 0.00109 -0.00070
Eu23 0.00050 0.00041 -0.00066
Eu24 0.00090 0.00073 -0.00042
Eu25 0.00142 0.00037 -0.00107
Eu26 -0.00039 -0.00019 -0.00151
Eu27 0.00077 -0.00034 0.00065
Eu28 -0.00006 0.00060 0.00045
Eu29 -0.00147 -0.00165 -0.00554
Eu30 -0.00749 -0.00387 0.00551
Yb1 0.00049 -0.00064 -0.00008
Yb2 0.00022 -0.00303 0.00025
Yb3 -0.00099 -0.00005 0.00180
Yb4 -0.00001 0.00053 0.00022
Yb5 -0.00079 0.00009 -0.00099
Yb6 -0.00064 0.00073 0.00090
Yb7 0.00040 -0.00020 -0.00025
Yb8 0.00039 0.00007 0.00005
Yb9 0.00042 0.00025 0.00013
Yb10 -0.00141 0.00007 0.00111
Yb11 -0.00034 0.00122 -0.00002
Yb12 -0.00110 0.00046 -0.00021
Yb13 -0.00029 -0.00039 0.00020
Yb14 -0.00234 0.00038 0.00059
Yb15 0.00097 -0.00028 0.00093
Yb16 0.00028 -0.00041 0.00006
Sm1 -0.00005 -0.00004 -0.00127
Sm2 -0.00763 -0.00413 0.00663
Sm3 0.03498 -0.00112 0.00348
Sm4 -0.00124 0.00021 -0.00040
Sm5 -0.01227 0.00847 -0.00181
Sm6 0.00129 -0.00087 0.00051
Sm7 0.00005 -0.00042 -0.00112
Sm8 0.00068 -0.00056 0.00042

Sm3 moved by 0.00424 0.01439 -0.00001
Eu1 0.00011 0.00120 0.00030
Eu2 0.00184 0.01182 0.00225
Eu3 0.00164 -0.00019 0.00030
Eu4 -0.00005 -0.00016 0.00034
Eu5 -0.00044 -0.00092 -0.00052
Eu6 0.00182 -0.00061 0.00033
Eu7 -0.00051 0.00005 0.00052
Eu8 0.00050 0.00086 0.00004
Eu9 0.00144 -0.00018 0.00167
Eu10 0.00034 0.00020 -0.00056
Eu11 -0.00051 0.00055 -0.00020
Eu12 0.00089 0.00031 0.00154
Eu13 0.00055 -0.00025 -0.00024
Eu14 -0.00028 0.00010 0.00070
Eu15 0.00006 0.00020 -0.00026
Eu16 -0.00401 -0.00134 -0.00014
Eu17 0.00083 0.00097 -0.00061
Eu18 0.00163 0.01286 0.00233
Eu19 -0.00153 0.00160 -0.00007
Eu20 0.00045 0.00075 0.00011
Eu21 0.00076 0.00088 -0.00095
Eu22 0.00000 0.00083 -0.00104
Eu23 0.00059 -0.00019 -0.00090
Eu24 0.00036 0.00130 -0.00026
Eu25 0.00122 0.00029 -0.00032
Eu26 0.00022 0.00000 -0.00064
Eu27 0.00071 -0.00020 0.00081
Eu28 -0.00021 -0.00102 0.00098
Eu29 -0.00020 -0.00026 0.00270
Eu30 0.00229 0.00173 -0.00358
Yb1 0.00031 0.00023 0.00017
Yb2 0.00024 -0.00147 -0.00039
Yb3 -0.00082 -0.00018 0.00123
Yb4 -0.00031 0.00021 -0.00007
Yb5 -0.00068 0.00035 -0.00123
Yb6 -0.00059 0.00065 0.00082
Yb7 -0.00002 -0.00035 -0.00059
Yb8 0.00045 0.00087 -0.00047
Yb9 0.00021 -0.00045 -0.00029
Yb10 -0.00078 -0.00029 0.00042
Yb11 -0.00104 0.00098 -0.00004
Yb12 -0.00078 0.00078 -0.00018
Yb13 -0.00092 -0.00088 -0.00011
Yb14 -0.00151 -0.00030 0.00030
Yb15 0.00081 -0.00045 0.00075
Yb16 0.00113 0.00005 -0.00073
Sm1 -0.00027 0.00090 -0.00121
Sm2 0.00507 0.00296 -0.00313
Sm3 -0.01060 -0.03345 -0.00192
Sm4 0.00030 0.00160 0.00024
Sm5 -0.00162 0.00074 -0.00029
Sm6 0.00139 -0.00069 0.00063
Sm7 -0.00149 -0.00152 0.00037
Sm8 0.00101 -0.00154 0.00119

Sm3 moved by -0.00424 -0.01439 0.00001
Eu1 0.00026 0.00187 0.00020
Eu2 -0.00137 -0.01366 -0.00463
Eu3 0.00086 0.00183 0.00057
Eu4 0.00113 -0.00072 0.00111
Eu5 0.00001 0.00103 -0.00107
Eu6 0.00079 -0.00089 0.00033
Eu7 -0.00099 -0.00003 0.00088
Eu8 0.00055 0.00076 -0.00020
Eu9 -0.00083 0.00041 -0.00330
Eu10 -0.00016 -0.00038 -0.00084
Eu11 0.00020 0.00097 -0.00030
Eu12 0.00107 0.00035 0.00138
Eu13 0.00048 0.00068 0.00014
Eu14 -0.00054 0.00006 0.00044
Eu15 -0.00084 -0.00106 -0.00046
Eu16 -0.00006 -0.00044 0.00023
Eu17 0.00032 -0.00112 -0.00038
Eu18 -0.00070 -0.01266 -0.00332
Eu19 -0.00147 0.00146 -0.00049
Eu20 0.00070 0.00016 0.00018
Eu21 0.00102 0.00035 -0.00098
Eu22 0.00008 0.00067 -0.00052
Eu23 0.00110 -0.00001 -0.00039
Eu24 0.00063 0.00055 -0.00021
Eu25 0.00100 0.00036 -0.00104
Eu26 -0.00039 0.00001 -0.00099
Eu27 0.00113 -0.00044 0.00075
Eu28 0.00035 0.00139 0.00035
Eu29 -0.00150 -0.00183 -0.00422
Eu30 -0.00720 -0.00198 0.00403
Yb1 0.00009 -0.00098 -0.00022
Yb2 -0.00079 -0.00262 -0.00019
Yb3 -0.00028 -0.00017 0.00154
Yb4 -0.00012 0.00035 0.00008
Yb5 -0.00056 -0.00009 -0.00118
Yb6 -0.00080 0.00102 0.00070
Yb7 0.00066 -0.00036 -0.00012
Yb8 0.00021 0.00034 -0.00029
Yb9 0.00074 0.00049 0.00039
Yb10 -0.00122 0.00022 0.00112
Yb11 0.00019 0.00046 0.00003
Yb12 -0.00102 0.00068 -0.00016
Yb13 -0.00018 -0.00014 0.00109
Yb14 -0.00259 0.00026 0.00073
Yb15 0.00127 -0.00021 0.00091
Yb16 0.00000 -0.00062 0.00036
Sm1 -0.00030 -0.00074 -0.00149
Sm2 -0.00663 -0.00435 0.00465
Sm3 0.00878 0.03192 0.00347
Sm4 -0.00083 -0.00081 -0.00040
Sm5 0.00537 0.00001 0.00090
Sm6 0.00154 -0.00159 0.00014
Sm7 0.00015 -0.00089 -0.00076
Sm8 0.00067 0.00009 0.00149

Sm3 moved by 0.00122 0.00361 0.01451
Eu1 0.00014 0.00151 0.00029
Eu2 0.00156 0.00563 -0.00048
Eu3 0.00161 0.00071 0.00044
Eu4 0.00025 -0.00013 0.00148
Eu5 -0.00036 -0.00028 -0.00079
Eu6 0.00150 -0.00098 0.00029
Eu7 -0.00079 -0.00002 0.00079
Eu8 0.00025 0.00116 -0.00002
Eu9 0.00480 0.00163 0.01141
Eu10 0.00015 0.00033 -0.00043
Eu11 0.00021 0.00095 -0.00052
Eu12 0.00093 0.00041 0.00187
Eu13 0.00051 -0.00037 0.00009
Eu14 0.00002 0.00066 -0.00003
Eu15 -0.00011 -0.00038 0.00035
Eu16 -0.00119 -0.00154 -0.00106
Eu17 0.00079 0.00003 -0.00076
Eu18 0.00102 0.00459 0.00046
Eu19 -0.00179 0.00161 -0.00057
Eu20 -0.00003 0.00080 0.00002
Eu21 0.00118 0.00071 -0.00115
Eu22 -0.00032 0.00104 -0.00060
Eu23 0.00101 -0.00031 -0.00110
Eu24 0.00035 0.00089 -0.00030
Eu25 0.00159 0.00042 -0.00064
Eu26 0.00039 -0.00004 -0.00077
Eu27 0.00093 -0.00023 0.00014
Eu28 0.00006 0.00002 0.00072
Eu29 0.00316 0.00150 0.01331
Eu30 -0.00566 -0.00197 0.00243
Yb1 -0.00004 -0.00025 0.00001
Yb2 -0.00057 -0.00214 -0.00021
Yb3 -0.00094 0.00006 0.00143
Yb4 -0.00033 0.00038 0.00013
Yb5 -0.00082 -0.00009 -0.00121
Yb6 -0.00093 0.00105 0.00079
Yb7 0.00026 -0.00055 -0.00028
Yb8 0.00019 0.00071 -0.00037
Yb9 0.00040 -0.00023 -0.00024
Yb10 -0.00160 -0.00022 0.00134
Yb11 -0.00078 0.00075 0.00025
Yb12 -0.00076 0.00085 -0.00015
Yb13 -0.00030 -0.00075 0.00088
Yb14 -0.00230 -0.00039 0.00059
Yb15 0.00088 -0.00036 0.00069
Yb16 0.00032 -0.00061 -0.00001
Sm1 -0.00030 0.00072 -0.00143
Sm2 -0.00543 -0.00305 0.00467
Sm3 -0.00615 -0.01095 -0.03422
Sm4 -0.00018 0.00089 0.00102
Sm5 0.00330 -0.00088 -0.00025
Sm6 0.00160 -0.00118 0.00098
Sm7 -0.00034 -0.00095 -0.00040
Sm8 0.00268 -0.00121 0.00119

Sm3 moved by -0.00122 -0.00361 -0.01451
Eu1 0.00022 0.00158 0.00022
Eu2 -0.00105 -0.00720 -0.00180
Eu3 0.00090 0.00089 0.00043
Eu4 0.00087 -0.00074 -0.00002
Eu5 -0.00009 0.00039 -0.00078
Eu6 0.00111 -0.00052 0.00036
Eu7 -0.00071 0.00004 0.00060
Eu8 0.00081 0.00045 -0.00014
Eu9 -0.00436 -0.00144 -0.01337
Eu10 0.00002 -0.00055 -0.00097
Eu11 -0.00052 0.00055 0.00002
Eu12 0.00104 0.00024 0.00106
Eu13 0.00051 0.00082 -0.00020
Eu14 -0.00083 -0.00049 0.00115
Eu15 -0.00073 -0.00043 -0.00098
Eu16 -0.00286 -0.00025 0.00116
Eu17 0.00035 -0.00019 -0.00021
Eu18 -0.00008 -0.00474 -0.00152
Eu19 -0.00121 0.00146 -0.00001
Eu20 0.00117 0.00012 0.00026
Eu21 0.00060 0.00052 -0.00079
Eu22 0.00041 0.00047 -0.00096
Eu23 0.00070 0.00010 -0.00018
Eu24 0.00063 0.00097 -0.00018
Eu25 0.00063 0.00022 -0.00072
Eu26 -0.00057 0.00006 -0.00086
Eu27 0.00092 -0.00042 0.00143
Eu28 0.00008 0.00037 0.00059
Eu29 -0.00474 -0.00352 -0.01447
Eu30 0.00075 0.00172 -0.00203
Yb1 0.00044 -0.00049 -0.00007
Yb2 0.00003 -0.00195 -0.00038
Yb3 -0.00014 -0.00042 0.00134
Yb4 -0.00011 0.00018 -0.00013
Yb5 -0.00043 0.00035 -0.00120
Yb6 -0.00046 0.00062 0.00072
Yb7 0.00038 -0.00016 -0.00044
Yb8 0.00048 0.00049 -0.00039
Yb9 0.00055 0.00027 0.00035
Yb10 -0.00040 0.00014 0.00018
Yb11 -0.00012 0.00067 -0.00027
Yb12 -0.00102 0.00060 -0.00018
Yb13 -0.00081 -0.00028 0.00009
Yb14 -0.00180 0.00035 0.00042
Yb15 0.00120 -0.00030 0.00098
Yb16 0.00081 0.00004 -0.00036
Sm1 -0.00026 -0.00057 -0.00128
Sm2 0.00385 0.00172 -0.00308
Sm3 0.00435 0.00948 0.03577
Sm4 -0.00036 -0.00008 -0.00122
Sm5 0.00046 0.00162 0.00090
Sm6 0.00134 -0.00110 -0.00020
Sm7 -0.00099 -0.00145 0.00001
Sm8 -0.00097 -0.00029 0.00143

Sm4 moved by 0.01500 0.00002 0.00007
Eu1 0.00029 0.00132 0.00014
Eu2 0.00093 -0.00069 0.00184
Eu3 0.00204 0.00029 0.00094
Eu4 0.00005 -0.00045 0.00033
Eu5 -0.00010 -0.00026 -0.00130
Eu6 0.00112 -0.00098 0.00028
Eu7 -0.00066 -0.00021 0.00109
Eu8 0.00043 0.00093 -0.00005
Eu9 0.00047 0.00004 -0.00042
Eu10 0.00029 -0.00012 -0.00112
Eu11 -0.00063 0.00098 0.00009
Eu12 0.00107 0.00029 0.00156
Eu13 0.00035 0.00001 -0.00001
Eu14 0.00099 -0.00025 -0.00023
Eu15 -0.00083 -0.00010 -0.00023
Eu16 -0.00214 -0.00111 0.00014
Eu17 0.00077 0.00123 -0.00039
Eu18 0.00024 0.00001 -0.00071
Eu19 -0.00165 0.00135 -0.00066
Eu20 0.00277 0.00090 0.00119
Eu21 0.00128 0.00107 -0.00087
Eu22 0.00033 0.00051 -0.00133
Eu23 0.01134 -0.00640 0.00139
Eu24 0.00036 0.00153 -0.00060
Eu25 0.00107 0.00044 -0.00048
Eu26 -0.00011 0.00033 -0.00068
Eu27 0.00081 0.00006 0.00042
Eu28 -0.00011 -0.00005 0.00063
Eu29 -0.00125 0.00097 -0.00022
Eu30 0.00725 -0.00546 0.00176
Yb1 0.00028 -0.00034 0.00011
Yb2 -0.00083 -0.00226 0.00026
Yb3 -0.00022 -0.00027 0.00073
Yb4 -0.00012 0.00061 -0.00002
Yb5 0.00045 0.00040 -0.00170
Yb6 -0.00110 0.00081 0.00025
Yb7 0.00044 -0.00051 -0.00084
Yb8 0.00021 0.00072 -0.00005
Yb9 0.00026 -0.00031 0.00009
Yb10 -0.00089 -0.00005 0.00077
Yb11 -0.00059 0.00054 0.00010
Yb12 -0.00079 0.00086 -0.00043
Yb13 0.00093 -0.00004 0.00296
Yb14 -0.00244 -0.00055 0.00099
Yb15 0.00083 -0.00022 0.00081
Yb16 0.00629 0.00264 -0.00438
Sm1 0.00002 0.00002 -0.00153
Sm2 -0.00113 -0.00057 0.00069
Sm3 0.00005 -0.00046 0.00074
Sm4 -0.03731 0.00142 -0.00021
Sm5 0.00772 0.00427 -0.00514
Sm6 0.00143 -0.00086 0.00120
Sm7 -0.00110 -0.00128 0.00042
Sm8 0.00083 -0.00083 0.00177

Sm4 moved by -0.01500 -0.00002 -0.00007
Eu1 0.00006 0.00176 0.00035
Eu2 -0.00039 -0.00086 -0.00412
Eu3 0.00044 0.00130 -0.00006
Eu4 0.00107 -0.00042 0.00111
Eu5 -0.00039 0.00034 -0.00027
Eu6 0.00148 -0.00053 0.00037
Eu7 -0.00084 0.00026 0.00030
Eu8 0.00062 0.00069 -0.00009
Eu9 0.00011 0.00018 -0.00131
Eu10 -0.00010 -0.00010 -0.00028
Eu11 0.00035 0.00051 -0.00060
Eu12 0.00090 0.00036 0.00137
Eu13 0.00067 0.00042 -0.00010
Eu14 -0.00182 0.00041 0.00138
Eu15 0.00006 -0.00077 -0.00045
Eu16 -0.00197 -0.00065 -0.00007
Eu17 0.00041 -0.00132 -0.00059
Eu18 0.00068 -0.00015 -0.00036
Eu19 -0.00135 0.00171 0.00010
Eu20 -0.00149 0.00006 -0.00083
Eu21 0.00050 0.00016 -0.00108
Eu22 -0.00026 0.00096 -0.00024
Eu23 -0.00947 0.00607 -0.00262
Eu24 0.00064 0.00035 0.00013
Eu25 0.00115 0.00022 -0.00088
Eu26 -0.00006 -0.00030 -0.00093
Eu27 0.00102 -0.00071 0.00114
Eu28 0.00026 0.00045 0.00068
Eu29 -0.00046 -0.00307 -0.00128
Eu30 -0.01238 0.00535 -0.00140
Yb1 0.00012 -0.00041 -0.00015
Yb2 0.00026 -0.00181 -0.00083
Yb3 -0.00087 -0.00008 0.00204
Yb4 -0.00031 -0.00003 0.00002
Yb5 -0.00170 -0.00013 -0.00071
Yb6 -0.00030 0.00085 0.00125
Yb7 0.00019 -0.00020 0.00012
Yb8 0.00045 0.00049 -0.00071
Yb9 0.00068 0.00038 0.00002
Yb10 -0.00112 -0.00003 0.00076
Yb11 -0.00033 0.00083 -0.00013
Yb12 -0.00100 0.00059 0.00011
Yb13 -0.00203 -0.00100 -0.00199
Yb14 -0.00166 0.00050 0.00004
Yb15 0.00124 -0.00045 0.00083
Yb16 -0.00524 -0.00327 0.00411
Sm1 -0.00056 0.00013 -0.00116
Sm2 -0.00044 -0.00082 0.00089
Sm3 -0.00189 -0.00107 0.00090
Sm4 0.03675 -0.00056 -0.00007
Sm5 -0.00381 -0.00349 0.00565
Sm6 0.00150 -0.00141 -0.00044
Sm7 -0.00023 -0.00111 -0.00080
Sm8 0.00084 -0.00063 0.00095

Sm4 moved by 0.00424 0.01439 -0.00001
Eu1 0.00002 0.00124 0.00028
Eu2 0.00085 -0.00133 0.00104
Eu3 0.00098 0.00172 0.00093
Eu4 0.00045 -0.00031 0.00089
Eu5 -0.00032 0.00070 -0.00123
Eu6 0.00127 -0.00066 0.00038
Eu7 -0.00124 -0.00012 0.00059
Eu8 0.00052 0.00129 0.00023
Eu9 0.00025 -0.00006 -0.00106
Eu10 -0.00012 0.00003 -0.00069
Eu11 -0.00037 0.00101 -0.00015
Eu12 0.00103 0.00014 0.00163
Eu13 0.00024 0.00003 0.00002
Eu14 -0.00042 0.00096 0.00081
Eu15 0.00017 -0.00110 -0.00048
Eu16 -0.00240 -0.00062 -0.00017
Eu17 0.00161 0.00927 0.00110
Eu18 0.00096 0.00068 -0.00051
Eu19 -0.00201 0.00126 -0.00091
Eu20 0.00216 0.00141 0.00098
Eu21 0.00136 0.00090 -0.00106
Eu22 -0.00014 0.00079 -0.00051
Eu23 -0.00204 0.00128 -0.00141
Eu24 0.00109 0.00083 -0.00027
Eu25 0.00107 0.00039 -0.00079
Eu26 0.00008 0.00087 -0.00068
Eu27 0.00111 0.00001 0.00028
Eu28 0.00019 0.00005 0.00074
Eu29 0.00069 0.01263 0.00350
Eu30 -0.00479 0.00057 -0.00025
Yb1 0.00030 -0.00039 -0.00002
Yb2 -0.00063 -0.00227 -0.00023
Yb3 -0.00028 -0.00021 0.00094
Yb4 -0.00014 0.00006 0.00004
Yb5 -0.00003 -0.00048 -0.00007
Yb6 -0.00078 0.00085 0.00094
Yb7 0.00039 -0.00055 -0.00054
Yb8 0.00040 0.00057 -0.00044
Yb9 0.00024 -0.00106 0.00007
Yb10 -0.00095 -0.00010 0.00099
Yb11 -0.00090 0.00014 0.00004
Yb12 -0.00088 0.00096 -0.00029
Yb13 0.00013 0.00122 0.00237
Yb14 -0.00249 -0.00012 0.00068
Yb15 0.00103 -0.00016 0.00089
Yb16 0.00510 0.00295 -0.00401
Sm1 0.00000 0.00039 -0.00157
Sm2 -0.00073 -0.00029 0.00051
Sm3 -0.00044 0.00052 0.00092
Sm4 -0.00971 -0.03508 -0.00220
Sm5 0.00632 0.00278 -0.00394
Sm6 0.00168 -0.00115 0.00068
Sm7 -0.00118 -0.00156 -0.00045
Sm8 0.00130 -0.00095 0.00149

Sm4 moved by -0.00424 -0.01439 0.00001
Eu1 0.00033 0.00185 0.00021
Eu2 -0.00031 -0.00024 -0.00330
Eu3 0.00152 -0.00010 -0.00004
Eu4 0.00066 -0.00056 0.00055
Eu5 -0.00015 -0.00061 -0.00034
Eu6 0.00136 -0.00086 0.00026
Eu7 -0.00026 0.00016 0.00081
Eu8 0.00053 0.00034 -0.00038
Eu9 0.00032 0.00029 -0.00066
Eu10 0.00029 -0.00026 -0.00071
Eu11 0.00007 0.00049 -0.00036
Eu12 0.00095 0.00051 0.00130
Eu13 0.00078 0.00041 -0.00014
Eu14 -0.00041 -0.00081 0.00032
Eu15 -0.00094 0.00023 -0.00020
Eu16 -0.00174 -0.00114 0.00023
Eu17 -0.00048 -0.00963 -0.00214
Eu18 -0.00003 -0.00085 -0.00055
Eu19 -0.00100 0.00181 0.00033
Eu20 -0.00093 -0.00047 -0.00067
Eu21 0.00041 0.00032 -0.00089
Eu22 0.00023 0.00068 -0.00105
Eu23 0.00371 -0.00144 0.00013
Eu24 -0.00009 0.00103 -0.00019
Eu25 0.00116 0.00025 -0.00056
Eu26 -0.00027 -0.00085 -0.00094
Eu27 0.00073 -0.00066 0.00128
Eu28 -0.00003 0.00036 0.00057
Eu29 -0.00234 -0.01433 -0.00488
Eu30 -0.00008 -0.00082 0.00068
Yb1 0.00010 -0.00036 -0.00003
Yb2 0.00007 -0.00181 -0.00036
Yb3 -0.00081 -0.00014 0.00183
Yb4 -0.00030 0.00052 -0.00005
Yb5 -0.00122 0.00068 -0.00230
Yb6 -0.00061 0.00081 0.00058
Yb7 0.00026 -0.00016 -0.00018
Yb8 0.00025 0.00064 -0.00031
Yb9 0.00071 0.00113 0.00003
Yb10 -0.00106 0.00003 0.00055
Yb11 -0.00004 0.00124 -0.00006
Yb12 -0.00091 0.00049 -0.00004
Yb13 -0.00125 -0.00224 -0.00144
Yb14 -0.00161 0.00007 0.00035
Yb15 0.00104 -0.00051 0.00075
Yb16 -0.00404 -0.00355 0.00371
Sm1 -0.00056 -0.00024 -0.00113
Sm2 -0.00086 -0.00108 0.00105
Sm3 -0.00140 -0.00195 0.00061
Sm4 0.00918 0.03575 0.00195
Sm5 -0.00243 -0.00200 0.00450
Sm6 0.00125 -0.00113 0.00009
Sm7 -0.00016 -0.00084 0.00008
Sm8 0.00038 -0.00050 0.00122

Sm4 moved by 0.00122 0.00361 0.01451
Eu1 -0.00002 0.00136 0.00017
Eu2 0.00298 0.00055 0.00892
Eu3 0.00093 0.00160 0.00205
Eu4 0.00021 -0.00029 0.00044
Eu5 0.00005 0.00003 -0.00012
Eu6 0.00122 -0.00029 0.00032
Eu7 -0.00051 -0.00041 0.00063
Eu8 0.00060 0.00100 -0.00011
Eu9 0.00029 -0.00013 -0.00045
Eu10 0.00013 -0.00014 -0.00069
Eu11 -0.00006 0.00072 -0.00036
Eu12 0.00073 0.00044 0.00129
Eu13 0.00059 0.00030 -0.00029
Eu14 -0.00092 0.00031 0.00221
Eu15 -0.00014 -0.00064 -0.00036
Eu16 -0.00155 -0.00093 0.00021
Eu17 0.00123 0.00451 -0.00021
Eu18 0.00061 -0.00004 -0.00063
Eu19 -0.00166 0.00120 -0.00061
Eu20 0.00130 0.00076 0.00101
Eu21 0.00081 0.00062 -0.00078
Eu22 -0.00005 0.00079 -0.00084
Eu23 0.00137 -0.00099 -0.00059
Eu24 0.00016 0.00087 -0.00041
Eu25 0.00105 0.00049 -0.00053
Eu26 0.00007 0.00041 -0.00075
Eu27 0.00103 -0.00071 0.00096
Eu28 0.00004 0.00014 0.00038
Eu29 0.00023 0.00538 0.00123
Eu30 -0.00095 -0.00100 -0.00032
Yb1 0.00061 -0.00036 0.00025
Yb2 -0.00019 -0.00199 -0.00033
Yb3 -0.00071 -0.00018 0.00156
Yb4 -0.00002 0.00021 -0.00007
Yb5 -0.00093 0.00194 -0.00108
Yb6 -0.00115 0.00108 0.00028
Yb7 -0.00005 -0.00033 -0.00011
Yb8 0.00066 0.00066 -0.00105
Yb9 0.00028 -0.00039 -0.00003
Yb10 -0.00114 -0.00006 0.00075
Yb11 -0.00066 0.00028 -0.00007
Yb12 -0.00103 0.00080 -0.00008
Yb13 0.00190 0.00115 0.01033
Yb14 -0.00165 0.00020 0.00053
Yb15 0.00079 -0.00017 0.00081
Yb16 -0.00231 -0.00172 0.00305
Sm1 -0.00058 0.00001 -0.00171
Sm2 -0.00146 -0.00089 0.00115
Sm3 -0.00051 -0.00018 0.00186
Sm4 -0.00296 -0.01063 -0.03278
Sm5 -0.00146 -0.00156 0.00234
Sm6 0.00235 -0.00082 0.00080
Sm7 -0.00060 -0.00195 0.00062
Sm8 0.00103 -0.00104 0.00129

Sm4 moved by -0.00122 -0.00361 -0.01451
Eu1 0.00037 0.00172 0.00034
Eu2 -0.00257 -0.00215 -0.01149
Eu3 0.00161 -0.00005 -0.00123
Eu4 0.00092 -0.00058 0.00101
Eu5 -0.00051 0.00007 -0.00145
Eu6 0.00138 -0.00121 0.00035
Eu7 -0.00098 0.00043 0.00075
Eu8 0.00045 0.00062 -0.00004
Eu9 0.00026 0.00036 -0.00127
Eu10 0.00003 -0.00007 -0.00071
Eu11 -0.00024 0.00077 -0.00013
Eu12 0.00124 0.00021 0.00161
Eu13 0.00043 0.00014 0.00018
Eu14 0.00003 -0.00010 -0.00101
Eu15 -0.00064 -0.00021 -0.00031
Eu16 -0.00254 -0.00081 -0.00013
Eu17 -0.00009 -0.00465 -0.00078
Eu18 0.00032 -0.00011 -0.00042
Eu19 -0.00134 0.00185 0.00004
Eu20 -0.00013 0.00014 -0.00072
Eu21 0.00094 0.00062 -0.00117
Eu22 0.00015 0.00070 -0.00072
Eu23 0.00030 0.00082 -0.00070
Eu24 0.00084 0.00098 -0.00006
Eu25 0.00117 0.00016 -0.00083
Eu26 -0.00024 -0.00038 -0.00088
Eu27 0.00079 0.00005 0.00059
Eu28 0.00012 0.00028 0.00094
Eu29 -0.00190 -0.00740 -0.00274
Eu30 -0.00385 0.00073 0.00073
Yb1 -0.00021 -0.00039 -0.00030
Yb2 -0.00035 -0.00209 -0.00026
Yb3 -0.00037 -0.00018 0.00121
Yb4 -0.00042 0.00034 0.00006
Yb5 -0.00032 -0.00169 -0.00130
Yb6 -0.00025 0.00058 0.00122
Yb7 0.00068 -0.00038 -0.00060
Yb8 0.00001 0.00056 0.00027
Yb9 0.00066 0.00046 0.00015
Yb10 -0.00087 -0.00001 0.00078
Yb11 -0.00026 0.00111 0.00003
Yb12 -0.00076 0.00064 -0.00024
Yb13 -0.00289 -0.00214 -0.00898
Yb14 -0.00242 -0.00025 0.00050
Yb15 0.00128 -0.00050 0.00085
Yb16 0.00342 0.00114 -0.00340
Sm1 0.00001 0.00016 -0.00103
Sm2 -0.00014 -0.00045 0.00042
Sm3 -0.00134 -0.00128 -0.00028
Sm4 0.00240 0.01139 0.03250
Sm5 0.00532 0.00233 -0.00171
Sm6 0.00060 -0.00146 -0.00004
Sm7 -0.00073 -0.00046 -0.00099
Sm8 0.00061 -0.00042 0.00142

Sm5 moved by 0.01500 0.00002 0.00007
Eu1 -0.00002 0.00206 0.00050
Eu2 0.00162 -0.00004 -0.00070
Eu3 0.00051 0.00262 0.00093
Eu4 -0.00116 -0.00014 0.00143
Eu5 -0.00048 0.00028 -0.00083
Eu6 0.00100 -0.00169 0.00073
Eu7 -0.00076 0.00014 0.00058
Eu8 0.00084 0.00090 0.00009
Eu9 -0.00005 0.00031 -0.00135
Eu10 0.00011 -0.00024 -0.00084
Eu11 -0.00023 0.00102 -0.00071
Eu12 0.00082 0.00008 0.00172
Eu13 0.00066 0.00014 -0.00010
Eu14 -0.00038 -0.00001 0.00043
Eu15 -0.00044 -0.00046 -0.00043
Eu16 -0.00216 -0.00012 -0.00040
Eu17 0.00054 -0.00059 -0.00057
Eu18 0.00031 0.00044 -0.00043
Eu19 -0.00144 0.00169 -0.00065
Eu20 0.00062 0.00064 0.00244
Eu21 0.00248 0.00056 -0.00105
Eu22 0.00019 0.00113 -0.00054
Eu23 0.00077 -0.00018 -0.00053
Eu24 0.00077 0.00034 0.00006
Eu25 0.00140 0.00011 -0.00101
Eu26 -0.00031 -0.00042 -0.00118
Eu27 0.00091 -0.00046 0.00110
Eu28 -0.00022 0.00033 0.00062
Eu29 -0.00046 -0.00187 -0.00155
Eu30 -0.00176 -0.00025 0.00051
Yb1 0.00099 -0.00076 -0.00032
Yb2 0.00907 -0.00769 0.00065
Yb3 -0.00037 0.00124 0.00252
Yb4 0.00015 0.00044 0.00005
Yb5 -0.00055 0.00065 -0.00159
Yb6 -0.00055 0.00065 0.00088
Yb7 0.00034 -0.00004 -0.00021
Yb8 0.00036 0.00058 -0.00037
Yb9 0.00032 0.00006 0.00001
Yb10 -0.00101 0.00020 0.00115
Yb11 0.00024 0.00221 -0.00007
Yb12 -0.00096 0.00065 -0.00024
Yb13 -0.00062 -0.00051 0.00044
Yb14 0.00525 0.00372 -0.00571
Yb15 0.00097 -0.00047 0.00116
Yb16 0.00025 -0.00082 0.00025
Sm1 -0.00049 -0.00008 -0.00112
Sm2 0.00002 -0.00149 0.00051
Sm3 0.01325 -0.00849 0.00300
Sm4 0.00549 0.00321 -0.00474
Sm5 -0.03854 0.00250 0.00022
Sm6 0.00154 -0.00139 -0.00037
Sm7 -0.00079 -0.00060 -0.00046
Sm8 0.00196 -0.00019 0.00618

Sm5 moved by -0.01500 -0.00002 -0.00007
Eu1 0.00035 0.00107 0.00001
Eu2 -0.00118 -0.00161 -0.00164
Eu3 0.00200 -0.00099 0.00001
Eu4 0.00227 -0.00070 0.00000
Eu5 0.00004 -0.00016 -0.00072
Eu6 0.00163 0.00011 -0.00007
Eu7 -0.00073 -0.00012 0.00082
Eu8 0.00021 0.00073 -0.00024
Eu9 0.00065 -0.00010 -0.00038
Eu10 0.00007 0.00002 -0.00062
Eu11 -0.00007 0.00047 0.00020
Eu12 0.00116 0.00058 0.00131
Eu13 0.00038 0.00030 -0.00001
Eu14 -0.00044 0.00018 0.00070
Eu15 -0.00036 -0.00042 -0.00024
Eu16 -0.00211 -0.00169 0.00042
Eu17 0.00059 0.00046 -0.00041
Eu18 0.00061 -0.00059 -0.00062
Eu19 -0.00157 0.00138 0.00009
Eu20 0.00050 0.00027 -0.00220
Eu21 -0.00059 0.00074 -0.00090
Eu22 -0.00010 0.00035 -0.00104
Eu23 0.00093 0.00002 -0.00079
Eu24 0.00024 0.00153 -0.00053
Eu25 0.00083 0.00051 -0.00032
Eu26 0.00014 0.00044 -0.00044
Eu27 0.00088 -0.00016 0.00044
Eu28 0.00039 0.00008 0.00069
Eu29 -0.00124 -0.00017 0.00008
Eu30 -0.00311 -0.00001 -0.00010
Yb1 -0.00059 0.00001 0.00026
Yb2 -0.00935 0.00343 -0.00120
Yb3 -0.00069 -0.00160 0.00023
Yb4 -0.00059 0.00011 -0.00005
Yb5 -0.00070 -0.00042 -0.00079
Yb6 -0.00083 0.00101 0.00064
Yb7 0.00029 -0.00068 -0.00051
Yb8 0.00028 0.00063 -0.00037
Yb9 0.00063 0.00002 0.00011
Yb10 -0.00098 -0.00028 0.00038
Yb11 -0.00120 -0.00088 0.00004
Yb12 -0.00083 0.00082 -0.00011
Yb13 -0.00050 -0.00052 0.00052
Yb14 -0.00926 -0.00370 0.00660
Yb15 0.00111 -0.00020 0.00051
Yb16 0.00089 0.00024 -0.00063
Sm1 -0.00004 0.00023 -0.00156
Sm2 -0.00156 0.00007 0.00113
Sm3 -0.01528 0.00721 -0.00142
Sm4 -0.00605 -0.00245 0.00463
Sm5 0.04225 -0.00175 0.00036
Sm6 0.00139 -0.00089 0.00115
Sm7 -0.00052 -0.00177 0.00007
Sm8 -0.00025 -0.00121 -0.00345

Sm5 moved by 0.00424 0.01439 -0.00001
Eu1 0.00075 0.00102 0.00014
Eu2 0.00146 -0.00007 -0.00089
Eu3 0.00146 0.01142 0.00367
Eu4 -0.00057 -0.00067 0.00071
Eu5 0.00005 -0.00021 -0.00066
Eu6 0.00061 -0.00270 0.00065
Eu7 -0.00076 0.00024 0.00080
Eu8 0.00048 0.00108 -0.00022
Eu9 0.00030 0.00027 -0.00125
Eu10 0.00004 -0.00029 -0.00168
Eu11 -0.00012 0.00068 -0.00005
Eu12 0.00079 0.00037 0.00155
Eu13 0.00069 0.00004 0.00015
Eu14 -0.00040 0.00024 0.00038
Eu15 -0.00053 -0.00048 -0.00011
Eu16 -0.00158 -0.00026 -0.00015
Eu17 0.00015 -0.00092 -0.00056
Eu18 0.00072 -0.00076 -0.00045
Eu19 -0.00124 0.00193 -0.00032
Eu20 0.00083 0.00054 0.00132
Eu21 0.00115 0.00113 -0.00130
Eu22 0.00011 0.00086 -0.00068
Eu23 0.00056 0.00044 -0.00022
Eu24 0.00037 0.00064 -0.00025
Eu25 0.00117 0.00016 -0.00062
Eu26 -0.00055 -0.00110 -0.00131
Eu27 0.00040 -0.00008 0.00068
Eu28 0.00035 0.00130 0.00034
Eu29 -0.00039 -0.00128 -0.00101
Eu30 -0.00252 -0.00028 -0.00002
Yb1 0.00041 -0.00033 0.00001
Yb2 -0.00315 -0.00111 -0.00055
Yb3 0.00074 0.00073 0.00090
Yb4 0.00038 0.00119 0.00024
Yb5 -0.00050 0.00034 -0.00156
Yb6 -0.00078 0.00048 0.00052
Yb7 0.00033 -0.00022 -0.00028
Yb8 -0.00005 0.00074 -0.00039
Yb9 0.00015 0.00052 0.00041
Yb10 -0.00065 -0.00001 0.00100
Yb11 0.00148 0.01336 0.00224
Yb12 -0.00103 0.00110 -0.00014
Yb13 -0.00061 -0.00065 0.00026
Yb14 0.00325 0.00359 -0.00412
Yb15 0.00105 -0.00030 0.00102
Yb16 0.00006 -0.00058 0.00016
Sm1 -0.00024 -0.00015 -0.00137
Sm2 -0.00024 -0.00146 0.00098
Sm3 -0.00472 -0.00030 0.00016
Sm4 0.00507 0.00246 -0.00396
Sm5 -0.00739 -0.03123 0.00123
Sm6 0.00186 -0.00084 0.00042
Sm7 -0.00002 -0.00024 -0.00086
Sm8 0.00084 -0.00045 0.00512

Sm5 moved by -0.00424 -0.01439 0.00001
Eu1 -0.00039 0.00213 0.00039
Eu2 -0.00101 -0.00147 -0.00143
Eu3 0.00100 -0.01016 -0.00285
Eu4 0.00169 -0.00021 0.00074
Eu5 -0.00051 0.00032 -0.00089
Eu6 0.00200 0.00115 0.00002
Eu7 -0.00073 -0.00021 0.00058
Eu8 0.00056 0.00053 0.00006
Eu9 0.00026 -0.00005 -0.00048
Eu10 0.00013 0.00007 0.00023
Eu11 -0.00016 0.00080 -0.00045
Eu12 0.00118 0.00028 0.00139
Eu13 0.00032 0.00040 -0.00027
Eu14 -0.00043 -0.00008 0.00076
Eu15 -0.00027 -0.00038 -0.00054
Eu16 -0.00257 -0.00153 0.00021
Eu17 0.00101 0.00078 -0.00043
Eu18 0.00022 0.00063 -0.00061
Eu19 -0.00176 0.00113 -0.00022
Eu20 0.00030 0.00040 -0.00111
Eu21 0.00069 0.00011 -0.00063
Eu22 0.00000 0.00063 -0.00090
Eu23 0.00113 -0.00067 -0.00105
Eu24 0.00061 0.00120 -0.00022
Eu25 0.00107 0.00048 -0.00072
Eu26 0.00037 0.00112 -0.00031
Eu27 0.00140 -0.00056 0.00087
Eu28 -0.00019 -0.00090 0.00098
Eu29 -0.00125 -0.00081 -0.00051
Eu30 -0.00237 0.00001 0.00043
Yb1 0.00000 -0.00043 -0.00005
Yb2 0.00258 -0.00293 -0.00004
Yb3 -0.00183 -0.00112 0.00188
Yb4 -0.00081 -0.00065 -0.00024
Yb5 -0.00075 -0.00010 -0.00082
Yb6 -0.00059 0.00117 0.00098
Yb7 0.00031 -0.00049 -0.00043
Yb8 0.00071 0.00047 -0.00035
Yb9 0.00079 -0.00045 -0.00029
Yb10 -0.00134 -0.00007 0.00052
Yb11 -0.00235 -0.01158 -0.00219
Yb12 -0.00077 0.00033 -0.00019
Yb13 -0.00050 -0.00038 0.00070
Yb14 -0.00730 -0.00362 0.00511
Yb15 0.00103 -0.00039 0.00065
Yb16 0.00106 0.00000 -0.00053
Sm1 -0.00030 0.00031 -0.00130
Sm2 -0.00136 0.00010 0.00058
Sm3 0.00291 -0.00121 0.00142
Sm4 -0.00566 -0.00174 0.00380
Sm5 0.01128 0.03207 -0.00053
Sm6 0.00108 -0.00142 0.00032
Sm7 -0.00127 -0.00213 0.00048
Sm8 0.00078 -0.00096 -0.00241

Sm5 moved by 0.00122 0.00361 0.01451
Eu1 0.00048 0.00160 0.00037
Eu2 0.00159 -0.00024 -0.00167
Eu3 0.00124 0.00553 0.00088
Eu4 0.00074 -0.00085 0.00065
Eu5 -0.00083 -0.00022 -0.00120
Eu6 0.00128 -0.00126 0.00030
Eu7 -0.00070 0.00015 0.00045
Eu8 0.00068 0.00090 0.00023
Eu9 0.00020 -0.00033 -0.00109
Eu10 0.00031 -0.00020 -0.00098
Eu11 -0.00047 0.00086 -0.00090
Eu12 0.00145 0.00043 0.00115
Eu13 0.00044 0.00030 0.00007
Eu14 -0.00094 0.00015 0.00068
Eu15 -0.00064 -0.00024 -0.00038
Eu16 -0.00218 -0.00082 0.00053
Eu17 0.00060 -0.00042 -0.00037
Eu18 0.00083 -0.00026 -0.00050
Eu19 -0.00194 0.00158 -0.00031
Eu20 0.00363 0.00160 0.00858
Eu21 0.00149 0.00126 -0.00021
Eu22 0.00061 0.00112 -0.00080
Eu23 0.00081 0.00005 -0.00005
Eu24 0.00062 0.00094 -0.00003
Eu25 0.00054 0.00010 -0.00028
Eu26 -0.00059 -0.00087 -0.00181
Eu27 0.00079 -0.00046 0.00116
Eu28 0.00020 0.00046 0.00039
Eu29 -0.00095 -0.00068 -0.00061
Eu30 -0.00268 -0.00009 0.00043
Yb1 0.00019 0.00004 -0.00018
Yb2 0.00069 -0.00264 -0.00039
Yb3 0.00047 -0.00108 0.00069
Yb4 -0.00008 0.00055 -0.00011
Yb5 -0.00065 0.00000 -0.00102
Yb6 -0.00057 0.00041 0.00099
Yb7 0.00035 -0.00044 -0.00016
Yb8 0.00043 0.00027 0.00001
Yb9 0.00029 0.00043 0.00037
Yb10 -0.00093 -0.00010 0.00028
Yb11 0.00037 0.00640 0.00173
Yb12 -0.00070 0.00084 -0.00021
Yb13 -0.00040 -0.00062 0.00050
Yb14 -0.00681 -0.00274 0.00462
Yb15 0.00170 -0.00018 0.00119
Yb16 0.00082 0.00004 -0.00002
Sm1 -0.00046 0.00045 -0.00141
Sm2 -0.00160 -0.00191 0.00115
Sm3 0.00038 -0.00192 0.00021
Sm4 -0.00410 -0.00178 0.00202
Sm5 -0.00079 -0.00666 -0.02885
Sm6 0.00111 -0.00039 0.00040
Sm7 -0.00034 -0.00132 -0.00003
Sm8 0.00401 0.00220 0.01362

Sm5 moved by -0.00122 -0.00361 -0.01451
Eu1 -0.00014 0.00149 0.00012
Eu2 -0.00109 -0.00131 -0.00062
Eu3 0.00125 -0.00394 0.00000
Eu4 0.00037 -0.00001 0.00076
Eu5 0.00041 0.00033 -0.00033
Eu6 0.00134 -0.00026 0.00036
Eu7 -0.00079 -0.00012 0.00094
Eu8 0.00038 0.00072 -0.00038
Eu9 0.00037 0.00054 -0.00060
Eu10 -0.00014 0.00000 -0.00044
Eu11 0.00017 0.00064 0.00040
Eu12 0.00052 0.00021 0.00177
Eu13 0.00060 0.00013 -0.00019
Eu14 0.00011 0.00002 0.00044
Eu15 -0.00014 -0.00062 -0.00028
Eu16 -0.00196 -0.00096 -0.00046
Eu17 0.00052 0.00030 -0.00059
Eu18 0.00010 0.00010 -0.00055
Eu19 -0.00106 0.00150 -0.00023
Eu20 -0.00240 -0.00066 -0.00803
Eu21 0.00028 -0.00003 -0.00177
Eu22 -0.00051 0.00035 -0.00076
Eu23 0.00089 -0.00024 -0.00123
Eu24 0.00039 0.00091 -0.00044
Eu25 0.00171 0.00054 -0.00106
Eu26 0.00038 0.00089 0.00018
Eu27 0.00103 -0.00018 0.00038
Eu28 -0.00004 -0.00007 0.00092
Eu29 -0.00079 -0.00133 -0.00082
Eu30 -0.00220 -0.00014 -0.00001
Yb1 0.00022 -0.00078 0.00012
Yb2 -0.00129 -0.00139 -0.00020
Yb3 -0.00150 0.00065 0.00202
Yb4 -0.00036 0.00001 0.00010
Yb5 -0.00059 0.00023 -0.00137
Yb6 -0.00082 0.00125 0.00053
Yb7 0.00029 -0.00028 -0.00055
Yb8 0.00023 0.00094 -0.00077
Yb9 0.00066 -0.00035 -0.00025
Yb10 -0.00109 0.00000 0.00127
Yb11 -0.00129 -0.00498 -0.00177
Yb12 -0.00110 0.00060 -0.00012
Yb13 -0.00070 -0.00040 0.00044
Yb14 0.00275 0.00271 -0.00357
Yb15 0.00037 -0.00049 0.00046
Yb16 0.00032 -0.00062 -0.00034
Sm1 -0.00010 -0.00027 -0.00129
Sm2 0.00000 0.00056 0.00044
Sm3 -0.00212 0.00043 0.00138
Sm4 0.00354 0.00254 -0.00220
Sm5 0.00462 0.00746 0.02953
Sm6 0.00181 -0.00189 0.00035
Sm7 -0.00098 -0.00106 -0.00036
Sm8 -0.00245 -0.00372 -0.01123

Sm6 moved by 0.01500 0.00002 0.00007
Eu1 0.00005 0.00147 0.00034
Eu2 0.00052 -0.00097 -0.00167
Eu3 0.00124 0.00074 0.00040
Eu4 0.00033 -0.00018 0.00099
Eu5 -0.00020 -0.00008 -0.00107
Eu6 0.00154 -0.00038 -0.00012
Eu7 -0.00119 -0.00043 0.00100
Eu8 0.00036 0.00159 -0.00014
Eu9 0.00097 -0.00022 -0.00128
Eu10 0.00022 -0.00030 -0.00075
Eu11 0.00021 0.00108 0.00021
Eu12 0.00115 0.00070 0.00150
Eu13 -0.00016 0.00076 0.00035
Eu14 -0.00079 -0.00025 0.00136
Eu15 -0.00055 -0.00036 0.00000
Eu16 -0.00226 -0.00106 -0.00041
Eu17 0.00071 0.00008 -0.00051
Eu18 0.00038 -0.00013 -0.00050
Eu19 0.00856 -0.00328 0.00135
Eu20 0.00147 0.00062 0.00286
Eu21 0.00086 0.00061 -0.00070
Eu22 0.00483 0.00418 -0.00627
Eu23 0.00095 -0.00022 -0.00081
Eu24 0.00042 0.00076 -0.00035
Eu25 0.00241 0.00033 -0.00036
Eu26 0.00047 0.00035 -0.00117
Eu27 0.00045 -0.00033 0.00096
Eu28 -0.00023 -0.00021 0.00085
Eu29 -0.00125 -0.00124 -0.00127
Eu30 -0.00261 -0.00026 -0.00008
Yb1 -0.00053 -0.00041 -0.00050
Yb2 -0.00037 -0.00219 -0.00051
Yb3 0.00163 0.00043 0.00590
Yb4 -0.00011 0.00038 -0.00001
Yb5 -0.00054 0.00025 -0.00137
Yb6 0.00021 0.00217 0.00115
Yb7 0.01004 -0.00467 0.00073
Yb8 0.00031 0.00123 -0.00035
Yb9 0.00060 -0.00025 0.00028
Yb10 -0.00055 0.00110 0.00126
Yb11 -0.00054 0.00072 0.00010
Yb12 0.00036 0.00064 0.00035
Yb13 -0.00177 -0.00165 -0.00023
Yb14 -0.00264 -0.00022 0.00018
Yb15 0.00135 -0.00022 0.00090
Yb16 0.00115 -0.00058 -0.00038
Sm1 0.00775 0.00539 -0.00742
Sm2 -0.00126 -0.00143 0.00067
Sm3 -0.00074 -0.00087 0.00096
Sm4 -0.00029 0.00065 0.00074
Sm5 0.00200 0.00075 -0.00012
Sm6 -0.03646 -0.00186 0.00127
Sm7 -0.00068 -0.00103 -0.00048
Sm8 0.00221 -0.00179 0.00227

Sm6 moved by -0.01500 -0.00002 -0.00007
Eu1 0.00029 0.00166 0.00016
Eu2 0.00001 -0.00060 -0.00061
Eu3 0.00125 0.00086 0.00047
Eu4 0.00079 -0.00068 0.00043
Eu5 -0.00022 0.00022 -0.00048
Eu6 0.00107 -0.00117 0.00079
Eu7 -0.00028 0.00044 0.00038
Eu8 0.00068 0.00003 -0.00001
Eu9 -0.00040 0.00045 -0.00045
Eu10 -0.00005 0.00009 -0.00068
Eu11 -0.00051 0.00044 -0.00070
Eu12 0.00083 -0.00005 0.00148
Eu13 0.00119 -0.00031 -0.00047
Eu14 -0.00006 0.00043 -0.00024
Eu15 -0.00024 -0.00053 -0.00065
Eu16 -0.00193 -0.00072 0.00046
Eu17 0.00042 -0.00022 -0.00047
Eu18 0.00054 -0.00002 -0.00056
Eu19 -0.01176 0.00646 -0.00195
Eu20 -0.00032 0.00030 -0.00257
Eu21 0.00092 0.00063 -0.00128
Eu22 -0.00462 -0.00266 0.00460
Eu23 0.00075 0.00002 -0.00047
Eu24 0.00056 0.00112 -0.00012
Eu25 -0.00010 0.00033 -0.00096
Eu26 -0.00064 -0.00034 -0.00042
Eu27 0.00133 -0.00031 0.00059
Eu28 0.00040 0.00062 0.00046
Eu29 -0.00043 -0.00082 -0.00022
Eu30 -0.00224 0.00001 0.00050
Yb1 0.00090 -0.00033 0.00042
Yb2 -0.00016 -0.00189 -0.00007
Yb3 -0.00275 -0.00081 -0.00317
Yb4 -0.00034 0.00018 -0.00001
Yb5 -0.00070 -0.00001 -0.00100
Yb6 -0.00157 -0.00048 0.00037
Yb7 -0.00912 0.00380 -0.00140
Yb8 0.00033 -0.00002 -0.00039
Yb9 0.00034 0.00031 -0.00016
Yb10 -0.00144 -0.00122 0.00024
Yb11 -0.00039 0.00069 -0.00012
Yb12 -0.00216 0.00083 -0.00070
Yb13 0.00057 0.00056 0.00116
Yb14 -0.00144 0.00017 0.00086
Yb15 0.00075 -0.00045 0.00076
Yb16 -0.00001 0.00001 0.00001
Sm1 -0.00839 -0.00530 0.00486
Sm2 -0.00030 0.00003 0.00094
Sm3 -0.00108 -0.00060 0.00061
Sm4 -0.00023 0.00014 -0.00097
Sm5 0.00182 0.00000 0.00078
Sm6 0.03935 -0.00042 -0.00049
Sm7 -0.00062 -0.00131 0.00010
Sm8 -0.00058 0.00036 0.00041

Sm6 moved by 0.00424 0.01439 -0.00001
Eu1 -0.00011 0.00122 0.00009
Eu2 0.00003 -0.00071 -0.00124
Eu3 0.00095 0.00060 0.00039
Eu4 0.00078 -0.00025 0.00076
Eu5 0.00012 0.00003 -0.00063
Eu6 0.00136 0.00004 -0.00005
Eu7 -0.00092 -0.00116 0.00068
Eu8 0.00074 0.00091 -0.00010
Eu9 -0.00007 0.00042 -0.00083
Eu10 0.00007 0.00013 -0.00059
Eu11 0.00024 0.00144 -0.00051
Eu12 0.00129 0.00117 0.00093
Eu13 0.00092 -0.00045 0.00000
Eu14 -0.00069 -0.00022 0.00049
Eu15 -0.00063 -0.00041 -0.00036
Eu16 -0.00185 -0.00122 0.00001
Eu17 0.00068 -0.00001 -0.00047
Eu18 0.00044 -0.00017 -0.00021
Eu19 -0.00423 0.00219 -0.00096
Eu20 0.00112 0.00029 0.00193
Eu21 0.00085 0.00062 -0.00082
Eu22 0.00484 0.00250 -0.00598
Eu23 0.00058 -0.00074 -0.00073
Eu24 0.00038 0.00121 0.00010
Eu25 0.00204 0.00174 0.00009
Eu26 0.00015 0.00083 -0.00038
Eu27 0.00105 -0.00115 0.00083
Eu28 -0.00028 0.00038 0.00078
Eu29 -0.00109 -0.00107 -0.00085
Eu30 -0.00211 -0.00050 0.00010
Yb1 0.00000 -0.00044 -0.00011
Yb2 -0.00037 -0.00192 -0.00031
Yb3 0.00055 0.00066 0.00423
Yb4 -0.00012 0.00036 -0.00008
Yb5 -0.00008 0.00107 -0.00099
Yb6 0.00111 0.01213 0.00229
Yb7 -0.00162 0.00128 -0.00009
Yb8 0.00077 0.00088 -0.00029
Yb9 0.00013 0.00010 0.00011
Yb10 0.00001 0.00882 0.00228
Yb11 -0.00049 0.00031 0.00001
Yb12 -0.00051 0.00246 -0.00056
Yb13 -0.00208 -0.00072 0.00005
Yb14 -0.00218 -0.00051 0.00014
Yb15 0.00110 -0.00035 0.00072
Yb16 0.00050 -0.00035 -0.00017
Sm1 0.00697 0.00426 -0.00673
Sm2 -0.00178 0.00023 0.00130
Sm3 -0.00113 -0.00025 0.00068
Sm4 -0.00002 0.00038 0.00046
Sm5 0.00170 0.00083 0.00087
Sm6 -0.00987 -0.03500 0.00218
Sm7 -0.00067 -0.00124 -0.00003
Sm8 0.00142 -0.00070 0.00162

Sm6 moved by -0.00424 -0.01439 0.00001
Eu1 0.00046 0.00188 0.00041
Eu2 0.00049 -0.00084 -0.00105
Eu3 0.00153 0.00101 0.00049
Eu4 0.00033 -0.00061 0.00070
Eu5 -0.00056 0.00007 -0.00094
Eu6 0.00124 -0.00153 0.00071
Eu7 -0.00059 0.00119 0.00072
Eu8 0.00031 0.00072 -0.00006
Eu9 0.00063 -0.00018 -0.00088
Eu10 0.00010 -0.00034 -0.00082
Eu11 -0.00056 0.00004 0.00003
Eu12 0.00067 -0.00051 0.00197
Eu13 0.00008 0.00090 -0.00012
Eu14 -0.00014 0.00039 0.00064
Eu15 -0.00014 -0.00045 -0.00032
Eu16 -0.00226 -0.00054 0.00007
Eu17 0.00045 -0.00014 -0.00052
Eu18 0.00050 0.00004 -0.00084
Eu19 0.00128 0.00083 0.00042
Eu20 0.00005 0.00061 -0.00161
Eu21 0.00090 0.00060 -0.00113
Eu22 -0.00467 -0.00099 0.00437
Eu23 0.00113 0.00055 -0.00053
Eu24 0.00061 0.00065 -0.00056
Eu25 0.00022 -0.00106 -0.00145
Eu26 -0.00030 -0.00079 -0.00125
Eu27 0.00077 0.00049 0.00073
Eu28 0.00043 0.00001 0.00055
Eu29 -0.00059 -0.00099 -0.00064
Eu30 -0.00276 0.00026 0.00031
Yb1 0.00041 -0.00030 0.00008
Yb2 -0.00017 -0.00215 -0.00028
Yb3 -0.00166 -0.00102 -0.00151
Yb4 -0.00032 0.00020 0.00006
Yb5 -0.00117 -0.00081 -0.00140
Yb6 -0.00255 -0.01083 -0.00089
Yb7 0.00223 -0.00196 -0.00062
Yb8 -0.00011 0.00032 -0.00046
Yb9 0.00082 -0.00003 0.00001
Yb10 -0.00198 -0.00854 -0.00068
Yb11 -0.00043 0.00109 -0.00005
Yb12 -0.00127 -0.00111 0.00030
Yb13 0.00093 -0.00034 0.00089
Yb14 -0.00190 0.00047 0.00087
Yb15 0.00097 -0.00033 0.00093
Yb16 0.00063 -0.00023 -0.00020
Sm1 -0.00761 -0.00414 0.00412
Sm2 0.00019 -0.00160 0.00031
Sm3 -0.00070 -0.00123 0.00089
Sm4 -0.00052 0.00043 -0.00067
Sm5 0.00213 -0.00010 -0.00022
Sm6 0.01282 0.03284 -0.00149
Sm7 -0.00060 -0.00114 -0.00035
Sm8 0.00022 -0.00079 0.00101

Sm6 moved by 0.00122 0.00361 0.01451
Eu1 0.00030 0.00115 0.00030
Eu2 -0.00016 -0.00090 -0.00100
Eu3 0.00175 0.00094 -0.00095
Eu4 0.00085 -0.00044 0.00074
Eu5 -0.00032 -0.00006 -0.00090
Eu6 0.00149 -0.00115 0.00052
Eu7 -0.00068 -0.00045 0.00040
Eu8 0.00044 0.00076 0.00021
Eu9 -0.00005 0.00030 -0.00102
Eu10 0.00023 -0.00034 -0.00084
Eu11 -0.00008 0.00145 0.00015
Eu12 0.00138 0.00088 0.00158
Eu13 0.00068 -0.00015 -0.00008
Eu14 -0.00025 0.00018 0.00044
Eu15 -0.00050 -0.00038 -0.00029
Eu16 -0.00246 -0.00078 0.00003
Eu17 0.00045 -0.00007 -0.00053
Eu18 0.00035 0.00015 -0.00045
Eu19 -0.00036 0.00071 -0.00041
Eu20 0.00378 0.00139 0.00827
Eu21 0.00122 0.00013 -0.00114
Eu22 -0.00374 -0.00159 0.00126
Eu23 0.00082 -0.00028 -0.00137
Eu24 0.00031 0.00121 -0.00008
Eu25 0.00090 0.00027 0.00048
Eu26 0.00013 -0.00012 -0.00026
Eu27 0.00088 -0.00057 0.00096
Eu28 0.00025 0.00028 0.00081
Eu29 -0.00122 -0.00083 -0.00099
Eu30 -0.00277 -0.00013 0.00009
Yb1 -0.00025 -0.00018 -0.00032
Yb2 -0.00066 -0.00197 -0.00077
Yb3 0.00444 0.00246 0.01705
Yb4 -0.00032 0.00041 -0.00008
Yb5 -0.00045 0.00035 -0.00124
Yb6 0.00028 0.00649 0.00214
Yb7 0.00078 -0.00017 0.00044
Yb8 0.00035 0.00069 -0.00033
Yb9 0.00043 0.00014 0.00006
Yb10 -0.00046 0.00331 0.00220
Yb11 -0.00035 0.00040 0.00012
Yb12 -0.00037 0.00041 0.00148
Yb13 -0.00213 -0.00096 0.00010
Yb14 -0.00243 -0.00030 0.00007
Yb15 0.00122 -0.00036 0.00078
Yb16 0.00042 -0.00028 -0.00006
Sm1 -0.00450 -0.00269 0.00197
Sm2 -0.00111 0.00034 0.00082
Sm3 -0.00108 -0.00034 0.00129
Sm4 0.00058 0.00048 0.00038
Sm5 0.00112 0.00075 0.00049
Sm6 -0.00081 -0.00816 -0.03582
Sm7 -0.00059 -0.00171 0.00020
Sm8 0.00227 -0.00077 0.00317

Sm6 moved by -0.00122 -0.00361 -0.01451
Eu1 0.00004 0.00195 0.00020
Eu2 0.00068 -0.00067 -0.00130
Eu3 0.00076 0.00065 0.00181
Eu4 0.00027 -0.00042 0.00069
Eu5 -0.00011 0.00017 -0.00065
Eu6 0.00112 -0.00036 0.00015
Eu7 -0.00081 0.00047 0.00098
Eu8 0.00060 0.00086 -0.00036
Eu9 0.00061 -0.00008 -0.00070
Eu10 -0.00006 0.00013 -0.00058
Eu11 -0.00021 0.00003 -0.00071
Eu12 0.00060 -0.00023 0.00136
Eu13 0.00035 0.00058 -0.00003
Eu14 -0.00058 0.00000 0.00068
Eu15 -0.00028 -0.00047 -0.00038
Eu16 -0.00168 -0.00098 0.00005
Eu17 0.00068 -0.00008 -0.00045
Eu18 0.00059 -0.00030 -0.00060
Eu19 -0.00260 0.00232 -0.00013
Eu20 -0.00269 -0.00050 -0.00820
Eu21 0.00057 0.00112 -0.00084
Eu22 0.00389 0.00308 -0.00284
Eu23 0.00089 0.00009 0.00012
Eu24 0.00068 0.00063 -0.00040
Eu25 0.00133 0.00036 -0.00185
Eu26 -0.00030 0.00015 -0.00137
Eu27 0.00092 -0.00007 0.00058
Eu28 -0.00009 0.00012 0.00051
Eu29 -0.00043 -0.00125 -0.00050
Eu30 -0.00208 -0.00011 0.00032
Yb1 0.00064 -0.00055 0.00026
Yb2 0.00012 -0.00211 0.00015
Yb3 -0.00538 -0.00276 -0.01387
Yb4 -0.00013 0.00015 0.00006
Yb5 -0.00079 -0.00010 -0.00114
Yb6 -0.00166 -0.00487 -0.00062
Yb7 -0.00019 -0.00052 -0.00114
Yb8 0.00031 0.00052 -0.00041
Yb9 0.00051 -0.00006 0.00006
Yb10 -0.00153 -0.00336 -0.00067
Yb11 -0.00058 0.00100 -0.00015
Yb12 -0.00142 0.00100 -0.00179
Yb13 0.00100 -0.00009 0.00085
Yb14 -0.00164 0.00023 0.00094
Yb15 0.00086 -0.00031 0.00088
Yb16 0.00072 -0.00030 -0.00031
Sm1 0.00397 0.00284 -0.00473
Sm2 -0.00050 -0.00172 0.00076
Sm3 -0.00075 -0.00113 0.00028
Sm4 -0.00111 0.00034 -0.00060
Sm5 0.00268 -0.00001 0.00019
Sm6 0.00365 0.00582 0.03647
Sm7 -0.00072 -0.00067 -0.00057
Sm8 -0.00070 -0.00059 -0.00039

Sm7 moved by 0.01500 0.00002 0.00007
Eu1 0.00021 0.00190 0.00073
Eu2 0.00019 -0.00064 -0.00117
Eu3 0.00127 0.00054 0.00016
Eu4 0.00053 -0.00085 0.00083
Eu5 -0.00020 0.00023 -0.00058
Eu6 0.00207 -0.00043 0.00423
Eu7 0.00111 -0.00045 -0.00040
Eu8 0.00057 0.00041 -0.00075
Eu9 0.00054 0.00052 -0.00069
Eu10 -0.00106 0.00017 -0.00031
Eu11 -0.00036 0.00070 -0.00025
Eu12 0.00901 -0.00419 0.00286
Eu13 0.00041 0.00058 0.00033
Eu14 -0.00031 0.00007 0.00064
Eu15 -0.00020 -0.00040 -0.00003
Eu16 -0.00215 -0.00076 -0.00022
Eu17 0.00046 -0.00001 -0.00052
Eu18 0.00061 -0.00026 -0.00084
Eu19 -0.00149 0.00158 -0.00019
Eu20 0.00063 0.00073 0.00010
Eu21 0.00079 0.00049 -0.00077
Eu22 0.00013 0.00052 -0.00096
Eu23 0.00063 -0.00021 -0.00047
Eu24 0.00057 0.00084 -0.00038
Eu25 0.00067 0.00059 -0.00052
Eu26 -0.00037 -0.00021 -0.00106
Eu27 0.00309 0.00043 0.00134
Eu28 0.00144 -0.00104 0.00001
Eu29 -0.00054 -0.00102 -0.00088
Eu30 -0.00227 -0.00013 -0.00003
Yb1 0.00064 -0.00077 -0.00036
Yb2 -0.00025 -0.00206 -0.00038
Yb3 -0.00057 -0.00005 0.00120
Yb4 -0.00027 0.00017 -0.00027
Yb5 0.00113 0.00041 0.00208
Yb6 0.00542 0.00397 -0.00385
Yb7 0.00049 0.00009 -0.00055
Yb8 0.01065 -0.00487 0.00137
Yb9 0.00042 0.00008 0.00068
Yb10 -0.00042 0.00063 0.00097
Yb11 -0.00037 0.00058 0.00015
Yb12 -0.00310 -0.00092 -0.00098
Yb13 0.00067 -0.00009 0.00005
Yb14 -0.00128 0.00069 0.00001
Yb15 0.00058 0.00004 0.00081
Yb16 0.00015 -0.00016 -0.00062
Sm1 -0.00023 0.00147 -0.00027
Sm2 0.00375 0.00195 -0.00271
Sm3 -0.00161 -0.00138 0.00133
Sm4 -0.00071 -0.00002 0.00010
Sm5 0.00178 0.00105 0.00048
Sm6 0.00141 -0.00118 0.00044
Sm7 -0.03515 0.00139 -0.00084
Sm8 0.00090 -0.00082 0.00101

Sm7 moved by -0.01500 -0.00002 -0.00007
Eu1 0.00012 0.00120 -0.00023
Eu2 0.00031 -0.00092 -0.00111
Eu3 0.00123 0.00106 0.00072
Eu4 0.00061 -0.00001 0.00062
Eu5 -0.00023 -0.00011 -0.00099
Eu6 0.00055 -0.00111 -0.00354
Eu7 -0.00257 0.00046 0.00177
Eu8 0.00050 0.00119 0.00059
Eu9 0.00002 -0.00030 -0.00103
Eu10 0.00129 -0.00037 -0.00109
Eu11 0.00004 0.00078 -0.00024
Eu12 -0.00685 0.00474 0.00014
Eu13 0.00061 -0.00013 -0.00045
Eu14 -0.00051 0.00009 0.00050
Eu15 -0.00059 -0.00047 -0.00062
Eu16 -0.00198 -0.00100 0.00031
Eu17 0.00066 -0.00013 -0.00046
Eu18 0.00032 0.00011 -0.00021
Eu19 -0.00152 0.00148 -0.00037
Eu20 0.00051 0.00018 0.00019
Eu21 0.00097 0.00077 -0.00119
Eu22 -0.00002 0.00098 -0.00060
Eu23 0.00110 -0.00001 -0.00081
Eu24 0.00042 0.00103 -0.00006
Eu25 0.00155 0.00007 -0.00083
Eu26 0.00022 0.00021 -0.00057
Eu27 -0.00130 -0.00107 0.00018
Eu28 -0.00125 0.00145 0.00131
Eu29 -0.00113 -0.00103 -0.00059
Eu30 -0.00257 -0.00012 0.00045
Yb1 -0.00024 0.00003 0.00031
Yb2 -0.00029 -0.00201 -0.00021
Yb3 -0.00054 -0.00031 0.00155
Yb4 -0.00017 0.00040 0.00027
Yb5 -0.00238 -0.00012 -0.00447
Yb6 -0.00668 -0.00222 0.00524
Yb7 0.00014 -0.00079 -0.00016
Yb8 -0.01023 0.00627 -0.00221
Yb9 0.00053 -0.00002 -0.00057
Yb10 -0.00159 -0.00065 0.00059
Yb11 -0.00054 0.00083 -0.00018
Yb12 0.00135 0.00238 0.00064
Yb13 -0.00178 -0.00096 0.00093
Yb14 -0.00278 -0.00076 0.00102
Yb15 0.00152 -0.00074 0.00085
Yb16 0.00100 -0.00042 0.00025
Sm1 -0.00039 -0.00135 -0.00246
Sm2 -0.00537 -0.00342 0.00429
Sm3 -0.00019 -0.00011 0.00024
Sm4 0.00017 0.00082 -0.00032
Sm5 0.00207 -0.00034 0.00015
Sm6 0.00149 -0.00114 0.00031
Sm7 0.03363 -0.00383 0.00056
Sm8 0.00073 -0.00061 0.00168

Sm7 moved by 0.00424 0.01439 -0.00001
Eu1 0.00028 0.00164 0.00061
Eu2 -0.00001 -0.00033 -0.00092
Eu3 0.00110 0.00039 0.00068
Eu4 0.00019 -0.00031 0.00073
Eu5 -0.00014 0.00026 -0.00079
Eu6 0.00250 -0.00105 0.00283
Eu7 -0.00030 0.00103 0.00091
Eu8 0.00010 0.00071 -0.00049
Eu9 0.00092 0.00055 -0.00074
Eu10 0.00003 -0.00052 -0.00073
Eu11 -0.00023 0.00079 -0.00016
Eu12 -0.00091 0.00059 0.00153
Eu13 0.00049 0.00039 0.00001
Eu14 -0.00064 0.00025 0.00028
Eu15 -0.00039 -0.00047 -0.00015
Eu16 -0.00212 -0.00067 -0.00024
Eu17 0.00053 0.00006 -0.00046
Eu18 0.00055 -0.00019 -0.00073
Eu19 -0.00087 0.00266 -0.00027
Eu20 0.00060 0.00078 -0.00012
Eu21 0.00085 0.00036 -0.00135
Eu22 -0.00001 0.00100 -0.00079
Eu23 0.00050 -0.00007 -0.00021
Eu24 0.00058 0.00049 -0.00052
Eu25 0.00145 -0.00064 -0.00058
Eu26 -0.00075 -0.00095 -0.00143
Eu27 0.00218 0.00183 0.00123
Eu28 -0.00105 0.00122 0.00224
Eu29 -0.00067 -0.00106 -0.00067
Eu30 -0.00227 -0.00009 0.00036
Yb1 0.00006 -0.00032 0.00000
Yb2 -0.00026 -0.00213 -0.00020
Yb3 -0.00010 0.00107 0.00099
Yb4 -0.00016 0.00031 0.00000
Yb5 0.00028 0.00129 0.00113
Yb6 0.00443 0.00379 -0.00358
Yb7 0.00076 -0.00020 -0.00039
Yb8 -0.00220 0.00246 -0.00083
Yb9 0.00056 0.00006 0.00042
Yb10 0.00018 0.00929 0.00212
Yb11 -0.00032 0.00071 0.00018
Yb12 -0.00260 0.00008 -0.00087
Yb13 0.00023 -0.00078 0.00100
Yb14 -0.00131 -0.00119 0.00247
Yb15 0.00072 -0.00075 0.00076
Yb16 0.00052 -0.00045 -0.00027
Sm1 0.00027 0.01106 0.00126
Sm2 0.00247 0.00164 -0.00326
Sm3 -0.00187 -0.00102 0.00129
Sm4 -0.00046 -0.00005 -0.00071
Sm5 0.00245 0.00134 0.00001
Sm6 0.00160 -0.00125 -0.00009
Sm7 -0.00784 -0.03208 -0.00278
Sm8 0.00009 -0.00157 0.00141

Sm7 moved by -0.00424 -0.01439 0.00001
Eu1 0.00005 0.00146 -0.00010
Eu2 0.00050 -0.00122 -0.00136
Eu3 0.00140 0.00121 0.00019
Eu4 0.00093 -0.00056 0.00072
Eu5 -0.00029 -0.00016 -0.00080
Eu6 0.00009 -0.00045 -0.00217
Eu7 -0.00122 -0.00101 0.00050
Eu8 0.00096 0.00089 0.00035
Eu9 -0.00036 -0.00033 -0.00098
Eu10 0.00016 0.00031 -0.00067
Eu11 -0.00008 0.00072 -0.00034
Eu12 0.00284 0.00005 0.00138
Eu13 0.00052 0.00006 -0.00013
Eu14 -0.00018 -0.00007 0.00086
Eu15 -0.00040 -0.00039 -0.00051
Eu16 -0.00200 -0.00108 0.00033
Eu17 0.00061 -0.00021 -0.00052
Eu18 0.00038 0.00006 -0.00034
Eu19 -0.00213 0.00041 -0.00028
Eu20 0.00055 0.00013 0.00042
Eu21 0.00091 0.00088 -0.00060
Eu22 0.00012 0.00050 -0.00079
Eu23 0.00121 -0.00013 -0.00108
Eu24 0.00042 0.00136 0.00004
Eu25 0.00078 0.00133 -0.00078
Eu26 0.00060 0.00099 -0.00018
Eu27 -0.00035 -0.00249 0.00033
Eu28 0.00121 -0.00086 -0.00093
Eu29 -0.00101 -0.00102 -0.00081
Eu30 -0.00260 -0.00015 0.00006
Yb1 0.00035 -0.00044 -0.00004
Yb2 -0.00028 -0.00195 -0.00039
Yb3 -0.00099 -0.00143 0.00178
Yb4 -0.00029 0.00025 0.00000
Yb5 -0.00151 -0.00102 -0.00351
Yb6 -0.00572 -0.00209 0.00502
Yb7 -0.00013 -0.00050 -0.00033
Yb8 0.00286 -0.00129 0.00007
Yb9 0.00039 0.00000 -0.00030
Yb10 -0.00222 -0.00971 -0.00063
Yb11 -0.00060 0.00070 -0.00021
Yb12 0.00085 0.00140 0.00055
Yb13 -0.00134 -0.00020 -0.00008
Yb14 -0.00277 0.00112 -0.00142
Yb15 0.00137 0.00006 0.00090
Yb16 0.00059 -0.00011 -0.00011
Sm1 -0.00075 -0.01052 -0.00390
Sm2 -0.00413 -0.00307 0.00485
Sm3 0.00004 -0.00046 0.00029
Sm4 -0.00008 0.00086 0.00048
Sm5 0.00140 -0.00062 0.00066
Sm6 0.00131 -0.00104 0.00086
Sm7 0.00649 0.02967 0.00246
Sm8 0.00154 0.00011 0.00128

Sm7 moved by 0.00122 0.00361 0.01451
Eu1 0.00070 0.00189 0.00048
Eu2 -0.00004 -0.00068 -0.00125
Eu3 0.00095 0.00079 0.00016
Eu4 0.00082 -0.00050 0.00074
Eu5 -0.00021 -0.00009 -0.00093
Eu6 0.00494 0.00037 0.01209
Eu7 -0.00081 0.00024 0.00223
Eu8 0.00054 0.00098 -0.00025
Eu9 0.00001 0.00030 -0.00074
Eu10 0.00044 0.00002 -0.00103
Eu11 -0.00023 0.00074 -0.00032
Eu12 0.00212 -0.00067 0.00039
Eu13 0.00077 0.00018 -0.00017
Eu14 -0.00028 -0.00011 0.00026
Eu15 -0.00008 -0.00053 -0.00054
Eu16 -0.00191 -0.00072 0.00031
Eu17 0.00040 0.00003 -0.00052
Eu18 0.00004 -0.00004 -0.00015
Eu19 -0.00139 0.00167 -0.00044
Eu20 0.00038 0.00008 0.00030
Eu21 0.00112 0.00019 -0.00079
Eu22 0.00020 0.00088 -0.00068
Eu23 0.00122 -0.00006 -0.00176
Eu24 0.00012 0.00074 -0.00009
Eu25 0.00118 0.00013 -0.00071
Eu26 -0.00063 -0.00040 -0.00174
Eu27 0.00161 0.00043 0.00176
Eu28 -0.00148 0.00263 0.00375
Eu29 -0.00093 -0.00085 -0.00068
Eu30 -0.00236 0.00009 0.00022
Yb1 0.00004 -0.00033 0.00005
Yb2 -0.00048 -0.00185 -0.00034
Yb3 -0.00038 0.00012 0.00142
Yb4 -0.00070 0.00041 0.00009
Yb5 0.00255 0.00137 0.01026
Yb6 -0.00358 -0.00094 0.00414
Yb7 0.00024 -0.00050 -0.00034
Yb8 0.00115 0.00023 0.00031
Yb9 0.00106 0.00009 0.00044
Yb10 -0.00044 0.00381 0.00191
Yb11 0.00013 0.00106 -0.00026
Yb12 -0.00215 -0.00004 0.00014
Yb13 -0.00084 0.00120 0.00052
Yb14 -0.00215 0.00153 0.00034
Yb15 0.00106 -0.00054 0.00080
Yb16 0.00005 -0.00015 -0.00048
Sm1 0.00043 0.00457 -0.00131
Sm2 -0.00335 -0.00340 0.00286
Sm3 -0.00024 -0.00052 0.00058
Sm4 0.00026 -0.00014 0.00061
Sm5 0.00178 0.00000 0.00059
Sm6 0.00122 -0.00095 0.00062
Sm7 -0.00336 -0.01144 -0.03436
Sm8 0.00048 -0.00138 0.00160

Sm7 moved by -0.00122 -0.00361 -0.01451
Eu1 -0.00035 0.00122 0.00002
Eu2 0.00055 -0.00088 -0.00105
Eu3 0.00156 0.00082 0.00070
Eu4 0.00031 -0.00037 0.00071
Eu5 -0.00024 0.00018 -0.00064
Eu6 -0.00220 -0.00188 -0.01120
Eu7 -0.00063 -0.00027 -0.00089
Eu8 0.00052 0.00062 0.00009
Eu9 0.00056 -0.00008 -0.00098
Eu10 -0.00026 -0.00024 -0.00039
Eu11 -0.00007 0.00077 -0.00020
Eu12 -0.00019 0.00137 0.00255
Eu13 0.00027 0.00027 0.00006
Eu14 -0.00053 0.00028 0.00089
Eu15 -0.00071 -0.00032 -0.00012
Eu16 -0.00223 -0.00105 -0.00024
Eu17 0.00073 -0.00017 -0.00045
Eu18 0.00089 -0.00010 -0.00090
Eu19 -0.00162 0.00140 -0.00012
Eu20 0.00077 0.00082 0.00000
Eu21 0.00065 0.00103 -0.00117
Eu22 -0.00010 0.00063 -0.00088
Eu23 0.00048 -0.00014 0.00049
Eu24 0.00088 0.00113 -0.00037
Eu25 0.00105 0.00053 -0.00067
Eu26 0.00046 0.00042 0.00013
Eu27 0.00026 -0.00105 -0.00016
Eu28 0.00158 -0.00217 -0.00237
Eu29 -0.00076 -0.00123 -0.00082
Eu30 -0.00253 -0.00033 0.00020
Yb1 0.00037 -0.00044 -0.00009
Yb2 -0.00005 -0.00222 -0.00025
Yb3 -0.00072 -0.00047 0.00135
Yb4 0.00025 0.00016 -0.00010
Yb5 -0.00390 -0.00116 -0.01304
Yb6 0.00218 0.00262 -0.00261
Yb7 0.00039 -0.00021 -0.00038
Yb8 -0.00047 0.00097 -0.00106
Yb9 -0.00011 -0.00002 -0.00033
Yb10 -0.00157 -0.00390 -0.00037
Yb11 -0.00105 0.00036 0.00020
Yb12 0.00036 0.00149 -0.00046
Yb13 -0.00026 -0.00223 0.00043
Yb14 -0.00194 -0.00159 0.00071
Yb15 0.00102 -0.00013 0.00085
Yb16 0.00109 -0.00043 0.00012
Sm1 -0.00100 -0.00437 -0.00137
Sm2 0.00171 0.00200 -0.00125
Sm3 -0.00158 -0.00097 0.00103
Sm4 -0.00081 0.00098 -0.00082
Sm5 0.00204 0.00070 0.00008
Sm6 0.00171 -0.00137 0.00015
Sm7 0.00202 0.00901 0.03398
Sm8 0.00119 -0.00003 0.00111

Sm8 moved by 0.01500 0.00002 0.00007
Eu1 0.00042 0.00118 0.00038
Eu2 0.00683 0.00256 -0.00675
Eu3 0.00207 0.00100 0.00032
Eu4 0.00055 -0.00018 0.00081
Eu5 -0.00026 -0.00016 -0.00080
Eu6 0.00160 -0.00052 0.00029
Eu7 -0.00099 -0.00022 0.00105
Eu8 0.00037 0.00097 -0.00049
Eu9 0.00883 -0.00455 0.00019
Eu10 -0.00050 -0.00002 -0.00074
Eu11 0.00005 0.00104 -0.00038
Eu12 0.00143 0.00100 0.00185
Eu13 0.00073 0.00003 0.00005
Eu14 -0.00023 0.00014 0.00119
Eu15 -0.00040 -0.00029 -0.00045
Eu16 -0.00221 -0.00117 -0.00032
Eu17 0.00067 0.00033 -0.00072
Eu18 0.00035 -0.00045 -0.00054
Eu19 -0.00075 0.00221 0.00385
Eu20 0.00075 0.00046 -0.00026
Eu21 0.00115 0.00070 -0.00060
Eu22 0.00013 0.00073 -0.00134
Eu23 0.00077 -0.00017 -0.00059
Eu24 0.00039 0.00125 -0.00020
Eu25 -0.00057 0.00022 0.00017
Eu26 -0.00033 -0.00033 -0.00048
Eu27 0.00207 -0.00065 0.00083
Eu28 0.00038 -0.00004 0.00060
Eu29 -0.00127 -0.00105 -0.00101
Eu30 -0.00260 -0.00001 -0.00019
Yb1 -0.00008 0.00016 -0.00032
Yb2 -0.00096 -0.00201 -0.00101
Yb3 0.01371 -0.00746 0.00317
Yb4 -0.00009 0.00040 -0.00006
Yb5 -0.00069 0.00021 -0.00133
Yb6 -0.00088 0.00083 0.00078
Yb7 0.00119 -0.00111 -0.00075
Yb8 0.00033 0.00099 -0.00033
Yb9 0.00047 0.00011 0.00027
Yb10 0.00542 0.00419 -0.00456
Yb11 -0.00060 0.00098 0.00028
Yb12 -0.00145 0.00135 -0.00022
Yb13 -0.00056 -0.00048 0.00022
Yb14 -0.00194 -0.00045 0.00003
Yb15 -0.00101 -0.00142 0.00004
Yb16 0.00051 -0.00040 -0.00027
Sm1 -0.00008 0.00145 -0.00066
Sm2 -0.00076 0.00066 0.00066
Sm3 -0.00077 -0.00060 0.00263
Sm4 -0.00026 0.00089 -0.00002
Sm5 0.00302 0.00008 0.00371
Sm6 0.00284 -0.00091 0.00175
Sm7 -0.00056 -0.00199 -0.00037
Sm8 -0.03625 0.00043 0.00071

Sm8 moved by -0.01500 -0.00002 -0.00007
Eu1 -0.00006 0.00195 0.00014
Eu2 -0.00637 -0.00420 0.00456
Eu3 0.00043 0.00065 0.00052
Eu4 0.00058 -0.00070 0.00064
Eu5 -0.00019 0.00027 -0.00079
Eu6 0.00103 -0.00102 0.00039
Eu7 -0.00051 0.00023 0.00035
Eu8 0.00069 0.00066 0.00035
Eu9 -0.00843 0.00491 -0.00195
Eu10 0.00069 -0.00019 -0.00070
Eu11 -0.00035 0.00046 -0.00013
Eu12 0.00055 -0.00036 0.00114
Eu13 0.00031 0.00042 -0.00017
Eu14 -0.00060 0.00002 -0.00005
Eu15 -0.00040 -0.00057 -0.00022
Eu16 -0.00198 -0.00061 0.00038
Eu17 0.00047 -0.00051 -0.00027
Eu18 0.00057 0.00033 -0.00051
Eu19 -0.00223 0.00088 -0.00437
Eu20 0.00040 0.00045 0.00055
Eu21 0.00063 0.00054 -0.00138
Eu22 -0.00003 0.00076 -0.00023
Eu23 0.00095 -0.00003 -0.00070
Eu24 0.00058 0.00062 -0.00027
Eu25 0.00276 0.00041 -0.00150
Eu26 0.00015 0.00036 -0.00114
Eu27 -0.00025 -0.00001 0.00072
Eu28 -0.00023 0.00046 0.00073
Eu29 -0.00042 -0.00103 -0.00047
Eu30 -0.00232 -0.00024 0.00060
Yb1 0.00046 -0.00091 0.00027
Yb2 0.00041 -0.00207 0.00040
Yb3 -0.01449 0.00687 -0.00037
Yb4 -0.00035 0.00016 0.00005
Yb5 -0.00056 0.00004 -0.00107
Yb6 -0.00050 0.00083 0.00072
Yb7 -0.00055 0.00039 0.00003
Yb8 0.00033 0.00021 -0.00042
Yb9 0.00049 -0.00005 -0.00015
Yb10 -0.00736 -0.00421 0.00598
Yb11 -0.00033 0.00043 -0.00032
Yb12 -0.00036 0.00012 -0.00011
Yb13 -0.00054 -0.00055 0.00074
Yb14 -0.00202 0.00048 0.00104
Yb15 0.00302 0.00073 0.00162
Yb16 0.00062 -0.00018 -0.00009
Sm1 -0.00037 -0.00120 -0.00197
Sm2 -0.00081 -0.00214 0.00090
Sm3 -0.00108 -0.00086 -0.00104
Sm4 -0.00027 -0.00007 -0.00021
Sm5 0.00077 0.00063 -0.00306
Sm6 0.00009 -0.00135 -0.00099
Sm7 -0.00076 -0.00041 0.00000
Sm8 0.03772 -0.00187 0.00193

Sm8 moved by 0.00424 0.01439 -0.00001
Eu1 -0.00006 0.00167 -0.00008
Eu2 0.00514 0.00101 -0.00527
Eu3 0.00107 0.00388 -0.00261
Eu4 0.00087 -0.00055 0.00071
Eu5 -0.00015 0.00020 -0.00059
Eu6 0.00192 0.00009 -0.00028
Eu7 -0.00102 -0.00022 0.00107
Eu8 0.00062 0.00111 0.00005
Eu9 -0.00264 0.00066 -0.00110
Eu10 0.00006 -0.00091 -0.00101
Eu11 -0.00012 0.00085 -0.00012
Eu12 0.00145 0.00072 0.00175
Eu13 0.00047 0.00013 0.00004
Eu14 0.00007 -0.00004 0.00085
Eu15 -0.00034 -0.00009 -0.00040
Eu16 -0.00232 -0.00079 -0.00013
Eu17 0.00033 0.00003 -0.00040
Eu18 0.00040 0.00022 -0.00051
Eu19 -0.00087 0.00123 0.00188
Eu20 0.00055 0.00096 0.00030
Eu21 0.00147 0.00053 -0.00102
Eu22 -0.00015 0.00041 -0.00071
Eu23 0.00101 -0.00020 -0.00063
Eu24 0.00050 0.00097 0.00003
Eu25 0.00084 0.00004 -0.00048
Eu26 -0.00030 -0.00026 -0.00044
Eu27 0.00133 -0.00076 0.00101
Eu28 0.00016 -0.00060 0.00035
Eu29 -0.00089 -0.00072 -0.00058
Eu30 -0.00282 -0.00019 0.00009
Yb1 0.00061 -0.00015 -0.00019
Yb2 -0.00011 -0.00212 -0.00026
Yb3 -0.00386 0.00101 0.00083
Yb4 -0.00024 0.00041 0.00028
Yb5 -0.00052 0.00027 -0.00142
Yb6 -0.00088 0.00170 0.00146
Yb7 0.00026 -0.00063 -0.00029
Yb8 0.00105 0.00161 -0.00018
Yb9 0.00062 -0.00011 -0.00007
Yb10 0.00547 0.00491 -0.00460
Yb11 -0.00033 0.00117 0.00054
Yb12 -0.00146 0.00020 -0.00052
Yb13 -0.00043 -0.00039 0.00078
Yb14 -0.00236 0.00052 0.00057
Yb15 -0.00047 -0.00085 0.00026
Yb16 0.00055 0.00001 -0.00052
Sm1 0.00072 0.00780 0.00158
Sm2 0.00193 0.01254 0.00316
Sm3 -0.00104 -0.00147 0.00106
Sm4 -0.00037 0.00035 -0.00034
Sm5 0.00269 0.00039 0.00413
Sm6 0.00082 -0.00069 0.00068
Sm7 -0.00073 -0.00224 -0.00068
Sm8 -0.00854 -0.03369 0.00205

Sm8 moved by -0.00424 -0.01439 0.00001
Eu1 0.00042 0.00144 0.00060
Eu2 -0.00468 -0.00262 0.00300
Eu3 0.00144 -0.00228 0.00354
Eu4 0.00024 -0.00033 0.00075
Eu5 -0.00031 -0.00010 -0.00098
Eu6 0.00071 -0.00160 0.00096
Eu7 -0.00048 0.00024 0.00031
Eu8 0.00042 0.00051 -0.00020
Eu9 0.00326 -0.00045 -0.00061
Eu10 0.00014 0.00068 -0.00041
Eu11 -0.00019 0.00066 -0.00039
Eu12 0.00052 -0.00007 0.00116
Eu13 0.00055 0.00031 -0.00016
Eu14 -0.00089 0.00021 0.00029
Eu15 -0.00044 -0.00076 -0.00028
Eu16 -0.00180 -0.00097 0.00022
Eu17 0.00081 -0.00018 -0.00057
Eu18 0.00054 -0.00036 -0.00053
Eu19 -0.00209 0.00183 -0.00234
Eu20 0.00060 -0.00005 -0.00002
Eu21 0.00030 0.00070 -0.00093
Eu22 0.00025 0.00108 -0.00085
Eu23 0.00068 0.00000 -0.00066
Eu24 0.00048 0.00087 -0.00050
Eu25 0.00139 0.00062 -0.00089
Eu26 0.00014 0.00029 -0.00118
Eu27 0.00048 0.00014 0.00052
Eu28 0.00001 0.00101 0.00097
Eu29 -0.00078 -0.00135 -0.00091
Eu30 -0.00206 -0.00005 0.00032
Yb1 -0.00021 -0.00060 0.00015
Yb2 -0.00044 -0.00196 -0.00034
Yb3 0.00273 -0.00134 0.00192
Yb4 -0.00021 0.00015 -0.00029
Yb5 -0.00072 -0.00002 -0.00098
Yb6 -0.00051 -0.00005 0.00003
Yb7 0.00038 -0.00008 -0.00042
Yb8 -0.00039 -0.00040 -0.00058
Yb9 0.00033 0.00018 0.00019
Yb10 -0.00735 -0.00496 0.00600
Yb11 -0.00059 0.00022 -0.00060
Yb12 -0.00036 0.00126 0.00019
Yb13 -0.00067 -0.00064 0.00020
Yb14 -0.00164 -0.00054 0.00050
Yb15 0.00249 0.00016 0.00139
Yb16 0.00058 -0.00058 0.00015
Sm1 -0.00133 -0.00791 -0.00435
Sm2 -0.00349 -0.01354 -0.00153
Sm3 -0.00079 -0.00001 0.00054
Sm4 -0.00017 0.00046 0.00010
Sm5 0.00114 0.00033 -0.00346
Sm6 0.00211 -0.00152 0.00009
Sm7 -0.00060 -0.00016 0.00033
Sm8 0.01007 0.03206 0.00061

Sm8 moved by 0.00122 0.00361 0.01451
Eu1 0.00041 0.00151 -0.00001
Eu2 -0.00421 -0.00383 0.00153
Eu3 0.00183 -0.00084 0.00162
Eu4 0.00113 -0.00043 0.00059
Eu5 0.00004 0.00024 -0.00096
Eu6 0.00179 -0.00047 -0.00028
Eu7 -0.00068 -0.00012 0.00089
Eu8 0.00028 0.00090 -0.00037
Eu9 0.00109 -0.00031 -0.00212
Eu10 0.00011 -0.00010 -0.00102
Eu11 -0.00015 0.00072 -0.00006
Eu12 0.00098 0.00047 0.00170
Eu13 0.00040 0.00025 -0.00007
Eu14 0.00012 0.00006 0.00117
Eu15 -0.00069 -0.00023 -0.00007
Eu16 -0.00307 -0.00093 -0.00023
Eu17 0.00052 -0.00033 -0.00023
Eu18 0.00048 0.00001 -0.00053
Eu19 0.00237 0.00315 0.01093
Eu20 0.00049 0.00055 0.00060
Eu21 0.00176 0.00093 -0.00087
Eu22 -0.00062 0.00087 -0.00035
Eu23 0.00119 -0.00065 -0.00037
Eu24 0.00035 0.00132 -0.00025
Eu25 0.00162 0.00012 -0.00103
Eu26 -0.00012 0.00037 -0.00177
Eu27 0.00098 -0.00001 0.00092
Eu28 0.00027 -0.00002 0.00062
Eu29 -0.00124 -0.00110 -0.00132
Eu30 -0.00319 -0.00044 0.00049
Yb1 -0.00009 -0.00045 -0.00015
Yb2 -0.00079 -0.00216 -0.00067
Yb3 0.00127 -0.00114 0.00238
Yb4 -0.00043 0.00029 0.00019
Yb5 -0.00080 0.00002 -0.00128
Yb6 -0.00091 0.00177 0.00121
Yb7 -0.00012 -0.00007 -0.00055
Yb8 0.00058 0.00121 -0.00054
Yb9 0.00066 -0.00022 0.00018
Yb10 -0.00537 -0.00295 0.00485
Yb11 -0.00038 0.00130 0.00063
Yb12 -0.00124 0.00098 -0.00039
Yb13 -0.00039 -0.00045 0.00071
Yb14 -0.00215 0.00024 0.00071
Yb15 -0.00011 -0.00061 0.00127
Yb16 0.00050 -0.00044 -0.00015
Sm1 -0.00011 0.00456 -0.00109
Sm2 -0.00004 0.00484 0.00195
Sm3 -0.00009 -0.00129 0.00081
Sm4 0.00013 0.00041 -0.00028
Sm5 0.00678 0.00286 0.01291
Sm6 0.00222 -0.00101 0.00213
Sm7 -0.00100 -0.00131 -0.00008
Sm8 -0.00236 -0.00813 -0.03383

Sm8 moved by -0.00122 -0.00361 -0.01451
Eu1 -0.00005 0.00160 0.00051
Eu2 0.00474 0.00224 -0.00386
Eu3 0.00067 0.00241 -0.00076
Eu4 -0.00002 -0.00045 0.00085
Eu5 -0.00048 -0.00013 -0.00060
Eu6 0.00085 -0.00105 0.00095
Eu7 -0.00080 0.00016 0.00050
Eu8 0.00077 0.00071 0.00022
Eu9 -0.00045 0.00051 0.00039
Eu10 0.00006 -0.00012 -0.00043
Eu11 -0.00015 0.00077 -0.00043
Eu12 0.00100 0.00020 0.00126
Eu13 0.00061 0.00020 -0.00007
Eu14 -0.00094 0.00011 -0.00005
Eu15 -0.00011 -0.00063 -0.00058
Eu16 -0.00109 -0.00085 0.00030
Eu17 0.00061 0.00016 -0.00075
Eu18 0.00045 -0.00014 -0.00054
Eu19 -0.00548 -0.00012 -0.01175
Eu20 0.00065 0.00036 -0.00033
Eu21 0.00002 0.00030 -0.00109
Eu22 0.00073 0.00062 -0.00122
Eu23 0.00052 0.00044 -0.00090
Eu24 0.00062 0.00056 -0.00021
Eu25 0.00060 0.00053 -0.00033
Eu26 -0.00006 -0.00034 0.00016
Eu27 0.00084 -0.00062 0.00064
Eu28 -0.00011 0.00044 0.00071
Eu29 -0.00044 -0.00097 -0.00015
Eu30 -0.00170 0.00019 -0.00008
Yb1 0.00051 -0.00030 0.00010
Yb2 0.00022 -0.00190 0.00007
Yb3 -0.00241 0.00079 0.00036
Yb4 -0.00002 0.00027 -0.00020
Yb5 -0.00045 0.00022 -0.00112
Yb6 -0.00046 -0.00012 0.00029
Yb7 0.00076 -0.00064 -0.00017
Yb8 0.00008 -0.00001 -0.00021
Yb9 0.00029 0.00029 -0.00007
Yb10 0.00342 0.00288 -0.00332
Yb11 -0.00055 0.00010 -0.00066
Yb12 -0.00057 0.00047 0.00005
Yb13 -0.00071 -0.00057 0.00027
Yb14 -0.00190 -0.00027 0.00033
Yb15 0.00217 -0.00006 0.00038
Yb16 0.00064 -0.00015 -0.00022
Sm1 -0.00043 -0.00441 -0.00156
Sm2 -0.00154 -0.00623 -0.00034
Sm3 -0.00177 -0.00010 0.00083
Sm4 -0.00064 0.00039 0.00004
Sm5 -0.00287 -0.00205 -0.01194
Sm6 0.00077 -0.00132 -0.00144
Sm7 -0.00034 -0.00109 -0.00029
Sm8 0.00393 0.00667 0.03654
```

### The modes' shifts

Each relaxed mode's eigenvector was applied to the two cells' dynamical matrices, which gives its frequency in each to first order and keeps the modes paired. The bulk modulus from the two cells is 0.4095/0.02400 = 17.1 GPa. For the highest mode the slope is (92.11 − 90.23)/0.4095 = 4.61 cm⁻¹ per GPa, and its Grüneisen parameter, the modulus times the slope over the frequency, is 17.1 × 4.61/91.1 = 0.86. An error bar is half the difference between the slopes from squeezing and from stretching, so it holds both the noise and the curvature.

| cm⁻¹ | Symmetry | Squeezed | Stretched | Slope (cm⁻¹ per GPa) | Grüneisen parameter | Kinetic energy and motion |
| --- | --- | --- | --- | --- | --- | --- |
| 18.77 | A | 19.62 | 18.14 | 3.60 ± 0.45 | 3.27 | Eu 51%, Yb 38% |
| 19.29 | A | 20.61 | 17.81 | 6.85 ± 0.59 | 6.06 | Eu 55%, Yb 30%, Sm 15% |
| 20.50 | A | 21.06 | 19.93 | 2.76 ± 0.11 | 2.30 | Eu 44%, Yb 38%, Sm 18% |
| 21.80 | A | 22.67 | 20.89 | 4.35 ± 0.24 | 3.41 | Eu 48%, Yb 30%, Sm 22% |
| 23.76 | A | 24.55 | 23.07 | 3.61 ± 0.13 | 2.59 | Eu 47%, Yb 34%, Sm 19% |
| 24.25 | A | 24.78 | 23.79 | 2.42 ± 0.08 | 1.70 | Eu 51%, Yb 31%, Sm 18% |
| 25.17 | A | 25.89 | 24.42 | 3.58 ± 0.16 | 2.43 | Eu 52%, Yb 31%, Sm 18% |
| 26.21 | A | 26.93 | 25.51 | 3.47 ± 0.06 | 2.26 | Eu 60%, Yb 31% |
| 26.69 | A | 27.19 | 26.13 | 2.58 ± 0.20 | 1.65 | Eu 54%, Yb 32% |
| 26.95 | A | 27.60 | 26.36 | 3.04 ± 0.08 | 1.92 | Eu 50%, Yb 29%, Sm 21% |
| 27.76 | A | 28.32 | 27.21 | 2.70 ± 0.03 | 1.66 | Eu 64%, Yb 30% |
| 28.29 | A | 28.87 | 27.67 | 2.92 ± 0.18 | 1.76 | Eu 61%, Yb 30% |
| 29.38 | A | 29.92 | 28.86 | 2.58 ± 0.02 | 1.50 | Eu 55%, Sm 24%, Yb 21% |
| 30.30 | A | 30.95 | 29.65 | 3.18 ± 0.05 | 1.79 | Eu 58%, Yb 27%, Sm 16% |
| 30.66 | A | 31.33 | 30.16 | 2.88 ± 0.31 | 1.60 | Eu 58%, Yb 31% |
| 33.10 | A | 33.84 | 32.17 | 4.08 ± 0.62 | 2.10 | Eu 43%, Yb 35%, Sm 22% |
| 33.60 | A | 34.21 | 33.04 | 2.86 ± 0.03 | 1.45 | Eu 48%, Yb 34%, Sm 19% |
| 33.69 | A | 34.26 | 33.08 | 2.88 ± 0.17 | 1.46 | Eu 56%, Yb 30% |
| 33.89 | A | 34.30 | 33.56 | 1.80 ± 0.16 | 0.91 | Eu 48%, Yb 34%, Sm 18% |
| 34.73 | A | 35.29 | 34.20 | 2.65 ± 0.02 | 1.30 | Eu 48%, Yb 32%, Sm 20% |
| 35.17 | A | 35.75 | 34.61 | 2.78 ± 0.04 | 1.35 | Eu 41%, Yb 36%, Sm 23% |
| 35.44 | A | 35.99 | 35.04 | 2.32 ± 0.28 | 1.12 | Eu 64%, Yb 24% |
| 36.11 | A | 36.68 | 35.60 | 2.63 ± 0.07 | 1.24 | Eu 59%, Yb 27% |
| 36.73 | A | 37.34 | 36.06 | 3.12 ± 0.23 | 1.45 | Eu 52%, Yb 38% |
| 37.04 | A | 37.58 | 36.52 | 2.60 ± 0.01 | 1.20 | Eu 44%, Yb 36%, Sm 20% |
| 37.29 | A | 37.74 | 36.83 | 2.22 ± 0.11 | 1.02 | Eu 52%, Yb 38% |
| 37.59 | A | 38.15 | 37.08 | 2.61 ± 0.01 | 1.19 | Eu 62%, Yb 26% |
| 37.74 | A | 38.31 | 37.08 | 3.01 ± 0.33 | 1.36 | Eu 61%, Yb 32% |
| 38.64 | A | 39.23 | 38.02 | 2.96 ± 0.18 | 1.31 | Eu 65%, Yb 26% |
| 38.78 | A | 39.45 | 38.09 | 3.32 ± 0.15 | 1.46 | Eu 54%, Yb 32% |
| 39.15 | A | 39.70 | 38.63 | 2.59 ± 0.02 | 1.13 | Eu 71%, Yb 21% |
| 39.40 | A | 40.00 | 38.69 | 3.19 ± 0.34 | 1.38 | Eu 73%, Yb 19% |
| 39.63 | A | 40.18 | 39.03 | 2.82 ± 0.21 | 1.21 | Eu 65%, Yb 22% |
| 39.92 | A | 40.39 | 39.41 | 2.40 ± 0.18 | 1.02 | Eu 54%, Yb 34% |
| 40.00 | A | 40.58 | 39.46 | 2.74 ± 0.04 | 1.17 | Eu 59%, Yb 32% |
| 40.42 | A | 40.88 | 39.96 | 2.24 ± 0.04 | 0.95 | Eu 64%, Yb 22% |
| 40.90 | A | 41.45 | 40.38 | 2.61 ± 0.02 | 1.09 | Eu 57%, Yb 29% |
| 41.16 | A | 41.63 | 40.69 | 2.29 ± 0.03 | 0.95 | Eu 51%, Yb 28%, Sm 20% |
| 41.41 | A | 42.03 | 40.78 | 3.06 ± 0.14 | 1.26 | Eu 58%, Yb 31% |
| 42.24 | A | 42.80 | 41.66 | 2.80 ± 0.14 | 1.13 | Eu 45%, Yb 40%, Sm 15% |
| 42.90 | A | 43.54 | 42.28 | 3.07 ± 0.02 | 1.22 | Eu 53%, Yb 34% |
| 43.17 | A | 43.71 | 42.63 | 2.64 ± 0.09 | 1.04 | Eu 55%, Yb 29%, Sm 15% |
| 44.20 | A | 44.78 | 43.63 | 2.81 ± 0.06 | 1.09 | Eu 57%, Yb 32% |
| 44.60 | A | 45.27 | 43.95 | 3.23 ± 0.06 | 1.24 | Eu 60%, Yb 26% |
| 44.94 | A | 45.60 | 44.24 | 3.30 ± 0.20 | 1.25 | Eu 63%, Yb 28% |
| 45.02 | A | 45.57 | 44.49 | 2.62 ± 0.01 | 0.99 | Eu 63%, Yb 28% |
| 45.34 | A | 45.85 | 44.75 | 2.68 ± 0.26 | 1.01 | Eu 60%, Yb 32% |
| 45.69 | A | 46.12 | 45.25 | 2.13 ± 0.08 | 0.79 | Eu 49%, Yb 30%, Sm 21% |
| 45.81 | A | 46.33 | 45.32 | 2.45 ± 0.02 | 0.91 | Eu 62%, Yb 31% |
| 46.16 | A | 46.66 | 45.62 | 2.54 ± 0.16 | 0.94 | Eu 67%, Yb 21% |
| 47.22 | A | 47.72 | 46.72 | 2.44 ± 0.08 | 0.88 | Eu 68%, Yb 23% |
| 48.03 | A | 48.67 | 47.37 | 3.17 ± 0.15 | 1.12 | Eu 62%, Yb 23% |
| 48.14 | A | 48.69 | 47.59 | 2.68 ± 0.09 | 0.95 | Eu 65%, Yb 25% |
| 48.84 | A | 49.41 | 48.26 | 2.82 ± 0.08 | 0.99 | Eu 70%, Yb 22% |
| 49.00 | A | 49.46 | 48.53 | 2.29 ± 0.11 | 0.80 | Eu 57%, Yb 34% |
| 49.19 | A | 49.82 | 48.52 | 3.18 ± 0.20 | 1.10 | Eu 74%, Yb 20% |
| 50.76 | A | 51.23 | 50.27 | 2.35 ± 0.12 | 0.79 | Eu 59%, Yb 27% |
| 52.10 | A | 52.60 | 51.61 | 2.40 ± 0.05 | 0.79 | Eu 65%, Yb 26% |
| 52.61 | A | 53.21 | 52.03 | 2.87 ± 0.01 | 0.93 | Eu 60%, Yb 31% |
| 52.92 | A | 53.46 | 52.35 | 2.72 ± 0.12 | 0.88 | Eu 57%, Yb 28% |
| 53.37 | A | 53.99 | 52.78 | 2.95 ± 0.02 | 0.94 | Eu 53%, Yb 36% |
| 53.60 | A | 54.21 | 53.00 | 2.95 ± 0.09 | 0.94 | Eu 67%, Yb 25% |
| 53.78 | A | 54.39 | 53.11 | 3.12 ± 0.20 | 0.99 | Eu 57%, Yb 33% |
| 54.08 | A | 54.70 | 53.45 | 3.05 ± 0.10 | 0.96 | Eu 58%, Yb 32% |
| 54.75 | A | 55.48 | 54.00 | 3.62 ± 0.15 | 1.13 | Eu 60%, Yb 29% |
| 55.22 | A | 55.79 | 54.64 | 2.82 ± 0.08 | 0.87 | Eu 67%, Yb 19% |
| 55.32 | A | 56.04 | 54.63 | 3.43 ± 0.04 | 1.06 | Eu 57%, Yb 31% |
| 55.80 | A | 56.49 | 55.14 | 3.29 ± 0.01 | 1.00 | Eu 63%, Yb 27% |
| 56.02 | A | 56.62 | 55.40 | 2.99 ± 0.14 | 0.91 | Eu 64%, Yb 25% |
| 56.27 | A | 56.90 | 55.64 | 3.07 ± 0.09 | 0.93 | Eu 60%, Yb 24%, Sm 16% |
| 56.43 | A | 57.10 | 55.77 | 3.25 ± 0.10 | 0.98 | Eu 71%, Yb 18% |
| 57.51 | A | 57.95 | 57.04 | 2.23 ± 0.11 | 0.66 | Eu 57%, Yb 29% |
| 58.38 | A | 59.20 | 57.51 | 4.12 ± 0.25 | 1.20 | Eu 70%, Yb 25% |
| 58.59 | A | 59.36 | 57.78 | 3.88 ± 0.18 | 1.13 | Eu 66%, Yb 25% |
| 58.89 | A | 59.58 | 58.13 | 3.53 ± 0.28 | 1.02 | Eu 65%, Yb 20% |
| 59.38 | A | 59.99 | 58.75 | 3.02 ± 0.11 | 0.87 | Eu 68%, Yb 22% |
| 59.66 | A | 60.44 | 58.89 | 3.78 ± 0.11 | 1.08 | Eu 70%, Yb 19% |
| 59.83 | A | 60.61 | 59.04 | 3.84 ± 0.15 | 1.10 | Eu 60%, Yb 29% |
| 60.55 | A | 61.12 | 59.99 | 2.78 ± 0.04 | 0.78 | Eu 56%, Yb 33% |
| 61.04 | A | 61.72 | 60.37 | 3.29 ± 0.05 | 0.92 | Eu 63%, Yb 27% |
| 61.41 | A | 61.93 | 60.88 | 2.55 ± 0.10 | 0.71 | Eu 64%, Yb 19%, Sm 17% |
| 61.93 | A | 62.68 | 61.14 | 3.76 ± 0.22 | 1.03 | Eu 60%, Yb 27% |
| 62.13 | A | 62.61 | 61.62 | 2.43 ± 0.14 | 0.67 | Eu 64%, Yb 21% |
| 62.45 | A | 63.13 | 61.78 | 3.29 ± 0.08 | 0.90 | Eu 62%, Yb 25% |
| 62.87 | A | 63.53 | 62.20 | 3.24 ± 0.15 | 0.88 | Eu 68%, Yb 21% |
| 63.31 | A | 64.01 | 62.62 | 3.41 ± 0.09 | 0.92 | Eu 50%, Yb 44% |
| 63.79 | A | 64.43 | 63.15 | 3.12 ± 0.07 | 0.83 | Eu 47%, Yb 36%, Sm 17% |
| 64.38 | A | 65.12 | 63.61 | 3.68 ± 0.22 | 0.98 | Eu 61%, Yb 28% |
| 64.59 | A | 65.33 | 63.86 | 3.60 ± 0.09 | 0.95 | Eu 49%, Yb 33%, Sm 17% |
| 65.02 | A | 65.75 | 64.21 | 3.78 ± 0.30 | 0.99 | Eu 59%, Yb 28% |
| 65.27 | A | 65.84 | 64.67 | 2.86 ± 0.15 | 0.75 | Eu 55%, Yb 29%, Sm 16% |
| 65.67 | A | 66.51 | 64.85 | 4.07 ± 0.08 | 1.06 | Eu 65%, Yb 27% |
| 65.93 | A | 66.74 | 65.07 | 4.08 ± 0.24 | 1.06 | Eu 51%, Yb 37% |
| 66.02 | A | 66.82 | 65.27 | 3.78 ± 0.03 | 0.98 | Eu 62%, Yb 27% |
| 66.38 | A | 67.19 | 65.40 | 4.37 ± 0.54 | 1.12 | Eu 61%, Yb 29% |
| 66.57 | A | 67.37 | 65.78 | 3.89 ± 0.09 | 1.00 | Eu 68%, Yb 23% |
| 67.40 | A | 68.26 | 66.52 | 4.25 ± 0.15 | 1.08 | Eu 64%, Yb 25% |
| 67.82 | A | 68.58 | 67.03 | 3.77 ± 0.19 | 0.95 | Eu 61%, Yb 29% |
| 67.90 | A | 68.78 | 67.00 | 4.36 ± 0.18 | 1.10 | Eu 59%, Yb 28% |
| 68.44 | A | 69.23 | 67.61 | 3.97 ± 0.20 | 0.99 | Eu 52%, Yb 29%, Sm 19% |
| 68.60 | A | 69.40 | 67.82 | 3.86 ± 0.08 | 0.96 | Eu 61%, Yb 27% |
| 68.83 | A | 69.64 | 68.00 | 4.00 ± 0.18 | 0.99 | Eu 51%, Yb 32%, Sm 17% |
| 69.14 | A | 70.09 | 68.18 | 4.67 ± 0.13 | 1.15 | Eu 64%, Yb 26% |
| 69.59 | A | 70.37 | 68.79 | 3.86 ± 0.14 | 0.95 | Eu 64%, Yb 24% |
| 69.78 | A | 70.53 | 69.04 | 3.63 ± 0.10 | 0.89 | Eu 57%, Yb 32% |
| 70.03 | A | 70.98 | 69.02 | 4.78 ± 0.25 | 1.16 | Eu 51%, Yb 37% |
| 70.47 | A | 71.43 | 69.44 | 4.85 ± 0.30 | 1.17 | Eu 61%, Yb 28% |
| 70.60 | A | 71.44 | 69.76 | 4.10 ± 0.12 | 0.99 | Eu 62%, Yb 30% |
| 70.71 | A | 71.50 | 69.88 | 3.97 ± 0.21 | 0.96 | Eu 46%, Yb 43% |
| 71.19 | A | 71.95 | 70.45 | 3.67 ± 0.07 | 0.88 | Eu 46%, Yb 37%, Sm 17% |
| 71.77 | A | 72.54 | 70.99 | 3.78 ± 0.14 | 0.90 | Eu 61%, Yb 26% |
| 72.12 | A | 72.88 | 71.35 | 3.74 ± 0.12 | 0.89 | Eu 55%, Yb 29%, Sm 16% |
| 72.64 | A | 73.47 | 71.82 | 4.05 ± 0.10 | 0.95 | Eu 50%, Yb 34%, Sm 16% |
| 72.76 | A | 73.55 | 71.91 | 3.99 ± 0.24 | 0.94 | Eu 65%, Yb 21% |
| 73.21 | A | 74.08 | 72.29 | 4.38 ± 0.22 | 1.02 | Eu 56%, Yb 29% |
| 73.67 | A | 74.60 | 72.68 | 4.67 ± 0.27 | 1.08 | Eu 64%, Yb 26% |
| 73.78 | A | 74.97 | 72.57 | 5.86 ± 0.24 | 1.36 | Eu 66%, Yb 21% |
| 74.65 | A | 75.65 | 73.61 | 4.98 ± 0.21 | 1.14 | Eu 57%, Yb 34% |
| 75.50 | A | 76.33 | 74.70 | 3.98 ± 0.08 | 0.90 | Eu 63%, Yb 30% |
| 76.56 | A | 77.43 | 75.60 | 4.47 ± 0.34 | 1.00 | Eu 64%, Yb 29% |
| 77.46 | A | 78.58 | 76.33 | 5.49 ± 0.16 | 1.21 | Eu 60%, Yb 32% |
| 77.52 | A | 78.48 | 76.59 | 4.59 ± 0.03 | 1.01 | Eu 58%, Yb 30% |
| 78.19 | A | 79.33 | 77.10 | 5.46 ± 0.03 | 1.19 | Eu 63%, Yb 29% |
| 78.77 | A | 79.89 | 77.67 | 5.42 ± 0.09 | 1.17 | Eu 52%, Yb 32%, Sm 16% |
| 79.04 | A | 80.33 | 77.77 | 6.25 ± 0.16 | 1.35 | Eu 56%, Yb 37% |
| 79.49 | A | 80.65 | 78.36 | 5.60 ± 0.11 | 1.20 | Eu 61%, Yb 29% |
| 79.71 | A | 80.92 | 78.50 | 5.93 ± 0.18 | 1.27 | Eu 59%, Yb 33% |
| 80.16 | A | 81.32 | 78.90 | 5.91 ± 0.42 | 1.26 | Eu 62%, Yb 28% |
| 80.67 | A | 81.72 | 79.63 | 5.11 ± 0.11 | 1.08 | Eu 70%, Yb 21% |
| 80.80 | A | 81.91 | 79.72 | 5.37 ± 0.09 | 1.13 | Eu 45%, Yb 42% |
| 80.97 | A | 82.26 | 79.66 | 6.33 ± 0.23 | 1.33 | Eu 52%, Yb 32%, Sm 16% |
| 81.14 | A | 82.30 | 79.99 | 5.65 ± 0.13 | 1.19 | Eu 47%, Yb 39% |
| 81.30 | A | 82.45 | 80.16 | 5.60 ± 0.14 | 1.18 | Eu 57%, Yb 31% |
| 81.69 | A | 82.90 | 80.47 | 5.95 ± 0.17 | 1.24 | Eu 52%, Yb 34% |
| 81.75 | A | 82.93 | 80.55 | 5.81 ± 0.20 | 1.21 | Eu 55%, Yb 40% |
| 81.99 | A | 82.98 | 80.99 | 4.87 ± 0.17 | 1.01 | Eu 39%, Yb 38%, Sm 23% |
| 82.30 | A | 83.31 | 81.29 | 4.94 ± 0.17 | 1.02 | Eu 51%, Yb 39% |
| 82.39 | A | 83.53 | 81.25 | 5.57 ± 0.14 | 1.15 | Eu 44%, Yb 43% |
| 82.91 | A | 83.89 | 81.96 | 4.72 ± 0.05 | 0.97 | Eu 41%, Yb 31%, Sm 28% |
| 83.45 | A | 84.61 | 82.27 | 5.71 ± 0.19 | 1.17 | Eu 41%, Yb 32%, Sm 27% |
| 83.57 | A | 84.64 | 82.53 | 5.13 ± 0.06 | 1.05 | Yb 42%, Eu 40%, Sm 18% |
| 83.80 | A | 84.88 | 82.69 | 5.35 ± 0.19 | 1.09 | Eu 46%, Yb 34%, Sm 20% |
| 83.91 | A | 84.94 | 82.85 | 5.09 ± 0.20 | 1.04 | Yb 46%, Eu 41% |
| 84.17 | A | 85.22 | 83.12 | 5.13 ± 0.15 | 1.04 | Eu 46%, Yb 42% |
| 84.36 | A | 85.47 | 83.28 | 5.35 ± 0.08 | 1.08 | Eu 39%, Yb 38%, Sm 22% |
| 84.62 | A | 85.44 | 83.80 | 3.99 ± 0.10 | 0.81 | Eu 40%, Yb 36%, Sm 24% |
| 85.39 | A | 86.40 | 84.36 | 4.97 ± 0.20 | 0.99 | Yb 35%, Eu 35%, Sm 30% |
| 85.79 | A | 86.87 | 84.68 | 5.36 ± 0.21 | 1.07 | Yb 42%, Eu 38%, Sm 20% |
| 86.11 | A | 87.13 | 85.10 | 4.97 ± 0.13 | 0.98 | Eu 35%, Yb 34%, Sm 30% |
| 86.65 | A | 87.55 | 85.79 | 4.28 ± 0.02 | 0.84 | Sm 38%, Eu 36%, Yb 26% |
| 86.86 | A | 87.91 | 85.80 | 5.15 ± 0.15 | 1.01 | Eu 45%, Sm 34%, Yb 21% |
| 87.35 | A | 88.40 | 86.29 | 5.16 ± 0.19 | 1.01 | Eu 40%, Sm 30%, Yb 30% |
| 88.22 | A | 89.17 | 87.30 | 4.56 ± 0.05 | 0.88 | Eu 43%, Sm 32%, Yb 26% |
| 88.39 | A | 89.33 | 87.48 | 4.52 ± 0.09 | 0.87 | Eu 40%, Yb 31%, Sm 30% |
| 88.67 | A | 89.68 | 87.66 | 4.93 ± 0.13 | 0.95 | Eu 41%, Sm 32%, Yb 26% |
| 89.22 | A | 90.21 | 88.19 | 4.93 ± 0.24 | 0.94 | Eu 41%, Sm 35%, Yb 24% |
| 90.28 | A | 91.17 | 89.40 | 4.34 ± 0.07 | 0.82 | Sm 58%, Eu 27% |
| 90.59 | A | 91.48 | 89.72 | 4.30 ± 0.07 | 0.81 | Sm 55%, Eu 31% |
| 91.14 | A | 92.11 | 90.23 | 4.61 ± 0.01 | 0.86 | Sm 47%, Eu 44% |

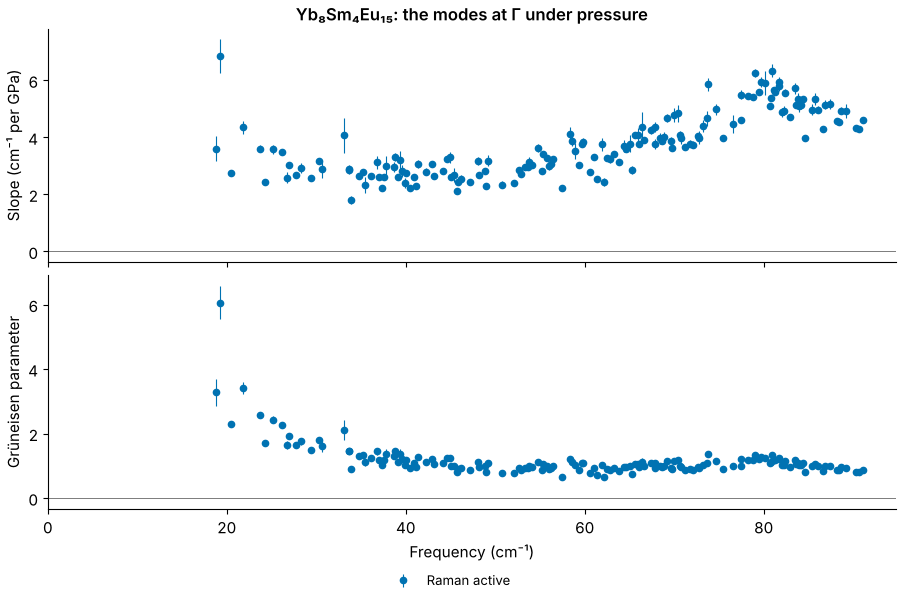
The slope with pressure (top) and the Grüneisen parameter (bottom) of each mode at Γ of ordering F3-333 (P1). An error bar is half the difference between the slopes from squeezing and from stretching.

The error bars are numerical, and rounded up. They leave out the functional's own error, which is usually the larger, and all effects of temperature.

```
Our DFT code, r²SCAN+rVV10+U with spin, the stress and forces of a strained cell: 54 atoms (P1 at rest), 4×4×3 k-points, 500 eV, 8.1 min (median of 12 runs) on one NVIDIA H100 GPU
Our DFT code, r²SCAN+rVV10+U with spin, the forces in the squeezed cell: 54 atoms (P1 at rest), 3×3×3 k-points, 500 eV, 4.3 min (median of 325 runs) on one NVIDIA H100 GPU
Our DFT code, r²SCAN+rVV10+U with spin, the forces in the stretched cell: 54 atoms (P1 at rest), 3×3×3 k-points, 500 eV, 4.5 min (median of 325 runs) on one NVIDIA H100 GPU
```

